# Simulated properties of Si3Ge3C10Se2S2N20F20, polymorph S2 (part 1 of 2)

The nominal charges in Si3Ge3C10Se2S2N20F20 are Si +4, Ge +4, C +4, Se +4, S +4, N -3 and F -1. A structure search gave the polymorphs and their orderings their names. “The learned potential” is the interatomic potential of that search. PET-MAD and PET-OMat are open learned potentials, and are named wherever they're used. Our DFT code, like VASP, is a plane-wave DFT code. These logs supplement a report on the compound, whose other calculations supply the inputs that aren't derived here.

S2, an ordered state, as relaxed in r²SCAN+rVV10 with no U, in fractional coordinates:
P1; a 6.453, b 8.692, c 18.540, α 90.2, β 91.0, γ 101.9
Si 0.070 0.143 0.095
Si 0.551 0.358 0.581
Si 0.270 0.761 0.989
Ge 0.520 0.900 0.213
Ge 0.676 0.600 0.781
Ge 0.155 0.184 0.386
C 0.789 0.821 0.664
C 0.858 0.746 0.723
C 0.394 0.844 0.653
C 0.080 0.760 0.726
C 0.170 0.877 0.309
C 0.353 0.974 0.289
C 0.180 0.833 0.665
C 0.116 0.720 0.279
C 0.581 0.838 0.653
C 0.171 0.704 0.846
Se 0.458 0.180 0.318
Se 0.966 0.927 0.374
S 0.238 0.646 0.216
S 0.998 0.898 0.609
N 0.416 0.927 0.492
N 0.160 0.688 0.910
N 0.527 0.129 0.771
N 0.846 0.059 0.901
N 0.094 0.594 0.469
N 0.186 0.347 0.921
N 0.582 0.958 0.475
N 0.300 0.357 0.877
N 0.499 0.515 0.385
N 0.806 0.477 0.000
N 0.948 0.576 0.500
N 0.694 0.374 0.979
N 0.054 0.301 0.717
N 0.917 0.965 0.878
N 0.529 0.644 0.383
N 0.689 0.452 0.171
N 0.425 0.063 0.812
N 0.542 0.372 0.154
N 0.025 0.179 0.735
N 0.193 0.710 0.781
F 0.249 0.151 0.039
F 0.635 0.289 0.511
F 0.345 0.626 0.032
F 0.387 0.225 0.617
F 0.018 0.325 0.358
F 0.053 0.314 0.117
F 0.583 0.671 0.858
F 0.744 0.414 0.633
F 0.460 0.903 0.122
F 0.716 0.076 0.212
F 0.463 0.498 0.732
F 0.199 0.241 0.475
F 0.854 0.056 0.062
F 0.698 0.779 0.231
F 0.462 0.899 0.976
F 0.801 0.458 0.814
F 0.128 0.055 0.164
F 0.949 0.630 0.309
F 0.097 0.820 0.034
F 0.450 0.501 0.560
Si has 4 N/F at 1.56–1.68 Å; Ge has 2 or 3 F at 1.72–1.77 Å; C has 0 to 2 N/F at 1.20–1.37 Å; C–C contacts of 1.22–1.44 Å; C–S contacts of 1.63–1.74 Å; C–Se contacts of 1.86–1.91 Å; N–N contacts of 1.10 Å; Se–C contacts of 1.86–1.91 Å.
By those neighbours, no two Si share an anion; no two Ge share an anion; the C polyhedra share corners with one another and form isolated groups; no two Se share an anion; no two S share an anion. All the bonds between cations and anions together form isolated groups.

A calculation below may use another cell or other axes, or relax the structure again.

## Charges and bonding of Si3Ge3C10Se2S2N20F20 in polymorph S2

It is one ordered structure, in space group P1.

Bader's analysis divides space at the surfaces across which the electron density has no gradient, so that each nucleus has a basin. The basins were found in the density of all electrons, rebuilt from the projector-augmented waves, with the weights of Yu and Trinkle in critic2. The smooth valence density was then added up in them, since a grid can't resolve the cusps at the nuclei.

The cell has 60 atoms, and these vectors in Å, which fix the axes x, y and z and all fractional coordinates: a₁ = (6.4525, -0.0028, -0.0012); a₂ = (-1.7824, 8.5068, -0.0050); a₃ = (-0.3087, -0.1314, 18.5371). The density is that of r²SCAN+rVV10 in VASP at 600 eV, on a 3×2×1 mesh of k-points, and is tabulated on a grid of 96×128×270 points.

```
       N       E                     dE             d eps       ncg     rms          rms(c)
DAV:   1    -0.512794931440E+03   -0.51279E+03   -0.96508E+00  2864   0.208E+01    0.443E+00
DAV:   2    -0.512747731047E+03    0.47200E-01   -0.79133E-01  2944   0.535E+00    0.364E+00
DAV:   3    -0.512737493302E+03    0.10238E-01   -0.17992E-01  3064   0.256E+00    0.153E+00
DAV:   4    -0.512736866391E+03    0.62691E-03   -0.33885E-02  2944   0.150E+00    0.419E-01
DAV:   5    -0.512736553447E+03    0.31294E-03   -0.48611E-03  3056   0.419E-01    0.110E-01
DAV:   6    -0.512736318288E+03    0.23516E-03   -0.12066E-03  3144   0.246E-01    0.770E-02
DAV:   7    -0.512736231551E+03    0.86737E-04   -0.39802E-04  3072   0.110E-01    0.581E-02
DAV:   8    -0.512736140522E+03    0.91029E-04   -0.86321E-05  2432   0.100E-01    0.217E-02
DAV:   9    -0.512736113607E+03    0.26915E-04   -0.13658E-04  2584   0.730E-02    0.166E-02
DAV:  10    -0.512736108609E+03    0.49978E-05   -0.68131E-05  2104   0.483E-02
   1 F= -.51273611E+03 E0= -.51273611E+03  d E =-.145269E-25
```

This is critic2's table, with the atoms in order of atomic number. Volumes are in bohr³, each of 0.14818 Å³. The last column has the valence electrons in each basin, and the columns cp, ncp and mult, which label the sites, aren't used. Nor are Pop and Lap, the sums of the whole density and its Laplacian, which the cusps spoil.

```
* Integrated atomic properties
# Integrable properties 1 to 4
# Id   cp   ncp   Name  Z   mult     Volume            Pop             Lap          electrons
  1    1    1      C    6   --   7.10892510E+01  6.09630119E+00  1.42504713E-01  4.08641905E+00
  2    2    2      C    6   --   8.06117034E+01  6.24542552E+00  1.18784404E+00  4.25674892E+00
  3    3    3      C    6   --   8.64115954E+01  5.64701239E+00  3.66436298E-02  3.63377982E+00
  4    4    4      C    6   --   5.80532678E+01  5.42342188E+00  5.43286131E-02  3.42387409E+00
  5    5    5      C    6   --   7.25171346E+01  6.21437302E+00 -1.43846189E-02  4.22438625E+00
  6    6    6      C    6   --   8.06613433E+01  6.43420271E+00  1.13345121E+00  4.41859896E+00
  7    7    7      C    6   --   7.53839643E+01  5.98989413E+00  2.10628009E-02  4.00463081E+00
  8    8    8      C    6   --   6.07386001E+01  5.67963811E+00 -2.24981506E-01  3.67852884E+00
  9    9    9      C    6   --   9.54801601E+01  5.66168048E+00 -2.76363392E-01  3.65485386E+00
  10   10   10     C    6   --   3.93831486E+01  4.06371122E+00  1.42491036E-01  2.07098181E+00
  11   11   11     N    7   --   1.17392923E+02  6.99702394E+00 -5.02022750E-02  4.99169715E+00
  12   12   12     N    7   --   1.22938648E+02  8.72830037E+00  2.08759758E-01  6.72551719E+00
  13   13   13     N    7   --   1.24706700E+02  6.95939963E+00 -3.49038665E-01  4.97743193E+00
  14   14   14     N    7   --   1.21915322E+02  6.93840724E+00 -8.35908696E-02  4.95228281E+00
  15   15   15     N    7   --   1.19241357E+02  6.96507183E+00  1.77242259E-01  4.94252817E+00
  16   16   16     N    7   --   1.17849751E+02  6.99669956E+00 -3.81018677E-02  5.01399542E+00
  17   17   17     N    7   --   1.28870936E+02  7.02816617E+00 -1.63450098E-02  5.02894838E+00
  18   18   18     N    7   --   1.16742033E+02  6.99842588E+00  3.52111986E-03  4.98660934E+00
  19   19   19     N    7   --   1.21595631E+02  7.12376677E+00 -5.44243963E-01  5.03004701E+00
  20   20   20     N    7   --   1.37474292E+02  6.99381852E+00 -4.04647135E-02  4.97935329E+00
  21   21   21     N    7   --   1.33417339E+02  7.08827697E+00  7.00893609E-03  5.06098674E+00
  22   22   22     N    7   --   1.38172037E+02  6.99668183E+00 -7.68862118E-02  5.01740209E+00
  23   23   23     N    7   --   1.30314792E+02  6.96254210E+00 -2.44027379E-03  4.98920078E+00
  24   24   24     N    7   --   1.26883406E+02  7.04780772E+00 -1.80606449E-01  5.04718208E+00
  25   25   25     N    7   --   1.17839620E+02  6.95378261E+00 -4.92235789E-01  4.97496276E+00
  26   26   26     N    7   --   1.40848504E+02  7.05280614E+00 -1.25592893E-01  5.00517532E+00
  27   27   27     N    7   --   1.27378631E+02  7.06606386E+00 -1.48588356E-01  5.02428579E+00
  28   28   28     N    7   --   1.29789317E+02  6.97234809E+00  4.33804602E-02  4.99451562E+00
  29   29   29     N    7   --   1.23603289E+02  6.98985245E+00 -5.66736934E-02  5.01151064E+00
  30   30   30     N    7   --   1.06474855E+02  8.46415568E+00  2.38213934E+00  6.47635959E+00
  31   31   31     F    9   --   1.26122425E+02  9.80777061E+00 -1.50934521E-01  7.82631123E+00
  32   32   32     F    9   --   1.31918757E+02  1.02465051E+01 -6.41613284E-02  7.83625808E+00
  33   33   33     F    9   --   1.42531135E+02  9.83559711E+00  6.87792480E-02  7.83118269E+00
  34   34   34     F    9   --   1.25470589E+02  9.80789025E+00 -2.39872483E-01  7.82893627E+00
  35   35   35     F    9   --   1.42935643E+02  9.64447052E+00  1.14081378E+00  7.70005328E+00
  36   36   36     F    9   --   1.32685492E+02  9.89996435E+00  4.76389839E-01  7.83269593E+00
  37   37   37     F    9   --   1.21009924E+02  9.76864740E+00 -1.13073880E-01  7.70965914E+00
  38   38   38     F    9   --   1.28918497E+02  9.87209769E+00  1.52669325E-02  7.83225055E+00
  39   39   39     F    9   --   1.14167167E+02  9.70910445E+00  1.44614951E-01  7.70059063E+00
  40   40   40     F    9   --   1.18735845E+02  9.69862792E+00 -7.21521926E-03  7.73942739E+00
  41   41   41     F    9   --   1.11168230E+02  9.64355152E+00 -8.70049895E-01  7.70392880E+00
  42   42   42     F    9   --   1.32051406E+02  9.71551732E+00  4.66620238E-01  7.70571053E+00
  43   43   43     F    9   --   1.29457329E+02  9.87209185E+00  1.44411240E-02  7.82122934E+00
  44   44   44     F    9   --   1.23991071E+02  9.74073199E+00  1.40763031E-01  7.71685555E+00
  45   45   45     F    9   --   1.31805171E+02  9.79507745E+00 -7.37314781E-02  7.82275227E+00
  46   46   46     F    9   --   1.20242054E+02  9.74547545E+00 -3.99119245E-01  7.70336310E+00
  47   47   47     F    9   --   1.19326827E+02  9.85636200E+00 -2.10059291E-02  7.83982912E+00
  48   48   48     F    9   --   1.02979434E+02  9.57919289E+00 -8.98042758E-02  7.64527442E+00
  49   49   49     F    9   --   1.34803794E+02  9.86873362E+00 -4.61709401E-02  7.83260452E+00
  50   50   50     F    9   --   1.36261382E+02  9.94297912E+00  5.55670665E-01  7.83064283E+00
  51   51   51     Si   14  --   1.89232414E+01  1.04887736E+01 -3.36261525E-01  7.01396666E-01
  52   52   52     Si   14  --   1.89033335E+01  1.09914049E+01 -4.53390046E-01  7.01339783E-01
  53   53   53     Si   14  --   1.96193629E+01  1.06997337E+01  4.34137126E-02  7.29616085E-01
  54   54   54     S    16  --   2.09635856E+02  1.58586085E+01 -2.38385956E-01  5.72555218E+00
  55   55   55     S    16  --   1.92514334E+02  1.57575842E+01  3.15511122E-02  5.63484144E+00
  56   56   56     Ge   32  --   5.74198332E+01  2.85569781E+01  3.04014481E-02  1.16739572E+01
  57   57   57     Ge   32  --   6.02832455E+01  3.51087010E+01 -1.27920152E+00  1.16209624E+01
  58   58   58     Ge   32  --   8.42618392E+01  2.93544811E+01 -5.27933963E-01  1.22207572E+01
  59   59   59     Se   34  --   2.19421683E+02  6.19777766E+01 -8.91832865E-01  5.83961980E+00
  60   60   60     Se   34  --   2.09679132E+02  3.37636824E+01 -1.26687745E-01  5.96248681E+00
  61    --   --    ??   --  --   2.48048334E+01  1.04633707E+00 -1.95306342E-02  1.04713292E+00
------------------------------------------------------------------------------------------------
  Sum                            6.86582842E+03  6.50433508E+02 -9.17474083E-12  3.58000013E+02
```

critic2 took 13.8 s, reading the grids included, with 16 threads (AMD EPYC).

The basins hold 358.000 of the cell's 358 valence electrons, and fill 1017.41 of its 1017.41 Å³. An atom's charge is the valence count that the calculation gives it, less the electrons N in its basin. Its radius is that of a sphere of the basin's volume.

| Site | Atoms | Fractional position | Valence | N | Charge (e) | Volume (Å³) | Radius (Å) |
| --- | --- | --- | --- | --- | --- | --- | --- |
| Si1 | 1 | 0.070 0.143 0.095 | 4 | 0.701 | +3.299 | 2.80 | 0.87 |
| Si2 | 1 | 0.551 0.358 0.581 | 4 | 0.701 | +3.299 | 2.80 | 0.87 |
| Si3 | 1 | 0.270 0.761 0.989 | 4 | 0.730 | +3.270 | 2.91 | 0.89 |
| Ge1 | 1 | 0.520 0.900 0.213 | 14 | 11.674 | +2.326 | 8.51 | 1.27 |
| Ge2 | 1 | 0.676 0.600 0.781 | 14 | 11.621 | +2.379 | 8.93 | 1.29 |
| Ge3 | 1 | 0.155 0.184 0.386 | 14 | 12.221 | +1.779 | 12.49 | 1.44 |
| C1 | 1 | 0.789 0.821 0.664 | 4 | 4.086 | -0.086 | 10.53 | 1.36 |
| C2 | 1 | 0.858 0.746 0.723 | 4 | 4.257 | -0.257 | 11.95 | 1.42 |
| C3 | 1 | 0.394 0.844 0.653 | 4 | 3.634 | +0.366 | 12.80 | 1.45 |
| C4 | 1 | 0.080 0.760 0.726 | 4 | 3.424 | +0.576 | 8.60 | 1.27 |
| C5 | 1 | 0.170 0.877 0.309 | 4 | 4.224 | -0.224 | 10.75 | 1.37 |
| C6 | 1 | 0.353 0.974 0.289 | 4 | 4.419 | -0.419 | 11.95 | 1.42 |
| C7 | 1 | 0.180 0.833 0.665 | 4 | 4.005 | -0.005 | 11.17 | 1.39 |
| C8 | 1 | 0.116 0.720 0.279 | 4 | 3.679 | +0.321 | 9.00 | 1.29 |
| C9 | 1 | 0.581 0.838 0.653 | 4 | 3.655 | +0.345 | 14.15 | 1.50 |
| C10 | 1 | 0.171 0.704 0.846 | 4 | 2.071 | +1.929 | 5.84 | 1.12 |
| Se1 | 1 | 0.458 0.180 0.318 | 6 | 5.840 | +0.160 | 32.51 | 1.98 |
| Se2 | 1 | 0.966 0.927 0.374 | 6 | 5.963 | +0.037 | 31.07 | 1.95 |
| S1 | 1 | 0.238 0.646 0.216 | 6 | 5.726 | +0.274 | 31.06 | 1.95 |
| S2 | 1 | 0.998 0.898 0.609 | 6 | 5.635 | +0.365 | 28.53 | 1.90 |
| N1 | 1 | 0.416 0.927 0.492 | 5 | 4.992 | +0.008 | 17.40 | 1.61 |
| N2 | 1 | 0.160 0.688 0.910 | 5 | 6.726 | -1.726 | 18.22 | 1.63 |
| N3 | 1 | 0.527 0.129 0.771 | 5 | 4.977 | +0.023 | 18.48 | 1.64 |
| N4 | 1 | 0.846 0.059 0.901 | 5 | 4.952 | +0.048 | 18.07 | 1.63 |
| N5 | 1 | 0.094 0.594 0.469 | 5 | 4.942 | +0.058 | 17.67 | 1.62 |
| N6 | 1 | 0.186 0.347 0.921 | 5 | 5.014 | -0.014 | 17.46 | 1.61 |
| N7 | 1 | 0.582 0.958 0.475 | 5 | 5.029 | -0.029 | 19.10 | 1.66 |
| N8 | 1 | 0.300 0.357 0.877 | 5 | 4.987 | +0.013 | 17.30 | 1.60 |
| N9 | 1 | 0.499 0.515 0.385 | 5 | 5.030 | -0.030 | 18.02 | 1.63 |
| N10 | 1 | 0.806 0.477 0.000 | 5 | 4.979 | +0.021 | 20.37 | 1.69 |
| N11 | 1 | 0.948 0.576 0.500 | 5 | 5.061 | -0.061 | 19.77 | 1.68 |
| N12 | 1 | 0.694 0.374 0.979 | 5 | 5.017 | -0.017 | 20.47 | 1.70 |
| N13 | 1 | 0.054 0.301 0.717 | 5 | 4.989 | +0.011 | 19.31 | 1.66 |
| N14 | 1 | 0.917 0.965 0.878 | 5 | 5.047 | -0.047 | 18.80 | 1.65 |
| N15 | 1 | 0.529 0.644 0.383 | 5 | 4.975 | +0.025 | 17.46 | 1.61 |
| N16 | 1 | 0.689 0.452 0.171 | 5 | 5.005 | -0.005 | 20.87 | 1.71 |
| N17 | 1 | 0.425 0.063 0.812 | 5 | 5.024 | -0.024 | 18.88 | 1.65 |
| N18 | 1 | 0.542 0.372 0.154 | 5 | 4.995 | +0.005 | 19.23 | 1.66 |
| N19 | 1 | 0.025 0.179 0.735 | 5 | 5.011 | -0.011 | 18.32 | 1.64 |
| N20 | 1 | 0.193 0.710 0.781 | 5 | 6.476 | -1.476 | 15.78 | 1.56 |
| F1 | 1 | 0.249 0.151 0.039 | 7 | 7.826 | -0.826 | 18.69 | 1.65 |
| F2 | 1 | 0.635 0.289 0.511 | 7 | 7.836 | -0.836 | 19.55 | 1.67 |
| F3 | 1 | 0.345 0.626 0.032 | 7 | 7.831 | -0.831 | 21.12 | 1.71 |
| F4 | 1 | 0.387 0.225 0.617 | 7 | 7.829 | -0.829 | 18.59 | 1.64 |
| F5 | 1 | 0.018 0.325 0.358 | 7 | 7.700 | -0.700 | 21.18 | 1.72 |
| F6 | 1 | 0.053 0.314 0.117 | 7 | 7.833 | -0.833 | 19.66 | 1.67 |
| F7 | 1 | 0.583 0.671 0.858 | 7 | 7.710 | -0.710 | 17.93 | 1.62 |
| F8 | 1 | 0.744 0.414 0.633 | 7 | 7.832 | -0.832 | 19.10 | 1.66 |
| F9 | 1 | 0.460 0.903 0.122 | 7 | 7.701 | -0.701 | 16.92 | 1.59 |
| F10 | 1 | 0.716 0.076 0.212 | 7 | 7.739 | -0.739 | 17.59 | 1.61 |
| F11 | 1 | 0.463 0.498 0.732 | 7 | 7.704 | -0.704 | 16.47 | 1.58 |
| F12 | 1 | 0.199 0.241 0.475 | 7 | 7.706 | -0.706 | 19.57 | 1.67 |
| F13 | 1 | 0.855 0.056 0.062 | 7 | 7.821 | -0.821 | 19.18 | 1.66 |
| F14 | 1 | 0.698 0.779 0.231 | 7 | 7.717 | -0.717 | 18.37 | 1.64 |
| F15 | 1 | 0.462 0.899 0.976 | 7 | 7.823 | -0.823 | 19.53 | 1.67 |
| F16 | 1 | 0.801 0.458 0.814 | 7 | 7.703 | -0.703 | 17.82 | 1.62 |
| F17 | 1 | 0.128 0.055 0.164 | 7 | 7.840 | -0.840 | 17.68 | 1.62 |
| F18 | 1 | 0.949 0.630 0.309 | 7 | 7.645 | -0.645 | 15.26 | 1.54 |
| F19 | 1 | 0.097 0.820 0.034 | 7 | 7.833 | -0.833 | 19.98 | 1.68 |
| F20 | 1 | 0.450 0.501 0.560 | 7 | 7.831 | -0.831 | 20.19 | 1.69 |

The density also has 1 maxima away from the nuclei, whose 1.05 electrons a cell belong to no atom here. The largest holds 1.05.

For an error bar the charges were found again in r²SCAN with lighter settings: 500 eV, a 2×2×1 mesh, a grid of 80×108×240 points and no rVV10.

```
* Integrated atomic properties
# Integrable properties 1 to 4
# Id   cp   ncp   Name  Z   mult     Volume            Pop             Lap          electrons
  1    1    1      C    6   --   7.02482112E+01  6.05210279E+00  1.19969142E-01  4.06105244E+00
  2    2    2      C    6   --   8.13190827E+01  6.27065888E+00  1.39224077E-01  4.30116864E+00
  3    3    3      C    6   --   8.54814768E+01  5.61227615E+00  3.44432250E-02  3.63008465E+00
  4    4    4      C    6   --   5.80683441E+01  5.43271611E+00 -1.26455681E-02  3.42988492E+00
  5    5    5      C    6   --   6.97332838E+01  6.02015541E+00 -2.95478652E-02  4.02412889E+00
  6    6    6      C    6   --   8.05314886E+01  6.42825442E+00  3.12899130E-02  4.40932021E+00
  7    7    7      C    6   --   7.55461203E+01  5.96593387E+00  1.26475310E-01  3.98396945E+00
  8    8    8      C    6   --   6.06441166E+01  5.69517721E+00 -5.28389723E-02  3.68737090E+00
  9    9    9      C    6   --   9.41352511E+01  5.60026921E+00  4.84773419E-02  3.63360073E+00
  10   10   10     C    6   --   3.98919262E+01  4.09886397E+00  4.71645991E-01  2.07984322E+00
  11   11   11     N    7   --   1.17244849E+02  7.01486279E+00  7.51193278E-02  4.97543003E+00
  12   12   12     N    7   --   1.22796465E+02  8.68886310E+00 -2.60462877E-01  6.71568171E+00
  13   13   13     N    7   --   1.24376041E+02  7.05722290E+00 -2.22968185E-01  4.94231662E+00
  14   14   14     N    7   --   1.22122479E+02  6.92778710E+00  2.58563365E-02  4.95734052E+00
  15   15   15     N    7   --   1.20370926E+02  6.97966569E+00  2.14403911E-01  5.02143777E+00
  16   16   16     N    7   --   1.18132113E+02  7.00969740E+00 -1.73632290E-02  5.00880464E+00
  17   17   17     N    7   --   1.28892931E+02  7.00858198E+00 -1.30209482E-02  5.04482194E+00
  18   18   18     N    7   --   1.16787306E+02  6.95455467E+00  2.27204424E-02  4.99183475E+00
  19   19   19     N    7   --   1.21241921E+02  6.99010041E+00 -8.97052268E-02  5.02031486E+00
  20   20   20     N    7   --   1.38001787E+02  7.00567136E+00 -1.75156644E-02  5.04681202E+00
  21   21   21     N    7   --   1.31952890E+02  7.05873727E+00  2.64987099E-02  4.98024634E+00
  22   22   22     N    7   --   1.37494802E+02  6.91682994E+00 -1.02418279E-01  4.95028997E+00
  23   23   23     N    7   --   1.31144312E+02  6.97550566E+00 -2.13167655E-01  4.99908362E+00
  24   24   24     N    7   --   1.26560073E+02  7.03031544E+00 -3.41167438E-02  5.04200881E+00
  25   25   25     N    7   --   1.17933804E+02  6.94868682E+00  2.32811224E-01  4.98265595E+00
  26   26   26     N    7   --   1.40651703E+02  7.07272230E+00  1.43665017E-01  4.99072366E+00
  27   27   27     N    7   --   1.25532509E+02  6.96588644E+00  7.27311598E-02  4.89660542E+00
  28   28   28     N    7   --   1.29791220E+02  7.01694879E+00  1.11829342E-01  5.00812674E+00
  29   29   29     N    7   --   1.23100559E+02  6.97710160E+00 -1.28100888E-01  5.00147646E+00
  30   30   30     N    7   --   1.06579875E+02  8.43756775E+00 -1.20179933E-01  6.49048236E+00
  31   31   31     F    9   --   1.26033012E+02  9.80626873E+00  1.91921629E-02  7.82590232E+00
  32   32   32     F    9   --   1.32180884E+02  9.87019211E+00  1.28569125E-01  7.83506140E+00
  33   33   33     F    9   --   1.42557783E+02  9.70544662E+00 -1.72192379E-01  7.83074049E+00
  34   34   34     F    9   --   1.25424762E+02  9.97535976E+00  5.32798556E-02  7.82697584E+00
  35   35   35     F    9   --   1.43189195E+02  9.70417909E+00  1.14085759E-01  7.69886966E+00
  36   36   36     F    9   --   1.32769876E+02  9.90182248E+00 -5.08376936E-01  7.83176813E+00
  37   37   37     F    9   --   1.20773179E+02  9.63426856E+00 -9.48652922E-03  7.70795752E+00
  38   38   38     F    9   --   1.28009167E+02  9.80732776E+00  2.81703252E-02  7.82987813E+00
  39   39   39     F    9   --   1.14720722E+02  9.60992991E+00  1.75069166E-01  7.70045458E+00
  40   40   40     F    9   --   1.18419743E+02  9.86492658E+00 -6.62040021E-02  7.73774111E+00
  41   41   41     F    9   --   1.11054369E+02  9.76187511E+00  1.65822706E-01  7.70302588E+00
  42   42   42     F    9   --   1.32243790E+02  1.03063379E+01 -4.86569756E-01  7.70626460E+00
  43   43   43     F    9   --   1.29810837E+02  9.85542458E+00  3.78885501E-02  7.81978817E+00
  44   44   44     F    9   --   1.23531609E+02  9.74442018E+00  1.86972254E-01  7.71613755E+00
  45   45   45     F    9   --   1.31215061E+02  1.01477871E+01 -6.63908845E-02  7.82107152E+00
  46   46   46     F    9   --   1.20303954E+02  9.60130143E+00 -8.43912805E-02  7.70261395E+00
  47   47   47     F    9   --   1.19436283E+02  9.83240956E+00 -9.64781650E-02  7.83900409E+00
  48   48   48     F    9   --   1.03077670E+02  9.87861587E+00 -1.97035585E-01  7.64233024E+00
  49   49   49     F    9   --   1.34625003E+02  9.77853048E+00 -3.89211170E-02  7.83126799E+00
  50   50   50     F    9   --   1.35662241E+02  9.90269359E+00 -3.31358917E-02  7.82865939E+00
  51   51   51     Si   14  --   1.90884438E+01  1.02734212E+01  4.49257389E-01  7.07384854E-01
  52   52   52     Si   14  --   1.90553505E+01  1.03953851E+01  7.77873885E-02  7.07235503E-01
  53   53   53     Si   14  --   1.98402495E+01  1.02659322E+01  2.57001295E-01  7.37061868E-01
  54   54   54     S    16  --   2.09605577E+02  1.61631633E+01 -1.32448209E-01  5.73582185E+00
  55   55   55     S    16  --   1.92111128E+02  1.78675803E+01  4.17041139E-01  5.61635142E+00
  56   56   56     Ge   32  --   5.73998842E+01  2.84659981E+01 -7.47108023E-02  1.16774637E+01
  57   57   57     Ge   32  --   6.06077006E+01  2.83455040E+01 -1.47594741E-01  1.16298283E+01
  58   58   58     Ge   32  --   8.39935643E+01  2.86595980E+01 -9.65938676E-02  1.22225441E+01
  59   59   59     Se   34  --   2.19546327E+02  3.21924382E+01  7.02413535E-02  5.84015638E+00
  60   60   60     Se   34  --   2.09588906E+02  3.37463791E+01 -4.45637875E-01  5.96415462E+00
  61    --   --    ??   --  --   2.32983138E+00  1.62636234E-01 -6.26937772E-03  1.62888056E-01
  62    --   --    ??   --  --   2.58485947E+01  1.06679838E+00 -7.44044874E-02  1.06771918E+00
  63    --   --    ??   --  --   2.61263242E+00  1.87789129E-01 -1.59298709E-03  1.87883766E-01
  64    --   --    ??   --  --   1.19912451E+00  4.70724561E-04  5.31986172E-03  4.71547641E-04
  65    --   --    ??   --  --   7.15987156E-01  2.84525056E-04 -2.68156364E-02  2.84768241E-04
  66    --   --    ??   --  --   5.96913377E-01  2.41648746E-04  1.48749474E-02  2.39023322E-04
  67    --   --    ??   --  --   3.41197734E-01  7.14578819E-05 -1.84312022E-02  7.41793533E-05
------------------------------------------------------------------------------------------------
  Sum                            6.86582842E+03  6.14696526E+02 -9.63194802E-13  3.57999994E+02
```

critic2 took 11.3 s, reading the grids included, with 16 threads (AMD EPYC).

Then they were found with those settings in the hybrid HSE06.

```
       N       E                     dE             d eps       ncg     rms          rms(c)
DAV:   1    -0.496150185428E+03   -0.49615E+03   -0.38716E+00  2324   0.203E+01    0.335E+00
DAV:   2    -0.496254111243E+03   -0.10393E+00   -0.88224E-01  2228   0.418E+00    0.202E+00
DAV:   3    -0.496260041824E+03   -0.59306E-02   -0.57100E-02  2416   0.976E-01    0.160E+00
DAV:   4    -0.496258224349E+03    0.18175E-02   -0.40381E-03  1312   0.357E-01    0.122E+00
DAV:   5    -0.496256991799E+03    0.12325E-02   -0.22393E-03  1076   0.211E-01    0.928E-01
DAV:   6    -0.496256378903E+03    0.61290E-03   -0.10759E-03   912   0.184E-01    0.702E-01
DAV:   7    -0.496256075944E+03    0.30296E-03   -0.91320E-04   912   0.170E-01    0.532E-01
DAV:   8    -0.496255945683E+03    0.13026E-03   -0.74893E-04   912   0.151E-01    0.403E-01
DAV:   9    -0.496255889889E+03    0.55794E-04   -0.52848E-04   912   0.134E-01    0.307E-01
DAV:  10    -0.496255869540E+03    0.20349E-04   -0.39271E-04   912   0.107E-01    0.233E-01
DAV:  11    -0.496255860565E+03    0.89751E-05   -0.25086E-04   900   0.945E-02    0.178E-01
DAV:  12    -0.496255856265E+03    0.42994E-05   -0.17498E-04   888   0.724E-02    0.135E-01
DAV:  13    -0.496255852778E+03    0.34870E-05   -0.11117E-04   876   0.626E-02    0.104E-01
DAV:  14    -0.496255849428E+03    0.33503E-05   -0.75964E-05   876   0.485E-02
   1 F= -.49625585E+03 E0= -.49625585E+03  d E =-.176431E-28
```

```
* Integrated atomic properties
# Integrable properties 1 to 4
# Id   cp   ncp   Name  Z   mult     Volume            Pop             Lap          electrons
  1    1    1      C    6   --   7.06158307E+01  6.06742875E+00  9.43294570E-02  4.07625269E+00
  2    2    2      C    6   --   8.17313298E+01  6.28505696E+00  8.35506607E-02  4.31562013E+00
  3    3    3      C    6   --   1.10502919E+02  6.64723757E+00 -3.36865930E-02  4.66563705E+00
  4    4    4      C    6   --   5.79569649E+01  5.42780306E+00 -1.26049848E-02  3.42502953E+00
  5    5    5      C    6   --   6.99384572E+01  6.02618694E+00 -2.57365404E-02  4.03086228E+00
  6    6    6      C    6   --   8.06336794E+01  6.43860518E+00  2.88767600E-02  4.42019470E+00
  7    7    7      C    6   --   7.60264443E+01  5.98482704E+00  1.20256281E-01  4.00255021E+00
  8    8    8      C    6   --   6.02526842E+01  5.68259583E+00 -5.59910584E-02  3.67530725E+00
  9    9    9      C    6   --   9.41047291E+01  5.60250664E+00  5.99199615E-02  3.63547195E+00
  10   10   10     C    6   --   3.91533496E+01  4.08308860E+00  4.85881244E-01  2.06387263E+00
  11   11   11     N    7   --   1.17424720E+02  7.01602964E+00  5.48218373E-02  4.97752874E+00
  12   12   12     N    7   --   1.22953218E+02  8.69144592E+00 -2.72074269E-01  6.71812549E+00
  13   13   13     N    7   --   1.24450334E+02  7.05889334E+00 -1.91049754E-01  4.94391684E+00
  14   14   14     N    7   --   1.22057866E+02  6.92738409E+00  2.06102606E-02  4.95671688E+00
  15   15   15     N    7   --   1.20369337E+02  6.97708677E+00  2.17492269E-01  5.01995883E+00
  16   16   16     N    7   --   1.18144930E+02  7.00858484E+00 -2.07132291E-02  5.00745903E+00
  17   17   17     N    7   --   1.29106137E+02  7.00656462E+00 -1.39675583E-02  5.04366854E+00
  18   18   18     N    7   --   1.16836091E+02  6.95459801E+00  1.96676461E-02  4.99149225E+00
  19   19   19     N    7   --   1.21482168E+02  6.98948619E+00 -9.08268096E-02  5.02093177E+00
  20   20   20     N    7   --   1.38107715E+02  7.00388990E+00 -1.20812305E-02  5.04425715E+00
  21   21   21     N    7   --   1.32242031E+02  7.06029137E+00  1.73436499E-02  4.98273634E+00
  22   22   22     N    7   --   1.37592866E+02  6.91824095E+00 -1.02570513E-01  4.95101089E+00
  23   23   23     N    7   --   1.31153485E+02  6.97238898E+00 -2.08227510E-01  4.99599535E+00
  24   24   24     N    7   --   1.26785727E+02  7.03024148E+00 -3.34717625E-02  5.04158699E+00
  25   25   25     N    7   --   1.18085175E+02  6.94893808E+00  2.34294013E-01  4.98448282E+00
  26   26   26     N    7   --   1.40872931E+02  7.07124804E+00  1.20459422E-01  4.98937802E+00
  27   27   27     N    7   --   1.25744161E+02  6.97031029E+00  7.35210134E-02  4.90112237E+00
  28   28   28     N    7   --   1.30098920E+02  7.01860611E+00  9.29168326E-02  5.00992952E+00
  29   29   29     N    7   --   1.23177442E+02  6.97939467E+00 -1.12348709E-01  5.00380340E+00
  30   30   30     N    7   --   1.07003775E+02  8.44417703E+00 -1.10107681E-01  6.49649772E+00
  31   31   31     F    9   --   1.25923067E+02  9.80425831E+00  7.29325640E-02  7.82298308E+00
  32   32   32     F    9   --   1.32172852E+02  9.86801435E+00  1.14320857E-01  7.83366724E+00
  33   33   33     F    9   --   1.42530655E+02  9.70462827E+00 -1.62066891E-01  7.82885055E+00
  34   34   34     F    9   --   1.25274711E+02  9.97352075E+00  1.86073024E-02  7.82541484E+00
  35   35   35     F    9   --   1.43561581E+02  9.71575426E+00  1.17971142E-01  7.71103699E+00
  36   36   36     F    9   --   1.32725004E+02  9.89979392E+00 -4.93609244E-01  7.82929999E+00
  37   37   37     F    9   --   1.20993143E+02  9.64330956E+00 -3.25758488E-03  7.71631122E+00
  38   38   38     F    9   --   1.27950387E+02  9.80572630E+00  1.09764332E-02  7.82833105E+00
  39   39   39     F    9   --   1.14801849E+02  9.61914333E+00  1.99113533E-01  7.70909843E+00
  40   40   40     F    9   --   1.18616183E+02  9.87436165E+00 -6.50021695E-02  7.74692084E+00
  41   41   41     F    9   --   1.11182463E+02  9.77036375E+00  1.56023327E-01  7.71091668E+00
  42   42   42     F    9   --   1.32578226E+02  1.03168511E+01 -4.58959373E-01  7.71738381E+00
  43   43   43     F    9   --   1.29698837E+02  9.85333000E+00  4.34503520E-02  7.81658705E+00
  44   44   44     F    9   --   1.23708672E+02  9.75399351E+00  2.16768970E-01  7.72570293E+00
  45   45   45     F    9   --   1.31086309E+02  1.01470143E+01 -1.13808804E-01  7.81918542E+00
  46   46   46     F    9   --   1.20430824E+02  9.61010835E+00 -9.06171963E-02  7.71083256E+00
  47   47   47     F    9   --   1.19292189E+02  9.83050157E+00 -1.04365758E-01  7.83655875E+00
  48   48   48     F    9   --   1.03299600E+02  9.89074046E+00 -1.93965475E-01  7.65455048E+00
  49   49   49     F    9   --   1.34738755E+02  9.77749552E+00 -3.60881748E-02  7.82903226E+00
  50   50   50     F    9   --   1.35596903E+02  9.90059221E+00 -1.89804833E-02  7.82701209E+00
  51   51   51     Si   14  --   1.91720061E+01  1.02834174E+01  4.45797974E-01  7.16960065E-01
  52   52   52     Si   14  --   1.91377100E+01  1.04052790E+01  8.53719875E-02  7.16892671E-01
  53   53   53     Si   14  --   1.99887695E+01  1.02785112E+01  2.52720578E-01  7.49186147E-01
  54   54   54     S    16  --   2.09142143E+02  1.61636278E+01 -7.88136821E-02  5.73809498E+00
  55   55   55     S    16  --   1.91497605E+02  1.78571924E+01  4.43544565E-01  5.60533592E+00
  56   56   56     Ge   32  --   5.63529262E+01  2.84298151E+01 -1.52902800E-01  1.16415040E+01
  57   57   57     Ge   32  --   5.95232522E+01  2.83146308E+01 -1.37821796E-01  1.15986151E+01
  58   58   58     Ge   32  --   8.23850966E+01  2.86182055E+01 -8.36519757E-02  1.21817759E+01
  59   59   59     Se   34  --   2.20134731E+02  3.22038835E+01  6.43428636E-02  5.85236800E+00
  60   60   60     Se   34  --   2.10064026E+02  3.37529943E+01 -4.52754122E-01  5.97146452E+00
  61    --   --    ??   --  --   2.26775358E+00  1.56643035E-01 -3.71355254E-03  1.56893847E-01
  62    --   --    ??   --  --   2.51157722E+00  1.78715664E-01 -1.11855602E-03  1.78817408E-01
  63    --   --    ??   --  --   1.20115993E+00  4.38135349E-04  8.83306992E-03  4.41671720E-04
  64    --   --    ??   --  --   7.26752322E-01  2.67226742E-04 -2.25786656E-02  2.69218490E-04
  65    --   --    ??   --  --   6.12661154E-01  2.31338618E-04  1.46674025E-02  2.34212826E-04
  66    --   --    ??   --  --   3.42622226E-01  6.76464303E-05 -1.98497222E-02  6.66015635E-05
------------------------------------------------------------------------------------------------
  Sum                            6.86582842E+03  6.14696559E+02  2.06779038E-14  3.57999994E+02
```

The error bar is the root of the sum of the squares of the two changes in each element's mean. It covers the settings and the choice between these two functionals, and not the choice of how to divide space.

| Element | First run (e) | Lighter settings (e) | HSE06 (e) | ± |
| --- | --- | --- | --- | --- |
| Si | +3.289 | +3.283 | +3.272 | 0.012 |
| Ge | +2.161 | +2.157 | +2.193 | 0.036 |
| Se | +0.099 | +0.098 | +0.088 | 0.010 |
| C | +0.255 | +0.276 | +0.169 | 0.109 |
| S | +0.320 | +0.324 | +0.328 | 0.006 |
| N | -0.162 | -0.153 | -0.154 | 0.008 |
| F | -0.773 | -0.772 | -0.775 | 0.003 |

Hirshfeld's rule divides space otherwise. It shares the density at each point among the atoms in proportion to their free, neutral densities, and usually gives smaller charges. Here it was applied to the smooth valence density of the first run.

```
* Integrated atomic properties
# Integrable properties 1 to 4
# Id   cp   ncp   Name  Z   mult     Volume            Pop             Lap          electrons
  1    1    1      C    6   --   7.81780924E+01  6.02229165E+00  7.12619990E-03  4.00730627E+00
  2    2    2      C    6   --   7.32770448E+01  6.09813289E+00  2.15436215E-02  4.12575609E+00
  3    3    3      C    6   --   9.91780929E+01  6.04902993E+00  1.05844162E-01  4.03601065E+00
  4    4    4      C    6   --   7.40463819E+01  5.94309577E+00  6.44941545E-01  3.94603316E+00
  5    5    5      C    6   --   7.19662808E+01  6.05278470E+00  1.19123566E-01  4.04750975E+00
  6    6    6      C    6   --   7.27055167E+01  6.11588852E+00  4.30532037E-02  4.09498751E+00
  7    7    7      C    6   --   7.92681153E+01  6.01473801E+00  1.71099286E-02  4.02395858E+00
  8    8    8      C    6   --   7.90795701E+01  5.87794633E+00  1.75276383E+00  3.87343410E+00
  9    9    9      C    6   --   1.02046936E+02  6.05747530E+00  3.36463232E-02  4.05103657E+00
  10   10   10     C    6   --   8.68453396E+01  5.79810938E+00  1.50833361E+00  3.81453387E+00
  11   11   11     N    7   --   1.15007485E+02  6.99190527E+00 -9.39911756E-02  4.98659026E+00
  12   12   12     N    7   --   7.76556548E+01  7.20850932E+00 -1.50841925E+00  5.19126474E+00
  13   13   13     N    7   --   1.22296851E+02  6.97238827E+00 -8.98811176E-03  4.99047443E+00
  14   14   14     N    7   --   1.25117449E+02  6.96860839E+00  4.84520228E-02  4.98253791E+00
  15   15   15     N    7   --   1.22621871E+02  7.01750913E+00  2.08459050E-02  4.99504905E+00
  16   16   16     N    7   --   1.16910773E+02  6.96877444E+00  5.26914930E-03  4.98603489E+00
  17   17   17     N    7   --   1.22122932E+02  6.99294036E+00 -9.58486480E-02  4.99353288E+00
  18   18   18     N    7   --   1.14643176E+02  7.00434813E+00 -4.88183206E-02  4.99265218E+00
  19   19   19     N    7   --   1.17217980E+02  7.07183408E+00 -1.35351894E-01  4.97800580E+00
  20   20   20     N    7   --   1.34271627E+02  7.00733217E+00 -4.62962672E-02  4.99292150E+00
  21   21   21     N    7   --   1.27972243E+02  7.01768602E+00 -6.02898498E-02  4.99026011E+00
  22   22   22     N    7   --   1.37162930E+02  6.96950423E+00  2.85943021E-02  4.99016679E+00
  23   23   23     N    7   --   1.29121471E+02  6.96489606E+00  9.53342486E-02  4.99153627E+00
  24   24   24     N    7   --   1.19715911E+02  6.99568063E+00 -9.27568514E-02  4.99504902E+00
  25   25   25     N    7   --   1.17282275E+02  6.96152950E+00 -2.86964231E-02  4.98269914E+00
  26   26   26     N    7   --   1.40294898E+02  7.04023039E+00  2.71648793E-02  4.99252670E+00
  27   27   27     N    7   --   1.23283695E+02  7.03253471E+00 -6.38102060E-02  4.99073666E+00
  28   28   28     N    7   --   1.27248129E+02  6.97007866E+00 -5.84175893E-02  4.99223509E+00
  29   29   29     N    7   --   1.21039863E+02  6.98663615E+00 -4.78557329E-02  5.00832706E+00
  30   30   30     N    7   --   7.46991952E+01  7.11162414E+00 -1.31167337E+00  5.11718968E+00
  31   31   31     F    9   --   8.74469199E+01  9.13501409E+00 -2.14640607E+00  7.14319680E+00
  32   32   32     F    9   --   8.82777358E+01  9.57643105E+00 -2.19095794E+00  7.15618345E+00
  33   33   33     F    9   --   9.47179202E+01  9.16462842E+00 -2.15112186E+00  7.15015978E+00
  34   34   34     F    9   --   8.44127411E+01  9.13180636E+00 -2.17024709E+00  7.14257883E+00
  35   35   35     F    9   --   9.84700685E+01  9.17049045E+00 -1.64036422E+00  7.23877042E+00
  36   36   36     F    9   --   8.98480818E+01  9.22893978E+00 -2.15325543E+00  7.15136324E+00
  37   37   37     F    9   --   8.25625810E+01  9.26147497E+00 -1.80803306E+00  7.21556472E+00
  38   38   38     F    9   --   8.37936342E+01  9.18806052E+00 -2.22404876E+00  7.13808196E+00
  39   39   39     F    9   --   7.85770981E+01  9.20890334E+00 -1.80542139E+00  7.21335816E+00
  40   40   40     F    9   --   8.28270005E+01  9.20495220E+00 -1.81805665E+00  7.25669659E+00
  41   41   41     F    9   --   7.91820288E+01  9.14132675E+00 -1.77565806E+00  7.21478809E+00
  42   42   42     F    9   --   8.97365323E+01  9.22347382E+00 -1.76411541E+00  7.22617020E+00
  43   43   43     F    9   --   8.85833486E+01  9.19930615E+00 -2.12871210E+00  7.13793921E+00
  44   44   44     F    9   --   8.45482461E+01  9.25415947E+00 -1.74078653E+00  7.24263497E+00
  45   45   45     F    9   --   9.03835220E+01  9.12574804E+00 -2.11998689E+00  7.14318342E+00
  46   46   46     F    9   --   8.60749049E+01  9.25215031E+00 -1.72135196E+00  7.22318175E+00
  47   47   47     F    9   --   7.80447258E+01  9.16839954E+00 -2.27227804E+00  7.14184125E+00
  48   48   48     F    9   --   8.25739668E+01  8.96678641E+00 -2.03333688E+00  7.02856212E+00
  49   49   49     F    9   --   8.95969274E+01  9.18645645E+00 -2.22639077E+00  7.14027714E+00
  50   50   50     F    9   --   9.11271789E+01  9.26679731E+00 -2.16127033E+00  7.14406485E+00
  51   51   51     Si   14  --   1.90020827E+02  1.32246850E+01  8.70193103E+00  3.47869120E+00
  52   52   52     Si   14  --   1.97613784E+02  1.37263963E+01  8.70306731E+00  3.47740500E+00
  53   53   53     Si   14  --   1.87544766E+02  1.34274373E+01  7.60882551E+00  3.49785850E+00
  54   54   54     S    16  --   2.06317023E+02  1.60763061E+01  1.04400493E-01  5.95599502E+00
  55   55   55     S    16  --   1.93338108E+02  1.59664104E+01  1.61026175E-01  5.85606364E+00
  56   56   56     Ge   32  --   1.70387792E+02  3.03604799E+01  4.97451518E+00  1.34189136E+01
  57   57   57     Ge   32  --   1.67707708E+02  3.68769789E+01  4.99912473E+00  1.33310144E+01
  58   58   58     Ge   32  --   1.94757560E+02  3.06965797E+01  3.67975247E+00  1.34871356E+01
  59   59   59     Se   34  --   2.19196033E+02  6.20062509E+01  8.43337704E-02  5.91336500E+00
  60   60   60     Se   34  --   2.05881876E+02  3.37326352E+01  1.56889946E-01  5.97461702E+00
------------------------------------------------------------------------------------------------
  Sum                            6.86582842E+03  6.50433508E+02  4.21552959E-10  3.58000013E+02
```

critic2 took 19.4 s, reading the grids included, with 16 threads (AMD EPYC).

| Element | Valence | Mean N | Hirshfeld charge (e) | Bader charge (e) |
| --- | --- | --- | --- | --- |
| Si | 4 | 3.485 | +0.515 | +3.289 |
| Ge | 14 | 13.412 | +0.588 | +2.161 |
| Se | 6 | 5.944 | +0.056 | +0.099 |
| C | 4 | 4.002 | -0.002 | +0.255 |
| S | 6 | 5.906 | +0.094 | +0.320 |
| N | 5 | 5.007 | -0.007 | -0.162 |
| F | 7 | 7.172 | -0.172 | -0.773 |

The nominal charges are oxidation states that were assumed with the composition, and not calculated, so they need not be this structure's. Against them the mean Bader charges are Si +3.29 for +4 (82%), Ge +2.16 for +4 (54%), Se +0.10 for +4 (2%), C +0.25 for +4 (6%), S +0.32 for +4 (8%), N -0.16 for -3 (5%) and F -0.77 for -1 (77%).

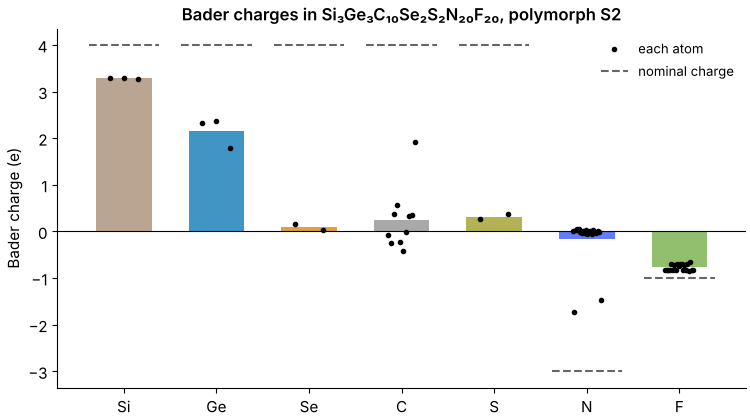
The Bader charge of each atom (dots) and each element's mean (bars), with the assumed nominal charges (dashed).

Neighbours are pairs with no third atom in the sphere that they span, and within 1.2 times either atom's nearest distance, with each distance scaled by the two covalent radii. A contact with under a fifth of the density of the densest one between the same elements is left out, as is one whose line dips twice. Along each pair's straight line the density of all electrons was interpolated, and its least value found. That lies close to the bond critical point of an unbent bond. It is low where closed shells touch, and higher where electrons are shared. Its place divides the distance into two radii.

| Pair | Distance (Å) | In the cell | Least density (e/Å³) | First radius (Å) | Second radius (Å) |
| --- | --- | --- | --- | --- | --- |
| N1–N7 | 1.097 | 1 | 4.809 | 0.55 | 0.55 |
| N6–N8 | 1.097 | 1 | 4.816 | 0.55 | 0.55 |
| N10–N12 | 1.097 | 1 | 4.817 | 0.55 | 0.55 |
| N11–N5 | 1.097 | 1 | 4.815 | 0.55 | 0.55 |
| N13–N19 | 1.097 | 1 | 4.814 | 0.55 | 0.55 |
| N14–N4 | 1.097 | 1 | 4.817 | 0.55 | 0.55 |
| N15–N9 | 1.097 | 1 | 4.814 | 0.55 | 0.55 |
| N16–N18 | 1.097 | 1 | 4.813 | 0.55 | 0.55 |
| N17–N3 | 1.097 | 1 | 4.814 | 0.55 | 0.55 |
| C10–N2 | 1.200 | 1 | 2.957 | 0.41 | 0.79 |
| C10–N20 | 1.218 | 1 | 2.840 | 0.41 | 0.80 |
| C4–N20 | 1.367 | 1 | 2.075 | 0.46 | 0.90 |
| C3–C9 | 1.220 | 1 | 2.780 | 0.77 | 0.45 |
| C5–C6 | 1.360 | 1 | 2.278 | 0.63 | 0.73 |
| C3–C7 | 1.386 | 1 | 2.116 | 0.78 | 0.61 |
| C1–C9 | 1.390 | 1 | 2.112 | 0.61 | 0.78 |
| C1–C2 | 1.394 | 1 | 2.131 | 0.75 | 0.64 |
| C4–C7 | 1.401 | 1 | 2.148 | 0.74 | 0.66 |
| C2–C4 | 1.411 | 1 | 2.096 | 0.66 | 0.75 |
| C5–C8 | 1.442 | 1 | 2.011 | 0.69 | 0.75 |
| C8–F18 | 1.325 | 1 | 1.891 | 0.44 | 0.89 |
| C8–S1 | 1.632 | 1 | 1.653 | 0.95 | 0.69 |
| C1–S2 | 1.732 | 1 | 1.440 | 0.85 | 0.88 |
| C7–S2 | 1.736 | 1 | 1.430 | 0.85 | 0.89 |
| Si1–F13 | 1.557 | 1 | 1.166 | 0.65 | 0.90 |
| Si2–F4 | 1.561 | 1 | 1.152 | 0.66 | 0.91 |
| Si1–F1 | 1.562 | 1 | 1.149 | 0.66 | 0.91 |
| Si2–F20 | 1.562 | 1 | 1.149 | 0.66 | 0.91 |
| Si3–F15 | 1.563 | 1 | 1.146 | 0.66 | 0.91 |
| Si1–F6 | 1.564 | 1 | 1.139 | 0.66 | 0.91 |
| Si2–F8 | 1.564 | 1 | 1.142 | 0.66 | 0.91 |
| Si3–F3 | 1.568 | 1 | 1.127 | 0.66 | 0.91 |
| Si1–F17 | 1.569 | 1 | 1.120 | 0.66 | 0.91 |
| Si2–F2 | 1.569 | 1 | 1.124 | 0.66 | 0.91 |
| Si3–F19 | 1.569 | 1 | 1.122 | 0.66 | 0.91 |
| C6–Se1 | 1.860 | 1 | 1.164 | 0.91 | 0.95 |
| C5–Se2 | 1.915 | 1 | 1.063 | 0.94 | 0.98 |
| Ge2–F11 | 1.717 | 1 | 1.075 | 0.82 | 0.89 |
| Ge2–F16 | 1.717 | 1 | 1.076 | 0.82 | 0.89 |
| Ge2–F7 | 1.719 | 1 | 1.068 | 0.83 | 0.89 |
| Ge1–F9 | 1.724 | 1 | 1.054 | 0.83 | 0.90 |
| Ge3–F5 | 1.730 | 1 | 1.041 | 0.83 | 0.90 |
| Ge1–F14 | 1.736 | 1 | 1.024 | 0.83 | 0.90 |
| Ge3–F12 | 1.736 | 1 | 1.022 | 0.83 | 0.90 |
| Ge1–F10 | 1.768 | 1 | 0.950 | 0.85 | 0.92 |
| Si3–N2 | 1.685 | 1 | 1.005 | 0.69 | 0.99 |
| Ge2–C2 | 1.894 | 1 | 0.986 | 0.93 | 0.97 |
| Ge1–C6 | 1.970 | 1 | 0.867 | 0.93 | 1.04 |
| Ge3–Se2 | 2.319 | 1 | 0.682 | 1.07 | 1.25 |
| Ge3–Se1 | 2.342 | 1 | 0.663 | 1.08 | 1.26 |
| Ge1–S1 | 2.558 | 1 | 0.389 | 1.13 | 1.43 |

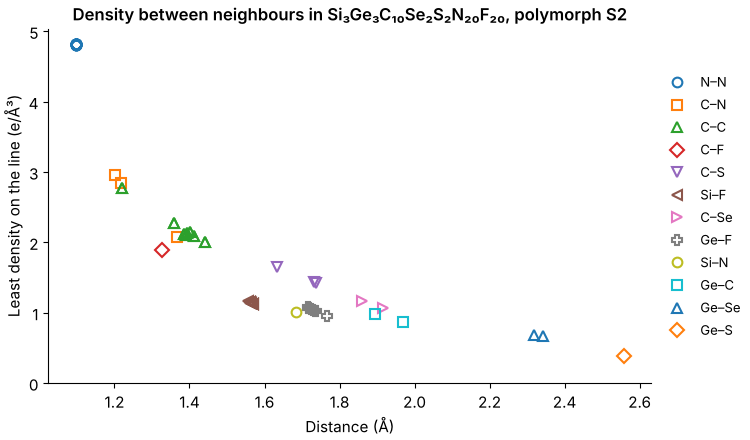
The least electron density on the straight line between each pair of neighbours, against their distance.

This is the density in e/Å³ along the densest contact of each pair of elements, against the share of the way from the first atom to the second.

| Share | N–N, 1.10 Å | C–N, 1.20 Å | C–C, 1.22 Å | C–F, 1.33 Å | C–S, 1.63 Å | Si–F, 1.56 Å | C–Se, 1.86 Å | Ge–F, 1.72 Å | Si–N, 1.68 Å | Ge–C, 1.89 Å | Ge–Se, 2.32 Å | Ge–S, 2.56 Å |
| --- | --- | --- | --- | --- | --- | --- | --- | --- | --- | --- | --- | --- |
| 0.15 | 23.8 | 17.9 | 17 | 12.2 | 5.95 | 39 | 3.64 | 65.3 | 32.1 | 54.2 | 30.9 | 21.8 |
| 0.20 | 9.46 | 6.66 | 6.26 | 4.14 | 2.85 | 16.9 | 2.02 | 32.4 | 12.7 | 22.9 | 9.69 | 6.05 |
| 0.25 | 6.05 | 3.73 | 3.54 | 2.29 | 2.3 | 6.96 | 1.72 | 13.8 | 4.84 | 8.78 | 3.22 | 1.93 |
| 0.30 | 5.25 | 3.04 | 2.9 | 1.92 | 2.12 | 3.01 | 1.54 | 5.82 | 2.07 | 3.58 | 1.4 | 0.838 |
| 0.35 | 5.04 | 2.96 | 2.79 | 1.91 | 1.98 | 1.6 | 1.39 | 2.69 | 1.2 | 1.79 | 0.876 | 0.515 |
| 0.40 | 4.92 | 3.03 | 2.79 | 2.01 | 1.86 | 1.2 | 1.26 | 1.51 | 1.01 | 1.19 | 0.718 | 0.412 |
| 0.45 | 4.84 | 3.13 | 2.8 | 2.2 | 1.76 | 1.2 | 1.18 | 1.12 | 1.05 | 1.01 | 0.684 | 0.39 |
| 0.50 | 4.82 | 3.25 | 2.8 | 2.5 | 1.69 | 1.42 | 1.17 | 1.09 | 1.21 | 0.99 | 0.697 | 0.424 |
| 0.55 | 4.84 | 3.4 | 2.8 | 2.93 | 1.66 | 1.8 | 1.21 | 1.28 | 1.44 | 1.05 | 0.761 | 0.512 |
| 0.60 | 4.92 | 3.56 | 2.79 | 3.57 | 1.66 | 2.38 | 1.36 | 1.68 | 1.75 | 1.16 | 0.873 | 0.657 |
| 0.65 | 5.03 | 3.75 | 2.79 | 4.51 | 1.73 | 3.23 | 1.81 | 2.34 | 2.16 | 1.33 | 1.05 | 0.865 |
| 0.70 | 5.25 | 4 | 2.9 | 5.81 | 2.15 | 4.5 | 3.25 | 3.39 | 2.66 | 1.52 | 1.44 | 1.12 |
| 0.75 | 6.05 | 4.52 | 3.54 | 7.46 | 4.14 | 6.3 | 8 | 5.01 | 3.25 | 1.73 | 2.72 | 1.39 |
| 0.80 | 9.46 | 6.7 | 6.24 | 9.47 | 11.8 | 8.64 | 23 | 7.32 | 3.93 | 2.04 | 8.11 | 1.84 |
| 0.85 | 23.8 | 16.6 | 16.9 | 14.1 | 36.5 | 11.8 | 61.8 | 10.3 | 5.89 | 3.51 | 30.1 | 5.37 |

The electron localisation function, ELF, is near 1 where electrons pair, 0.5 in a uniform gas, and near 0 between closed shells. It was found from the smooth valence orbitals on a grid of 40×54×112 points, so it is only qualitative near a nucleus, and means nothing inside the cores. These are its values along the same lines.

| Share | N–N | C–N | C–C | C–F | C–S | Si–F | C–Se | Ge–F | Si–N | Ge–C | Ge–Se | Ge–S |
| --- | --- | --- | --- | --- | --- | --- | --- | --- | --- | --- | --- | --- |
| 0.25 | 0.51 | 0.47 | 0.43 | 0.32 | 0.77 | 0.28 | 0.73 | 0.02 | 0.45 | 0.06 | 0.16 | 0.19 |
| 0.30 | 0.66 | 0.67 | 0.63 | 0.52 | 0.87 | 0.47 | 0.84 | 0.07 | 0.68 | 0.17 | 0.29 | 0.24 |
| 0.35 | 0.77 | 0.80 | 0.75 | 0.69 | 0.90 | 0.63 | 0.88 | 0.13 | 0.82 | 0.31 | 0.41 | 0.27 |
| 0.40 | 0.83 | 0.85 | 0.81 | 0.79 | 0.91 | 0.72 | 0.89 | 0.20 | 0.88 | 0.44 | 0.55 | 0.36 |
| 0.45 | 0.86 | 0.86 | 0.84 | 0.83 | 0.90 | 0.77 | 0.88 | 0.28 | 0.90 | 0.59 | 0.71 | 0.54 |
| 0.50 | 0.87 | 0.86 | 0.85 | 0.84 | 0.88 | 0.81 | 0.86 | 0.40 | 0.91 | 0.75 | 0.81 | 0.73 |
| 0.55 | 0.86 | 0.85 | 0.84 | 0.83 | 0.84 | 0.82 | 0.84 | 0.57 | 0.92 | 0.86 | 0.84 | 0.84 |
| 0.60 | 0.83 | 0.80 | 0.81 | 0.80 | 0.79 | 0.83 | 0.80 | 0.71 | 0.91 | 0.91 | 0.84 | 0.90 |
| 0.65 | 0.77 | 0.72 | 0.74 | 0.75 | 0.69 | 0.82 | 0.74 | 0.78 | 0.89 | 0.91 | 0.82 | 0.92 |
| 0.70 | 0.66 | 0.60 | 0.62 | 0.69 | 0.53 | 0.78 | 0.65 | 0.78 | 0.86 | 0.87 | 0.78 | 0.92 |
| 0.75 | 0.51 | 0.45 | 0.43 | 0.61 | 0.34 | 0.72 | 0.56 | 0.74 | 0.78 | 0.76 | 0.71 | 0.89 |

| Pair | Mean ELF where the density is least |
| --- | --- |
| N–N | 0.87 |
| C–N | 0.78 |
| C–C | 0.91 |
| C–F | 0.63 |
| C–S | 0.87 |
| Si–F | 0.75 |
| C–Se | 0.87 |
| Ge–F | 0.33 |
| Si–N | 0.88 |
| Ge–C | 0.68 |
| Ge–Se | 0.74 |
| Ge–S | 0.50 |

Only the outer shell of Si counts in this ELF, which raises it beside that element even where a bond is ionic. A high value there doesn't show covalent bonding.

Its maxima above 0.6 that lie over 0.45 Å from every nucleus mark bonding pairs, lone pairs, or the closed outer shell of an anion or a cation. One this close to a heavy atom can lie inside its core. In a void with almost no density the function is unreliable. This is the highest beside each site.

| Nearest site | ELF | Fractional position | Distance (Å) | Next nearest | Its distance (Å) |
| --- | --- | --- | --- | --- | --- |
| F6 | 0.97 | 0.050 0.333 0.205 | 1.64 | Si1 | 2.64 |
| N13 | 0.97 | 0.075 0.389 0.705 | 0.78 | N19 | 1.87 |
| N4 | 0.97 | 0.800 0.111 0.920 | 0.69 | N14 | 1.78 |
| N12 | 0.97 | 0.625 0.315 0.964 | 0.66 | N10 | 1.76 |
| N6 | 0.97 | 0.100 0.333 0.946 | 0.73 | N8 | 1.82 |
| N15 | 0.97 | 0.550 0.722 0.384 | 0.67 | N9 | 1.76 |
| N18 | 0.97 | 0.450 0.315 0.143 | 0.72 | N16 | 1.81 |
| N16 | 0.97 | 0.775 0.500 0.179 | 0.64 | N18 | 1.73 |
| N3 | 0.97 | 0.600 0.167 0.741 | 0.76 | N17 | 1.86 |
| N17 | 0.97 | 0.350 0.019 0.839 | 0.76 | N3 | 1.86 |
| N10 | 0.97 | 0.875 0.537 0.018 | 0.69 | N12 | 1.78 |
| N11 | 0.97 | 0.850 0.556 0.518 | 0.71 | N5 | 1.80 |
| N5 | 0.97 | 0.175 0.611 0.446 | 0.67 | N11 | 1.76 |
| N8 | 0.97 | 0.375 0.370 0.848 | 0.72 | N6 | 1.82 |
| N1 | 0.97 | 0.300 0.907 0.500 | 0.75 | N7 | 1.85 |
| N14 | 0.96 | 0.975 0.907 0.866 | 0.72 | N4 | 1.82 |
| N7 | 0.96 | 0.675 0.981 0.464 | 0.63 | N1 | 1.72 |
| N19 | 0.96 | 0.000 0.093 0.750 | 0.79 | N13 | 1.88 |
| N9 | 0.96 | 0.475 0.444 0.384 | 0.60 | N15 | 1.70 |
| S2 | 0.96 | 0.025 0.000 0.598 | 0.89 | C7 | 2.28 |
| Se2 | 0.95 | 0.850 0.926 0.348 | 0.88 | C5 | 2.32 |
| Se1 | 0.95 | 0.475 0.241 0.277 | 0.93 | C6 | 2.30 |
| S1 | 0.95 | 0.200 0.556 0.205 | 0.80 | C8 | 2.13 |
| C8 | 0.95 | 0.150 0.796 0.295 | 0.71 | C5 | 0.73 |
| C4 | 0.94 | 0.125 0.796 0.696 | 0.67 | C7 | 0.73 |
| C9 | 0.93 | 0.675 0.815 0.652 | 0.68 | C1 | 0.75 |
| C3 | 0.93 | 0.300 0.852 0.661 | 0.64 | C7 | 0.76 |
| C1 | 0.93 | 0.825 0.796 0.696 | 0.70 | C2 | 0.72 |
| C6 | 0.92 | 0.425 0.944 0.268 | 0.70 | Ge1 | 1.30 |
| C5 | 0.92 | 0.250 0.926 0.295 | 0.66 | C6 | 0.72 |
| N2 | 0.91 | 0.200 0.722 0.946 | 0.76 | Si3 | 0.93 |
| C2 | 0.91 | 0.800 0.704 0.750 | 0.69 | Ge2 | 1.23 |
| N20 | 0.91 | 0.300 0.704 0.768 | 0.75 | C10 | 1.68 |
| C7 | 0.91 | 0.100 0.852 0.634 | 0.80 | S2 | 0.96 |
| F18 | 0.88 | 0.925 0.574 0.295 | 0.55 | C8 | 1.61 |
| C10 | 0.88 | 0.150 0.685 0.812 | 0.64 | N20 | 0.67 |
| F9 | 0.86 | 0.500 0.963 0.116 | 0.54 | Ge1 | 1.89 |
| F14 | 0.86 | 0.650 0.722 0.241 | 0.56 | Ge1 | 1.97 |
| F11 | 0.86 | 0.400 0.481 0.750 | 0.53 | Ge2 | 1.94 |
| F5 | 0.86 | 0.000 0.315 0.330 | 0.53 | Ge3 | 1.95 |
| F12 | 0.86 | 0.200 0.185 0.491 | 0.57 | Ge3 | 1.97 |
| F13 | 0.86 | 0.775 0.056 0.071 | 0.55 | Si1 | 1.94 |
| F15 | 0.86 | 0.500 0.926 0.000 | 0.54 | Si3 | 1.85 |
| F20 | 0.86 | 0.375 0.500 0.545 | 0.56 | Si2 | 1.95 |
| F4 | 0.86 | 0.350 0.222 0.643 | 0.54 | Si2 | 1.96 |
| F17 | 0.86 | 0.075 0.037 0.188 | 0.56 | Si1 | 1.95 |
| F8 | 0.86 | 0.825 0.426 0.625 | 0.54 | Si2 | 1.91 |
| F7 | 0.86 | 0.650 0.704 0.875 | 0.55 | Ge2 | 1.98 |
| F3 | 0.86 | 0.400 0.630 0.054 | 0.53 | Si3 | 1.95 |
| F16 | 0.86 | 0.850 0.444 0.795 | 0.52 | Ge2 | 1.94 |
| F2 | 0.86 | 0.575 0.259 0.491 | 0.56 | Si2 | 1.89 |
| F1 | 0.86 | 0.325 0.185 0.045 | 0.53 | Si1 | 1.88 |
| F19 | 0.86 | 0.025 0.778 0.045 | 0.57 | Si3 | 1.93 |
| F10 | 0.86 | 0.750 0.093 0.188 | 0.52 | Ge1 | 2.06 |

VASP averages an electron's electrostatic energy in the smooth density over a small sphere round each nucleus. Between atoms of one element, a lower energy tends to bind the core electrons more tightly. It isn't a core level, which also feels exchange and correlation, and the true shape of the atom's own shells inside its sphere. So calculated core levels can split by more or less. These are VASP's values in eV, with the atoms in order of atomic number.

```
 average (electrostatic) potential at core
       1-122.4775       2-121.5350       3-121.4670       4-122.6201       5-122.6832
       6-122.5588       7-122.1445       8-124.7532       9-121.3768      10-123.5919
      11-128.5015      12-126.2346      13-127.6499      14-127.5639      15-128.2401
      16-127.5251      17-128.5069      18-127.5157      19-128.6658      20-127.3628
      21-128.2490      22-127.3438      23-127.5462      24-127.5796      25-128.6420
      26-127.7184      27-127.6532      28-127.7368      29-127.5494      30-126.7666
      31-122.8712      32-123.5481      33-122.8761      34-123.4822      35-122.7691
      36-122.9578      37-122.5015      38-123.4756      39-122.1795      40-121.7826
      41-122.4694      42-122.8838      43-122.8343      44-122.3173      45-122.6910
      46-122.3475      47-123.1568      48-124.7548      49-122.9080      50-123.5292
      51 -92.9665      52 -93.5346      53 -92.8077      54-144.5527      55-145.1690
      56 -39.9934      57 -40.1251      58 -40.5279      59 -63.1034      60 -62.8391
```

| Site | Energy at the core (eV) | Below the element's mean (eV) | Madelung potential of the Bader charges (V) | Of the nominal charges (V) |
| --- | --- | --- | --- | --- |
| Si1 | -92.966 | -0.14 | -34.96 | -77.81 |
| Si2 | -93.535 | +0.43 | -30.12 | -13.57 |
| Si3 | -92.808 | -0.30 | -35.44 | -106.79 |
| Ge1 | -39.993 | -0.22 | -22.37 | +19.81 |
| Ge2 | -40.125 | -0.09 | -19.35 | -32.80 |
| Ge3 | -40.528 | +0.31 | -14.40 | +39.80 |
| C1 | -122.478 | -0.04 | +7.52 | +89.97 |
| C2 | -121.535 | -0.99 | +11.43 | +61.80 |
| C3 | -121.467 | -1.05 | +3.03 | +77.08 |
| C4 | -122.620 | +0.10 | -5.60 | +43.77 |
| C5 | -122.683 | +0.16 | +1.06 | +94.67 |
| C6 | -122.559 | +0.04 | +6.37 | +85.16 |
| C7 | -122.144 | -0.38 | +7.19 | +82.49 |
| C8 | -124.753 | +2.23 | -7.40 | +58.04 |
| C9 | -121.377 | -1.14 | +3.55 | +80.70 |
| C10 | -123.592 | +1.07 | -28.77 | -95.53 |
| Se1 | -63.103 | +0.13 | -0.26 | +45.11 |
| Se2 | -62.839 | -0.13 | +0.91 | +57.34 |
| S1 | -144.553 | -0.31 | -2.60 | +18.31 |
| S2 | -145.169 | +0.31 | +1.32 | +66.82 |
| N1 | -128.501 | +0.77 | +1.94 | +56.52 |
| N2 | -126.235 | -1.49 | +28.28 | -17.10 |
| N3 | -127.650 | -0.08 | +0.21 | -42.02 |
| N4 | -127.564 | -0.16 | -2.87 | -90.64 |
| N5 | -128.240 | +0.51 | -1.42 | +31.94 |
| N6 | -127.525 | -0.20 | -2.67 | -100.62 |
| N7 | -128.507 | +0.78 | +1.98 | +54.95 |
| N8 | -127.516 | -0.21 | -2.33 | -93.64 |
| N9 | -128.666 | +0.94 | -0.77 | +31.71 |
| N10 | -127.363 | -0.36 | -3.92 | -87.60 |
| N11 | -128.249 | +0.52 | +1.37 | +34.29 |
| N12 | -127.344 | -0.38 | -3.51 | -97.53 |
| N13 | -127.546 | -0.18 | -0.29 | -24.25 |
| N14 | -127.580 | -0.15 | -0.06 | -71.31 |
| N15 | -128.642 | +0.91 | -1.63 | +36.73 |
| N16 | -127.718 | -0.01 | -4.06 | -18.25 |
| N17 | -127.653 | -0.07 | +0.36 | -56.77 |
| N18 | -127.737 | +0.01 | -3.44 | -25.27 |
| N19 | -127.549 | -0.18 | +0.72 | -28.54 |
| N20 | -126.767 | -0.96 | +23.79 | +64.70 |
| F1 | -122.871 | -0.05 | +12.33 | -50.71 |
| F2 | -123.548 | +0.63 | +16.58 | +48.02 |
| F3 | -122.876 | -0.04 | +11.76 | -45.49 |
| F4 | -123.482 | +0.57 | +17.49 | +39.74 |
| F5 | -122.769 | -0.15 | +7.65 | +60.72 |
| F6 | -122.958 | +0.04 | +12.29 | -20.34 |
| F7 | -122.501 | -0.42 | +10.91 | -32.95 |
| F8 | -123.476 | +0.56 | +17.89 | +39.10 |
| F9 | -122.180 | -0.74 | +8.10 | +10.26 |
| F10 | -121.783 | -1.13 | +8.16 | +47.39 |
| F11 | -122.469 | -0.45 | +12.34 | +13.50 |
| F12 | -122.884 | -0.03 | +10.70 | +60.28 |
| F13 | -122.834 | -0.08 | +11.67 | -35.61 |
| F14 | -122.317 | -0.60 | +7.73 | +55.23 |
| F15 | -122.691 | -0.23 | +11.87 | -54.27 |
| F16 | -122.347 | -0.57 | +10.49 | -36.25 |
| F17 | -123.157 | +0.24 | +13.18 | +32.06 |
| F18 | -124.755 | +1.84 | +2.35 | +75.49 |
| F19 | -122.908 | -0.01 | +12.44 | -35.08 |
| F20 | -123.529 | +0.61 | +17.18 | +50.62 |

The Madelung potentials are Ewald sums over point charges at the other nuclei. A higher one binds electrons more tightly, but it leaves out the atom's own charge and the shapes of its neighbours, so it need not follow small shifts. Their energy, E = ½ Σ qV, is -6.58 eV per atom with the Bader charges and 29.03 with the nominal ones.

Maxima of the density away from the nuclei hold 0.017 electrons per atom, which are counted for no atom.

## Elastic constants of Si3Ge3C10Se2S2N20F20, polymorph S2

The elastic tensor says how hard the crystal is to deform in each way, and so whether it is mechanically stable, how stiff a polycrystal or a film of it would be, and how fast sound travels in it. It is found here by straining the cell a little, relaxing the atoms and reading the stress.

### The set-up

The calculations are in VASP, with the projector augmented-wave method, plane waves up to 600 eV and r²SCAN+rVV10. The cell has 60 atoms, and its k-mesh is 3×3×1, centred on Γ. There is no spin polarisation or spin–orbit coupling. Every distorted cell keeps that mesh and the same Fourier grids, of which the finer is 96×128×270, so that the errors of the grids cancel between cells. VASP calculates one fixed geometry at a time, which is called a point, and a quasi-Newton optimiser outside it moves the atoms between points, with a first guess at the curvatures that it corrects as it goes. The first point of a run starts from rough orbitals in PBE.

These settings move the minimum a little, so the cell was relaxed again, from where an earlier relaxation had ended, and then the atoms alone. The points' volumes were 1017.41, 997.18, 1016.51, 1015.39, 1016.36, 1016.69, 1016.66, 1016.66, 1016.66, 1016.66, 1016.66, 1016.66, 1016.66, 1016.66, 1016.66, 1016.66, 1016.66, 1016.66 and 1016.66 Å³. The second is a deliberate change, which tests the stress against the energy. A soft crystal's stress depends strongly on where its atoms sit, so the limit on forces is 3 meV/Å, or 6 after eight points. A relaxation that never meets its limits ends by calculating its best geometry again. VASP's input for the last of these points was:

```
ENCUT = 600
PREC = Normal
LASPH = True
GGA_COMPAT = False
LMAXMIX = 6
LREAL = False
ISIF = 2
ALGO = Normal
EDIFF = 3e-06
NELM = 100
NELMIN = 14
NBANDS = 233
ISMEAR = 0
SIGMA = 0.03
NGXF = 96
NGYF = 128
NGZF = 270
NGX = 40
NGY = 54
NGZ = 120
AMIX = 0.4
AMIX_MAG = 0.6
BMIX_MAG = 0.3
AMIN = 0.1
METAGGA = R2SCAN
LUSE_VDW = True
IVDW_NL = 2
BPARAM = 11.95
CPARAM = 0.0093
```

At the first point the electrons settled in these cycles, whose columns are the step, the energy in eV, its change, the change of the band energy, the number of evaluations, and the residuals of the orbitals and of the density:

```
DAV:   1    -0.512793054997E+03   -0.51279E+03   -0.95412E+00  3552   0.208E+01    0.446E+00
DAV:   2    -0.512746768351E+03    0.46287E-01   -0.78998E-01  3696   0.527E+00    0.358E+00
DAV:   3    -0.512738696695E+03    0.80717E-02   -0.21158E-01  3704   0.278E+00    0.124E+00
DAV:   4    -0.512736802022E+03    0.18947E-02   -0.43441E-02  3712   0.165E+00    0.366E-01
DAV:   5    -0.512736729194E+03    0.72828E-04   -0.64890E-03  3816   0.428E-01    0.130E-01
DAV:   6    -0.512736515137E+03    0.21406E-03   -0.11998E-03  3944   0.266E-01    0.876E-02
DAV:   7    -0.512736417435E+03    0.97702E-04   -0.39528E-04  3840   0.107E-01    0.611E-02
DAV:   8    -0.512736325148E+03    0.92287E-04   -0.15363E-04  3920   0.112E-01    0.299E-02
DAV:   9    -0.512736306083E+03    0.19065E-04   -0.12200E-04  3728   0.598E-02    0.237E-02
DAV:  10    -0.512736291637E+03    0.14445E-04   -0.46101E-05  3656   0.531E-02    0.854E-03
DAV:  11    -0.512736290452E+03    0.11857E-05   -0.13965E-05  2856   0.203E-02
```

For each point the next listing has VASP's last cycle, its energy in eV and its stress, and then the largest force. The stress is in kbar, in the order xx, yy, zz, xy, yz, zx, and is positive in compression. Below, stresses are multiplied by −0.1, to be in GPa and positive in tension, and are put in the order xx, yy, zz, yz, xz, xy.

```
point 1
DAV:  11    -0.512736290452E+03    0.11857E-05   -0.13965E-05  2856   0.203E-02
   1 F= -.51273629E+03 E0= -.51273629E+03  d E =-.964743E-23
  in kB      -3.57275    -2.31941    -2.05868    -0.03429    -0.36765    -0.07812
  largest force 621.0 meV/Å
point 2
DAV:  13    -0.512725610417E+03   -0.11276E-05   -0.21863E-06  1488   0.102E-02
   1 F= -.51272561E+03 E0= -.51272561E+03  d E =-.693145E-24
  in kB      -0.90393    -0.04590     0.18752    -0.04333    -0.31716    -0.06465
  largest force 611.2 meV/Å
point 3
DAV:  10    -0.512744672126E+03    0.71747E-06   -0.28776E-05  3504   0.297E-02
   1 F= -.51274467E+03 E0= -.51274467E+03  d E =-.139039E-11
  in kB      -2.66592    -2.67273    -2.77963     0.02274    -0.02514    -0.03297
  largest force 52.3 meV/Å
point 4
DAV:   8    -0.512744292200E+03    0.28811E-06   -0.65431E-06  2096   0.264E-02
   1 F= -.51274429E+03 E0= -.51274429E+03  d E =-.831289E-32
  in kB      -2.28564    -2.42242    -2.50122    -0.02093     0.03259     0.00651
  largest force 62.2 meV/Å
point 5
DAV:   7    -0.512745257998E+03    0.67581E-06   -0.24418E-05  3176   0.334E-02
   1 F= -.51274526E+03 E0= -.51274526E+03  d E =-.117330E-30
  in kB      -2.63148    -2.56084    -2.61396     0.00213     0.00345    -0.00535
  largest force 15.1 meV/Å
point 6
DAV:  10    -0.512744560178E+03    0.52929E-07   -0.70306E-06  2208   0.103E-02
   1 F= -.51274456E+03 E0= -.51274456E+03  d E =-.301166E-32
  in kB      -2.76415    -2.60657    -2.61855    -0.00455    -0.05058    -0.04839
  largest force 48.8 meV/Å
point 7
DAV:   8    -0.512745667729E+03    0.21316E-05   -0.41247E-06  1696   0.174E-02
   1 F= -.51274567E+03 E0= -.51274567E+03  d E =-.276013E-30
  in kB      -2.64694    -2.61277    -2.64733     0.00092    -0.00633    -0.01140
  largest force 5.1 meV/Å
point 8
DAV:   5    -0.512745668040E+03   -0.84048E-07   -0.34018E-07  1360   0.376E-03
   1 F= -.51274567E+03 E0= -.51274567E+03  d E =-.443489E-30
  in kB      -2.64482    -2.60029    -2.63346     0.00005    -0.00852    -0.01192
  largest force 5.3 meV/Å
point 9
DAV:   6    -0.512745700999E+03    0.45235E-06   -0.81366E-06  2368   0.190E-02
   1 F= -.51274570E+03 E0= -.51274570E+03  d E =-.113675E-29
  in kB      -2.63830    -2.58928    -2.64230    -0.00146     0.00088    -0.02903
  largest force 4.7 meV/Å
point 10
DAV:   9    -0.512744414690E+03   -0.28501E-06   -0.53045E-06  2024   0.166E-02
   1 F= -.51274441E+03 E0= -.51274441E+03  d E =-.705464E-28
  in kB      -2.62498    -2.57971    -2.71023    -0.00223     0.05818    -0.12545
  largest force 32.8 meV/Å
point 11
DAV:   8    -0.512745767528E+03    0.24971E-07   -0.15486E-05  3024   0.217E-02
   1 F= -.51274577E+03 E0= -.51274577E+03  d E =-.381600E-29
  in kB      -2.66208    -2.60739    -2.69007    -0.01726     0.01303    -0.03783
  largest force 11.3 meV/Å
point 12
DAV:  14    -0.512745809033E+03   -0.37027E-07   -0.25800E-08  1312   0.784E-04
   1 F= -.51274581E+03 E0= -.51274581E+03  d E =-.232900E-29
  in kB      -2.60751    -2.55050    -2.62212    -0.01192     0.01061    -0.03162
  largest force 7.3 meV/Å
point 13
DAV:  14    -0.512745869706E+03    0.28376E-09   -0.28373E-08  1264   0.715E-04
   1 F= -.51274587E+03 E0= -.51274587E+03  d E =-.209147E-29
  in kB      -2.64393    -2.57206    -2.63101    -0.01166     0.00824    -0.03267
  largest force 3.9 meV/Å
point 14
DAV:  14    -0.512745907312E+03    0.25320E-08   -0.16143E-08  1264   0.709E-04
   1 F= -.51274591E+03 E0= -.51274591E+03  d E =-.174641E-29
  in kB      -2.64703    -2.57527    -2.63040    -0.01051     0.01216    -0.02410
  largest force 5.5 meV/Å
point 15
DAV:  14    -0.512745944661E+03   -0.44893E-08   -0.19434E-08  1280   0.917E-04
   1 F= -.51274594E+03 E0= -.51274594E+03  d E =-.169185E-29
  in kB      -2.63602    -2.56222    -2.60942    -0.01063     0.01355    -0.02778
  largest force 7.2 meV/Å
point 16
DAV:  14    -0.512745983434E+03    0.68867E-08   -0.86615E-09  1304   0.504E-04
   1 F= -.51274598E+03 E0= -.51274598E+03  d E =-.225785E-29
  in kB      -2.63515    -2.55075    -2.60199    -0.01490     0.01907    -0.03080
  largest force 8.4 meV/Å
point 17
DAV:  14    -0.512746011315E+03    0.39370E-07   -0.25153E-08  1312   0.992E-04
   1 F= -.51274601E+03 E0= -.51274601E+03  d E =-.245927E-29
  in kB      -2.62371    -2.56239    -2.61345    -0.00605     0.02002    -0.04932
  largest force 9.8 meV/Å
point 18
DAV:  14    -0.512746033933E+03    0.15618E-07   -0.24521E-08  1240   0.853E-04
   1 F= -.51274603E+03 E0= -.51274603E+03  d E =-.384819E-29
  in kB      -2.60851    -2.54685    -2.61804    -0.00655     0.03454    -0.05662
  largest force 4.0 meV/Å
point 19
DAV:  14    -0.512746033934E+03   -0.12369E-09   -0.34448E-10  1228   0.929E-05
   1 F= -.51274603E+03 E0= -.51274603E+03  d E =-.386725E-29
  in kB      -2.61020    -2.54869    -2.61963    -0.00664     0.03456    -0.05667
  largest force 4.0 meV/Å
```

The last point's cell, and its atoms' positions in Å and forces in eV/Å, follow. The atoms are in the order 10 C, 20 N, 20 F, 3 Si, 2 S, 3 Ge and 2 Se.

```
  volume of cell :     1016.66
      direct lattice vectors                 reciprocal lattice vectors
     6.446962443 -0.002745731 -0.002752256     0.155126938  0.032564234  0.002953236
    -1.788186119  8.518864272 -0.004894096     0.000050421  0.117397691  0.000987081
    -0.319800834 -0.155522801 18.513319299     0.000023075  0.000035876  0.054015865

 POSITION                                       TOTAL-FORCE (eV/Angst)
 -----------------------------------------------------------------------------------
      3.39626      6.89189     12.26836         0.000292     -0.000204      0.000260
      3.97011      6.24089     13.36951        -0.001151      0.000045      0.000057
      0.81552      7.08551     12.07331        -0.000245      0.000219     -0.000447
     -1.08181      6.35857     13.41716         0.001351      0.000397     -0.000070
     -0.57112      7.42403      5.71896        -0.000284      0.000287     -0.000399
      0.43697      8.25253      5.33652         0.000012      0.000187     -0.000098
     -0.54125      6.99434     12.27922        -0.000504     -0.000307      0.000496
     -0.63071      6.09119      5.17173        -0.000064      0.000187     -0.000260
      2.03925      7.03352     12.07144         0.000051      0.000365     -0.000335
     -0.42620      5.86183     15.63598         0.000165      0.000022     -0.000257
      0.86825      7.82887      9.09614        -0.003592     -0.000175     -0.000159
     -0.48866      5.71706     16.82511        -0.000096      0.000444     -0.000124
      2.91930      0.97854     14.26446         0.000795      0.000016     -0.000872
      5.05721      0.36679     16.66672         0.000987     -0.003223     -0.002128
     -0.60427      4.98976      8.67663         0.000240      0.000343     -0.000256
      0.29832      2.81009     17.04133        -0.001255     -0.000421      0.002352
      1.87933      8.10659      8.77256         0.003712      0.000067     -0.000157
      1.04459      2.90897     16.24349         0.001367      0.000280     -0.002314
      2.17591      4.32816      7.12435        -0.001224     -0.000670     -0.000586
      4.35565      4.05426     -0.00345         0.000228      0.000496      0.000389
      4.93125      4.82035      9.26088        -0.000170     -0.000206      0.000535
      3.50812      3.00618     18.15094        -0.000192     -0.000321     -0.000612
     -0.42316      2.43908     13.28748         0.000661      0.000103     -0.000552
      3.91639      8.09066     16.27132        -0.000686      0.003165      0.002155
      2.14241      5.42393      7.10216         0.000918      0.000390      0.000537
      3.58100      3.83920      3.14593         0.000188     -0.000389     -0.000564
      2.37374      0.40298     15.02300        -0.000820     -0.000016      0.000672
      2.78704      3.14035      2.85353         0.000022      0.000461      0.000549
     -0.39234      1.39138     13.61215        -0.000861     -0.000363      0.000457
     -0.27372      5.91853     14.42803        -0.000241     -0.000093     -0.000022
      1.32211      1.29425      0.75158        -0.000724     -0.000451      0.000771
      3.41968      2.38425      9.46881        -0.000296     -0.000442      0.000559
      1.08314      5.33388      0.57729        -0.000037     -0.000262     -0.000210
      1.89493      1.82280     11.42316         0.000407      0.000199      0.000434
     -0.59223      2.71185      6.62325         0.000062     -0.000147     -0.000053
     -0.25721      2.62747      2.24214         0.000219     -0.001219     -0.000291
      2.28607      5.60036     15.87233         0.000063      0.000116     -0.000166
      3.85709      3.43191     11.73104         0.000264      0.000073      0.000110
      1.31136      7.67363      2.25257         0.000085     -0.000098      0.000390
      4.41861      0.60067      3.93452        -0.000370     -0.000247     -0.000073
      1.86238      4.13129     13.54451         0.000162     -0.000011     -0.000241
      0.70403      1.98517      8.79471        -0.000355     -0.000183     -0.000456
      5.37779      0.48062      1.12729         0.001029      0.000714      0.001076
      3.02989      6.59397      4.26498        -0.000581      0.000534     -0.000969
      1.05795      7.50669     18.04581         0.000121     -0.000479      0.000430
      4.08300      3.78421     15.07475         0.000007     -0.000005     -0.000108
      0.65661      0.38417      3.03354         0.000076      0.000197     -0.001510
      4.89706      5.31410      5.72783         0.000428     -0.000114      0.000455
     -0.86038      6.98787      0.60433        -0.000155     -0.000288      0.000487
      1.82908      4.17693     10.37214         0.000284      0.000018      0.000133
      0.15490      1.18933      1.78434        -0.000575     -0.000265      0.000165
      2.72969      2.95980     10.75500        -0.000163     -0.000203     -0.000613
      0.05898      6.33175     18.29572        -0.000015      0.000218      0.000013
      0.30979      5.47239      3.98935        -0.000188      0.000118     -0.000200
      4.62963      7.56131     11.24230        -0.000208     -0.000010     -0.000208
      1.67640      7.63082      3.93773         0.000595      0.001990     -0.000042
      3.03806      4.99426     14.45030         0.000030     -0.000390     -0.000149
      0.53921      1.50699      7.13386         0.000238     -0.000198      0.002120
      2.52249      1.48667      5.88710        -0.000081     -0.000339     -0.000016
      4.44696      7.83877      6.92007         0.000075      0.000084     -0.000089
 -----------------------------------------------------------------------------------
    total drift:                               -0.003155      0.020240     -0.010997
```

This is the unstrained structure of polymorph S2. Reduced by its symmetry, with the conventional cell in Å and degrees and one atom of each site, it is:

```
P1; a 6.447, b 8.705, c 18.517, α 90.3, β 91.0, γ 101.9
Si 0.068 0.141 0.096
Si 0.552 0.358 0.581
Si 0.269 0.761 0.988
Ge 0.520 0.900 0.213
Ge 0.677 0.601 0.781
Ge 0.154 0.184 0.385
C 0.788 0.821 0.663
C 0.859 0.746 0.722
C 0.393 0.844 0.652
C 0.079 0.760 0.725
C 0.170 0.877 0.309
C 0.352 0.974 0.289
C 0.180 0.833 0.664
C 0.116 0.720 0.280
C 0.581 0.838 0.652
C 0.171 0.704 0.845
Se 0.457 0.180 0.318
Se 0.966 0.927 0.374
S 0.238 0.646 0.216
S 0.998 0.899 0.608
N 0.416 0.928 0.492
N 0.160 0.688 0.909
N 0.527 0.129 0.771
N 0.846 0.060 0.900
N 0.094 0.594 0.469
N 0.188 0.347 0.921
N 0.581 0.960 0.474
N 0.305 0.358 0.878
N 0.500 0.515 0.385
N 0.808 0.476 0.000
N 0.949 0.575 0.501
N 0.696 0.371 0.981
N 0.053 0.299 0.718
N 0.919 0.966 0.879
N 0.530 0.644 0.384
N 0.690 0.454 0.170
N 0.426 0.062 0.812
N 0.543 0.372 0.154
N 0.025 0.177 0.735
N 0.193 0.709 0.780
F 0.249 0.153 0.041
F 0.636 0.289 0.512
F 0.343 0.627 0.031
F 0.387 0.225 0.617
F 0.016 0.325 0.358
F 0.052 0.311 0.121
F 0.584 0.673 0.858
F 0.745 0.415 0.634
F 0.460 0.903 0.122
F 0.717 0.075 0.213
F 0.463 0.498 0.732
F 0.200 0.242 0.475
F 0.853 0.058 0.061
F 0.697 0.778 0.231
F 0.462 0.899 0.975
F 0.801 0.459 0.815
F 0.123 0.048 0.164
F 0.950 0.630 0.310
F 0.096 0.821 0.033
F 0.450 0.501 0.560
Si has 4 N/F at 1.56–1.69 Å; Ge has 2 or 3 F at 1.72–1.77 Å; C has 0 to 2 N/F at 1.20–1.37 Å; C–C contacts of 1.22–1.44 Å; C–S contacts of 1.63–1.74 Å; C–Se contacts of 1.86–1.91 Å; N–N contacts of 1.10 Å; Se–C contacts of 1.86–1.91 Å.
```

Tensors and directions refer to the frame that has x along a and y in the plane of a and b. In it the conventional cell's vectors, in Å, are:

```
a = 6.4470 -0.0027 -0.0028
b = -1.7882 8.5189 -0.0049
c = -0.3198 -0.1555 18.5133
```

### The strained cells

Hooke's law in Voigt's notation is σ = C ε, where the indices 1 to 6 stand for xx, yy, zz, yz, xz and xy, and a shear is the engineering strain, twice the tensor's entry. The symmetry of this cell leaves 21 independent constants. Each strain gives six stresses, and 6 strains fix them all. Each is taken with both signs, and half the difference of the two stresses is used, which cancels the stress at rest and the term of second order. In each run the first point has the atoms carried along by the strain, and the later ones relax them at a fixed cell. The last geometry is calculated again, from its own orbitals, since the stress settles later than the energy. The forces' change between such repeats is their noise, and can take them a little over the limit.

Strain 1 is ε₁ = 1%.

```
point 1
DAV:  11    -0.512676447501E+03    0.22872E-05   -0.32627E-06  1784   0.115E-02
   1 F= -.51267645E+03 E0= -.51267645E+03  d E =-.471179E-25
  in kB     -24.51844    -8.56629    -9.09942    -2.12110     0.56122     3.21096
  largest force 1413.8 meV/Å
point 2
DAV:  11    -0.512723960818E+03    0.26965E-05   -0.19645E-06  1624   0.125E-02
   1 F= -.51272396E+03 E0= -.51272396E+03  d E =-.556902E-20
  in kB      -8.95714    -3.25514    -3.30974    -0.22878     0.02391     0.12514
  largest force 72.8 meV/Å
point 3
DAV:   9    -0.512724674374E+03    0.10653E-05   -0.77166E-06  2040   0.227E-02
   1 F= -.51272467E+03 E0= -.51272467E+03  d E =-.111658E-13
  in kB      -8.93358    -2.75270    -2.84185    -0.08218     0.14661    -0.01139
  largest force 56.0 meV/Å
point 4
DAV:   8    -0.512725457275E+03    0.73879E-06   -0.99188E-06  2096   0.137E-02
   1 F= -.51272546E+03 E0= -.51272546E+03  d E =-.889315E-14
  in kB      -9.23389    -2.95067    -3.09087    -0.11335     0.09875     0.07926
  largest force 15.1 meV/Å
point 5
DAV:  14    -0.512725382050E+03    0.27227E-07   -0.11067E-07  1360   0.212E-03
   1 F= -.51272538E+03 E0= -.51272538E+03  d E =-.393830E-13
  in kB      -9.22762    -3.14364    -3.22348    -0.13609     0.07125     0.11808
  largest force 19.2 meV/Å
point 6
DAV:  14    -0.512725670370E+03    0.75597E-08   -0.46308E-08  1280   0.129E-03
   1 F= -.51272567E+03 E0= -.51272567E+03  d E =-.656969E-13
  in kB      -9.17955    -3.07888    -3.16200    -0.14660     0.08292     0.08661
  largest force 15.7 meV/Å
point 7
DAV:  14    -0.512725728955E+03    0.42055E-08   -0.41288E-08  1360   0.152E-03
   1 F= -.51272573E+03 E0= -.51272573E+03  d E =-.240644E-12
  in kB      -9.17243    -3.01138    -3.12661    -0.11754     0.10363     0.07020
  largest force 9.8 meV/Å
point 8
DAV:  14    -0.512725808601E+03   -0.17913E-07   -0.26560E-08  1240   0.861E-04
   1 F= -.51272581E+03 E0= -.51272581E+03  d E =-.231685E-12
  in kB      -9.17013    -3.01762    -3.11929    -0.11987     0.10137     0.06354
  largest force 7.7 meV/Å
point 9
DAV:  14    -0.512725897175E+03    0.16909E-07   -0.34285E-08  1304   0.116E-03
   1 F= -.51272590E+03 E0= -.51272590E+03  d E =-.227615E-12
  in kB      -9.14387    -3.04051    -3.13662    -0.13089     0.09560     0.04967
  largest force 10.9 meV/Å
point 10
DAV:  14    -0.512725943390E+03   -0.31505E-07   -0.32725E-08  1328   0.109E-03
   1 F= -.51272594E+03 E0= -.51272594E+03  d E =-.339000E-12
  in kB      -9.11276    -3.05292    -3.13136    -0.11921     0.09003     0.05078
  largest force 10.0 meV/Å
point 11
DAV:  14    -0.512725965647E+03   -0.22337E-08   -0.26841E-08  1352   0.122E-03
   1 F= -.51272597E+03 E0= -.51272597E+03  d E =-.445639E-12
  in kB      -9.07437    -3.05390    -3.11468    -0.09888     0.07377     0.03245
  largest force 12.9 meV/Å
point 12
DAV:  14    -0.512725978469E+03   -0.13933E-07   -0.15915E-08  1320   0.112E-03
   1 F= -.51272598E+03 E0= -.51272598E+03  d E =-.494074E-12
  in kB      -9.04264    -3.04860    -3.09315    -0.08057     0.06163     0.01542
  largest force 11.8 meV/Å
point 13
DAV:  14    -0.512725995663E+03   -0.44580E-07   -0.20310E-08  1240   0.737E-04
   1 F= -.51272600E+03 E0= -.51272600E+03  d E =-.499470E-12
  in kB      -9.02493    -3.02831    -3.07712    -0.07673     0.06165     0.00202
  largest force 11.3 meV/Å
point 14
DAV:  14    -0.512726014116E+03    0.15571E-08   -0.85395E-09  1240   0.591E-04
   1 F= -.51272601E+03 E0= -.51272601E+03  d E =-.497122E-12
  in kB      -9.04461    -3.03282    -3.08533    -0.08491     0.06595     0.00231
  largest force 10.6 meV/Å
point 15
DAV:  14    -0.512726026937E+03    0.41080E-07   -0.10214E-08  1240   0.537E-04
   1 F= -.51272603E+03 E0= -.51272603E+03  d E =-.569115E-12
  in kB      -9.08353    -3.07522    -3.10499    -0.10390     0.07115     0.01202
  largest force 7.8 meV/Å
point 16
DAV:  14    -0.512726032561E+03    0.34706E-08   -0.90098E-09  1240   0.497E-04
   1 F= -.51272603E+03 E0= -.51272603E+03  d E =-.599219E-12
  in kB      -9.07342    -3.06232    -3.10273    -0.09909     0.07372     0.01355
  largest force 2.8 meV/Å
point 17
DAV:  14    -0.512726032526E+03   -0.15520E-07   -0.45140E-10  1228   0.140E-04
   1 F= -.51272603E+03 E0= -.51272603E+03  d E =-.598467E-12
  in kB      -9.07334    -3.06216    -3.10267    -0.09907     0.07374     0.01355
  largest force 2.8 meV/Å
```

The last point's cell, positions and forces are:

```
  volume of cell :     1026.83
      direct lattice vectors                 reciprocal lattice vectors
     6.511432000 -0.002745700 -0.002752300     0.153591029  0.032564235  0.002953236
    -1.806068000  8.518864300 -0.004894100     0.000049921  0.117397690  0.000987081
    -0.322998800 -0.155522800 18.513319300     0.000022847  0.000035876  0.054015865

 POSITION                                       TOTAL-FORCE (eV/Angst)
 -----------------------------------------------------------------------------------
      3.42207      6.89473     12.26853         0.000081      0.000032     -0.000225
      4.00738      6.23869     13.36184         0.000168      0.000053      0.000093
      0.82241      7.07113     12.08168         0.000126     -0.000064      0.000066
     -1.10415      6.34459     13.40712        -0.000191     -0.000129     -0.000002
     -0.56551      7.43210      5.71414         0.000026     -0.000022     -0.000206
      0.44749      8.25635      5.33461        -0.000110      0.000083     -0.000031
     -0.54761      6.98044     12.27577         0.000022      0.000068     -0.000056
     -0.63050      6.10039      5.16455        -0.000016      0.000045      0.000099
      2.05163      7.03020     12.07916        -0.000070      0.000004     -0.000039
     -0.44511      5.84681     15.62806        -0.000048      0.000082      0.000132
      0.88287      7.83382      9.09325         0.000080     -0.000005     -0.000221
     -0.49766      5.71108     16.81895        -0.000086     -0.000073     -0.000388
      2.95523      0.98112     14.26479        -0.000541      0.000230     -0.000572
      5.08472      0.36695     16.65304         0.001090     -0.000950     -0.001031
     -0.59318      4.99610      8.67471        -0.001144     -0.000302      0.001143
      0.31694      2.79514     17.02986         0.001243     -0.000064     -0.000902
      1.90247      8.07867      8.76989         0.000105      0.000013      0.000181
      1.08098      2.91898     16.25253        -0.001373      0.000212      0.000913
      2.20593      4.33884      7.12130         0.000364      0.001104     -0.000111
      4.44499      4.02294     -0.00079        -0.000582     -0.001493     -0.000279
      5.01063      4.80086      9.25708         0.001093      0.000292     -0.001141
      3.54934      2.99910     18.16302         0.000587      0.001694      0.000285
     -0.43223      2.47239     13.30576        -0.000003      0.000094     -0.000180
      3.95453      8.09856     16.29175        -0.001172      0.001015      0.000927
      2.17599      5.43415      7.07865        -0.000298     -0.000869      0.000080
      3.60367      3.85154      3.12291        -0.001619     -0.001519     -0.000726
      2.37563      0.40119     14.99417         0.000239     -0.000162      0.000601
      2.79593      3.15620      2.86130         0.002039      0.001711      0.000988
     -0.39545      1.42037     13.61558        -0.000081     -0.000008      0.000097
     -0.30413      5.89079     14.41882         0.000136     -0.000015      0.000277
      1.30264      1.29960      0.78220        -0.000710     -0.000169      0.000721
      3.46141      2.36612      9.48417        -0.000075      0.000231      0.000101
      1.09088      5.34539      0.56698        -0.000005      0.000083     -0.000103
      1.91351      1.84046     11.43201        -0.000189     -0.000000     -0.000104
     -0.55123      2.72517      6.62604        -0.000044      0.000188      0.000003
     -0.28374      2.59348      2.29739         0.000139     -0.001106     -0.000237
      2.28983      5.63234     15.84784         0.000061     -0.000092      0.000060
      3.89475      3.42672     11.74025         0.000136     -0.000138      0.000186
      1.31764      7.67951      2.25358        -0.000139      0.000041     -0.000212
      4.45203      0.59914      3.93316        -0.000090      0.000044      0.000050
      1.89221      4.13640     13.54053         0.000059      0.000229      0.000013
      0.74278      1.98978      8.79627        -0.000101     -0.000090      0.000245
      5.42488      0.46949      1.12828         0.000623      0.000527      0.000109
      3.03866      6.59283      4.26883        -0.000041      0.000055     -0.000244
      1.03713      7.51968     18.03184         0.000059      0.000039      0.000041
      4.09573      3.79478     15.09981        -0.000192      0.000204     -0.000105
      0.63187      0.33399      3.03943        -0.000466      0.000347     -0.001151
      4.95243      5.32892      5.71341         0.000001     -0.000035      0.000038
     -0.86624      6.98303      0.59809         0.000135      0.000084     -0.000047
      1.88655      4.18585     10.36030        -0.000004      0.000239     -0.000030
      0.13193      1.16696      1.80794         0.000303     -0.000026      0.000576
      2.76834      2.96021     10.76009         0.000024     -0.000196     -0.000200
      0.05035      6.33484     18.28496        -0.000070      0.000045      0.000087
      0.31268      5.47723      3.98662        -0.000041      0.000117     -0.000064
      4.67385      7.55927     11.24465        -0.000039     -0.000261      0.000156
      1.68814      7.63186      3.93766         0.000220     -0.000815      0.000132
      3.06472      5.00198     14.44873         0.000275     -0.000310      0.000224
      0.57475      1.51450      7.13512         0.000232     -0.000379      0.000073
      2.55739      1.48874      5.88755        -0.000012     -0.000012      0.000010
      4.51479      7.85176      6.91157        -0.000114      0.000104     -0.000102
 -----------------------------------------------------------------------------------
    total drift:                                0.031263      0.009375      0.002488
```

Strain 1 reversed is ε₁ = −1%.

```
point 1
DAV:  11    -0.512673088887E+03    0.79182E-06   -0.22835E-05  3216   0.257E-02
   1 F= -.51267309E+03 E0= -.51267309E+03  d E =-.361211E-17
  in kB      20.50586     3.86502     4.34094     2.22783    -0.54576    -3.53683
  largest force 1522.2 meV/Å
point 2
DAV:  10    -0.512721644419E+03   -0.14210E-05   -0.23908E-05  3016   0.243E-02
   1 F= -.51272164E+03 E0= -.51272164E+03  d E =-.895387E-23
  in kB       4.27257    -1.65365    -1.97835     0.35672     0.04094    -0.41276
  largest force 152.6 meV/Å
point 3
DAV:   9    -0.512721707199E+03    0.12438E-05   -0.24535E-05  2880   0.292E-02
   1 F= -.51272171E+03 E0= -.51272171E+03  d E =-.138369E-24
  in kB       3.81486    -2.57680    -2.42766    -0.03591    -0.00798    -0.03661
  largest force 72.0 meV/Å
point 4
DAV:  10    -0.512723734578E+03    0.17317E-08   -0.43157E-06  1888   0.946E-03
   1 F= -.51272373E+03 E0= -.51272373E+03  d E =-.137730E-22
  in kB       4.41763    -2.08642    -2.07376     0.05345    -0.03348    -0.15126
  largest force 15.6 meV/Å
point 5
DAV:  14    -0.512723591129E+03   -0.49746E-07   -0.85237E-08  1360   0.211E-03
   1 F= -.51272359E+03 E0= -.51272359E+03  d E =-.177581E-22
  in kB       4.41983    -1.93013    -1.95332     0.13565    -0.03212    -0.22219
  largest force 24.7 meV/Å
point 6
DAV:  14    -0.512723979030E+03    0.46948E-07   -0.73040E-08  1360   0.189E-03
   1 F= -.51272398E+03 E0= -.51272398E+03  d E =-.171458E-22
  in kB       4.33596    -1.99499    -2.02732     0.09884    -0.01122    -0.19285
  largest force 5.9 meV/Å
point 7
DAV:  14    -0.512724001900E+03   -0.33651E-08   -0.40440E-08  1288   0.109E-03
   1 F= -.51272400E+03 E0= -.51272400E+03  d E =-.649821E-26
  in kB       4.31843    -2.06975    -2.09041     0.06943    -0.01594    -0.15515
  largest force 9.2 meV/Å
point 8
DAV:  14    -0.512724076745E+03   -0.21209E-08   -0.30495E-08  1240   0.107E-03
   1 F= -.51272408E+03 E0= -.51272408E+03  d E =-.147293E-22
  in kB       4.31654    -2.04718    -2.05865     0.07689    -0.01186    -0.17633
  largest force 6.6 meV/Å
point 9
DAV:  14    -0.512724137711E+03   -0.35288E-08   -0.21946E-08  1288   0.126E-03
   1 F= -.51272414E+03 E0= -.51272414E+03  d E =-.165888E-22
  in kB       4.30669    -2.01131    -2.04760     0.08759     0.00398    -0.18244
  largest force 6.8 meV/Å
point 10
DAV:  14    -0.512724200300E+03    0.14737E-07   -0.64741E-08  1360   0.223E-03
   1 F= -.51272420E+03 E0= -.51272420E+03  d E =-.866824E-23
  in kB       4.24001    -2.01360    -2.06233     0.06882     0.02710    -0.17328
  largest force 21.9 meV/Å
point 11
DAV:  14    -0.512724234469E+03   -0.20224E-07   -0.29252E-08  1256   0.989E-04
   1 F= -.51272423E+03 E0= -.51272423E+03  d E =-.655561E-23
  in kB       4.22174    -2.00827    -2.05123     0.06897     0.01834    -0.18022
  largest force 12.3 meV/Å
point 12
DAV:  14    -0.512724259988E+03   -0.11903E-07   -0.28362E-08  1240   0.966E-04
   1 F= -.51272426E+03 E0= -.51272426E+03  d E =-.922793E-23
  in kB       4.24500    -1.97426    -2.02695     0.08214    -0.00708    -0.16900
  largest force 14.8 meV/Å
point 13
DAV:  14    -0.512724269734E+03    0.24957E-08   -0.11159E-08  1240   0.522E-04
   1 F= -.51272427E+03 E0= -.51272427E+03  d E =-.708747E-23
  in kB       4.22537    -1.97747    -2.05201     0.08028    -0.00384    -0.16418
  largest force 7.4 meV/Å
point 14
DAV:  14    -0.512724282027E+03    0.69849E-09   -0.21836E-08  1240   0.687E-04
   1 F= -.51272428E+03 E0= -.51272428E+03  d E =-.527745E-23
  in kB       4.20019    -1.99081    -2.06398     0.07451     0.00299    -0.14969
  largest force 5.5 meV/Å
point 15
DAV:  14    -0.512724282014E+03    0.14224E-08   -0.12907E-09  1240   0.194E-04
   1 F= -.51272428E+03 E0= -.51272428E+03  d E =-.529873E-23
  in kB       4.19795    -1.99308    -2.06638     0.07455     0.00293    -0.14974
  largest force 5.5 meV/Å
```

The last point's cell, positions and forces are:

```
  volume of cell :     1006.50
      direct lattice vectors                 reciprocal lattice vectors
     6.382492800 -0.002745700 -0.002752300     0.156693877  0.032564233  0.002953236
    -1.770304200  8.518864300 -0.004894100     0.000050929  0.117397690  0.000987081
    -0.316602800 -0.155522800 18.513319300     0.000023309  0.000035876  0.054015865

 POSITION                                       TOTAL-FORCE (eV/Angst)
 -----------------------------------------------------------------------------------
      3.36068      6.88532     12.26697        -0.000133      0.000313      0.000083
      3.92443      6.24129     13.37612         0.000192     -0.000206      0.000016
      0.79892      7.10078     12.06133         0.000436      0.000034      0.000194
     -1.06786      6.37333     13.42556         0.000215      0.000166      0.000257
     -0.56365      7.42098      5.72079        -0.000109      0.000187     -0.000051
      0.43978      8.25266      5.33403         0.000246      0.000204      0.000214
     -0.54472      7.01018     12.28129        -0.000078     -0.000055      0.000160
     -0.61838      6.08636      5.17729         0.000191     -0.000064     -0.000125
      2.01674      7.03263     12.06186        -0.000507     -0.000079     -0.000405
     -0.41545      5.87620     15.64135        -0.000049      0.000021      0.000479
      0.84859      7.82815      9.09785         0.000653     -0.000458     -0.000111
     -0.48854      5.72125     16.82837        -0.000175     -0.000440      0.000043
      2.87176      0.97382     14.25307        -0.002480     -0.001240      0.004686
      5.00275      0.37226     16.66994         0.000600      0.000757     -0.000003
     -0.60944      4.99209      8.67986        -0.000409      0.000343     -0.000079
      0.27881      2.81904     17.04812         0.001544     -0.000258     -0.001056
      1.85519      8.11786      8.77068        -0.000436      0.000447      0.000291
      1.01006      2.90271     16.23479        -0.001721      0.000248      0.001208
      2.15157      4.31436      7.13026        -0.000513      0.001017      0.000052
      4.28289      4.08289     -0.00110        -0.001732     -0.002513     -0.000648
      4.86791      4.83115      9.27605         0.000550     -0.000191      0.000212
      3.46229      3.02647     18.14024         0.001805      0.002529      0.000489
     -0.41748      2.40139     13.27616        -0.000594     -0.001869      0.000622
      3.87750      8.09484     16.27346        -0.000942     -0.000886      0.000045
      2.12182      5.41040      7.12099         0.000452     -0.001104      0.000158
      3.55466      3.83458      3.15285        -0.001611     -0.001558     -0.000329
      2.35092      0.41206     15.03889         0.002464      0.001465     -0.004610
      2.78126      3.11909      2.84600         0.001927      0.001556      0.000225
     -0.40838      1.35666     13.61150         0.000423      0.001847     -0.000682
     -0.25110      5.94707     14.43500        -0.000244      0.000272     -0.000138
      1.32941      1.29414      0.73066        -0.000071      0.000172      0.000274
      3.40011      2.38685      9.47317        -0.000315     -0.000047      0.000178
      1.06821      5.32550      0.58424        -0.000015      0.000265     -0.000154
      1.87153      1.81185     11.41890         0.000192     -0.000095      0.000322
     -0.61106      2.70599      6.62582        -0.000068     -0.000132      0.000280
     -0.23333      2.64235      2.22711         0.000384     -0.000232      0.000135
      2.27696      5.57254     15.89527         0.000187     -0.000375     -0.000536
      3.82022      3.43475     11.73922        -0.000227      0.000060      0.000014
      1.31324      7.66649      2.24701         0.000296      0.000376      0.000046
      4.39142      0.60978      3.92534         0.000229      0.000057      0.000049
      1.82377      4.12551     13.55005         0.000116     -0.000199     -0.000379
      0.68887      1.98167      8.79516        -0.000027      0.000050      0.000146
      5.31631      0.50169      1.11925         0.000412      0.000042      0.000180
      3.03593      6.60369      4.25503        -0.000198      0.000160     -0.000310
      1.06592      7.49681     18.05391        -0.000196      0.000014     -0.000177
      4.06057      3.77224     15.05192        -0.000430     -0.000039     -0.000115
      0.66874      0.39391      3.01764         0.000147      0.000090     -0.000332
      4.85308      5.30507      5.74061         0.000102      0.000212      0.000053
     -0.86351      6.99334      0.60833         0.000221      0.000184      0.000075
      1.79373      4.16835     10.37342        -0.000053     -0.000074      0.000057
      0.16676      1.20058      1.76964        -0.000303      0.000123     -0.000398
      2.70090      2.95640     10.75716        -0.000455     -0.000306     -0.000337
      0.05783      6.32975     18.30272        -0.000059     -0.000291     -0.000198
      0.32013      5.46986      3.99230         0.000111     -0.000109      0.000011
      4.57419      7.56266     11.23801        -0.000244      0.000048     -0.000273
      1.67652      7.63378      3.93236         0.001416     -0.000425      0.000116
      3.00384      4.98520     14.45236        -0.000265     -0.000403      0.000751
      0.52482      1.50421      7.13404        -0.000624     -0.000041     -0.000490
      2.50376      1.48826      5.88201        -0.000126      0.000050     -0.000186
      4.39255      7.83317      6.92508        -0.000101      0.000379     -0.000001
 -----------------------------------------------------------------------------------
    total drift:                                0.014473      0.035767     -0.018050
```

Strain 2 is ε₂ = 1%.

```
point 1
DAV:  11    -0.512686719827E+03    0.14599E-05   -0.18386E-05  3248   0.212E-02
   1 F= -.51268672E+03 E0= -.51268672E+03  d E =-.111267E-18
  in kB      -8.59741   -21.24324    -7.19218    -1.23154     0.09859    -0.05336
  largest force 1661.6 meV/Å
point 2
DAV:  10    -0.512743014666E+03    0.18851E-05   -0.26194E-06  1552   0.139E-02
   1 F= -.51274301E+03 E0= -.51274301E+03  d E =-.532787E-15
  in kB      -3.24077    -3.57379    -3.00602    -0.10048    -0.12929    -0.02496
  largest force 91.5 meV/Å
point 3
DAV:   8    -0.512743605050E+03   -0.18964E-06   -0.56382E-06  1920   0.223E-02
   1 F= -.51274361E+03 E0= -.51274361E+03  d E =-.195528E-12
  in kB      -2.97170    -3.28320    -2.91537    -0.04948    -0.17873    -0.03013
  largest force 29.9 meV/Å
point 4
DAV:   7    -0.512743874682E+03    0.14875E-05   -0.83231E-06  2120   0.186E-02
   1 F= -.51274387E+03 E0= -.51274387E+03  d E =-.113585E-10
  in kB      -3.00761    -3.40154    -2.94048    -0.02076    -0.20216    -0.08589
  largest force 28.1 meV/Å
point 5
DAV:  14    -0.512740573988E+03   -0.81185E-07   -0.34890E-07  1360   0.295E-03
   1 F= -.51274057E+03 E0= -.51274057E+03  d E =-.325133E-28
  in kB      -3.38272    -3.90207    -3.22057     0.05658    -0.29541    -0.14977
  largest force 110.5 meV/Å
point 6
DAV:  14    -0.512743897645E+03    0.33280E-07   -0.14780E-07  1360   0.236E-03
   1 F= -.51274390E+03 E0= -.51274390E+03  d E =-.112120E-27
  in kB      -3.14627    -3.52108    -3.00774     0.00116    -0.17736    -0.09542
  largest force 24.2 meV/Å
point 7
DAV:  14    -0.512744086481E+03    0.58502E-07   -0.29648E-08  1336   0.121E-03
   1 F= -.51274409E+03 E0= -.51274409E+03  d E =-.152472E-27
  in kB      -3.19676    -3.58971    -3.02926    -0.01395    -0.16319    -0.07630
  largest force 47.4 meV/Å
point 8
DAV:  14    -0.512744215822E+03   -0.13504E-07   -0.30182E-08  1272   0.160E-03
   1 F= -.51274422E+03 E0= -.51274422E+03  d E =-.178725E-27
  in kB      -3.17824    -3.45962    -3.05802    -0.02264    -0.16858    -0.06167
  largest force 7.1 meV/Å
point 9
DAV:  14    -0.512744244619E+03   -0.79453E-08   -0.32695E-08  1280   0.968E-04
   1 F= -.51274424E+03 E0= -.51274424E+03  d E =-.259626E-27
  in kB      -3.15185    -3.44563    -3.01204    -0.01435    -0.14831    -0.05606
  largest force 14.3 meV/Å
point 10
DAV:  14    -0.512744256916E+03    0.29104E-08   -0.12282E-08  1240   0.574E-04
   1 F= -.51274426E+03 E0= -.51274426E+03  d E =-.232147E-27
  in kB      -3.14606    -3.43801    -3.00504    -0.01089    -0.14083    -0.06455
  largest force 12.0 meV/Å
point 11
DAV:  14    -0.512744270458E+03   -0.14879E-08   -0.18494E-08  1240   0.646E-04
   1 F= -.51274427E+03 E0= -.51274427E+03  d E =-.170585E-27
  in kB      -3.14018    -3.40659    -3.00636    -0.00922    -0.13840    -0.06330
  largest force 4.3 meV/Å
point 12
DAV:  14    -0.512744270446E+03   -0.20373E-08   -0.63791E-10  1240   0.160E-04
   1 F= -.51274427E+03 E0= -.51274427E+03  d E =-.172421E-27
  in kB      -3.14022    -3.40651    -3.00648    -0.00914    -0.13838    -0.06327
  largest force 4.4 meV/Å
```

The last point's cell, positions and forces are:

```
  volume of cell :     1026.83
      direct lattice vectors                 reciprocal lattice vectors
     6.446962400 -0.002773200 -0.002752300     0.155126939  0.032241816  0.002953236
    -1.788186100  8.604052900 -0.004894100     0.000050421  0.116235337  0.000987081
    -0.319800800 -0.157078000 18.513319300     0.000023075  0.000035521  0.054015865

 POSITION                                       TOTAL-FORCE (eV/Angst)
 -----------------------------------------------------------------------------------
      3.39678      6.95355     12.26772         0.000235      0.000252     -0.000202
      3.97095      6.30032     13.36760         0.000039      0.000095     -0.000136
      0.81606      7.15089     12.07356        -0.000134      0.000084     -0.000058
     -1.08103      6.42141     13.41627        -0.000127     -0.000201      0.000884
     -0.56856      7.49045      5.71634         0.000452      0.000081     -0.000360
      0.43477      8.32458      5.33286        -0.000231     -0.000477      0.000382
     -0.54080      7.05952     12.27954        -0.000043      0.000342     -0.000537
     -0.62323      6.15816      5.16687         0.000307      0.000387     -0.000346
      2.03974      7.09657     12.07135         0.000106      0.000204     -0.000055
     -0.42340      5.93154     15.63570        -0.000106     -0.000295      0.000411
      0.87680      7.90115      9.08990         0.000906     -0.000621     -0.000577
     -0.48476      5.79199     16.82559         0.000018      0.000396     -0.000035
      2.90184      0.99548     14.27465         0.000329      0.000216     -0.000608
      5.06453      0.38612     16.66108         0.001119     -0.000697     -0.000437
     -0.60930      5.02960      8.67516        -0.000679     -0.000091     -0.000365
      0.28816      2.86569     17.04312         0.001383      0.001287     -0.000477
      1.88551      8.18989      8.76841        -0.000738      0.000809      0.000423
      1.03280      2.95645     16.24271        -0.001605     -0.001201      0.000586
      2.16000      4.33564      7.10743        -0.000142     -0.004064     -0.000514
      4.34578      4.14721      0.00654        -0.000125     -0.000010     -0.000186
      4.92902      4.85636      9.26270         0.000714      0.000186      0.000409
      3.51054      3.09376     18.15266         0.000270      0.000161      0.000127
     -0.41882      2.44733     13.28508        -0.000105     -0.002748      0.001101
      3.91417      8.18034     16.28077        -0.000954      0.000887      0.000661
      2.16431      5.43196      7.12668         0.000294      0.004319      0.000522
      3.57659      3.87186      3.16827        -0.000661     -0.000809      0.000557
      2.35513      0.40814     15.02325        -0.000313     -0.000377      0.000399
      2.79342      3.16694      2.86162         0.000560      0.000862     -0.000256
     -0.41277      1.39714     13.60319         0.000004      0.002516     -0.001138
     -0.27222      5.98264     14.42737        -0.000219      0.000243     -0.001253
      1.31849      1.31864      0.74154         0.002486     -0.000018     -0.002281
      3.42549      2.40087      9.47750         0.000465     -0.000156     -0.000112
      1.07737      5.42074      0.58376         0.000039      0.000591     -0.000387
      1.90098      1.84040     11.43222        -0.000095      0.000061      0.000183
     -0.60619      2.68488      6.63795        -0.000309     -0.000224     -0.000339
     -0.25626      2.64903      2.24022        -0.000491      0.001459      0.000543
      2.29283      5.65283     15.87159         0.000196      0.000237     -0.000489
      3.85270      3.46344     11.73564         0.000271      0.000315      0.000829
      1.31506      7.75787      2.24993         0.000271      0.000504     -0.000543
      4.42051      0.59412      3.93897         0.000123     -0.000097      0.000137
      1.86137      4.18820     13.54409         0.000150      0.000485     -0.000271
      0.70998      1.96148      8.79729        -0.000139     -0.000351      0.001074
      5.37725      0.50169      1.12747        -0.002135     -0.001779     -0.001313
      3.03114      6.67050      4.26196         0.000296     -0.000074     -0.000303
      1.06906      7.58334     18.03741        -0.000203     -0.000471     -0.000065
      4.08919      3.83855     15.06439         0.000094      0.000404     -0.000433
      0.66404      0.40658      3.02611        -0.000083     -0.000584      0.000321
      4.91031      5.37514      5.72497        -0.000179     -0.000386      0.000364
     -0.85587      7.08815      0.59389        -0.000489      0.000147     -0.000243
      1.82260      4.18804     10.36866        -0.000184      0.000657      0.000246
      0.15612      1.21176      1.77957         0.000340      0.000304      0.002409
      2.73038      2.97881     10.75975        -0.000584     -0.000598     -0.001030
      0.06231      6.41595     18.29263         0.000195      0.000065      0.001091
      0.31521      5.54663      3.97914        -0.000028     -0.000125      0.000154
      4.62980      7.62646     11.24305         0.000121     -0.000265      0.000178
      1.67886      7.70949      3.93519        -0.000946     -0.000999     -0.000077
      3.04103      5.04905     14.44640         0.000488     -0.002793      0.002340
      0.53324      1.48296      7.13780         0.000051      0.001162     -0.000869
      2.51131      1.47542      5.88251        -0.000164      0.000253      0.000076
      4.45015      7.89649      6.92175        -0.000111      0.000542     -0.000112
 -----------------------------------------------------------------------------------
    total drift:                               -0.000305     -0.025005     -0.005961
```

Strain 2 reversed is ε₂ = −1%.

```
point 1
DAV:  11    -0.512682830744E+03   -0.72904E-06   -0.79161E-06  2312   0.181E-02
   1 F= -.51268283E+03 E0= -.51268283E+03  d E =-.470008E-20
  in kB       3.86311    17.37468     2.29907     1.29062    -0.02068    -0.04167
  largest force 1803.2 meV/Å
point 2
DAV:   9    -0.512740241645E+03    0.15345E-05   -0.10868E-05  2472   0.306E-02
   1 F= -.51274024E+03 E0= -.51274024E+03  d E =-.929943E-14
  in kB      -1.73219    -0.43660    -2.05862     0.14671     0.24964    -0.06178
  largest force 194.8 meV/Å
point 3
DAV:   8    -0.512740040888E+03    0.21972E-05   -0.21871E-05  3304   0.292E-02
   1 F= -.51274004E+03 E0= -.51274004E+03  d E =-.402157E-13
  in kB      -2.41360    -1.60236    -2.32132    -0.02973     0.45210    -0.12846
  largest force 35.5 meV/Å
point 4
DAV:   8    -0.512741257083E+03    0.11356E-05   -0.16220E-05  3032   0.186E-02
   1 F= -.51274126E+03 E0= -.51274126E+03  d E =-.140198E-11
  in kB      -2.12945    -1.34628    -2.15763     0.00022     0.35305    -0.03124
  largest force 11.4 meV/Å
point 5
DAV:  14    -0.512741376028E+03   -0.19973E-07   -0.30054E-08  1360   0.152E-03
   1 F= -.51274138E+03 E0= -.51274138E+03  d E =-.182156E-32
  in kB      -2.10288    -1.39823    -2.12566    -0.01817     0.36424    -0.04239
  largest force 19.9 meV/Å
point 6
DAV:  14    -0.512741427066E+03    0.34888E-08   -0.70554E-08  1360   0.172E-03
   1 F= -.51274143E+03 E0= -.51274143E+03  d E =-.266482E-32
  in kB      -2.05207    -1.31450    -2.10171    -0.02560     0.34138    -0.08470
  largest force 9.1 meV/Å
point 7
DAV:  14    -0.512741513061E+03   -0.95934E-08   -0.26550E-08  1264   0.969E-04
   1 F= -.51274151E+03 E0= -.51274151E+03  d E =-.169808E-32
  in kB      -2.08455    -1.33816    -2.14689    -0.00794     0.34183    -0.06089
  largest force 9.6 meV/Å
point 8
DAV:  14    -0.512741570056E+03    0.19209E-08   -0.30857E-08  1280   0.970E-04
   1 F= -.51274157E+03 E0= -.51274157E+03  d E =-.113773E-32
  in kB      -2.11150    -1.38411    -2.15620    -0.01919     0.35063    -0.03879
  largest force 12.3 meV/Å
point 9
DAV:  14    -0.512741627122E+03   -0.89494E-08   -0.15992E-08  1312   0.870E-04
   1 F= -.51274163E+03 E0= -.51274163E+03  d E =-.105167E-32
  in kB      -2.10971    -1.42304    -2.16669    -0.02151     0.34262    -0.03461
  largest force 15.6 meV/Å
point 10
DAV:  14    -0.512741711534E+03   -0.20369E-07   -0.26303E-08  1360   0.993E-04
   1 F= -.51274171E+03 E0= -.51274171E+03  d E =-.637077E-33
  in kB      -2.07791    -1.47794    -2.15732    -0.02907     0.30082    -0.04541
  largest force 24.6 meV/Å
point 11
DAV:  14    -0.512741751225E+03   -0.28835E-07   -0.21644E-08  1360   0.100E-03
   1 F= -.51274175E+03 E0= -.51274175E+03  d E =-.112912E-32
  in kB      -2.05529    -1.49392    -2.13951    -0.03486     0.27668    -0.04798
  largest force 30.0 meV/Å
point 12
DAV:  14    -0.512741782502E+03   -0.33975E-07   -0.17468E-08  1288   0.738E-04
   1 F= -.51274178E+03 E0= -.51274178E+03  d E =-.117695E-32
  in kB      -2.00696    -1.44482    -2.11191    -0.03508     0.26801    -0.05563
  largest force 12.1 meV/Å
point 13
DAV:  14    -0.512741820521E+03    0.38319E-07   -0.26145E-08  1264   0.126E-03
   1 F= -.51274182E+03 E0= -.51274182E+03  d E =-.122233E-32
  in kB      -1.97595    -1.41083    -2.09125    -0.03862     0.26698    -0.06777
  largest force 12.6 meV/Å
point 14
DAV:  14    -0.512741851668E+03   -0.92332E-08   -0.18342E-08  1240   0.481E-04
   1 F= -.51274185E+03 E0= -.51274185E+03  d E =-.139774E-32
  in kB      -2.00648    -1.45261    -2.09677    -0.04653     0.26500    -0.05639
  largest force 7.4 meV/Å
point 15
DAV:  14    -0.512741881655E+03    0.17142E-07   -0.22409E-08  1264   0.959E-04
   1 F= -.51274188E+03 E0= -.51274188E+03  d E =-.146280E-32
  in kB      -2.03661    -1.50251    -2.10079    -0.05242     0.26304    -0.05202
  largest force 14.7 meV/Å
point 16
DAV:  14    -0.512741903411E+03    0.12802E-07   -0.21241E-08  1296   0.111E-03
   1 F= -.51274190E+03 E0= -.51274190E+03  d E =-.212420E-32
  in kB      -2.03873    -1.47886    -2.10182    -0.04881     0.26624    -0.05036
  largest force 10.1 meV/Å
point 17
DAV:  14    -0.512741921440E+03    0.54060E-08   -0.22564E-08  1240   0.152E-03
   1 F= -.51274192E+03 E0= -.51274192E+03  d E =-.192057E-32
  in kB      -2.02870    -1.46944    -2.09123    -0.04408     0.26060    -0.05598
  largest force 8.1 meV/Å
point 18
DAV:  14    -0.512741924481E+03   -0.11813E-07   -0.11494E-08  1240   0.463E-04
   1 F= -.51274192E+03 E0= -.51274192E+03  d E =-.160931E-32
  in kB      -2.01994    -1.46887    -2.09077    -0.04352     0.25609    -0.06278
  largest force 3.7 meV/Å
point 19
DAV:  14    -0.512741924488E+03    0.21355E-08   -0.21708E-10  1236   0.102E-04
   1 F= -.51274192E+03 E0= -.51274192E+03  d E =-.160625E-32
  in kB      -2.01929    -1.46819    -2.09001    -0.04353     0.25610    -0.06282
  largest force 3.7 meV/Å
```

The last point's cell, positions and forces are:

```
  volume of cell :     1006.50
      direct lattice vectors                 reciprocal lattice vectors
     6.446962400 -0.002718200 -0.002752300     0.155126938  0.032893165  0.002953236
    -1.788186100  8.433675700 -0.004894100     0.000050419  0.118583525  0.000987081
    -0.319800800 -0.153967600 18.513319300     0.000023075  0.000036238  0.054015865

 POSITION                                       TOTAL-FORCE (eV/Angst)
 -----------------------------------------------------------------------------------
      3.39602      6.83013     12.27150         0.000194      0.000148     -0.000032
      3.97028      6.18227     13.37422        -0.000031     -0.000259      0.000233
      0.81526      7.02118     12.07442         0.000298     -0.000111      0.000096
     -1.08159      6.29788     13.42025        -0.000108     -0.000054     -0.000098
     -0.57167      7.33952      5.71261         0.000408     -0.000242      0.000372
      0.43979      8.16728      5.33839        -0.000030      0.000233     -0.000416
     -0.54144      6.93060     12.28047        -0.000153      0.000012     -0.000017
     -0.63316      6.01027      5.15790         0.000136     -0.000159      0.000208
      2.03902      6.97028     12.07403        -0.000037      0.000082      0.000045
     -0.42629      5.80214     15.63904        -0.000073      0.000049      0.000215
      0.86837      7.74251      9.09413        -0.000361      0.000094      0.000481
     -0.48965      5.65775     16.82797         0.000072      0.000032     -0.000130
      2.93904      0.97493     14.25054        -0.000188     -0.000012     -0.000192
      5.04086      0.36213     16.66701         0.000470      0.000857     -0.000379
     -0.60184      4.93857      8.68046         0.001012     -0.000639     -0.001266
      0.30393      2.76736     17.04617         0.000015      0.000249     -0.000097
      1.88951      7.99681      8.78329         0.000151     -0.000206     -0.000365
      1.05168      2.87225     16.25051         0.000073     -0.000245      0.000259
      2.17937      4.29886      7.14735         0.000649      0.003504      0.000247
      4.04359      3.84187     18.50625         0.000230     -0.000426      0.000291
      4.92485      4.77559      9.25254        -0.001181      0.000393      0.001486
      3.50111      2.95475     18.15590        -0.000220      0.000482     -0.000419
     -0.42919      2.44234     13.28308         0.000558      0.000507      0.000593
      3.92326      8.01966     16.27297        -0.000545     -0.000618      0.000537
      2.11396      5.38962      7.05559        -0.000673     -0.003597     -0.000444
      3.58548      3.80289      3.11591        -0.000637     -0.000110      0.000048
      2.38520      0.41152     15.01219         0.000116      0.000114      0.000298
      2.77843      3.10505      2.85916         0.000442     -0.000176     -0.000113
     -0.37668      1.39966     13.62072        -0.000915     -0.000520     -0.000470
     -0.27331      5.85819     14.43103         0.000168      0.000097      0.000070
      1.32636      1.28362      0.76494         0.000326      0.000018     -0.000368
      3.40966      2.35365      9.46212        -0.000043     -0.000012      0.000047
      1.09430      5.26770      0.57317         0.000317     -0.000389      0.000002
      1.88975      1.80211     11.42289        -0.000046     -0.000195      0.000273
     -0.58271      2.70653      6.62458         0.000025     -0.000077     -0.000163
     -0.25964      2.61586      2.24736        -0.000274      0.000279     -0.000598
      2.28189      5.55225     15.87524        -0.000005      0.000027     -0.000015
      3.85849      3.40470     11.71982         0.000458      0.000057      0.000238
      1.30842      7.60770      2.25153         0.000003     -0.000151      0.000112
      4.41853      0.60928      3.93911         0.000108     -0.000068     -0.000097
      1.86772      4.07128     13.55045         0.000102      0.000002     -0.000022
      0.69260      1.96829      8.80438         0.000151      0.000025      0.000280
      5.37925      0.47098      1.12817         0.000113     -0.000633     -0.000536
      3.03333      6.51658      4.24992        -0.000230      0.000131      0.000058
      1.04824      7.44972     18.05271        -0.000318      0.000826     -0.000108
      4.08149      3.73377     15.09324        -0.000278     -0.000291     -0.000252
      0.64886      0.37166      3.04266         0.000065     -0.000463      0.000554
      4.89118      5.23285      5.70761        -0.000228      0.000142     -0.000595
     -0.86141      6.90585      0.61675        -0.000288      0.000255      0.000366
      1.82820      4.15447     10.36789         0.000209     -0.000029      0.000018
      0.15405      1.17780      1.79154         0.000084      0.000263     -0.000063
      2.72582      2.93465     10.74916         0.000019      0.000150     -0.000257
      0.05890      6.26648     18.30046         0.000033      0.000272     -0.000278
      0.31063      5.39567      3.97626        -0.000030     -0.000053     -0.000029
      4.62914      7.49627     11.24320         0.000205      0.000010     -0.000245
      1.67720      7.55337      3.93543        -0.000079      0.000585     -0.000314
      3.03797      4.93955     14.45824        -0.000341      0.000134      0.000636
      0.54227      1.49762      7.14008         0.000122      0.000265      0.000137
      2.53107      1.48084      5.90328        -0.000053     -0.000194      0.000219
      4.44495      7.74935      6.91286         0.000034     -0.000368     -0.000043
 -----------------------------------------------------------------------------------
    total drift:                               -0.008181      0.011150     -0.022987
```

Strain 3 is ε₃ = 1%.

```
point 1
DAV:  11    -0.512692098880E+03    0.93849E-06   -0.15300E-05  3080   0.200E-02
   1 F= -.51269210E+03 E0= -.51269210E+03  d E =-.434849E-15
  in kB      -9.11314    -7.13933   -19.93096    -0.12725     1.19885     2.28493
  largest force 895.0 meV/Å
point 2
DAV:  10    -0.512742557266E+03    0.11412E-05   -0.50709E-06  1800   0.131E-02
   1 F= -.51274256E+03 E0= -.51274256E+03  d E =-.141718E-31
  in kB      -3.20984    -3.01598    -3.18389    -0.03854     0.10904    -0.01557
  largest force 57.2 meV/Å
point 3
DAV:   8    -0.512743157634E+03    0.47034E-06   -0.16638E-05  2976   0.381E-02
   1 F= -.51274316E+03 E0= -.51274316E+03  d E =-.709231E-27
  in kB      -3.11042    -2.93028    -3.77393     0.08204     0.05516    -0.08065
  largest force 19.2 meV/Å
point 4
DAV:   7    -0.512743166004E+03    0.15938E-05   -0.17624E-05  2912   0.226E-02
   1 F= -.51274317E+03 E0= -.51274317E+03  d E =-.310238E-25
  in kB      -3.20060    -2.98131    -4.08757     0.10478     0.07988    -0.10380
  largest force 12.7 meV/Å
point 5
DAV:  14    -0.512708107054E+03    0.10641E-05   -0.16246E-05  2488   0.199E-02
   1 F= -.51270811E+03 E0= -.51270811E+03  d E =-.119564E-19
  in kB      -5.75654    -5.53786    -8.56767     0.53981     0.43078    -0.41875
  largest force 362.4 meV/Å
point 6
DAV:  15    -0.512742840281E+03   -0.35216E-06   -0.95102E-07  1456   0.766E-03
   1 F= -.51274284E+03 E0= -.51274284E+03  d E =-.282428E-24
  in kB      -3.19551    -2.92971    -4.16770     0.07987     0.10208    -0.09558
  largest force 28.9 meV/Å
point 7
DAV:  14    -0.512743328083E+03   -0.14292E-06   -0.11231E-07  1360   0.208E-03
   1 F= -.51274333E+03 E0= -.51274333E+03  d E =-.611278E-25
  in kB      -3.21794    -2.97613    -4.05497     0.07106     0.09252    -0.08750
  largest force 13.0 meV/Å
point 8
DAV:  14    -0.512743496870E+03   -0.35623E-07   -0.33865E-08  1272   0.926E-04
   1 F= -.51274350E+03 E0= -.51274350E+03  d E =-.536998E-25
  in kB      -3.28370    -3.03590    -4.03365     0.04085     0.08920    -0.06463
  largest force 19.2 meV/Å
point 9
DAV:  14    -0.512743695607E+03    0.69922E-08   -0.27265E-08  1288   0.128E-03
   1 F= -.51274370E+03 E0= -.51274370E+03  d E =-.132539E-24
  in kB      -3.24226    -3.02430    -3.89395     0.04217     0.07264    -0.07938
  largest force 9.7 meV/Å
point 10
DAV:  14    -0.512743945142E+03   -0.31941E-08   -0.81617E-08  1352   0.289E-03
   1 F= -.51274395E+03 E0= -.51274395E+03  d E =-.856536E-25
  in kB      -3.15188    -2.95021    -3.64704     0.03304     0.07285    -0.11187
  largest force 16.9 meV/Å
point 11
DAV:  14    -0.512743727134E+03   -0.23079E-07   -0.75056E-08  1360   0.250E-03
   1 F= -.51274373E+03 E0= -.51274373E+03  d E =-.691064E-25
  in kB      -3.04750    -2.91721    -3.23030    -0.02850     0.09950    -0.14523
  largest force 55.8 meV/Å
point 12
DAV:  14    -0.512744165153E+03   -0.19576E-07   -0.82754E-08  1360   0.276E-03
   1 F= -.51274417E+03 E0= -.51274417E+03  d E =-.730783E-25
  in kB      -3.07986    -2.84927    -3.54597     0.04863     0.10646    -0.11705
  largest force 13.6 meV/Å
point 13
DAV:  14    -0.512744322951E+03   -0.21380E-07   -0.39893E-08  1312   0.128E-03
   1 F= -.51274432E+03 E0= -.51274432E+03  d E =-.545926E-25
  in kB      -3.02793    -2.77530    -3.48602     0.03921     0.15023    -0.11475
  largest force 16.0 meV/Å
point 14
DAV:  14    -0.512744390541E+03   -0.13166E-07   -0.29245E-08  1280   0.120E-03
   1 F= -.51274439E+03 E0= -.51274439E+03  d E =-.548009E-25
  in kB      -3.06647    -2.83777    -3.50576     0.03844     0.13511    -0.11635
  largest force 14.2 meV/Å
point 15
DAV:  14    -0.512744467820E+03    0.52933E-08   -0.27069E-08  1264   0.978E-04
   1 F= -.51274447E+03 E0= -.51274447E+03  d E =-.485028E-25
  in kB      -3.13003    -2.90517    -3.62440     0.04044     0.13186    -0.10172
  largest force 6.1 meV/Å
point 16
DAV:  14    -0.512744466451E+03    0.10550E-07   -0.76892E-08  1328   0.984E-04
   1 F= -.51274447E+03 E0= -.51274447E+03  d E =-.454743E-25
  in kB      -3.18034    -2.98431    -3.72848     0.05497     0.12013    -0.09494
  largest force 7.8 meV/Å
point 17
DAV:  14    -0.512744489945E+03   -0.63374E-08   -0.37399E-08  1240   0.111E-03
   1 F= -.51274449E+03 E0= -.51274449E+03  d E =-.320682E-25
  in kB      -3.17615    -2.99999    -3.70817     0.04969     0.10801    -0.09732
  largest force 9.1 meV/Å
point 18
DAV:  14    -0.512744514570E+03    0.65629E-08   -0.19638E-08  1240   0.781E-04
   1 F= -.51274451E+03 E0= -.51274451E+03  d E =-.286502E-25
  in kB      -3.15114    -2.99295    -3.65326     0.04664     0.09751    -0.10403
  largest force 9.5 meV/Å
point 19
DAV:  14    -0.512744467754E+03   -0.78289E-08   -0.56481E-08  1360   0.153E-03
   1 F= -.51274447E+03 E0= -.51274447E+03  d E =-.484830E-25
  in kB      -3.12778    -2.90336    -3.62224     0.04053     0.13175    -0.10208
  largest force 6.2 meV/Å
point 20
DAV:  14    -0.512744467824E+03    0.21828E-09   -0.10316E-09  1240   0.167E-04
   1 F= -.51274447E+03 E0= -.51274447E+03  d E =-.486030E-25
  in kB      -3.12880    -2.90402    -3.62315     0.04048     0.13176    -0.10172
  largest force 6.2 meV/Å
```

The last point's cell, positions and forces are:

```
  volume of cell :     1026.83
      direct lattice vectors                 reciprocal lattice vectors
     6.446962400 -0.002745700 -0.002779800     0.155126939  0.032564234  0.002923996
    -1.788186100  8.518864300 -0.004943000     0.000050420  0.117397690  0.000977308
    -0.319800800 -0.155522800 18.698452500     0.000023075  0.000035876  0.053481055

 POSITION                                       TOTAL-FORCE (eV/Angst)
 -----------------------------------------------------------------------------------
      3.39890      6.88656     12.40819         0.000096     -0.000310     -0.000792
      3.97148      6.24753     13.51718         0.000417     -0.000287      0.000921
      0.81803      7.07865     12.21236         0.000464     -0.000488      0.000208
     -1.08034      6.36788     13.56674        -0.000487      0.000239     -0.000493
     -0.57362      7.39976      5.75919         0.000161     -0.000173      0.000344
      0.42913      8.23467      5.37650         0.000252     -0.000121     -0.000584
     -0.53859      6.99036     12.42156         0.000119      0.000448     -0.000133
     -0.63125      6.06993      5.20460        -0.000715      0.000442     -0.001006
      2.04186      7.02596     12.20823        -0.000483     -0.000287      0.000181
     -0.42411      5.89288     15.79347        -0.000529      0.000242      0.000406
      0.87638      7.80873      9.20056        -0.001464     -0.002228      0.000544
     -0.48316      5.75710     16.98373        -0.000194     -0.000201      0.001940
      2.91907      1.00788     14.37769         0.001959      0.001930     -0.002107
      5.04915      0.39245     16.83935        -0.000031      0.000459     -0.000222
     -0.61282      4.97825      8.75597         0.000604     -0.001080     -0.000684
      0.30802      2.82981     17.21590        -0.001222     -0.000556      0.001258
      1.88885      8.06547      8.86420         0.002255      0.000505      0.000204
      1.04301      2.92593     16.40731         0.001322      0.000000     -0.000915
      2.17301      4.30044      7.19523        -0.000821      0.005324      0.002957
      4.38540      4.08513      0.00478        -0.001388     -0.003195     -0.000727
      4.92794      4.80505      9.34719        -0.001036      0.000264      0.000731
      3.50313      3.05724     18.34736         0.001288      0.003193      0.000983
     -0.43366      2.46802     13.40762        -0.000466      0.000692      0.000521
      3.90753      8.12799     16.41969        -0.000130     -0.000121     -0.000476
      2.12363      5.39498      7.14962         0.000122     -0.005218     -0.002727
      3.57211      3.83732      3.16656        -0.000881     -0.001298     -0.001261
      2.38783      0.43803     15.15055        -0.002439     -0.002187      0.002203
      2.78452      3.12408      2.89221         0.001051      0.000087      0.001286
     -0.39140      1.42402     13.74271        -0.000086     -0.001674     -0.000336
     -0.27417      5.94156     14.58490         0.000526     -0.000401     -0.001845
      1.31835      1.31492      0.77892        -0.000493     -0.000468     -0.000722
      3.43652      2.35545      9.59220         0.001129      0.000027     -0.000384
      1.07460      5.34094      0.55258         0.001276     -0.000452      0.000411
      1.88027      1.83335     11.53380         0.000118     -0.000534      0.001138
     -0.59028      2.67167      6.73708        -0.000184      0.001912      0.000027
     -0.26305      2.62531      2.28643         0.000616      0.000781      0.000548
      2.29012      5.61781     16.02435        -0.000706      0.000232      0.001266
      3.83329      3.45326     11.83992         0.001343      0.000740      0.000785
      1.31361      7.66222      2.28497        -0.001464      0.001132     -0.001962
      4.40577      0.59890      3.97186         0.001079      0.001075      0.000089
      1.86074      4.14094     13.70300        -0.000822     -0.000348     -0.000047
      0.73521      1.91967      8.88053         0.000230      0.001224      0.001941
      5.37635      0.49060      1.14622        -0.001705     -0.000434     -0.000172
      3.02416      6.59291      4.30802         0.001620     -0.000937      0.002753
      1.07121      7.52046     18.23563         0.001430      0.003584     -0.001224
      4.08528      3.79854     15.23178        -0.000103     -0.000473      0.000296
      0.65507      0.37487      3.05112         0.000476     -0.001632      0.002000
      4.90111      5.28670      5.76091         0.000435     -0.000429     -0.000126
     -0.85630      7.00901      0.58786        -0.000816      0.000838      0.000047
      1.82707      4.16302     10.43413        -0.000450      0.000907     -0.000522
      0.15242      1.19375      1.81117         0.000185      0.000631     -0.001197
      2.72526      2.95603     10.85454         0.000264      0.000284      0.000366
      0.06143      6.35031     18.46371        -0.000886      0.000077     -0.000680
      0.30730      5.46099      4.01619        -0.000222     -0.000154     -0.002132
      4.63332      7.54543     11.37681        -0.000080     -0.000658      0.000822
      1.66969      7.62594      3.97224        -0.001359     -0.001327     -0.002380
      3.03882      5.00548     14.60300         0.001494     -0.000625     -0.000035
      0.54866      1.46085      7.21678        -0.001944      0.002000     -0.001446
      2.51614      1.46314      5.94493         0.001387      0.000465      0.000164
      4.45245      7.79809      6.97598        -0.000111     -0.001438      0.000002
 -----------------------------------------------------------------------------------
    total drift:                               -0.003031     -0.013507     -0.022799
```

Strain 3 reversed is ε₃ = −1%.

```
point 1
DAV:  12    -0.512688001162E+03    0.27127E-05   -0.29527E-06  2080   0.201E-02
   1 F= -.51268800E+03 E0= -.51268800E+03  d E =-.585370E-26
  in kB       4.30911     2.32274    15.72929     0.09405    -1.19309    -2.50459
  largest force 937.6 meV/Å
point 2
DAV:  13    -0.512739596655E+03   -0.18701E-05   -0.11692E-06  1552   0.743E-03
   1 F= -.51273960E+03 E0= -.51273960E+03  d E =-.959625E-16
  in kB      -1.92248    -1.97344    -1.28460     0.00424    -0.06088    -0.12681
  largest force 87.3 meV/Å
point 3
DAV:  10    -0.512738427235E+03   -0.92549E-06   -0.26994E-05  3032   0.238E-02
   1 F= -.51273843E+03 E0= -.51273843E+03  d E =-.140938E-12
  in kB      -2.13295    -2.20437    -1.72368    -0.07620     0.00792     0.03003
  largest force 68.0 meV/Å
point 4
DAV:   9    -0.512741130294E+03   -0.10069E-05   -0.98410E-06  2344   0.189E-02
   1 F= -.51274113E+03 E0= -.51274113E+03  d E =-.202496E-12
  in kB      -2.05913    -2.10036    -1.34398    -0.08891    -0.03701     0.01706
  largest force 14.6 meV/Å
point 5
DAV:  14    -0.512741060149E+03    0.13206E-07   -0.87397E-08  1360   0.325E-03
   1 F= -.51274106E+03 E0= -.51274106E+03  d E =-.175706E-11
  in kB      -2.06188    -2.12218    -1.31313    -0.13169    -0.03336     0.02682
  largest force 34.4 meV/Å
point 6
DAV:  14    -0.512741322798E+03    0.19470E-07   -0.59076E-08  1360   0.151E-03
   1 F= -.51274132E+03 E0= -.51274132E+03  d E =-.559470E-11
  in kB      -2.02432    -2.10118    -1.23631    -0.10575    -0.00666     0.00067
  largest force 11.8 meV/Å
point 7
DAV:  14    -0.512741357713E+03    0.78653E-08   -0.49682E-08  1360   0.200E-03
   1 F= -.51274136E+03 E0= -.51274136E+03  d E =-.856541E-11
  in kB      -2.01757    -2.07376    -1.25730    -0.08157    -0.01334    -0.01628
  largest force 15.5 meV/Å
point 8
DAV:  14    -0.512741501738E+03   -0.17626E-07   -0.37474E-08  1336   0.134E-03
   1 F= -.51274150E+03 E0= -.51274150E+03  d E =-.614300E-11
  in kB      -2.04981    -2.09208    -1.28740    -0.10448    -0.02272    -0.00427
  largest force 4.9 meV/Å
point 9
DAV:  14    -0.512741519884E+03    0.11569E-08   -0.34281E-08  1304   0.131E-03
   1 F= -.51274152E+03 E0= -.51274152E+03  d E =-.831668E-11
  in kB      -2.03685    -2.09630    -1.27965    -0.10107    -0.00843     0.00303
  largest force 7.6 meV/Å
point 10
DAV:  14    -0.512741569437E+03    0.38235E-08   -0.33704E-08  1240   0.732E-04
   1 F= -.51274157E+03 E0= -.51274157E+03  d E =-.710128E-11
  in kB      -2.04886    -2.09382    -1.29510    -0.10321     0.00035     0.00892
  largest force 6.5 meV/Å
point 11
DAV:  14    -0.512741643084E+03    0.26768E-07   -0.50317E-08  1360   0.772E-04
   1 F= -.51274164E+03 E0= -.51274164E+03  d E =-.384048E-11
  in kB      -2.05966    -2.11585    -1.35988    -0.10319     0.01469    -0.00171
  largest force 17.6 meV/Å
point 12
DAV:  14    -0.512741662443E+03    0.16917E-08   -0.23758E-08  1360   0.980E-04
   1 F= -.51274166E+03 E0= -.51274166E+03  d E =-.600716E-11
  in kB      -2.09985    -2.09462    -1.36912    -0.09812     0.00975     0.01217
  largest force 18.5 meV/Å
point 13
DAV:  14    -0.512741683068E+03   -0.57844E-08   -0.19436E-08  1240   0.760E-04
   1 F= -.51274168E+03 E0= -.51274168E+03  d E =-.495168E-11
  in kB      -2.03847    -2.03910    -1.34163    -0.09017     0.01738    -0.00193
  largest force 3.7 meV/Å
point 14
DAV:  14    -0.512741683055E+03    0.22919E-09   -0.39722E-10  1228   0.938E-05
   1 F= -.51274168E+03 E0= -.51274168E+03  d E =-.494812E-11
  in kB      -2.03986    -2.04046    -1.34301    -0.09014     0.01737    -0.00182
  largest force 3.6 meV/Å
```

The last point's cell, positions and forces are:

```
  volume of cell :     1006.50
      direct lattice vectors                 reciprocal lattice vectors
     6.446962400 -0.002745700 -0.002724800     0.155126939  0.032564234  0.002983067
    -1.788186100  8.518864300 -0.004845200     0.000050420  0.117397690  0.000997051
    -0.319800800 -0.155522800 18.328186100     0.000023076  0.000035876  0.054561480

 POSITION                                       TOTAL-FORCE (eV/Angst)
 -----------------------------------------------------------------------------------
      3.38983      6.90104     12.12788         0.000290     -0.000026     -0.000096
      3.96549      6.24234     13.22348         0.000038     -0.000369      0.000055
      0.80924      7.09644     11.93145         0.000059     -0.000246      0.000127
     -1.08638      6.35825     13.26806         0.000078     -0.000583      0.000134
     -0.56561      7.42512      5.67253         0.000203      0.000168     -0.000043
      0.44469      8.25361      5.29625         0.000019     -0.000217      0.000152
     -0.54765      7.00328     12.13491         0.000052     -0.000186     -0.000289
     -0.62180      6.09229      5.12519         0.000265     -0.000416      0.000034
      2.03284      7.04388     11.93302         0.000165      0.000222      0.000216
     -0.43049      5.84476     15.47984         0.000300     -0.000266     -0.000809
      0.86865      7.83403      8.98123        -0.001480     -0.000755      0.001250
     -0.49652      5.69307     16.66799         0.000821      0.000584      0.001357
      2.91693      0.97319     14.13565        -0.000028     -0.000338     -0.000202
      5.05340      0.35821     16.48669         0.000981     -0.002591     -0.002195
     -0.59535      4.99209      8.59834         0.000408     -0.000768     -0.000551
      0.28537      2.80225     16.87500         0.000165     -0.000516      0.000470
      1.88398      8.12331      8.68214         0.001386      0.000709     -0.001318
      1.03793      2.90544     16.08366        -0.000058      0.000570     -0.000199
      2.16772      4.32935      7.05367         0.000057      0.002209     -0.001128
      4.32935      4.04782     -0.00399        -0.000365      0.000486     -0.000476
      4.93272      4.82251      9.17079        -0.000529      0.000395      0.000380
      3.50843      2.98938     17.95321         0.000341     -0.000634      0.001163
     -0.41822      2.42588     13.15783        -0.000149      0.000657     -0.000321
      3.92349      8.07404     16.12786        -0.001000      0.002748      0.002153
      2.15984      5.42576      7.04608         0.000063     -0.002260      0.001047
      3.59802      3.83625      3.12801        -0.001342     -0.001388      0.000745
      2.35196      0.39527     14.87800        -0.000126      0.000237      0.000051
      2.79482      3.15170      2.82707         0.001328      0.001159     -0.000179
     -0.40447      1.37572     13.47562         0.000113     -0.000013      0.000406
     -0.27571      5.90833     14.27253        -0.000640     -0.000349     -0.001057
      1.33052      1.28330      0.72936         0.000308     -0.000060     -0.000017
      3.40853      2.39277      9.35398         0.000172      0.000450     -0.000150
      1.09801      5.33836      0.59723        -0.000398      0.000084     -0.000085
      1.90366      1.82181     11.32039        -0.000058     -0.000080     -0.000568
     -0.60128      2.71317      6.54580        -0.000022     -0.000206     -0.000179
     -0.24756      2.63402      2.20638        -0.000062     -0.000065      0.000876
      2.28173      5.59620     15.72526         0.000513     -0.000308      0.000712
      3.87071      3.42669     11.61678        -0.000232     -0.000147     -0.000047
      1.31480      7.69396      2.21974        -0.000276     -0.000563      0.000239
      4.43132      0.60379      3.90716         0.000370     -0.000246     -0.000219
      1.86157      4.12911     13.39607        -0.000130      0.000076     -0.000293
      0.68144      1.99799      8.72806         0.000064     -0.000401     -0.000329
      5.38251      0.48137      1.10725        -0.000194      0.000172      0.000271
      3.04332      6.59439      4.21067        -0.000414     -0.000727     -0.000144
      1.04607      7.50577     17.85451        -0.000136     -0.000195      0.000223
      4.08123      3.78193     14.92483         0.000048     -0.000373     -0.000050
      0.65888      0.39432      3.01611         0.000344     -0.000478      0.000389
      4.90384      5.31483      5.67680        -0.000196      0.000374     -0.000341
     -0.85862      6.97725      0.62748         0.000052      0.000214      0.000813
      1.83097      4.18313     10.28038        -0.000071     -0.000239     -0.000051
      0.16088      1.19123      1.76059        -0.000374     -0.000122      0.000019
      2.73173      2.96233     10.65026        -0.000002      0.000105      0.000083
      0.05923      6.32600     18.12831         0.000416      0.000052     -0.000225
      0.32395      5.47455      3.94636         0.000237     -0.000313      0.000118
      4.62169      7.57816     11.10460         0.000230      0.000082     -0.000185
      1.68802      7.63416      3.90236         0.000092      0.002146     -0.000468
      3.03594      4.99279     14.30343        -0.000711      0.001465      0.000460
      0.52949      1.51272      7.06790        -0.000721      0.001226     -0.001476
      2.52209      1.49127      5.83818        -0.000068     -0.000083     -0.000268
      4.44327      7.84225      6.86064        -0.000194     -0.000063      0.000012
 -----------------------------------------------------------------------------------
    total drift:                                0.001870      0.018675     -0.011181
```

Strain 4 is ε₄ = 1.5%.

```
point 1
DAV:  11    -0.512706712553E+03    0.88673E-06   -0.85369E-06  2304   0.183E-02
   1 F= -.51270671E+03 E0= -.51270671E+03  d E =-.232816E-18
  in kB      -1.65448    -2.34140    -0.71482     0.38416    -8.21468    -0.54520
  largest force 960.5 meV/Å
point 2
DAV:   9    -0.512742113003E+03    0.14860E-05   -0.10125E-05  2304   0.316E-02
   1 F= -.51274211E+03 E0= -.51274211E+03  d E =-.378238E-11
  in kB      -2.58185    -2.71044    -2.50352     0.04399    -0.33433    -0.25548
  largest force 90.8 meV/Å
point 3
DAV:  10    -0.512742411656E+03    0.39778E-07   -0.57142E-06  1840   0.149E-02
   1 F= -.51274241E+03 E0= -.51274241E+03  d E =-.136701E-31
  in kB      -2.50754    -2.94926    -2.46443     0.04950    -0.29715     0.00156
  largest force 41.3 meV/Å
point 4
DAV:   8    -0.512743544486E+03   -0.15415E-05   -0.91527E-06  2384   0.207E-02
   1 F= -.51274354E+03 E0= -.51274354E+03  d E =-.198815E-29
  in kB      -2.51861    -2.89478    -2.51939     0.05412    -0.47774    -0.07080
  largest force 21.8 meV/Å
point 5
DAV:  14    -0.512743756983E+03    0.22705E-07   -0.74510E-08  1360   0.147E-03
   1 F= -.51274376E+03 E0= -.51274376E+03  d E =-.712437E-30
  in kB      -2.54029    -2.87701    -2.48802     0.02059    -0.45792    -0.10282
  largest force 14.6 meV/Å
point 6
DAV:  14    -0.512744112130E+03   -0.31399E-07   -0.45120E-08  1360   0.132E-03
   1 F= -.51274411E+03 E0= -.51274411E+03  d E =-.843326E-30
  in kB      -2.54481    -2.84314    -2.47390     0.00876    -0.40897    -0.10825
  largest force 13.2 meV/Å
point 7
DAV:  14    -0.512744060367E+03   -0.96203E-07   -0.76072E-08  1360   0.187E-03
   1 F= -.51274406E+03 E0= -.51274406E+03  d E =-.412282E-30
  in kB      -2.55731    -2.85063    -2.48090    -0.00714    -0.33940    -0.08377
  largest force 50.4 meV/Å
point 8
DAV:  14    -0.512744402224E+03   -0.55697E-08   -0.40310E-08  1312   0.130E-03
   1 F= -.51274440E+03 E0= -.51274440E+03  d E =-.140075E-29
  in kB      -2.54879    -2.84407    -2.47007     0.03100    -0.39071    -0.10611
  largest force 7.0 meV/Å
point 9
DAV:  14    -0.512744443911E+03   -0.11762E-07   -0.23316E-08  1240   0.949E-04
   1 F= -.51274444E+03 E0= -.51274444E+03  d E =-.903822E-30
  in kB      -2.54682    -2.84044    -2.46354     0.02213    -0.39524    -0.10433
  largest force 6.2 meV/Å
point 10
DAV:  14    -0.512744494506E+03   -0.16509E-07   -0.30053E-08  1312   0.136E-03
   1 F= -.51274449E+03 E0= -.51274449E+03  d E =-.390677E-30
  in kB      -2.54152    -2.82907    -2.46966     0.01929    -0.38966    -0.10941
  largest force 7.9 meV/Å
point 11
DAV:  14    -0.512744550542E+03    0.34561E-08   -0.27264E-08  1352   0.112E-03
   1 F= -.51274455E+03 E0= -.51274455E+03  d E =-.276821E-30
  in kB      -2.55213    -2.81680    -2.45821     0.01910    -0.37237    -0.10134
  largest force 13.1 meV/Å
point 12
DAV:  14    -0.512744562225E+03   -0.25801E-07   -0.28094E-08  1344   0.112E-03
   1 F= -.51274456E+03 E0= -.51274456E+03  d E =-.301481E-30
  in kB      -2.56956    -2.82564    -2.50162     0.03020    -0.35379    -0.09831
  largest force 16.2 meV/Å
point 13
DAV:  14    -0.512744586720E+03   -0.10401E-07   -0.39975E-08  1240   0.865E-04
   1 F= -.51274459E+03 E0= -.51274459E+03  d E =-.194355E-30
  in kB      -2.54032    -2.79398    -2.49344     0.04232    -0.35419    -0.11771
  largest force 5.0 meV/Å
point 14
DAV:  14    -0.512744586675E+03    0.69886E-08   -0.97409E-10  1228   0.178E-04
   1 F= -.51274459E+03 E0= -.51274459E+03  d E =-.193042E-30
  in kB      -2.53871    -2.79231    -2.49202     0.04220    -0.35432    -0.11771
  largest force 4.9 meV/Å
```

The last point's cell, positions and forces are:

```
  volume of cell :     1016.61
      direct lattice vectors                 reciprocal lattice vectors
     6.446962400 -0.002766300 -0.002772900     0.155126938  0.032543915  0.002709157
    -1.788186100  8.518827600  0.058997400     0.000050419  0.117396890  0.000106604
    -0.319800800 -0.016672900 18.512152900     0.000023075 -0.000369264  0.054018635

 POSITION                                       TOTAL-FORCE (eV/Angst)
 -----------------------------------------------------------------------------------
      3.39731      6.99835     12.31115         0.000132      0.000106      0.000062
      3.97071      6.35207     13.41535        -0.000108      0.000393      0.000053
      0.81643      7.19383     12.11843         0.000239      0.000109     -0.000060
     -1.08146      6.47204     13.46429         0.000032      0.000225      0.000231
     -0.56784      7.44083      5.77397         0.000119     -0.000506      0.000277
      0.43840      8.27267      5.39391        -0.000058      0.000465     -0.000372
     -0.54046      7.10315     12.32412        -0.000116     -0.000114     -0.000084
     -0.62714      6.11083      5.21989         0.000179      0.000393      0.000978
      2.04014      7.14038     12.11500        -0.000280      0.000101      0.000137
     -0.42564      5.99657     15.68736        -0.000180      0.000042      0.000072
      0.89219      7.85507      9.12377         0.004179      0.000026     -0.001509
     -0.48735      5.86612     16.87802         0.000052     -0.000167     -0.000175
      2.91212      1.10251     14.26212        -0.000111     -0.000204      0.000597
      5.05053      0.51266     16.65363         0.000605     -0.000615     -0.000923
     -0.60279      5.01920      8.71413         0.001409      0.000940     -0.000502
      0.28030      2.96026     17.07424         0.000995      0.000240     -0.000811
      1.90355      8.15746      8.82395        -0.004039      0.000724      0.001233
      1.02726      3.02991     16.27390        -0.000957     -0.000589      0.000643
      2.17261      4.33836      7.14259        -0.000586     -0.001245      0.000056
      4.33100      4.08475      0.03015         0.000507      0.000392     -0.000414
      4.93685      4.87590      9.31140        -0.001341     -0.000391      0.000578
      3.49942      3.17170     18.17000        -0.000203     -0.001018      0.000261
     -0.42689      2.56447     13.31191         0.000073     -0.003903      0.002904
      3.90158      8.22702     16.32816        -0.000601      0.000675      0.000538
      2.15392      5.43443      7.16562         0.000449      0.001586      0.000147
      3.58755      3.87837      3.17212         0.000584      0.000776      0.000892
      2.35290      0.52892     15.01212         0.000188      0.000379     -0.000717
      2.78957      3.18480      2.87806        -0.000361     -0.000544     -0.000900
     -0.40679      1.50621     13.60134         0.000091      0.004036     -0.002845
     -0.27406      6.03844     14.47868         0.000070      0.000236     -0.000202
      1.33330      1.32275      0.77121        -0.000630      0.000345      0.000035
      3.43880      2.43300      9.51929         0.000138      0.000043     -0.000816
      1.08036      5.35635      0.63563         0.000075     -0.000217     -0.000199
      1.87964      1.91241     11.45795        -0.000117     -0.000407      0.000940
     -0.59029      2.72176      6.65956         0.000136      0.000058      0.000489
     -0.25458      2.65011      2.25871        -0.000020     -0.000148      0.000031
      2.28705      5.71584     15.91966         0.000061     -0.000257      0.000041
      3.84103      3.52132     11.77104         0.000173      0.000127      0.000227
      1.31118      7.70701      2.30609         0.000204     -0.000430     -0.000263
      4.41568      0.63146      3.92780        -0.000515      0.000668     -0.000661
      1.86164      4.24583     13.59308        -0.000006      0.000080     -0.000136
      0.73201      1.97944      8.80941        -0.000217      0.000096      0.000154
      5.38305      0.51366      1.12097         0.000012      0.000576     -0.000153
      3.03165      6.62378      4.31613         0.000460      0.000747      0.000176
      1.05683      7.66279     18.09261         0.000156     -0.000332     -0.000248
      4.08432      3.89894     15.12371         0.000024     -0.000287     -0.000194
      0.64790      0.39748      3.03860        -0.000091      0.000416     -0.000994
      4.90041      5.33080      5.77171        -0.000772      0.000242     -0.000342
     -0.86244      7.01141      0.65168         0.000190     -0.000010     -0.000502
      1.83805      4.24479     10.36504        -0.000878      0.001342     -0.000103
      0.15670      1.21447      1.79283         0.000070     -0.000576      0.000415
      2.73078      3.03326     10.78386         0.000517     -0.000629     -0.000005
      0.05733      6.48894     18.34593        -0.000251     -0.000140      0.001141
      0.31294      5.49842      4.03391         0.000227      0.000255     -0.000145
      4.63115      7.66390     11.28294         0.000073     -0.000344     -0.000450
      1.67675      7.65956      3.99106         0.000228     -0.003257      0.001368
      3.03839      5.10749     14.49803        -0.000888      0.000489     -0.000287
      0.54693      1.51283      7.14719         0.000833     -0.001366      0.000239
      2.52032      1.50585      5.88524        -0.000170      0.000004      0.000006
      4.44968      7.84914      6.97655         0.000016      0.000363      0.000092
 -----------------------------------------------------------------------------------
    total drift:                               -0.006788     -0.012210     -0.010189
```

Strain 4 reversed is ε₄ = −1.5%.

```
point 1
DAV:  12    -0.512706540805E+03    0.12878E-05   -0.30127E-06  1744   0.128E-02
   1 F= -.51270654E+03 E0= -.51270654E+03  d E =-.215826E-17
  in kB      -3.27993    -2.48689    -4.27244    -0.41492     8.26600     0.40501
  largest force 917.4 meV/Å
point 2
DAV:  10    -0.512741736285E+03    0.30901E-06   -0.52432E-06  1712   0.115E-02
   1 F= -.51274174E+03 E0= -.51274174E+03  d E =-.130683E-10
  in kB      -2.55375    -2.09369    -2.65501    -0.04138     0.49215     0.08928
  largest force 64.5 meV/Å
point 3
DAV:   8    -0.512742254678E+03   -0.47503E-06   -0.23583E-05  3016   0.365E-02
   1 F= -.51274225E+03 E0= -.51274225E+03  d E =-.122917E-28
  in kB      -2.78077    -2.00151    -2.57133    -0.06912     0.50234    -0.03407
  largest force 45.2 meV/Å
point 4
DAV:   7    -0.512742799280E+03   -0.88105E-07   -0.10937E-05  2232   0.177E-02
   1 F= -.51274280E+03 E0= -.51274280E+03  d E =-.106338E-29
  in kB      -2.72763    -2.05096    -2.64984    -0.07590     0.66619    -0.06293
  largest force 12.9 meV/Å
point 5
DAV:  14    -0.512712772110E+03   -0.13447E-06   -0.59788E-06  1848   0.109E-02
   1 F= -.51271277E+03 E0= -.51271277E+03  d E =-.195349E-18
  in kB      -3.63164    -3.93682    -4.98350    -0.13544     1.55352    -0.12384
  largest force 379.8 meV/Å
point 6
DAV:  14    -0.512742717452E+03    0.75063E-06   -0.31435E-06  1560   0.151E-02
   1 F= -.51274272E+03 E0= -.51274272E+03  d E =-.790926E-32
  in kB      -2.61211    -2.10667    -2.68101    -0.09893     0.73412    -0.03555
  largest force 40.6 meV/Å
point 7
DAV:  14    -0.512742994573E+03   -0.49065E-07   -0.95870E-08  1360   0.240E-03
   1 F= -.51274299E+03 E0= -.51274299E+03  d E =-.178800E-30
  in kB      -2.68106    -2.16963    -2.69188    -0.07512     0.65942    -0.02119
  largest force 20.8 meV/Å
point 8
DAV:  14    -0.512743186558E+03    0.70584E-07   -0.79208E-08  1360   0.275E-03
   1 F= -.51274319E+03 E0= -.51274319E+03  d E =-.734167E-30
  in kB      -2.73488    -2.18233    -2.69768    -0.06905     0.57547    -0.02785
  largest force 22.8 meV/Å
point 9
DAV:  14    -0.512743306096E+03   -0.79424E-07   -0.47789E-08  1312   0.792E-04
   1 F= -.51274331E+03 E0= -.51274331E+03  d E =-.119697E-29
  in kB      -2.73664    -2.18201    -2.69494    -0.06677     0.52930    -0.01587
  largest force 16.9 meV/Å
point 10
DAV:  14    -0.512743419580E+03   -0.11609E-07   -0.18211E-08  1336   0.993E-04
   1 F= -.51274342E+03 E0= -.51274342E+03  d E =-.934802E-30
  in kB      -2.69122    -2.16439    -2.62309    -0.06653     0.48839     0.00707
  largest force 21.2 meV/Å
point 11
DAV:  14    -0.512743473697E+03   -0.21682E-07   -0.27856E-08  1360   0.964E-04
   1 F= -.51274347E+03 E0= -.51274347E+03  d E =-.425558E-30
  in kB      -2.63326    -2.22331    -2.58760    -0.06936     0.48261     0.01965
  largest force 31.8 meV/Å
point 12
DAV:  14    -0.512743502274E+03   -0.16415E-07   -0.29338E-08  1312   0.996E-04
   1 F= -.51274350E+03 E0= -.51274350E+03  d E =-.361411E-30
  in kB      -2.63217    -2.19772    -2.62260    -0.07269     0.46954     0.01487
  largest force 10.9 meV/Å
point 13
DAV:  14    -0.512743524784E+03   -0.45911E-08   -0.25391E-08  1240   0.815E-04
   1 F= -.51274352E+03 E0= -.51274352E+03  d E =-.448520E-30
  in kB      -2.62980    -2.17051    -2.62979    -0.07119     0.44890     0.00015
  largest force 6.6 meV/Å
point 14
DAV:  14    -0.512743539566E+03   -0.26157E-07   -0.20099E-08  1288   0.688E-04
   1 F= -.51274354E+03 E0= -.51274354E+03  d E =-.562303E-30
  in kB      -2.63739    -2.19621    -2.64833    -0.06953     0.43685    -0.00322
  largest force 5.8 meV/Å
point 15
DAV:  14    -0.512743539500E+03   -0.51296E-09   -0.37300E-10  1240   0.123E-04
   1 F= -.51274354E+03 E0= -.51274354E+03  d E =-.557712E-30
  in kB      -2.63923    -2.19786    -2.65025    -0.06964     0.43681    -0.00320
  largest force 5.8 meV/Å
```

The last point's cell, positions and forces are:

```
  volume of cell :     1016.61
      direct lattice vectors                 reciprocal lattice vectors
     6.446962400 -0.002725100 -0.002731700     0.155126939  0.032588216  0.003197648
    -1.788186100  8.518901000 -0.068785600     0.000050421  0.117411698  0.001867669
    -0.319800800 -0.294372700 18.514485700     0.000023075  0.000441020  0.054019173

 POSITION                                       TOTAL-FORCE (eV/Angst)
 -----------------------------------------------------------------------------------
      3.39393      6.79103     12.23161        -0.000129      0.000358     -0.000720
      3.96876      6.13697     13.33055         0.000192     -0.000132      0.000389
      0.81333      6.98352     12.03293         0.000881     -0.000299     -0.000453
     -1.08286      6.25281     13.37599         0.000008      0.000462     -0.000236
     -0.56837      7.38245      5.65318        -0.000643     -0.001153     -0.000023
      0.44097      8.21254      5.27791         0.000726      0.000461     -0.000643
     -0.54330      6.89211     12.23946        -0.000026      0.000208     -0.000147
     -0.62571      6.05184      5.10054        -0.000209      0.000552      0.000745
      2.03707      6.93172     12.03339        -0.000676      0.000397      0.000183
     -0.42717      5.73992     15.59077         0.000432     -0.000108     -0.000906
      0.85380      7.77311      9.05819        -0.003803     -0.001229      0.001562
     -0.49123      5.58426     16.77856        -0.000231      0.000660     -0.000669
      2.92089      0.87215     14.26601         0.001193      0.001045     -0.001004
      5.05483      0.24462     16.67757        -0.001061      0.000921      0.000043
     -0.61299      4.94148      8.62812        -0.000486     -0.001057      0.001235
      0.32122      2.67580     17.02330        -0.001129      0.000233      0.000890
      1.87157      8.01761      8.72889         0.003869      0.001046     -0.001592
      1.06149      2.80547     16.22433         0.001229     -0.000096     -0.001014
      2.16386      4.29169      7.10136         0.001275      0.004327      0.000248
      4.38471      4.05480     -0.02179         0.001227      0.000362      0.000813
      4.91426      4.75477      9.19404         0.000250      0.000799     -0.000655
      3.51554      2.87723     18.14323        -0.000933      0.000049     -0.000562
     -0.42709      2.34348     13.25017         0.000224      0.005286     -0.001249
      3.93278      7.97881     16.22935         0.001290     -0.000621     -0.000176
      2.12569      5.38376      7.00950        -0.001381     -0.004263     -0.000776
      3.57658      3.77139      3.12929         0.001460      0.000354     -0.000006
      2.38421      0.29526     15.02988        -0.001236     -0.000912      0.000672
      2.78656      3.06672      2.84034        -0.001421     -0.000279     -0.000004
     -0.38763      1.31458     13.62929        -0.000266     -0.005716      0.000977
     -0.27348      5.80772     14.38349        -0.000131     -0.000774      0.001796
      1.31385      1.26749      0.73248        -0.001041      0.000488      0.000776
      3.39449      2.31707      9.41702        -0.001187      0.002085      0.004382
      1.09564      5.33540      0.52057         0.000543     -0.001385      0.000878
      1.90488      1.74239     11.39481         0.000382      0.000617      0.000035
     -0.59536      2.66132      6.60022         0.000222     -0.000299      0.000256
     -0.25601      2.61295      2.22069         0.000217     -0.000752     -0.000273
      2.28520      5.49886     15.83228         0.000915     -0.001448     -0.002292
      3.86415      3.35917     11.67465        -0.003253     -0.001312     -0.003581
      1.31184      7.66371      2.19500        -0.000511     -0.000092     -0.000482
      4.42928      0.56764      3.95392        -0.000232      0.000067      0.000027
      1.86477      4.02274     13.50597         0.001802      0.001108      0.002129
      0.67251      1.94263      8.79126        -0.000520     -0.000373     -0.000879
      5.37509      0.45299      1.13801         0.001625      0.001198      0.000489
      3.03589      6.55719      4.18546         0.000888     -0.000817      0.000002
      1.05233      7.37576     17.99810         0.000247      0.000364     -0.000575
      4.08217      3.68017     15.03864        -0.001279      0.001401     -0.000648
      0.66713      0.38196      3.03317         0.000210     -0.001024      0.000500
      4.90533      5.27030      5.65636        -0.000138      0.000198     -0.000185
     -0.85747      6.97694      0.56570        -0.000657     -0.000545      0.000193
      1.81265      4.10203     10.35136         0.000515     -0.000571     -0.000138
      0.15669      1.17038      1.77724        -0.000893      0.000298     -0.001665
      2.72197      2.88599     10.71590         0.004525     -0.000785     -0.000805
      0.06127      6.19465     18.24955        -0.000348      0.000413     -0.000317
      0.31509      5.44068      3.91485         0.000083      0.000199      0.000362
      4.62649      7.46371     11.20663        -0.000256     -0.000228     -0.000075
      1.68303      7.60063      3.87786        -0.000501      0.001269      0.001587
      3.03778      4.88954     14.41194        -0.002047     -0.001183      0.001261
      0.53187      1.46020      7.12965         0.000524      0.000308      0.000904
      2.52719      1.44297      5.90362         0.000288      0.000005     -0.000272
      4.44851      7.78929      6.85548        -0.000623     -0.000086     -0.000318
 -----------------------------------------------------------------------------------
    total drift:                                0.002490      0.015361     -0.025720
```

Strain 5 is ε₅ = 1.5%.

```
point 1
DAV:  11    -0.512687933329E+03    0.25670E-05   -0.37245E-06  1856   0.136E-02
   1 F= -.51268793E+03 E0= -.51268793E+03  d E =-.319260E-18
  in kB       2.68369    -2.45611     1.13276     1.27028    -0.45985   -12.34080
  largest force 1327.0 meV/Å
point 2
DAV:  10    -0.512741118800E+03    0.69467E-06   -0.20539E-05  2736   0.284E-02
   1 F= -.51274112E+03 E0= -.51274112E+03  d E =-.146427E-31
  in kB      -2.03738    -2.48928    -2.46977     0.03412    -0.12611    -0.59767
  largest force 136.3 meV/Å
point 3
DAV:   9    -0.512741254291E+03    0.47272E-06   -0.56136E-06  1944   0.180E-02
   1 F= -.51274125E+03 E0= -.51274125E+03  d E =-.151367E-32
  in kB      -2.53195    -2.36286    -2.66022     0.07492     0.08210    -0.38897
  largest force 53.3 meV/Å
point 4
DAV:   8    -0.512743113227E+03    0.29249E-07   -0.96739E-06  2712   0.185E-02
   1 F= -.51274311E+03 E0= -.51274311E+03  d E =-.106860E-30
  in kB      -2.43057    -2.51848    -2.69080     0.14783     0.04019    -0.71354
  largest force 14.3 meV/Å
point 5
DAV:  14    -0.512743137594E+03    0.20809E-08   -0.10283E-07  1360   0.332E-03
   1 F= -.51274314E+03 E0= -.51274314E+03  d E =-.184402E-29
  in kB      -2.42787    -2.57701    -2.75306     0.15632    -0.01138    -0.70403
  largest force 9.6 meV/Å
point 6
DAV:  14    -0.512743368243E+03    0.70886E-07   -0.27970E-08  1320   0.133E-03
   1 F= -.51274337E+03 E0= -.51274337E+03  d E =-.159993E-29
  in kB      -2.43326    -2.56245    -2.71377     0.13185     0.00210    -0.65182
  largest force 7.1 meV/Å
point 7
DAV:  14    -0.512743616334E+03   -0.36693E-07   -0.69236E-08  1360   0.227E-03
   1 F= -.51274362E+03 E0= -.51274362E+03  d E =-.341933E-30
  in kB      -2.48962    -2.57530    -2.75517     0.10915     0.03320    -0.58841
  largest force 11.2 meV/Å
point 8
DAV:  14    -0.512743832948E+03   -0.85616E-07   -0.14594E-07  1360   0.252E-03
   1 F= -.51274383E+03 E0= -.51274383E+03  d E =-.206619E-30
  in kB      -2.55188    -2.63961    -2.79373     0.08357     0.03105    -0.51072
  largest force 19.6 meV/Å
point 9
DAV:  14    -0.512744064956E+03    0.58866E-07   -0.15712E-07  1360   0.373E-03
   1 F= -.51274406E+03 E0= -.51274406E+03  d E =-.283332E-30
  in kB      -2.70879    -2.70874    -2.85184     0.04737     0.03316    -0.40663
  largest force 39.6 meV/Å
point 10
DAV:  14    -0.512744055578E+03   -0.68398E-07   -0.12223E-07  1360   0.297E-03
   1 F= -.51274406E+03 E0= -.51274406E+03  d E =-.867454E-30
  in kB      -2.89435    -2.79841    -2.81469     0.01176     0.04054    -0.29935
  largest force 65.2 meV/Å
point 11
DAV:  14    -0.512744396370E+03   -0.50561E-07   -0.81821E-08  1360   0.197E-03
   1 F= -.51274440E+03 E0= -.51274440E+03  d E =-.647450E-30
  in kB      -2.66887    -2.54731    -2.72044     0.10536     0.05212    -0.43082
  largest force 17.0 meV/Å
point 12
DAV:  14    -0.512744463648E+03    0.14807E-07   -0.94176E-08  1336   0.293E-03
   1 F= -.51274446E+03 E0= -.51274446E+03  d E =-.396434E-30
  in kB      -2.55309    -2.51816    -2.68738     0.11274     0.03288    -0.49322
  largest force 19.0 meV/Å
point 13
DAV:  14    -0.512744565576E+03   -0.13173E-07   -0.42172E-08  1288   0.148E-03
   1 F= -.51274457E+03 E0= -.51274457E+03  d E =-.480574E-30
  in kB      -2.62261    -2.57278    -2.69878     0.08948     0.03730    -0.44445
  largest force 8.0 meV/Å
point 14
DAV:  14    -0.512744647874E+03    0.10168E-07   -0.32403E-08  1336   0.142E-03
   1 F= -.51274465E+03 E0= -.51274465E+03  d E =-.764192E-30
  in kB      -2.69929    -2.61380    -2.71891     0.08316     0.05295    -0.38989
  largest force 18.8 meV/Å
point 15
DAV:  14    -0.512744696695E+03   -0.22093E-07   -0.33239E-08  1360   0.121E-03
   1 F= -.51274470E+03 E0= -.51274470E+03  d E =-.835017E-30
  in kB      -2.71250    -2.60787    -2.71332     0.08134     0.05577    -0.36422
  largest force 25.6 meV/Å
point 16
DAV:  14    -0.512744756439E+03   -0.34979E-07   -0.22823E-08  1328   0.947E-04
   1 F= -.51274476E+03 E0= -.51274476E+03  d E =-.722095E-30
  in kB      -2.67641    -2.58181    -2.69870     0.08687     0.05968    -0.37020
  largest force 20.2 meV/Å
point 17
DAV:  14    -0.512744809505E+03   -0.15996E-07   -0.27089E-08  1344   0.944E-04
   1 F= -.51274481E+03 E0= -.51274481E+03  d E =-.736463E-30
  in kB      -2.62510    -2.53428    -2.67089     0.08939     0.05671    -0.40682
  largest force 7.1 meV/Å
point 18
DAV:  14    -0.512744824335E+03    0.16371E-09   -0.16661E-08  1264   0.767E-04
   1 F= -.51274482E+03 E0= -.51274482E+03  d E =-.964127E-30
  in kB      -2.63648    -2.53102    -2.66759     0.08834     0.05650    -0.40647
  largest force 5.3 meV/Å
point 19
DAV:  14    -0.512744824324E+03    0.45329E-08   -0.65234E-10  1240   0.155E-04
   1 F= -.51274482E+03 E0= -.51274482E+03  d E =-.974879E-30
  in kB      -2.63884    -2.53337    -2.66989     0.08821     0.05645    -0.40648
  largest force 5.3 meV/Å
```

The last point's cell, positions and forces are:

```
  volume of cell :     1016.61
      direct lattice vectors                 reciprocal lattice vectors
     6.446941800 -0.002745700  0.045599900     0.155113513  0.032564233  0.001789885
    -1.788222800  8.518864300 -0.018305500     0.000043019  0.117397690  0.000986758
    -0.180950900 -0.155522800 18.510920800    -0.000382065  0.000035876  0.054018731

 POSITION                                       TOTAL-FORCE (eV/Angst)
 -----------------------------------------------------------------------------------
      3.49985      6.86532     12.32364         0.000139     -0.000209      0.000249
      4.06789      6.22176     13.43252        -0.000244      0.000232     -0.000144
      0.92076      7.05804     12.10106         0.000260     -0.000428     -0.000085
     -0.98398      6.33983     13.43787         0.000716     -0.000241      0.000259
     -0.51954      7.42774      5.70510         0.000278      0.000529      0.000714
      0.49110      8.25604      5.32945        -0.000598      0.000234     -0.000610
     -0.43749      6.96919     12.29911        -0.000460     -0.000228     -0.000736
     -0.57523      6.09474      5.15788         0.000337     -0.000270      0.000556
      2.14442      7.00358     12.11289        -0.000157      0.000128      0.000173
     -0.32991      5.85544     15.66264        -0.000043     -0.000314     -0.000275
      0.92796      7.82943      9.11190        -0.000102     -0.000545     -0.000108
     -0.38948      5.71837     16.85320         0.000898     -0.001003     -0.000676
      2.99373      1.00208     14.25949         0.000097      0.000511      0.000237
      5.13897      0.37486     16.64202         0.001072     -0.001370     -0.002019
     -0.55884      4.99015      8.65939        -0.003192     -0.002223      0.003620
      0.38701      2.78464     17.10828        -0.001005     -0.002339      0.001003
      1.94223      8.11991      8.81044         0.000023      0.000347     -0.000157
      1.09344      2.89129     16.27601         0.001120      0.002613     -0.000948
      2.21400      4.33607      7.11614        -0.000089     -0.000693      0.000213
      4.31738      4.05775      0.05334         0.001493      0.000856      0.000402
      4.94081      4.85081      9.24078         0.003369      0.002207     -0.003378
      3.60175      3.04215     18.14194        -0.001120     -0.000786     -0.000144
     -0.35107      2.48201     13.22297        -0.000067      0.003509     -0.000458
      4.01368      8.08917     16.28201        -0.001578      0.001704      0.001794
      2.18635      5.43218      7.10786        -0.000138      0.000936     -0.000383
      3.66403      3.83704      3.20081         0.001080      0.001829      0.000542
      2.44565      0.41992     15.01111        -0.000397     -0.000684      0.000120
      2.86852      3.14967      2.88629        -0.001101     -0.002082     -0.000859
     -0.31690      1.44586     13.58232        -0.000076     -0.003726      0.000907
     -0.18098      5.90370     14.45431        -0.001814      0.000268     -0.000132
      1.41917      1.28999      0.76492         0.000322      0.000115      0.000050
      3.45789      2.41369      9.44052         0.001218     -0.000338     -0.001039
      1.10196      5.32166      0.57387        -0.000210     -0.000172      0.000200
      1.98407      1.80009     11.41684        -0.000709     -0.001326      0.000867
     -0.53979      2.71496      6.62092         0.000265      0.000013     -0.000444
     -0.16721      2.63630      2.23881        -0.000147      0.000602      0.000025
      2.37813      5.58233     15.93495         0.000632     -0.000196      0.000301
      3.91194      3.45202     11.70484        -0.000059     -0.000032     -0.000177
      1.39231      7.67022      2.25028         0.000249      0.000173      0.000485
      4.47573      0.60842      3.95237        -0.000220      0.000133     -0.000227
      1.96436      4.10884     13.60831         0.000159     -0.000010      0.000357
      0.74287      1.98220      8.79938         0.000271      0.000504      0.000139
      5.45211      0.51931      1.13298        -0.000907     -0.000415     -0.000112
      3.09205      6.60179      4.28329        -0.000171      0.000151     -0.000044
      1.20288      7.49487     18.03793        -0.000232     -0.000079     -0.000112
      4.18293      3.77099     15.14210        -0.000162      0.000230     -0.000004
      0.69895      0.37131      3.02258         0.000042     -0.000963      0.001255
      4.95003      5.31745      5.75816        -0.001186     -0.000043     -0.001066
     -0.82887      6.98601      0.65490        -0.000736     -0.000214      0.000343
      1.84315      4.16186     10.39089        -0.000547      0.001289     -0.000356
      0.23012      1.19644      1.77364        -0.000107      0.001030     -0.000868
      2.77892      2.96289     10.74397         0.001220      0.000556      0.000367
      0.20388      6.32480     18.30945         0.000801      0.000474     -0.000127
      0.37322      5.47561      3.98228         0.000753      0.000141     -0.000266
     -1.70861      7.53347     11.25624         0.000605      0.000028     -0.000236
      1.73990      7.63469      3.93945        -0.000092      0.000597     -0.000818
      3.13480      4.97711     14.51498        -0.000155     -0.000247     -0.001115
      0.58793      1.50855      7.13622         0.000334     -0.000750      0.002145
      2.57695      1.48808      5.89973        -0.000027      0.000307      0.000228
      4.49349      7.84228      6.94830         0.000096     -0.000318      0.000572
 -----------------------------------------------------------------------------------
    total drift:                               -0.001057      0.027095      0.023848
```

Strain 5 reversed is ε₅ = −1.5%.

```
point 1
DAV:  12    -0.512689553093E+03   -0.76593E-06   -0.27657E-05  3112   0.224E-02
   1 F= -.51268955E+03 E0= -.51268955E+03  d E =-.543425E-23
  in kB      -7.41872    -2.42899    -6.03049    -1.26660     0.49360    12.06744
  largest force 1242.3 meV/Å
point 2
DAV:   9    -0.512742017815E+03    0.17879E-05   -0.12811E-05  2640   0.338E-02
   1 F= -.51274202E+03 E0= -.51274202E+03  d E =-.233771E-14
  in kB      -2.86388    -2.58123    -2.71058     0.03030     0.16597     0.28533
  largest force 70.2 meV/Å
point 3
DAV:  10    -0.512742292664E+03    0.11846E-06   -0.10309E-05  2280   0.178E-02
   1 F= -.51274229E+03 E0= -.51274229E+03  d E =-.442195E-28
  in kB      -2.60996    -2.49405    -2.32350    -0.04359     0.03485     0.29012
  largest force 81.5 meV/Å
point 4
DAV:   8    -0.512743985451E+03    0.28073E-05   -0.90213E-06  2384   0.312E-02
   1 F= -.51274399E+03 E0= -.51274399E+03  d E =-.276825E-29
  in kB      -2.84831    -2.50670    -2.57510    -0.12082     0.04477     0.64189
  largest force 12.9 meV/Å
point 5
DAV:  14    -0.512743510074E+03    0.22534E-07   -0.19018E-07  1360   0.301E-03
   1 F= -.51274351E+03 E0= -.51274351E+03  d E =-.115760E-29
  in kB      -2.94806    -2.54793    -2.71173    -0.13708     0.06875     0.58189
  largest force 17.9 meV/Å
point 6
DAV:  14    -0.512744103574E+03   -0.59608E-07   -0.83107E-08  1360   0.288E-03
   1 F= -.51274410E+03 E0= -.51274410E+03  d E =-.322928E-29
  in kB      -2.84549    -2.51987    -2.57155    -0.11102     0.05974     0.60392
  largest force 9.2 meV/Å
point 7
DAV:  14    -0.512744238821E+03   -0.62173E-08   -0.54213E-08  1344   0.148E-03
   1 F= -.51274424E+03 E0= -.51274424E+03  d E =-.387759E-29
  in kB      -2.88754    -2.55732    -2.62034    -0.10142     0.05320     0.59269
  largest force 19.8 meV/Å
point 8
DAV:  14    -0.512744445964E+03   -0.18659E-07   -0.89616E-08  1360   0.277E-03
   1 F= -.51274445E+03 E0= -.51274445E+03  d E =-.583713E-29
  in kB      -2.88851    -2.59815    -2.61069    -0.09754     0.04835     0.56349
  largest force 37.6 meV/Å
point 9
DAV:  14    -0.512744554911E+03   -0.39181E-08   -0.14362E-07  1360   0.290E-03
   1 F= -.51274455E+03 E0= -.51274455E+03  d E =-.130591E-28
  in kB      -2.77816    -2.61498    -2.57153    -0.11266     0.07424     0.51231
  largest force 43.3 meV/Å
point 10
DAV:  14    -0.512744645584E+03   -0.37078E-07   -0.44606E-08  1360   0.118E-03
   1 F= -.51274465E+03 E0= -.51274465E+03  d E =-.183008E-28
  in kB      -2.66040    -2.56143    -2.45092    -0.12933     0.08483     0.42883
  largest force 16.4 meV/Å
point 11
DAV:  14    -0.512744731258E+03   -0.80581E-08   -0.78730E-08  1360   0.234E-03
   1 F= -.51274473E+03 E0= -.51274473E+03  d E =-.100040E-28
  in kB      -2.55734    -2.48608    -2.36542    -0.12382     0.07617     0.41215
  largest force 22.7 meV/Å
point 12
DAV:  14    -0.512744787728E+03    0.18874E-07   -0.24367E-08  1272   0.961E-04
   1 F= -.51274479E+03 E0= -.51274479E+03  d E =-.936229E-29
  in kB      -2.64446    -2.54773    -2.43686    -0.12530     0.07691     0.46111
  largest force 18.8 meV/Å
point 13
DAV:  14    -0.512744829871E+03   -0.11176E-07   -0.17025E-08  1264   0.102E-03
   1 F= -.51274483E+03 E0= -.51274483E+03  d E =-.117912E-28
  in kB      -2.69946    -2.60046    -2.50302    -0.11314     0.06812     0.46308
  largest force 20.4 meV/Å
point 14
DAV:  14    -0.512744865803E+03    0.15938E-07   -0.22454E-08  1264   0.157E-03
   1 F= -.51274487E+03 E0= -.51274487E+03  d E =-.890334E-29
  in kB      -2.68342    -2.60841    -2.49275    -0.11213     0.06169     0.44269
  largest force 9.7 meV/Å
point 15
DAV:  14    -0.512744906239E+03   -0.14013E-07   -0.27856E-08  1280   0.854E-04
   1 F= -.51274491E+03 E0= -.51274491E+03  d E =-.929318E-29
  in kB      -2.64084    -2.59413    -2.42693    -0.12485     0.06095     0.41145
  largest force 9.9 meV/Å
point 16
DAV:  14    -0.512744916420E+03   -0.68634E-07   -0.52583E-08  1264   0.416E-03
   1 F= -.51274492E+03 E0= -.51274492E+03  d E =-.697147E-29
  in kB      -2.58573    -2.57881    -2.40482    -0.12354     0.07086     0.38307
  largest force 8.5 meV/Å
point 17
DAV:  14    -0.512744925797E+03    0.40236E-08   -0.19938E-08  1240   0.991E-04
   1 F= -.51274493E+03 E0= -.51274493E+03  d E =-.881357E-29
  in kB      -2.59305    -2.57453    -2.40821    -0.11567     0.07766     0.38904
  largest force 4.0 meV/Å
point 18
DAV:  14    -0.512744925784E+03    0.17644E-08   -0.47159E-10  1228   0.127E-04
   1 F= -.51274493E+03 E0= -.51274493E+03  d E =-.885022E-29
  in kB      -2.59027    -2.57192    -2.40524    -0.11576     0.07762     0.38905
  largest force 4.0 meV/Å
```

The last point's cell, positions and forces are:

```
  volume of cell :     1016.61
      direct lattice vectors                 reciprocal lattice vectors
     6.446983000 -0.002745700 -0.051104500     0.155157816  0.032564234  0.004116920
    -1.788149400  8.518864300  0.008517300     0.000057826  0.117397690  0.000987514
    -0.458650700 -0.155522800 18.515717800     0.000428218  0.000035876  0.054019077

 POSITION                                       TOTAL-FORCE (eV/Angst)
 -----------------------------------------------------------------------------------
      3.27204      6.88676     12.23110        -0.000087     -0.000087      0.000039
      3.85447      6.24229     13.33163        -0.000057      0.000103     -0.000050
      0.68992      7.07940     12.05411        -0.000209     -0.000012     -0.000045
     -1.19709      6.35951     13.41552         0.000189     -0.000047      0.000324
     -0.59833      7.42682      5.72336        -0.000216     -0.000332     -0.000119
      0.41058      8.25346      5.33871        -0.000046     -0.000123     -0.000028
     -0.66526      6.98931     12.27043         0.000133     -0.000145     -0.000135
     -0.66314      6.09526      5.17328        -0.000075      0.000373      0.000362
      1.91361      7.02762     12.04415         0.000273     -0.000127     -0.000050
     -0.53555      5.86650     15.62996         0.000133     -0.000094     -0.000225
      0.81079      7.83165      9.08835        -0.001584     -0.000628      0.000359
     -0.60080      5.72078     16.81848        -0.000055     -0.000312      0.000141
      2.82052      0.97356     14.23256         0.000119     -0.000192     -0.000229
      4.93884      0.37189     16.65024        -0.001072      0.001434     -0.000020
     -0.65104      4.99825      8.67182         0.001515      0.000007     -0.000595
      0.19127      2.82602     17.00747        -0.000573      0.000322      0.001169
      1.82537      8.07100      8.74531         0.001617      0.000426     -0.000357
      0.96052      2.91532     16.23053         0.000701     -0.000226     -0.000696
      2.14194      4.32591      7.11722         0.000836      0.000169      0.000921
      3.92895      3.90007     18.46384         0.000169      0.001141      0.000629
      4.92778      4.77789      9.25484        -0.001545     -0.000129      0.000612
      3.39315      2.99397     18.15420        -0.000146     -0.001006     -0.000520
     -0.51709      2.40809     13.32390         0.000081     -0.003454      0.002094
      3.80638      8.10637     16.26080         0.001258     -0.001150      0.000103
      2.11553      5.42147      7.07977        -0.000624     -0.000051     -0.000796
      3.52229      3.84962      3.08444        -0.000986     -0.000195     -0.001021
      2.26656      0.40626     14.99123        -0.000071      0.000116     -0.000057
      2.72086      3.14403      2.83113         0.000729      0.000196      0.000894
     -0.50040      1.35082     13.61719        -0.000298      0.003249     -0.002187
     -0.38068      5.92454     14.42203        -0.000314      0.000242     -0.000110
      1.25042      1.30599      0.75429         0.000159      0.000068     -0.000187
      3.38075      2.34698      9.49462         0.000136      0.000258     -0.000324
      1.08396      5.36182      0.58472         0.000574     -0.000890      0.000491
      1.78938      1.85325     11.41638        -0.000353     -0.000682      0.000122
     -0.61089      2.71549      6.61061        -0.000253      0.000303      0.000110
     -0.33241      2.61192      2.26357        -0.000205      0.000183      0.000212
      2.18522      5.60861     15.84789         0.000156     -0.000037      0.000037
      3.77310      3.43223     11.74686         0.000773      0.000051      0.000553
      1.25805      7.68983      2.24932        -0.000138      0.000065     -0.000516
      4.38617      0.60131      3.91241         0.000281     -0.000064     -0.000033
      1.74812      4.13617     13.52461         0.000191      0.000430      0.000009
      0.67949      1.99191      8.78363         0.000201      0.000116      0.000576
      5.32394      0.45390      1.10209        -0.000364     -0.000289     -0.000522
      2.99449      6.59210      4.23621         0.000199     -0.000386      0.000248
      0.90252      7.53624     18.04937        -0.000132      0.000013      0.000052
      3.97717      3.78819     15.04261        -0.000440     -0.000003      0.000007
      0.61824      0.37885      3.04019         0.000189     -0.000285     -0.000076
      4.86658      5.31817      5.68375        -0.000086      0.000010      0.000082
     -0.88092      6.99266      0.58157        -0.000524      0.000355      0.000166
      1.80116      4.18781     10.31908        -0.000462      0.000328     -0.000136
      0.09503      1.18086      1.79799         0.000212      0.000126      0.000022
      2.66510      2.95919     10.74933         0.000300      0.000244     -0.000249
     -0.08335      6.34919     18.29415        -0.000147      0.000378     -0.000785
      0.26950      5.47835      3.98359         0.000024     -0.000229     -0.000056
      4.49826      7.54999     11.19107        -0.000077     -0.000286     -0.000037
      1.64010      7.63372      3.93019         0.000372      0.001125      0.000091
      2.92957      4.99850     14.42345         0.000139     -0.000056     -0.000708
      0.51952      1.51043      7.12356        -0.000832     -0.000222      0.000208
      2.50042      1.48762      5.87414         0.000187      0.000069      0.000111
      4.42326      7.84295      6.88007         0.000124     -0.000164      0.000122
 -----------------------------------------------------------------------------------
    total drift:                                0.029156      0.004316     -0.009734
```

Strain 6 is ε₆ = 1.5%.

```
point 1
DAV:  12    -0.512694300462E+03    0.25159E-05   -0.47129E-06  1784   0.162E-02
   1 F= -.51269430E+03 E0= -.51269430E+03  d E =-.101635E-27
  in kB      -5.69400    -4.22822    -2.65439   -10.90754     0.43366     1.21728
  largest force 1158.7 meV/Å
point 2
DAV:   9    -0.512743369817E+03   -0.37883E-06   -0.18589E-05  2824   0.188E-02
   1 F= -.51274337E+03 E0= -.51274337E+03  d E =-.967304E-13
  in kB      -2.83794    -2.51102    -2.57852    -0.34010     0.04984    -0.02232
  largest force 109.4 meV/Å
point 3
DAV:   7    -0.512743886501E+03   -0.13852E-05   -0.26399E-05  3416   0.419E-02
   1 F= -.51274389E+03 E0= -.51274389E+03  d E =-.517387E-33
  in kB      -2.70906    -2.48243    -2.48874    -0.35351     0.10022     0.06001
  largest force 31.1 meV/Å
point 4
DAV:   8    -0.512743903688E+03    0.10920E-05   -0.41983E-06  1984   0.198E-02
   1 F= -.51274390E+03 E0= -.51274390E+03  d E =-.719856E-31
  in kB      -2.71400    -2.53099    -2.46127    -0.45996     0.14494     0.08010
  largest force 44.0 meV/Å
point 5
DAV:  14    -0.512744234265E+03    0.26132E-07   -0.86441E-08  1360   0.173E-03
   1 F= -.51274423E+03 E0= -.51274423E+03  d E =-.145687E-30
  in kB      -2.73415    -2.61992    -2.47926    -0.49154     0.08678     0.09057
  largest force 25.0 meV/Å
point 6
DAV:  14    -0.512744346284E+03   -0.13715E-08   -0.33882E-08  1360   0.122E-03
   1 F= -.51274435E+03 E0= -.51274435E+03  d E =-.390505E-31
  in kB      -2.74968    -2.56551    -2.51332    -0.39174     0.04908     0.04961
  largest force 13.3 meV/Å
point 7
DAV:  14    -0.512744439818E+03    0.11161E-07   -0.22288E-08  1240   0.685E-04
   1 F= -.51274444E+03 E0= -.51274444E+03  d E =-.542715E-31
  in kB      -2.72979    -2.56262    -2.51332    -0.36686     0.06139     0.06269
  largest force 10.8 meV/Å
point 8
DAV:  14    -0.512744514262E+03    0.13919E-07   -0.22350E-08  1312   0.926E-04
   1 F= -.51274451E+03 E0= -.51274451E+03  d E =-.178493E-30
  in kB      -2.70489    -2.59977    -2.49144    -0.35778     0.07905     0.07730
  largest force 19.9 meV/Å
point 9
DAV:  14    -0.512744593250E+03    0.41848E-07   -0.34884E-08  1344   0.106E-03
   1 F= -.51274459E+03 E0= -.51274459E+03  d E =-.222250E-30
  in kB      -2.70276    -2.66264    -2.51763    -0.36107     0.06309     0.06920
  largest force 40.2 meV/Å
point 10
DAV:  14    -0.512744652325E+03    0.29464E-07   -0.43474E-08  1360   0.132E-03
   1 F= -.51274465E+03 E0= -.51274465E+03  d E =-.294182E-30
  in kB      -2.71249    -2.64637    -2.51967    -0.33746     0.05281     0.04608
  largest force 45.6 meV/Å
point 11
DAV:  14    -0.512744687146E+03    0.10190E-07   -0.22887E-08  1280   0.901E-04
   1 F= -.51274469E+03 E0= -.51274469E+03  d E =-.354329E-30
  in kB      -2.66570    -2.49974    -2.50477    -0.28240     0.03926     0.03529
  largest force 13.4 meV/Å
point 12
DAV:  14    -0.512744728265E+03    0.40236E-08   -0.21105E-08  1272   0.764E-04
   1 F= -.51274473E+03 E0= -.51274473E+03  d E =-.330740E-30
  in kB      -2.64002    -2.40965    -2.47765    -0.26842     0.05747     0.03007
  largest force 24.0 meV/Å
point 13
DAV:  14    -0.512744781477E+03    0.22374E-07   -0.28882E-08  1328   0.801E-04
   1 F= -.51274478E+03 E0= -.51274478E+03  d E =-.807382E-30
  in kB      -2.64496    -2.47521    -2.47387    -0.28448     0.06833     0.04121
  largest force 8.1 meV/Å
point 14
DAV:  14    -0.512744791640E+03   -0.10939E-07   -0.57387E-08  1360   0.135E-03
   1 F= -.51274479E+03 E0= -.51274479E+03  d E =-.268383E-29
  in kB      -2.68115    -2.57842    -2.49120    -0.30331     0.09286     0.04294
  largest force 26.3 meV/Å
point 15
DAV:  14    -0.512744818340E+03   -0.75597E-08   -0.21509E-08  1240   0.113E-03
   1 F= -.51274482E+03 E0= -.51274482E+03  d E =-.280394E-29
  in kB      -2.66243    -2.49725    -2.47795    -0.29373     0.10444     0.06121
  largest force 9.3 meV/Å
point 16
DAV:  14    -0.512744839788E+03    0.30410E-07   -0.15058E-08  1240   0.121E-03
   1 F= -.51274484E+03 E0= -.51274484E+03  d E =-.190894E-29
  in kB      -2.65060    -2.47768    -2.47410    -0.29201     0.08913     0.05893
  largest force 5.2 meV/Å
point 17
DAV:  14    -0.512744839808E+03    0.11642E-09   -0.67032E-10  1240   0.146E-04
   1 F= -.51274484E+03 E0= -.51274484E+03  d E =-.189077E-29
  in kB      -2.64793    -2.47493    -2.47144    -0.29199     0.08913     0.05899
  largest force 5.2 meV/Å
```

The last point's cell, positions and forces are:

```
  volume of cell :     1016.61
      direct lattice vectors                 reciprocal lattice vectors
     6.446941800  0.045606500 -0.002752300     0.154891420  0.031402548  0.002953236
    -1.724294600  8.505452900 -0.004894100    -0.000830109  0.117403916  0.000987081
    -0.320967200 -0.157921300 18.513319300     0.000022808  0.000035705  0.054015865

 POSITION                                       TOTAL-FORCE (eV/Angst)
 -----------------------------------------------------------------------------------
      3.43167      6.91419     12.26619         0.000175     -0.000147      0.000166
      4.00942      6.26704     13.36757        -0.000085      0.000144     -0.000053
      0.84961      7.08569     12.07212         0.000322     -0.000119     -0.000046
     -1.04335      6.34624     13.41625         0.000070     -0.000052      0.000081
     -0.51022      7.42500      5.71865         0.000138     -0.000144     -0.000093
      0.49313      8.25752      5.33242        -0.000013     -0.000216      0.000567
     -0.50632      6.98553     12.27857        -0.000037      0.000223     -0.000092
     -0.56692      6.09217      5.17106        -0.000124     -0.000163      0.000010
      2.07365      7.04384     12.06847        -0.000259      0.000035      0.000190
     -0.38466      5.85757     15.63616        -0.000009     -0.000237      0.000194
      0.91380      7.83444      9.09705        -0.000167     -0.000424      0.000087
     -0.44576      5.71557     16.82580         0.000141     -0.000238     -0.000203
      2.94886      0.99567     14.24666        -0.000018      0.000451      0.000772
      5.03924      0.42339     16.66752        -0.000756      0.000445     -0.000609
     -0.57263      4.99246      8.68199        -0.000082     -0.000344     -0.000513
      0.33305      2.79540     17.02186         0.002107     -0.000620     -0.001215
      1.92629      8.10956      8.77546         0.000176      0.000403      0.000088
      1.09322      2.91618     16.24030        -0.001898      0.000565      0.001246
      2.18069      4.33816      7.12036        -0.000412     -0.004560     -0.001621
      4.43705      4.10449      0.02413        -0.000034     -0.001216     -0.000827
      4.96217      4.85035      9.25874         0.000040      0.000027      0.000471
      3.53102      3.09436     18.16946        -0.000017      0.001145      0.000648
     -0.38127      2.45977     13.27868         0.000094     -0.000496      0.000163
      3.96462      8.14068     16.26220         0.000732     -0.000281      0.001002
      2.22424      5.43373      7.12616         0.000691      0.004873      0.001557
      3.61090      3.85607      3.15849         0.000723      0.001045      0.000231
      2.38212      0.41451     14.98514        -0.000079     -0.000281     -0.000668
      2.82465      3.15162      2.85866        -0.000834     -0.001239     -0.000205
     -0.37271      1.41142     13.60260         0.000060      0.000516     -0.000034
     -0.23388      5.91169     14.42812        -0.000175      0.000185     -0.000215
      1.31933      1.30370      0.76964         0.000850      0.000018     -0.000539
      3.43438      2.40875      9.44591        -0.000095      0.000217     -0.000076
      1.13740      5.33436      0.57242         0.000358     -0.000005     -0.000146
      1.92814      1.83081     11.41098        -0.000203     -0.000053      0.000112
     -0.60846      2.71564      6.63914        -0.000450      0.000639     -0.000102
     -0.23544      2.60643      2.30950        -0.000129      0.003111      0.000270
      2.32792      5.62949     15.87054         0.000296     -0.000476      0.000258
      3.88774      3.44394     11.71109        -0.000338     -0.000159     -0.000509
      1.39104      7.67220      2.24614        -0.000332     -0.000047     -0.000391
      4.40978      0.62601      3.93296        -0.000011     -0.000171      0.000055
      1.91290      4.14523     13.54798         0.000057      0.000074     -0.000076
      0.71060      1.99326      8.79870         0.000086     -0.000005      0.000333
      5.36178      0.56345      1.11828        -0.002287     -0.001735     -0.001998
      3.08825      6.60727      4.27951         0.000342     -0.000272      0.000790
      1.10789      7.50486     18.03921         0.000015     -0.000271      0.000012
      4.13141      3.81639     15.08298        -0.000011     -0.000089     -0.000032
      0.63981      0.32269      3.01816         0.001389     -0.003132      0.003841
      4.96758      5.35930      5.73137        -0.000051     -0.000287      0.000255
     -0.80451      6.99041      0.60731        -0.000232     -0.000134      0.000030
      1.84658      4.19045     10.37312        -0.000216     -0.000280     -0.000008
      0.15094      1.17916      1.79860         0.000736      0.001885     -0.002042
      2.75383      2.97395     10.74177         0.000158      0.000477      0.000307
      0.10970      6.32998     18.29326        -0.000180      0.000418      0.000286
      0.37007      5.47896      3.98299        -0.000042      0.000170      0.000023
      4.66121      7.59288     11.24113         0.000396      0.000058      0.000167
      1.73612      7.63962      3.93575        -0.000511      0.000795     -0.001024
      3.08211      5.01895     14.45150        -0.000596      0.000283      0.000260
      0.53353      1.51645      7.13857         0.000089     -0.000215     -0.001381
      2.50835      1.50699      5.87980         0.000364      0.000117      0.000171
      4.50826      7.88246      6.92221         0.000076     -0.000211      0.000074
 -----------------------------------------------------------------------------------
    total drift:                                0.004002      0.040053     -0.027385
```

Strain 6 reversed is ε₆ = −1.5%.

```
point 1
DAV:  13    -0.512694087677E+03   -0.39377E-06   -0.11719E-05  2464   0.140E-02
   1 F= -.51269409E+03 E0= -.51269409E+03  d E =-.370522E-33
  in kB       0.77929    -0.49807    -2.36264    10.94250    -0.36909    -1.31978
  largest force 1223.7 meV/Å
point 2
DAV:   9    -0.512742993831E+03    0.73336E-06   -0.97668E-06  2352   0.294E-02
   1 F= -.51274299E+03 E0= -.51274299E+03  d E =-.183311E-28
  in kB      -1.97496    -2.11211    -2.46688     0.38109    -0.02498    -0.07336
  largest force 126.7 meV/Å
point 3
DAV:   9    -0.512743474267E+03    0.13014E-05   -0.99741E-06  1992   0.146E-02
   1 F= -.51274347E+03 E0= -.51274347E+03  d E =-.161080E-27
  in kB      -2.41487    -2.43877    -2.69940     0.28865    -0.02289    -0.17071
  largest force 34.6 meV/Å
point 4
DAV:   7    -0.512744067245E+03   -0.96861E-06   -0.16655E-05  3024   0.263E-02
   1 F= -.51274407E+03 E0= -.51274407E+03  d E =-.228814E-28
  in kB      -2.53591    -2.61356    -2.77923     0.41402    -0.05134    -0.22272
  largest force 30.8 meV/Å
point 5
DAV:  14    -0.512742749501E+03   -0.27332E-06   -0.34844E-07  1432   0.318E-03
   1 F= -.51274275E+03 E0= -.51274275E+03  d E =-.875471E-28
  in kB      -2.63533    -2.66299    -2.76597     0.47814    -0.07814    -0.21874
  largest force 29.3 meV/Å
point 6
DAV:  14    -0.512744185502E+03    0.18288E-07   -0.11338E-07  1360   0.277E-03
   1 F= -.51274419E+03 E0= -.51274419E+03  d E =-.571027E-28
  in kB      -2.44050    -2.52781    -2.68790     0.43580    -0.06415    -0.18164
  largest force 13.8 meV/Å
point 7
DAV:  14    -0.512744295856E+03   -0.57917E-08   -0.42722E-08  1360   0.131E-03
   1 F= -.51274430E+03 E0= -.51274430E+03  d E =-.690909E-28
  in kB      -2.42330    -2.52746    -2.71781     0.42284    -0.05110    -0.18866
  largest force 18.6 meV/Å
point 8
DAV:  14    -0.512744423534E+03    0.39341E-07   -0.53391E-08  1344   0.166E-03
   1 F= -.51274442E+03 E0= -.51274442E+03  d E =-.920391E-28
  in kB      -2.44541    -2.59297    -2.76760     0.37076    -0.03200    -0.17283
  largest force 13.4 meV/Å
point 9
DAV:  14    -0.512744486170E+03   -0.12515E-08   -0.25499E-08  1336   0.130E-03
   1 F= -.51274449E+03 E0= -.51274449E+03  d E =-.416446E-28
  in kB      -2.41700    -2.59225    -2.74138     0.34878    -0.03235    -0.18991
  largest force 12.4 meV/Å
point 10
DAV:  14    -0.512744537319E+03    0.11249E-07   -0.20221E-08  1264   0.784E-04
   1 F= -.51274454E+03 E0= -.51274454E+03  d E =-.284707E-28
  in kB      -2.38120    -2.55046    -2.69186     0.33816    -0.03632    -0.20090
  largest force 10.3 meV/Å
point 11
DAV:  14    -0.512744591649E+03   -0.20140E-07   -0.25669E-08  1344   0.977E-04
   1 F= -.51274459E+03 E0= -.51274459E+03  d E =-.290255E-28
  in kB      -2.35964    -2.55914    -2.66501     0.32745    -0.03876    -0.19600
  largest force 11.6 meV/Å
point 12
DAV:  14    -0.512744622887E+03   -0.20158E-07   -0.24155E-08  1344   0.972E-04
   1 F= -.51274462E+03 E0= -.51274462E+03  d E =-.267760E-28
  in kB      -2.38642    -2.60524    -2.69137     0.30674    -0.04188    -0.20314
  largest force 16.4 meV/Å
point 13
DAV:  14    -0.512744643514E+03   -0.15560E-07   -0.19661E-08  1240   0.113E-03
   1 F= -.51274464E+03 E0= -.51274464E+03  d E =-.368537E-28
  in kB      -2.40872    -2.60021    -2.70178     0.28574    -0.03821    -0.19546
  largest force 5.9 meV/Å
point 14
DAV:  14    -0.512744643536E+03    0.27612E-08   -0.49446E-10  1228   0.116E-04
   1 F= -.51274464E+03 E0= -.51274464E+03  d E =-.367986E-28
  in kB      -2.40786    -2.59938    -2.70078     0.28575    -0.03814    -0.19543
  largest force 5.9 meV/Å
```

The last point's cell, positions and forces are:

```
  volume of cell :     1016.61
      direct lattice vectors                 reciprocal lattice vectors
     6.446983000 -0.051097900 -0.002752300     0.155379910  0.033729583  0.002953236
    -1.852077600  8.532275700 -0.004894100     0.000930955  0.117404672  0.000987081
    -0.318634400 -0.153124300 18.513319300     0.000023346  0.000036051  0.054015865

 POSITION                                       TOTAL-FORCE (eV/Angst)
 -----------------------------------------------------------------------------------
      3.35282      6.87217     12.27093        -0.000267     -0.000409      0.000069
      3.92285      6.21843     13.37249         0.000023      0.000099      0.000033
      0.77347      7.08608     12.07348         0.000254     -0.000154      0.000024
     -1.12804      6.37288     13.41823        -0.000096      0.000387      0.000088
     -0.62790      7.42725      5.72011        -0.000503      0.000009     -0.000430
      0.38480      8.25060      5.33890         0.000342      0.000260      0.000212
     -0.58406      7.00420     12.27945        -0.000025      0.000373      0.000197
     -0.69149      6.09398      5.17423        -0.000075      0.000016     -0.000485
      1.99685      7.02436     12.07373        -0.000139     -0.000001      0.000204
     -0.47539      5.86140     15.63486        -0.000126     -0.000002     -0.000372
      0.81701      7.82896      9.09375         0.000168      0.000674      0.000377
     -0.53864      5.70862     16.82301         0.000225      0.000096      0.000276
      2.89221      0.95919     14.26849        -0.000760      0.000072      0.000785
      5.06023      0.31085     16.65710        -0.002025      0.001897      0.001498
     -0.63136      4.99711      8.66901         0.000107      0.000828      0.000112
      0.27616      2.81133     17.05895        -0.001224     -0.000872      0.000024
      1.83041      8.09783      8.77001        -0.000124     -0.000613     -0.000012
      1.00316      2.90015     16.24236         0.001161      0.000695     -0.000068
      2.16499      4.32018      7.12149        -0.000939      0.005261      0.001882
      3.99179      3.82287     18.49429        -0.002787     -0.002623     -0.001399
      4.90549      4.79460      9.25939         0.000288     -0.000535      0.000218
      3.48796      2.92114     18.12396         0.002806      0.002856      0.001207
     -0.47080      2.41880     13.29415         0.000525     -0.000178     -0.000439
      3.87460      8.04618     16.29987         0.001896     -0.002124     -0.001837
      2.07380      5.41226      7.08268         0.001068     -0.005464     -0.001939
      3.55372      3.83048      3.12674        -0.002024     -0.001206     -0.001857
      2.36177      0.39636     15.04705         0.000727      0.000341     -0.000934
      2.75488      3.13076      2.85023         0.001904      0.001421      0.001960
     -0.41318      1.37399     13.62443        -0.000551      0.000101      0.000260
     -0.32132      5.92581     14.42729        -0.000320     -0.000063      0.000466
      1.31947      1.28414      0.75439        -0.000312     -0.000818      0.000319
      3.41976      2.35902      9.49489        -0.000499      0.000165      0.000711
      1.02874      5.33081      0.57899        -0.000566      0.001288     -0.000547
      1.86311      1.83570     11.43392         0.000299     -0.000216      0.000920
     -0.56554      2.71310      6.61588         0.000379     -0.000409      0.000238
     -0.27597      2.62001      2.22734        -0.000043     -0.000454      0.000265
      2.23674      5.57633     15.87381         0.000190      0.000234     -0.000380
      3.82893      3.43977     11.74713        -0.000131     -0.000667     -0.000871
      1.23725      7.66982      2.25596         0.000762      0.000141      0.000444
      4.42676      0.57699      3.92920        -0.000089     -0.000215      0.000092
      1.80432      4.12182     13.53830        -0.000037     -0.000301      0.000381
      0.71521      1.98035      8.79359         0.000150     -0.000487      0.000074
      5.38306      0.40606      1.13069        -0.000402      0.000147      0.000431
      2.97354      6.58358      4.25277        -0.000497      0.000542     -0.000511
      0.99427      7.50718     18.04733        -0.000046      0.000255      0.000700
      4.02394      3.75361     15.06528        -0.000346      0.000185      0.000180
      0.65774      0.39177      3.04292        -0.000307     -0.000090     -0.000134
      4.83034      5.27317      5.72758         0.000830      0.000108      0.000264
     -0.92346      6.97497      0.60116         0.000605      0.000086     -0.000231
      1.82611      4.17522     10.34882         0.000514     -0.000608     -0.000079
      0.15072      1.18108      1.78584         0.000732      0.000336     -0.000420
      2.71371      2.95804     10.76153         0.000200      0.000002      0.000008
      0.00115      6.32699     18.29555        -0.000468      0.000293     -0.001127
      0.25104      5.46823      3.99707        -0.000360      0.000231      0.000457
     -1.85684      7.58202     11.24584        -0.000014     -0.000195      0.000648
      1.61789      7.62206      3.93753        -0.000093     -0.001245     -0.000361
      2.98515      4.97285     14.44884        -0.000233     -0.000171     -0.000711
      0.55741      1.50233      7.13231         0.000158      0.000547     -0.000838
      2.54307      1.46996      5.88939        -0.000016      0.000241     -0.000191
      4.39097      7.80227      6.91889         0.000133     -0.000066      0.000149
 -----------------------------------------------------------------------------------
    total drift:                               -0.000668      0.012291      0.002000
```

### From the stresses to their changes

With a finite basis, VASP's normal stresses carry an offset, which its energies don't, and which falls as one over the volume. It can be read from any strain that changes the volume, provided that both its cells settled and stayed in the same state. Between the two signs, Simpson's rule gives the work per volume as (σ₊ + 4σ₀ + σ₋)·ε/3, and the excess of that over the rise in energy per volume, divided by the change in relative volume, is the offset.

| strain | work (MPa) | rise in energy (MPa) | change in relative volume | offset (GPa) |
| --- | --- | --- | --- | --- |
| 1 | 5.11 | -0.28 | 0.020 | 0.269 |
| 2 | 5.02 | -0.37 | 0.020 | 0.270 |
| 3 | 5.15 | -0.44 | 0.020 | 0.279 |

Their median, 0.270 GPa, times the unstrained volume over the cell's own, is taken off every normal stress from here on. The values span 0.010 GPa. That leaves the unstrained cell with a stress of -0.009 -0.015 -0.008 -0.003 0.006 0.001 GPa.

Strain 1. Less the offset, the relaxed stress is 0.640 0.039 0.043 -0.007 -0.001 0.010 GPa, and the opposite strain's -0.692 -0.073 -0.066 0.000 0.015 -0.007. Half their difference is 0.666 0.056 0.055 -0.004 -0.008 0.009 GPa. From the first points, with the atoms clamped, it is 2.254 0.624 0.675 -0.055 -0.337 0.217 GPa. The atoms relaxed away from where the strain put them. Taking half the difference between the two signs, the root mean square and the largest shift of each element are, in mÅ: C 12.8 and 19.3; N 25.2 and 48.0; F 27.2 and 48.4; Si 19.7 and 31.8; S 6.9 and 8.3; Ge 14.3 and 20.2; Se 14.5 and 20.2.

Strain 2. Less the offset, the relaxed stress is 0.047 0.074 0.034 0.014 0.006 0.001 GPa, and the opposite strain's -0.070 -0.126 -0.063 -0.026 0.006 0.004. Half their difference is 0.059 0.100 0.049 0.020 0.000 -0.002 GPa. From the first points, with the atoms clamped, it is 0.626 1.934 0.477 -0.006 0.001 0.126 GPa. The atoms relaxed away from where the strain put them. Taking half the difference between the two signs, the root mean square and the largest shift of each element are, in mÅ: C 7.1 and 14.7; N 23.8 and 54.7; F 18.7 and 40.3; Si 10.0 and 12.2; S 16.6 and 20.9; Ge 14.0 and 22.9; Se 16.8 and 22.7.

Strain 3. Less the offset, the relaxed stress is 0.046 0.023 0.095 -0.013 0.010 -0.004 GPa, and the opposite strain's -0.068 -0.068 -0.138 -0.002 0.000 0.009. Half their difference is 0.057 0.046 0.117 -0.006 0.005 -0.007 GPa. From the first points, with the atoms clamped, it is 0.674 0.476 1.786 -0.120 -0.239 0.011 GPa. The atoms relaxed away from where the strain put them. Taking half the difference between the two signs, the root mean square and the largest shift of each element are, in mÅ: C 19.4 and 24.3; N 24.9 and 37.4; F 24.3 and 48.9; Si 13.0 and 19.5; S 22.4 and 29.4; Ge 17.9 and 27.8; Se 21.0 and 25.3.

Strain 4. Less the offset, the relaxed stress is -0.016 0.010 -0.020 0.035 0.012 -0.004 GPa, and the opposite strain's -0.006 -0.050 -0.005 -0.044 0.000 0.007. Half their difference is -0.005 0.030 -0.008 0.040 0.006 -0.006 GPa. From the first points, with the atoms clamped, it is -0.081 -0.007 -0.178 0.824 0.048 -0.040 GPa. The atoms relaxed away from where the strain put them. Taking half the difference between the two signs, the root mean square and the largest shift of each element are, in mÅ: C 14.6 and 18.3; N 26.8 and 48.7; F 24.0 and 56.4; Si 11.4 and 14.4; S 21.7 and 24.5; Ge 16.8 and 28.3; Se 23.2 and 24.2.

Strain 5. Less the offset, the relaxed stress is -0.006 -0.016 -0.003 -0.006 0.041 -0.009 GPa, and the opposite strain's -0.011 -0.012 -0.029 -0.008 -0.039 0.012. Half their difference is 0.002 -0.002 0.013 0.001 0.040 -0.010 GPa. From the first points, with the atoms clamped, it is -0.505 0.001 -0.358 0.048 1.220 -0.127 GPa. The atoms relaxed away from where the strain put them. Taking half the difference between the two signs, the root mean square and the largest shift of each element are, in mÅ: C 24.4 and 33.6; N 44.4 and 85.0; F 45.1 and 79.3; Si 38.8 and 56.3; S 33.8 and 42.4; Ge 22.6 and 26.0; Se 13.3 and 16.8.

Strain 6. Less the offset, the relaxed stress is -0.005 -0.022 -0.023 -0.009 -0.006 0.029 GPa, and the opposite strain's -0.029 -0.010 0.000 0.004 0.020 -0.029. Half their difference is 0.012 -0.006 -0.011 -0.006 -0.013 0.029 GPa. From the first points, with the atoms clamped, it is 0.324 0.187 0.015 -0.040 -0.127 1.093 GPa. The atoms relaxed away from where the strain put them. Taking half the difference between the two signs, the root mean square and the largest shift of each element are, in mÅ: C 11.8 and 17.1; N 28.8 and 64.5; F 27.2 and 43.8; Si 12.0 and 16.1; S 20.8 and 21.5; Ge 15.3 and 23.6; Se 21.0 and 28.9.

### Checks

The energies give a second estimate of each strain's stiffness, ε·Cε/|ε|², which owes nothing to the stresses. It can be much noisier, since the number of plane waves changes in steps with the cell, and so is only a check against gross errors. The sag is the work done on a cell, by the trapezoid rule, less its rise in energy, as a mean over the two signs. It is near zero if the response is linear, and large if the atoms or electrons fell into another state.

| strain | stiffness from the stresses (GPa) | from the energies (GPa) | mean sag (meV/atom) | largest shift of an atom (mÅ) | largest stress that the fit misses (GPa) |
| --- | --- | --- | --- | --- | --- |
| 1 | 66.6 | 65.8 | 0.004 | 69.2 | 0.007 |
| 2 | 10.0 | 9.3 | 0.004 | 58.1 | 0.002 |
| 3 | 11.7 | 9.3 | 0.012 | 72.6 | 0.003 |
| 4 | 2.6 | 2.8 | -0.001 | 77.0 | 0.002 |
| 5 | 2.7 | 1.6 | 0.012 | 91.6 | 0.005 |
| 6 | 1.9 | 1.8 | 0.001 | 70.9 | 0.001 |

To test the k-mesh, strain 1's relaxed cells were calculated again on a 4×3×2 mesh, without relaxing further. Less the offset, the stress came out, in GPa, as:

```
strain 1          0.5256 0.0598 0.1060 -0.0457 -0.0076 0.0095
strain 1 reversed -0.8162 -0.0499 0.0066 -0.0442 0.0090 -0.0100
```

Divided by the strain's smallest component, 1%, the change in half their difference moves a constant by at most 0.48 GPa.

To test the strain's size, strain 6 was repeated at half of it.

For ε₆ = 0.75%, the points were:

```
point 1
DAV:  11    -0.512733283662E+03    0.21510E-06   -0.11267E-05  2616   0.187E-02
   1 F= -.51273328E+03 E0= -.51273328E+03  d E =-.121006E-18
  in kB      -4.19440    -3.44183    -2.67657    -5.46525     0.23282     0.57808
  largest force 587.3 meV/Å
point 2
DAV:   8    -0.512745479426E+03    0.27443E-05   -0.79194E-06  2248   0.299E-02
   1 F= -.51274548E+03 E0= -.51274548E+03  d E =-.228879E-32
  in kB      -2.77011    -2.57455    -2.62597    -0.17752     0.04446    -0.04811
  largest force 47.7 meV/Å
point 3
DAV:   7    -0.512745665723E+03   -0.48356E-06   -0.74359E-06  1984   0.156E-02
   1 F= -.51274567E+03 E0= -.51274567E+03  d E =-.928647E-30
  in kB      -2.68329    -2.54919    -2.57567    -0.12791     0.06070     0.02847
  largest force 10.9 meV/Å
point 4
DAV:   9    -0.512740354117E+03    0.66582E-06   -0.13539E-05  2680   0.310E-02
   1 F= -.51274035E+03 E0= -.51274035E+03  d E =-.152927E-26
  in kB      -2.58943    -2.56923    -2.55988    -0.06773     0.17352     0.23069
  largest force 170.7 meV/Å
point 5
DAV:  14    -0.512745618188E+03   -0.13842E-06   -0.37016E-07  1360   0.308E-03
   1 F= -.51274562E+03 E0= -.51274562E+03  d E =-.239053E-29
  in kB      -2.61664    -2.53252    -2.53283    -0.15028     0.07014     0.07709
  largest force 32.6 meV/Å
point 6
DAV:  14    -0.512745757852E+03    0.22439E-07   -0.21113E-08  1336   0.856E-04
   1 F= -.51274576E+03 E0= -.51274576E+03  d E =-.141231E-29
  in kB      -2.63754    -2.54425    -2.54158    -0.19901     0.06903     0.05687
  largest force 22.9 meV/Å
point 7
DAV:  14    -0.512745820054E+03    0.42292E-07   -0.39745E-08  1336   0.135E-03
   1 F= -.51274582E+03 E0= -.51274582E+03  d E =-.651589E-30
  in kB      -2.68667    -2.56498    -2.56178    -0.21982     0.05581     0.00607
  largest force 5.2 meV/Å
point 8
DAV:  14    -0.512745838462E+03    0.11394E-07   -0.21853E-08  1240   0.109E-03
   1 F= -.51274584E+03 E0= -.51274584E+03  d E =-.443832E-30
  in kB      -2.65308    -2.55283    -2.55175    -0.21145     0.05834     0.00280
  largest force 5.2 meV/Å
point 9
DAV:  14    -0.512745863453E+03    0.62209E-08   -0.93349E-09  1240   0.635E-04
   1 F= -.51274586E+03 E0= -.51274586E+03  d E =-.610285E-30
  in kB      -2.65244    -2.54375    -2.54417    -0.20455     0.06223     0.00422
  largest force 5.7 meV/Å
point 10
DAV:  14    -0.512745863450E+03   -0.37471E-09   -0.51267E-10  1240   0.874E-05
   1 F= -.51274586E+03 E0= -.51274586E+03  d E =-.610502E-30
  in kB      -2.65319    -2.54451    -2.54493    -0.20450     0.06223     0.00422
  largest force 5.7 meV/Å
```

For ε₆ = −0.75%, the points were:

```
point 1
DAV:  13    -0.512733076237E+03    0.38923E-07   -0.79269E-06  2080   0.115E-02
   1 F= -.51273308E+03 E0= -.51273308E+03  d E =-.992966E-23
  in kB      -0.94729    -1.56520    -2.51006     5.45883    -0.16685    -0.68875
  largest force 603.0 meV/Å
point 2
DAV:   8    -0.512745359055E+03    0.29001E-05   -0.53558E-06  1832   0.206E-02
   1 F= -.51274536E+03 E0= -.51274536E+03  d E =-.195411E-13
  in kB      -2.36875    -2.39256    -2.59579     0.17212     0.01378    -0.06215
  largest force 54.6 meV/Å
point 3
DAV:   8    -0.512745249783E+03    0.21968E-05   -0.25435E-06  1600   0.242E-02
   1 F= -.51274525E+03 E0= -.51274525E+03  d E =-.139415E-31
  in kB      -2.58087    -2.55889    -2.71782     0.18368    -0.01245    -0.07449
  largest force 21.3 meV/Å
point 4
DAV:   7    -0.512745574681E+03   -0.52878E-06   -0.65017E-06  1880   0.168E-02
   1 F= -.51274557E+03 E0= -.51274557E+03  d E =-.513231E-29
  in kB      -2.56443    -2.54235    -2.69170     0.25608    -0.01541    -0.13439
  largest force 7.1 meV/Å
point 5
DAV:  14    -0.512739423910E+03   -0.11679E-06   -0.74427E-07  1360   0.494E-03
   1 F= -.51273942E+03 E0= -.51273942E+03  d E =-.240702E-29
  in kB      -2.86483    -2.57166    -2.85402     0.33291    -0.02608    -0.45761
  largest force 74.0 meV/Å
point 6
DAV:  14    -0.512745427746E+03   -0.17685E-06   -0.38810E-07  1360   0.307E-03
   1 F= -.51274543E+03 E0= -.51274543E+03  d E =-.667054E-29
  in kB      -2.51326    -2.49630    -2.63060     0.18398     0.00920    -0.16054
  largest force 9.9 meV/Å
point 7
DAV:  14    -0.512745622431E+03   -0.34230E-07   -0.73733E-08  1360   0.145E-03
   1 F= -.51274562E+03 E0= -.51274562E+03  d E =-.154759E-28
  in kB      -2.54523    -2.51626    -2.66088     0.17644     0.00697    -0.15300
  largest force 3.9 meV/Å
point 8
DAV:  14    -0.512745663259E+03   -0.21340E-07   -0.52516E-08  1360   0.130E-03
   1 F= -.51274566E+03 E0= -.51274566E+03  d E =-.161884E-28
  in kB      -2.56299    -2.56676    -2.71030     0.18676    -0.00574    -0.12602
  largest force 5.5 meV/Å
point 9
DAV:  14    -0.512745675646E+03    0.84838E-08   -0.28229E-08  1240   0.854E-04
   1 F= -.51274568E+03 E0= -.51274568E+03  d E =-.137948E-28
  in kB      -2.53720    -2.54848    -2.68815     0.18813     0.00296    -0.12612
  largest force 2.4 meV/Å
point 10
DAV:  14    -0.512745675628E+03   -0.40855E-08   -0.67044E-10  1240   0.127E-04
   1 F= -.51274568E+03 E0= -.51274568E+03  d E =-.139536E-28
  in kB      -2.53789    -2.54921    -2.68917     0.18813     0.00292    -0.12603
  largest force 2.4 meV/Å
```

Less the offset, the relaxed stress is -0.004 -0.015 -0.015 -0.006 0.000 0.020 GPa, and the opposite strain's -0.016 -0.015 -0.001 0.000 0.013 -0.019. Half their difference is 0.006 0.000 -0.007 -0.003 -0.007 0.020 GPa. Doubled, that is 0.012 0.000 -0.014 -0.006 -0.013 0.039 GPa, against the whole strain's 0.012 -0.006 -0.011 -0.006 -0.013 0.029. The difference has a part of 0.0008 GPa that is common to the three normal stresses, and at most 0.0104 GPa besides. The first is read as noise in the pressure, which any strain would have, and over a normal strain of 1% it is 0.08 GPa in a constant. The second holds noise as well as any curvature, and over the whole strain's smallest component, 1.5%, it is 0.69 GPa.

### The tensor

A least-squares fit of a tensor with the crystal's symmetry to all these stresses has 15 to spare. It leaves at most 0.68 GPa unexplained in a constant, and a standard deviation of 0.24 GPa. With the atoms relaxed it is, in GPa:

```
    66.6      5.7      5.6     -0.3     -0.1      0.8
     5.7     10.0      4.7      2.0     -0.1     -0.3
     5.6      4.7     11.7     -0.5      0.8     -0.7
    -0.3      2.0     -0.5      2.6      0.2     -0.4
    -0.1     -0.1      0.8      0.2      2.7     -0.8
     0.8     -0.3     -0.7     -0.4     -0.8      1.9
```

With the atoms clamped it is:

```
   225.4     62.5     67.4     -5.5    -33.7     21.6
    62.5    193.4     47.7     -0.5      0.1     12.5
    67.4     47.7    178.6    -11.9    -23.9      1.0
    -5.5     -0.5    -11.9     54.9      3.2     -2.7
   -33.7      0.1    -23.9      3.2     81.4     -8.5
    21.6     12.5      1.0     -2.7     -8.5     72.8
```

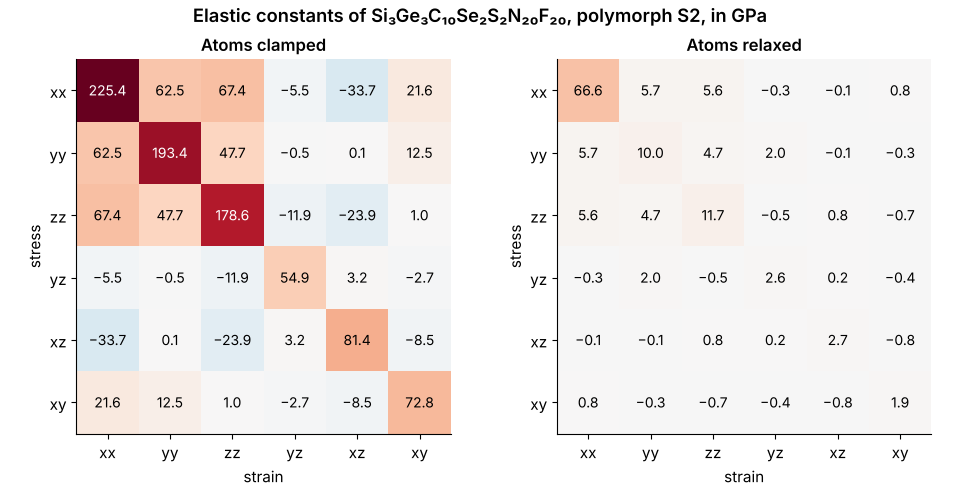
The elastic constants of polymorph S2 in GPa, with the atoms carried along by the strain (left) and after they relax (right). The atoms' own relaxation lowers the six diagonal constants by 70 to 97%.

The error bar of a constant is taken as the root of the summed squares of the fit's scatter, the change with the mesh and the change with the size of the strain, which is √(0.24² + 0.48² + 0.69²) = 0.88 GPa. A constant with an index of 1, 2 or 3 also has the noise in the pressure, which makes √(0.88² + 0.08²) = 0.88 GPa. It covers those alone, as far as the runs here test them. It leaves out the cutoff, the Fourier grids, the limit on forces, the stress left in the unstrained cell, the functional's error and the effect of temperature.

A crystal is mechanically stable if every strain costs energy, which needs all six eigenvalues to be positive in Kelvin's form, where each shear's row and column is multiplied by √2. They are 2.5, 2.9, 6.3, 8.3, 14.9 and 67.9 GPa. Its mechanical stability is undecided. The tensor's least eigenvalue is 2.5 GPa, for a strain in the proportions ε₂ = −0.45, ε₃ = 0.35, ε₄ = 1, ε₅ = 0.05, ε₆ = 0.79, and 548 of 1,000 tensors drawn at random, with the error bars as standard deviations, are stable, where 84% would count as stable. No moduli are given. This tests uniform strains only. The atoms relax within each strained cell's own size and symmetry, so an unstable vibration need not show.

### How far to trust it

These are the constants of a perfect crystal at 0 K without vibrations. Warming usually softens a crystal, and pores soften a polycrystal much more. No error bar here covers the functional's own error. The cell has no centre of inversion, so a strain may polarise it. These constants are at zero electric field, and the sound speeds leave out the stiffening that such a polarisation would bring.

## Compression and biaxial strain of Si3Ge3C10Se2S2N20F20, polymorph S2

The elastic constants hold for small strains. These calculations go further, to see how the crystal stiffens under pressure, which of its bonds give way, and what it would cost to hold it to a substrate. They also follow its gap.

### The set-up

The settings and the unstrained structure are those of the elastic constants: VASP with plane waves up to 600 eV and r²SCAN+rVV10, in a cell of 60 atoms with a 3×3×1 k-mesh. There is no spin polarisation or spin–orbit coupling. Normal stresses first have the finite basis's offset taken off, which the strained cells put at 0.270 GPa, with tension positive, times the unstrained volume over the cell's own. The unstrained cell keeps a stress of -0.009 -0.015 -0.008 -0.003 0.006 0.001 GPa, with tension positive and in the order xx, yy, zz, yz, xz, xy. All pressures, stresses and energies here are counted from the unstrained cell's. A gap is the least over the k-mesh and the two k-points at which an earlier k-mesh had its band edges, so an edge that moved elsewhere, or to another k-point that was equivalent before the strain, would be missed. The k-points are in the calculated cell's reciprocal vectors. A relaxation starts from a guess in the open learned potential PET-OMat, as far as that stays near the start, and DFT takes it to forces under 10 meV/Å, or 20 after eight points. One that doesn't get there may end by repeating its best geometry. For each point the listings have VASP's last cycle, its energy in eV and its stress, and then the largest force. The stress is in kbar, in the order xx, yy, zz, xy, yz, zx, and is positive in compression, so a tenth of the mean of the first three is a pressure in GPa. The unstrained cell's last point was:

```
DAV:  14    -0.512746033934E+03   -0.12369E-09   -0.34448E-10  1228   0.929E-05
   1 F= -.51274603E+03 E0= -.51274603E+03  d E =-.386725E-29
  in kB      -2.61020    -2.54869    -2.61963    -0.00664     0.03456    -0.05667
```

The last point's cell, and its atoms' positions in Å and forces in eV/Å, follow. The atoms are in the order 10 C, 20 N, 20 F, 3 Si, 2 S, 3 Ge and 2 Se.

(This output is printed above, under “Elastic constants of Si3Ge3C10Se2S2N20F20, polymorph S2”.)

The levels, in eV, are:

```
on the mesh  k = 0.3333 0.3333 0.0000  highest filled 0.1463  lowest empty 1.4149
on the mesh  k = 0.0000 0.0000 0.0000  highest filled -0.7162  lowest empty 1.3590
at an edge   k = 0.5000 0.3333 0.0000  highest filled 0.8424  lowest empty 1.4156
at an edge   k = 0.0000 0.0000 0.0000  highest filled -0.7162  lowest empty 1.3591
```

The gap is 1.3590 − 0.8424 = 0.5166 eV.

### As a strained film

The (0 0 1) planes are the lattice's most widely spaced, with the normal (0.00, 0.00, 1.00), and are the one orientation tried for a film. That plane is stretched or squeezed equally in all directions, as a substrate would hold it, with a positive misfit for a stretch, while the atoms, the thickness and the tilt of the cell's third axis relax. The cell is bulk crystal, with no surface or interface.

At a misfit of -2.0% the points were:

```
point 1
DAV:  13    -0.512018270703E+03    0.56651E-07   -0.58029E-06  2000   0.135E-02
   1 F= -.51201827E+03 E0= -.51201827E+03  d E =-.111525E-29
  in kB      60.17968    53.69867    22.81267     7.56385    -1.30344    -7.31560
  largest force 3747.3 meV/Å
point 2
DAV:  12    -0.512605925115E+03   -0.17778E-05   -0.84901E-06  2200   0.126E-02
   1 F= -.51260593E+03 E0= -.51260593E+03  d E =-.480313E-13
  in kB      13.09071     5.51423    -0.45750     1.53164     0.05781    -0.70419
  largest force 644.8 meV/Å
point 3
DAV:   9    -0.512608028990E+03    0.54538E-06   -0.56365E-06  1896   0.255E-02
   1 F= -.51260803E+03 E0= -.51260803E+03  d E =-.523513E-14
  in kB       9.84943    -2.81061    -3.83917    -0.01498     0.44672     0.35031
  largest force 443.6 meV/Å
point 4
DAV:  10    -0.512627804056E+03    0.26859E-05   -0.12606E-05  2552   0.224E-02
   1 F= -.51262780E+03 E0= -.51262780E+03  d E =-.312724E-11
  in kB      12.29541    -0.58089    -2.67948     0.28391     0.54985    -0.03829
  largest force 428.6 meV/Å
point 5
DAV:  12    -0.512610374864E+03   -0.29971E-06   -0.48528E-06  1936   0.109E-02
   1 F= -.51261037E+03 E0= -.51261037E+03  d E =-.467448E-23
  in kB      13.42506     3.26781    -1.03304     0.90768    -0.04024    -0.43478
  largest force 383.7 meV/Å
point 6
DAV:  11    -0.512638288226E+03   -0.12849E-05   -0.39437E-06  1952   0.119E-02
   1 F= -.51263829E+03 E0= -.51263829E+03  d E =-.711737E-22
  in kB      12.55478     0.57568    -2.07317     0.44221     0.17873    -0.12878
  largest force 89.7 meV/Å
point 7
DAV:   9    -0.512642283248E+03    0.22476E-05   -0.15710E-05  2504   0.344E-02
   1 F= -.51264228E+03 E0= -.51264228E+03  d E =-.131489E-19
  in kB      11.55870    -0.16995    -2.52785     0.42315     0.22223    -0.17383
  largest force 54.7 meV/Å
point 8
DAV:   9    -0.512643119925E+03    0.19315E-05   -0.74260E-06  2104   0.237E-02
   1 F= -.51264312E+03 E0= -.51264312E+03  d E =-.159969E-19
  in kB      10.95245    -0.50247    -2.97909     0.56580     0.25290     0.03914
  largest force 57.9 meV/Å
point 9
DAV:   8    -0.512645183712E+03    0.16348E-05   -0.93075E-06  2272   0.191E-02
   1 F= -.51264518E+03 E0= -.51264518E+03  d E =-.255612E-20
  in kB      11.10704    -0.45647    -2.74934     0.45900     0.09280    -0.11686
  largest force 60.8 meV/Å
point 10
DAV:   8    -0.512645823735E+03    0.17020E-05   -0.17274E-05  3128   0.243E-02
   1 F= -.51264582E+03 E0= -.51264582E+03  d E =-.100637E-17
  in kB      11.50507    -0.18216    -2.43355     0.50530     0.10504    -0.08319
  largest force 37.2 meV/Å
point 11
DAV:   9    -0.512646675140E+03    0.13150E-05   -0.88945E-06  2144   0.147E-02
   1 F= -.51264668E+03 E0= -.51264668E+03  d E =-.181394E-18
  in kB      11.43370    -0.41236    -2.49634     0.40465     0.04634    -0.04339
  largest force 54.4 meV/Å
point 12
DAV:   8    -0.512647290641E+03    0.84606E-06   -0.13936E-05  2656   0.240E-02
   1 F= -.51264729E+03 E0= -.51264729E+03  d E =-.769759E-19
  in kB      10.70948    -0.87668    -2.98991     0.38157     0.08574    -0.06593
  largest force 80.3 meV/Å
point 13
DAV:   8    -0.512647997813E+03    0.10306E-05   -0.85903E-06  2112   0.183E-02
   1 F= -.51264800E+03 E0= -.51264800E+03  d E =-.430989E-18
  in kB      10.60417    -1.00573    -2.98970     0.39170     0.02365    -0.00254
  largest force 75.0 meV/Å
point 14
DAV:   8    -0.512648599051E+03    0.20159E-05   -0.74701E-06  2248   0.202E-02
   1 F= -.51264860E+03 E0= -.51264860E+03  d E =-.443542E-17
  in kB      10.93060    -1.00798    -2.76377     0.39775     0.02671     0.01640
  largest force 37.5 meV/Å
point 15
DAV:   7    -0.512648884567E+03   -0.25982E-05   -0.17926E-05  3200   0.399E-02
   1 F= -.51264888E+03 E0= -.51264888E+03  d E =-.122649E-17
  in kB      11.10400    -0.76968    -2.52779     0.36469    -0.00470    -0.06825
  largest force 34.8 meV/Å
point 16
DAV:  10    -0.512647195140E+03    0.79711E-06   -0.37070E-06  1640   0.104E-02
   1 F= -.51264720E+03 E0= -.51264720E+03  d E =-.662937E-19
  in kB      10.64995    -1.03609    -2.76814     0.27311     0.01270    -0.11019
  largest force 57.3 meV/Å
point 17
DAV:   8    -0.512649341703E+03    0.29848E-05   -0.11397E-05  2200   0.231E-02
   1 F= -.51264934E+03 E0= -.51264934E+03  d E =-.116506E-18
  in kB      10.89537    -0.94070    -2.63833     0.32612    -0.00175    -0.11215
  largest force 23.3 meV/Å
point 18
DAV:   7    -0.512649641128E+03    0.11912E-05   -0.15555E-05  2624   0.329E-02
   1 F= -.51264964E+03 E0= -.51264964E+03  d E =-.100856E-17
  in kB      10.55176    -1.22793    -2.92208     0.34671     0.04570    -0.05506
  largest force 48.0 meV/Å
point 19
DAV:   8    -0.512649703933E+03    0.13342E-06   -0.12200E-05  2632   0.212E-02
   1 F= -.51264970E+03 E0= -.51264970E+03  d E =-.721365E-17
  in kB      10.38183    -1.41295    -2.95448     0.37737     0.12216     0.00084
  largest force 81.3 meV/Å
point 20
DAV:   8    -0.512649910299E+03   -0.15196E-05   -0.56549E-06  1784   0.175E-02
   1 F= -.51264991E+03 E0= -.51264991E+03  d E =-.207217E-17
  in kB      11.04551    -1.00767    -2.30429     0.35223     0.02548    -0.18352
  largest force 97.2 meV/Å
point 21
DAV:   7    -0.512650359451E+03   -0.36580E-06   -0.16970E-05  2632   0.326E-02
   1 F= -.51265036E+03 E0= -.51265036E+03  d E =-.211046E-17
  in kB      10.79558    -1.14027    -2.65424     0.29712     0.04874    -0.14771
  largest force 20.3 meV/Å
point 22
DAV:   7    -0.512650427540E+03   -0.10545E-05   -0.66777E-06  1984   0.149E-02
   1 F= -.51265043E+03 E0= -.51265043E+03  d E =-.180140E-17
  in kB      10.83973    -1.02185    -2.60476     0.29297     0.02974    -0.09122
  largest force 20.3 meV/Å
point 23
DAV:   8    -0.512650254637E+03    0.19368E-05   -0.24558E-06  1616   0.230E-02
   1 F= -.51265025E+03 E0= -.51265025E+03  d E =-.220367E-17
  in kB      10.73802    -1.03045    -2.69855     0.29699    -0.01376    -0.09122
  largest force 20.9 meV/Å
point 24
DAV:   8    -0.512650627031E+03    0.10648E-05   -0.21735E-06  1504   0.222E-02
   1 F= -.51265063E+03 E0= -.51265063E+03  d E =-.112780E-17
  in kB      10.79683    -1.07016    -2.60994     0.31584     0.00646    -0.12910
  largest force 19.0 meV/Å
```

The last point's cell, positions and forces are:

```
  volume of cell :     1001.75
      direct lattice vectors                 reciprocal lattice vectors
     6.318012192 -0.002707916 -0.028466828     0.158305953  0.033191685  0.003128677
    -1.752378125  8.348555835  0.098843971     0.000049584  0.119796232 -0.000390921
    -0.388459128  0.062149078 18.996070039     0.000236974 -0.000573607  0.052649190

 POSITION                                       TOTAL-FORCE (eV/Angst)
 -----------------------------------------------------------------------------------
      3.29907      6.84206     12.72561        -0.001664      0.001261     -0.000866
      3.85539      6.25923     13.87067         0.001400     -0.001732      0.001849
      0.75512      7.07004     12.50830         0.002629      0.000190     -0.001423
     -1.07648      6.40974     13.93897        -0.000956     -0.000495      0.001880
     -0.60380      7.31371      5.90561         0.001282     -0.000079     -0.000312
      0.39431      8.14685      5.51045        -0.000250     -0.000328      0.000403
     -0.57405      6.99345     12.75840        -0.002400     -0.000281      0.000200
     -0.67125      5.98558      5.34876        -0.000292     -0.001673     -0.001909
      1.96684      6.98110     12.50527        -0.000739      0.000221     -0.002075
     -0.42514      5.99302     16.17039        -0.000128     -0.000074      0.000808
      0.82627      7.69298      9.45655         0.003195      0.001139      0.001330
     -0.50803      5.86143     17.35847         0.000705      0.000106     -0.002290
      2.79230      1.16608     14.50909         0.006931      0.010584     -0.012688
      4.84766      0.58252     17.07028         0.005127     -0.001099      0.002913
     -0.67757      4.95015      8.92398        -0.003538      0.005853     -0.002936
      0.19817      2.96798     17.56395        -0.009573     -0.001521      0.011474
      1.83259      7.95606      9.10669        -0.003120      0.000050     -0.000912
      0.91363      2.97972     16.73280         0.010148      0.001644     -0.011548
      2.11642      4.30483      7.35361         0.004111      0.007582      0.003363
      3.85452      4.07845     19.00875        -0.001862     -0.001692     -0.001762
      4.75722      4.82608      9.53442         0.004272     -0.005117      0.002776
      3.33434      3.17833     18.65787         0.003062      0.000696      0.000419
     -0.50497      2.56698     13.62005        -0.000585     -0.002302      0.003761
      3.76171      8.17780     16.73079        -0.004439      0.000322     -0.001820
      1.98940      5.39209      7.28894        -0.002466     -0.007805     -0.002879
      3.47808      3.86941      3.14992        -0.005515     -0.003458     -0.007923
      2.31005      0.65656     15.35278        -0.006720     -0.011021      0.013996
      2.70470      3.12980      2.90702         0.005599      0.002782      0.007194
     -0.45306      1.52067     13.94632        -0.001423      0.001850     -0.004442
     -0.24928      6.04516     14.96358        -0.000122     -0.000331      0.003788
      1.34107      1.32962      0.80552        -0.000555     -0.000816     -0.001483
      3.39620      2.37158      9.84972        -0.001281      0.002029      0.004142
      1.05966      5.20780      0.65711        -0.000350      0.002110     -0.002273
      1.70916      1.93887     11.69952        -0.002666     -0.002761      0.002292
     -0.61036      2.74976      6.85603         0.002912     -0.000021      0.002583
     -0.25837      2.67384      2.26834        -0.000313     -0.001191     -0.000848
      2.25550      5.61296     16.43720        -0.000917     -0.001218     -0.002572
      3.64214      3.56989     12.07262        -0.002078     -0.002194     -0.001942
      1.26724      7.53807      2.39131         0.000182      0.000453     -0.001101
      4.29156      0.69004      3.95274        -0.001446      0.002312      0.001667
      1.75671      4.15665     14.10215         0.001019     -0.002811     -0.000538
      0.74126      1.96135      8.97112        -0.001742     -0.001168      0.000595
      5.25136      0.53983      1.10839        -0.002010     -0.001587     -0.001576
      2.96904      6.52021      4.43025        -0.000404      0.001125      0.001737
      1.01169      7.60985     18.65602        -0.000919     -0.000395     -0.000269
      4.02235      3.81739     15.56658         0.000393      0.004567     -0.000436
      0.62399      0.41989      3.06954        -0.000084      0.000596     -0.001007
      4.74246      5.20155      5.89264        -0.000666      0.000054     -0.001064
     -0.87057      6.87634      0.65904         0.001566      0.000901     -0.001146
      1.73911      4.21921     10.51388         0.001534      0.000029      0.002373
      0.15249      1.23446      1.81366        -0.000122      0.001050      0.002485
      2.60693      3.02813     11.03458         0.007255      0.000889     -0.006060
     -0.00351      6.44054     18.85822        -0.001044     -0.000543      0.001376
      0.25111      5.37712      4.14743        -0.001106      0.000028      0.000123
      4.48987      7.48039     11.66103         0.000313      0.000486     -0.002971
      1.60598      7.53733      4.08241         0.002590     -0.000033      0.001094
      2.94836      5.02295     14.97824        -0.001392     -0.000213      0.003706
      0.53222      1.52992      7.30310        -0.001552      0.003586      0.001211
      2.47246      1.53518      5.99280         0.001335     -0.000051     -0.000769
      4.31914      7.70903      7.12548        -0.001119     -0.000488      0.000300
 -----------------------------------------------------------------------------------
    total drift:                                0.001241      0.022995     -0.009149
```

The levels, in eV, are:

```
on the mesh  k = 0.3333 0.3333 0.0000  highest filled 0.3577  lowest empty 1.5020
on the mesh  k = 0.0000 0.0000 0.0000  highest filled -0.6232  lowest empty 1.4250
at an edge   k = 0.5000 0.3333 0.0000  highest filled 1.0881  lowest empty 1.5072
at an edge   k = 0.0000 0.0000 0.0000  highest filled -0.6234  lowest empty 1.4252
```

The gap is 1.4250 − 1.0881 = 0.3369 eV.

At a misfit of +2.0% the points were:

```
point 1
DAV:  13    -0.512091595650E+03    0.92357E-06   -0.88578E-06  2304   0.180E-02
   1 F= -.51209160E+03 E0= -.51209160E+03  d E =-.513418E-18
  in kB     -55.12285   -48.76168   -23.20844    -6.26758     1.18939     6.21314
  largest force 3180.9 meV/Å
point 2
DAV:  10    -0.512642978727E+03    0.62899E-06   -0.20259E-05  2824   0.203E-02
   1 F= -.51264298E+03 E0= -.51264298E+03  d E =-.846066E-25
  in kB     -14.46672    -3.16419    -2.54192    -0.42822    -0.18183     0.16520
  largest force 149.2 meV/Å
point 3
DAV:  13    -0.512649334840E+03   -0.23113E-05   -0.61716E-06  2176   0.124E-02
   1 F= -.51264933E+03 E0= -.51264933E+03  d E =-.689600E-26
  in kB     -15.79910    -4.37569    -2.70398    -0.23749    -0.05959     0.08447
  largest force 107.6 meV/Å
point 4
DAV:  10    -0.512651435669E+03   -0.18314E-05   -0.96954E-06  1960   0.144E-02
   1 F= -.51265144E+03 E0= -.51265144E+03  d E =-.215566E-23
  in kB     -16.26880    -4.82226    -2.86429    -0.52573     0.16659     0.09434
  largest force 178.1 meV/Å
point 5
DAV:   8    -0.512652035553E+03   -0.29576E-05   -0.57326E-06  1928   0.164E-02
   1 F= -.51265204E+03 E0= -.51265204E+03  d E =-.147281E-23
  in kB     -15.32873    -4.36473    -2.71108    -0.44237     0.12284    -0.11356
  largest force 233.5 meV/Å
point 6
DAV:   7    -0.512652155577E+03    0.26029E-05   -0.70974E-06  2280   0.218E-02
   1 F= -.51265216E+03 E0= -.51265216E+03  d E =-.720237E-23
  in kB     -15.49727    -3.78987    -2.73709    -0.45118     0.05481     0.27496
  largest force 357.0 meV/Å
point 7
DAV:   7    -0.512652646913E+03    0.10988E-05   -0.32706E-06  1856   0.180E-02
   1 F= -.51265265E+03 E0= -.51265265E+03  d E =-.210424E-21
  in kB     -15.04773    -3.82248    -2.42366    -0.32635     0.01234    -0.12676
  largest force 69.9 meV/Å
point 8
DAV:   7    -0.512652691748E+03    0.10367E-05   -0.68434E-06  1904   0.142E-02
   1 F= -.51265269E+03 E0= -.51265269E+03  d E =-.164065E-21
  in kB     -15.46662    -4.01047    -2.74294    -0.44776     0.16166     0.18303
  largest force 219.2 meV/Å
point 9
DAV:   6    -0.512652844695E+03   -0.13715E-05   -0.27748E-05  3504   0.364E-02
   1 F= -.51265284E+03 E0= -.51265284E+03  d E =-.111294E-21
  in kB     -15.46129    -4.05758    -2.67201    -0.30692    -0.01379     0.02378
  largest force 129.0 meV/Å
point 10
DAV:   9    -0.512651405200E+03    0.19992E-05   -0.59989E-06  1896   0.185E-02
   1 F= -.51265141E+03 E0= -.51265141E+03  d E =-.807208E-22
  in kB     -15.56866    -4.05157    -2.57061    -0.21004    -0.22956    -0.16184
  largest force 555.2 meV/Å
point 11
DAV:   7    -0.512652868501E+03   -0.40578E-06   -0.27037E-05  3472   0.421E-02
   1 F= -.51265287E+03 E0= -.51265287E+03  d E =-.371850E-21
  in kB     -15.07848    -3.81317    -2.50411    -0.32686    -0.02036    -0.18421
  largest force 94.4 meV/Å
point 12
DAV:   6    -0.512653206989E+03   -0.20872E-06   -0.14012E-05  2840   0.260E-02
   1 F= -.51265321E+03 E0= -.51265321E+03  d E =-.223717E-21
  in kB     -15.28818    -3.95267    -2.54888    -0.32957     0.02614    -0.04060
  largest force 24.6 meV/Å
point 13
DAV:   7    -0.512653169108E+03   -0.18972E-05   -0.11458E-05  2432   0.288E-02
   1 F= -.51265317E+03 E0= -.51265317E+03  d E =-.217366E-21
  in kB     -15.65868    -4.16183    -2.82970    -0.33610     0.11140     0.15298
  largest force 161.8 meV/Å
point 14
DAV:   9    -0.512652960386E+03   -0.19356E-05   -0.25701E-06  1496   0.141E-02
   1 F= -.51265296E+03 E0= -.51265296E+03  d E =-.209476E-21
  in kB     -15.62626    -4.13587    -2.82954    -0.27714     0.15606     0.17138
  largest force 222.6 meV/Å
point 15
DAV:   7    -0.512653408577E+03   -0.53224E-07   -0.15829E-05  2624   0.216E-02
   1 F= -.51265341E+03 E0= -.51265341E+03  d E =-.178382E-21
  in kB     -15.25941    -3.81843    -2.61308    -0.29205     0.07889    -0.03844
  largest force 78.2 meV/Å
point 16
DAV:   7    -0.512653308848E+03    0.92736E-06   -0.60457E-06  1768   0.229E-02
   1 F= -.51265331E+03 E0= -.51265331E+03  d E =-.175489E-21
  in kB     -14.91952    -3.60347    -2.38182    -0.17412    -0.02231    -0.23237
  largest force 131.2 meV/Å
point 17
DAV:   8    -0.512653040886E+03    0.26853E-05   -0.45597E-06  1832   0.188E-02
   1 F= -.51265304E+03 E0= -.51265304E+03  d E =-.138222E-21
  in kB     -15.09845    -3.81176    -2.37833    -0.07045    -0.11870    -0.19864
  largest force 201.3 meV/Å
point 18
DAV:   7    -0.512653546763E+03   -0.85957E-06   -0.43235E-06  1872   0.171E-02
   1 F= -.51265355E+03 E0= -.51265355E+03  d E =-.199163E-21
  in kB     -15.32726    -4.04445    -2.53596    -0.27426     0.00729    -0.12907
  largest force 66.6 meV/Å
point 19
DAV:   8    -0.512653120817E+03   -0.85352E-06   -0.86257E-06  2176   0.209E-02
   1 F= -.51265312E+03 E0= -.51265312E+03  d E =-.119237E-21
  in kB     -15.67113    -3.91289    -2.73906    -0.35200     0.09422     0.08123
  largest force 260.8 meV/Å
point 20
DAV:   7    -0.512653691007E+03    0.27168E-06   -0.67779E-06  2128   0.185E-02
   1 F= -.51265369E+03 E0= -.51265369E+03  d E =-.113097E-21
  in kB     -15.15602    -3.77514    -2.55681    -0.26107     0.02761    -0.12529
  largest force 53.1 meV/Å
point 21
DAV:   6    -0.512653672244E+03    0.23348E-05   -0.29890E-05  3192   0.410E-02
   1 F= -.51265367E+03 E0= -.51265367E+03  d E =-.148366E-21
  in kB     -15.21532    -3.78736    -2.56526    -0.21944     0.02139    -0.10668
  largest force 33.3 meV/Å
point 22
DAV:   7    -0.512653595143E+03   -0.20362E-05   -0.17836E-05  2616   0.303E-02
   1 F= -.51265360E+03 E0= -.51265360E+03  d E =-.295229E-21
  in kB     -15.40594    -3.91990    -2.54367    -0.20337     0.02018    -0.00453
  largest force 81.2 meV/Å
point 23
DAV:   8    -0.512653235089E+03   -0.18376E-05   -0.43293E-06  1784   0.214E-02
   1 F= -.51265324E+03 E0= -.51265324E+03  d E =-.298255E-21
  in kB     -15.52781    -3.96616    -2.59634    -0.20634     0.03286     0.00013
  largest force 96.1 meV/Å
point 24
DAV:   7    -0.512653606455E+03    0.18617E-06   -0.25309E-05  2840   0.354E-02
   1 F= -.51265361E+03 E0= -.51265361E+03  d E =-.288602E-21
  in kB     -15.43363    -3.98482    -2.58850    -0.25946     0.04188    -0.03912
  largest force 34.8 meV/Å
point 25
DAV:   6    -0.512653541544E+03    0.17195E-06   -0.28864E-05  3240   0.446E-02
   1 F= -.51265354E+03 E0= -.51265354E+03  d E =-.154676E-21
  in kB     -15.39433    -4.01263    -2.57373    -0.31135     0.04135    -0.07353
  largest force 52.9 meV/Å
point 26
DAV:   7    -0.512653399451E+03    0.21834E-05   -0.29148E-05  3032   0.257E-02
   1 F= -.51265340E+03 E0= -.51265340E+03  d E =-.199897E-22
  in kB     -15.12774    -3.82417    -2.56510    -0.24330    -0.02062    -0.26073
  largest force 112.1 meV/Å
point 27
DAV:   9    -0.512652773801E+03    0.99049E-06   -0.58540E-06  1808   0.209E-02
   1 F= -.51265277E+03 E0= -.51265277E+03  d E =-.611700E-23
  in kB     -15.30958    -4.04967    -2.73123    -0.34686     0.02534    -0.07739
  largest force 70.2 meV/Å
point 28
DAV:   8    -0.512653593863E+03    0.24807E-05   -0.48549E-06  1728   0.246E-02
   1 F= -.51265359E+03 E0= -.51265359E+03  d E =-.203111E-22
  in kB     -15.19435    -3.79736    -2.61486    -0.25627     0.00255    -0.06113
  largest force 21.4 meV/Å
point 29
DAV:   7    -0.512653507985E+03   -0.58724E-06   -0.64604E-06  1856   0.178E-02
   1 F= -.51265351E+03 E0= -.51265351E+03  d E =-.523980E-22
  in kB     -15.32487    -3.91196    -2.50567    -0.26829     0.03372    -0.03455
  largest force 40.0 meV/Å
point 30
DAV:   8    -0.512653449231E+03    0.15640E-05   -0.18062E-06  1584   0.174E-02
   1 F= -.51265345E+03 E0= -.51265345E+03  d E =-.178616E-21
  in kB     -15.44491    -3.97885    -2.59947    -0.28323     0.08551    -0.04447
  largest force 26.1 meV/Å
```

The last point's cell, positions and forces are:

```
  volume of cell :     1038.21
      direct lattice vectors                 reciprocal lattice vectors
     6.575915549 -0.002778914  0.029844273     0.152072250  0.031945542  0.002496291
    -1.823982540  8.689190698 -0.081631787     0.000039929  0.115111941  0.001920487
    -0.234638048 -0.303109346 18.172930939    -0.000249559  0.000464614  0.055031424

 POSITION                                       TOTAL-FORCE (eV/Angst)
 -----------------------------------------------------------------------------------
      3.51636      6.92772     11.97619        -0.000006      0.001789     -0.001453
      4.11010      6.24123     13.04687         0.002815     -0.000930      0.000331
      0.89883      7.09501     11.78645         0.001456      0.000373     -0.000927
     -1.06150      6.33643     13.06335        -0.003665      0.000072     -0.000364
     -0.53666      7.54698      5.56825         0.001642      0.000409     -0.001802
      0.47409      8.38238      5.20604        -0.002900     -0.001808      0.000779
     -0.48582      7.00067     11.95783         0.001272      0.000776     -0.000358
     -0.58472      6.21786      5.01107         0.001932     -0.000433     -0.000662
      2.13312      7.06066     11.79155        -0.003233      0.000188     -0.000207
     -0.39545      5.80738     15.27651         0.001051      0.000068      0.001412
      0.94493      7.92897      8.83374         0.018734      0.004597     -0.005763
     -0.43413      5.67281     16.46911         0.002523      0.000814      0.000936
      3.04245      0.86468     14.07415        -0.002783     -0.000409      0.002523
      5.25619      0.23992     16.33705        -0.002318      0.003009     -0.002082
     -0.56038      5.01793      8.47882        -0.017145     -0.003731      0.011684
      0.42104      2.72803     16.71189         0.001415      0.000113     -0.001291
      1.96664      8.22286      8.56184        -0.018309     -0.005110      0.004508
      1.18201      2.89211     15.93898        -0.000151      0.000750      0.003182
      2.21537      4.35522      6.94244         0.000328     -0.000422      0.000411
      4.49840      4.11395      0.03064        -0.007444     -0.012850     -0.006456
      5.06031      4.82387      9.01297         0.017764      0.002025     -0.008740
      3.71615      2.94299     17.81466         0.006566      0.014656      0.004943
     -0.37117      2.42584     13.00944         0.000737     -0.006537      0.000952
      4.08099      8.09633     15.95705         0.003124     -0.001509     -0.001199
      2.27458      5.45012      6.95170         0.001365      0.001468     -0.001013
      3.68264      3.85893      3.16672        -0.011208     -0.008267     -0.005723
      2.41241      0.25153     14.73097         0.003024      0.002916     -0.000894
      2.87527      3.18863      2.84505         0.010254      0.010511      0.003590
     -0.35171      1.38009     13.34151         0.000874      0.008083     -0.000848
     -0.27159      5.84517     14.06618         0.002423     -0.000005      0.005087
      1.33568      1.29823      0.74682        -0.004947     -0.000701      0.006849
      3.46795      2.36761      9.21364         0.001465      0.000953      0.002395
      1.15958      5.52083      0.51485        -0.009866      0.014602     -0.006855
      2.03883      1.77989     11.23328         0.005509      0.004118     -0.000000
     -0.57165      2.65238      6.51685         0.001919     -0.006919      0.002352
     -0.24582      2.60887      2.25452         0.003587     -0.009183     -0.002289
      2.35823      5.64651     15.50528        -0.003166     -0.000898     -0.001053
      4.00143      3.39847     11.46054         0.000721      0.000583     -0.002969
      1.37225      7.86621      2.14796         0.000178      0.001576      0.002394
      4.53260      0.56654      3.94044         0.001590      0.002429      0.003397
      1.98851      4.13212     13.21738        -0.003102     -0.001558     -0.003798
      0.71421      1.94276      8.70046        -0.004665      0.000837     -0.000951
      5.52260      0.47510      1.13718         0.001943      0.001800      0.002992
      3.08928      6.72195      4.13825        -0.000310     -0.000072      0.002874
      1.11417      7.53658     17.58929        -0.014776     -0.019767      0.008393
      4.17814      3.79627     14.79411        -0.002710      0.000808     -0.000907
      0.66758      0.35449      3.01443        -0.001566      0.002879     -0.003659
      5.06202      5.43612      5.57816        -0.001055     -0.000010     -0.000926
     -0.82685      7.12602      0.58597         0.010279      0.000108     -0.005211
      1.91178      4.14375     10.19092         0.003578     -0.001674      0.001728
      0.16709      1.17721      1.77692         0.003517      0.000315     -0.004513
      2.83059      2.92903     10.53370        -0.001071     -0.002469      0.005493
      0.15964      6.33770     17.89997         0.012808      0.003165      0.004775
      0.37385      5.61055      3.83731         0.000122     -0.000224      0.003207
      4.78924      7.61585     10.97566        -0.000421      0.001338     -0.000883
      1.74374      7.77506      3.83039        -0.004685     -0.000954     -0.009104
      3.15788      5.00235     14.12662         0.003848     -0.004284     -0.001244
      0.56251      1.45608      7.04061        -0.005614      0.003515     -0.001974
      2.56652      1.45220      5.82645        -0.002644     -0.001109      0.000130
      4.58606      7.95065      6.77656        -0.000605      0.000191     -0.001204
 -----------------------------------------------------------------------------------
    total drift:                               -0.016963      0.007261      0.017515
```

The levels, in eV, are:

```
on the mesh  k = 0.3333 0.3333 0.0000  highest filled -0.0948  lowest empty 1.2933
on the mesh  k = 0.3333 0.0000 0.0000  highest filled -0.0949  lowest empty 1.2541
at an edge   k = 0.5000 0.3333 0.0000  highest filled 0.5546  lowest empty 1.2906
at an edge   k = 0.0000 0.0000 0.0000  highest filled -0.8389  lowest empty 1.2549
```

The gap is 1.2541 − 0.5546 = 0.6995 eV.

The stress that the unstrained cell keeps does work on any strain, which would favour one sign. So the strain energy is the energy less V₀ σ₀:ε, where ε is the whole strain of the relaxed cell. Together, the points are:

| misfit (%) | energy (meV/atom) | strain energy (meV/atom) | mean tension in the plane (GPa) | strain along the normal (%) | space group | gap (eV) |
| --- | --- | --- | --- | --- | --- | --- |
| -2.0 | 1.59 | 1.58 | -0.748 | 2.60 | P1 | 0.337 |
| 0.0 | 0.00 | 0.00 | 0.000 | 0.00 | P1 | 0.517 |
| 2.0 | 1.54 | 1.57 | 0.719 | -1.85 | P1 | 0.700 |

A strain can split a band edge or change which band it is, so the gap's slope is given for each side, from the unstrained point and the nearest other. For each 1% by which the misfit rises it is +90 meV when squeezed and +91 meV when stretched.

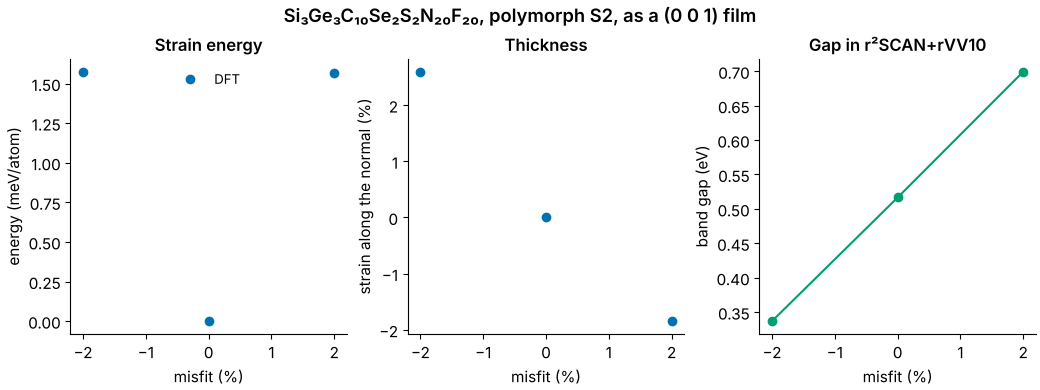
The strain energy of polymorph S2 when its (0 0 1) plane is stretched or squeezed equally in all directions (left), and its strain along the normal (middle) and its gap in DFT (right).

This structure's mechanical stability is undecided, so a strain that broke its symmetry might meet no resistance.

Of the relaxations that are used, 1 stopped short of the limits, with forces of up to 26 meV/Å.

Too few pressures are left for a fit.

### Runs that are left out

The relaxation at 1 GPa is left out, since its atoms were still moving when it stopped, with a force of 249 meV/Å. Its last point was:

```
DAV:   7    -0.512477380310E+03    0.27441E-06   -0.30694E-06  1928   0.157E-02
   1 F= -.51247738E+03 E0= -.51247738E+03  d E =-.461368E-21
  in kB       7.88759     6.96197     7.95219     0.28334     0.54344    -0.26289
```

The last point's cell, positions and forces are:

```
  volume of cell :      922.61
      direct lattice vectors                 reciprocal lattice vectors
     6.426654653 -0.193729354 -0.057463442     0.156826710  0.039567108  0.003581356
    -2.029294104  8.027209451  0.177044100     0.003772031  0.125561914 -0.001452869
    -0.467918088  0.222679048 18.029841180     0.000462788 -0.001106850  0.055489286

 POSITION                                       TOTAL-FORCE (eV/Angst)
 -----------------------------------------------------------------------------------
      3.03120      6.68363     11.95995        -0.001569     -0.002351     -0.003534
      3.59402      6.06480     13.08254        -0.001612     -0.000873     -0.003550
      0.45932      6.93730     11.77413         0.009384     -0.001168     -0.001357
     -1.43649      6.30232     13.15579         0.005241      0.001250     -0.002065
     -0.77337      6.95987      5.71062         0.002695      0.001877     -0.001264
      0.25235      7.78863      5.38542         0.001536     -0.000824     -0.000282
     -0.89404      6.88183     11.99161         0.005900      0.001079     -0.002786
     -0.85939      5.66620      5.08613         0.006589      0.002767      0.000102
      1.68034      6.86228     11.77546        -0.009491      0.001818     -0.002585
     -0.78408      5.78575     15.36686         0.001028      0.000051     -0.007214
      0.87296      7.24881      8.78277        -0.086133     -0.014925      0.018616
     -0.84103      5.63632     16.55449         0.002475     -0.001151      0.029599
      2.67117      1.12140     13.77419        -0.019582     -0.039865      0.079572
      4.88364      0.50954     16.03992         0.067719     -0.183756      0.039128
     -0.87738      4.72397      8.48964         0.029911      0.000992     -0.090489
      0.10471      2.97811     16.76105        -0.179796     -0.001956      0.172645
      1.85183      7.71967      8.63047         0.081555      0.021755     -0.016058
      0.81795      2.92560     15.93165         0.171796     -0.002636     -0.172208
      2.22588      4.17779      7.18160        -0.040996      0.076900     -0.033836
      3.23884      3.81045     17.79505         0.004124      0.023292     -0.020499
     -1.09486      4.48259      9.53704        -0.018485     -0.005601      0.090043
      3.53692      2.75501     17.76635        -0.012478     -0.039341      0.021453
     -0.78300      2.51810     13.11163         0.036092     -0.185890      0.078940
      3.51189      7.70799     16.51012        -0.068567      0.183779     -0.035777
      1.76982      5.09816      6.79422         0.040729     -0.074199      0.031082
      3.45164      3.72647      2.78713        -0.003726     -0.022205      0.008623
      2.22809      0.64230     14.65680         0.003497      0.040417     -0.085699
      2.59312      3.04314      2.77623         0.001180      0.032898     -0.010687
     -0.55798      1.47870     13.38572        -0.044446      0.189568     -0.070784
     -0.62948      5.84614     14.15849         0.001237      0.000455     -0.019717
      1.29698      1.19259      0.78278         0.018410     -0.006357     -0.018504
      3.28881      2.23879      9.46743         0.011026     -0.023654     -0.021751
      1.09106      5.04158      0.70481        -0.008868      0.019689     -0.020550
      1.44581      2.02619     11.21431        -0.015495     -0.000391      0.012867
     -0.57092      2.68262      6.36557         0.004753      0.004355      0.003550
     -0.43307      2.60737      1.99063        -0.042066      0.121426      0.007120
      1.89181      5.53518     15.58278        -0.001236      0.010214      0.004072
      3.54952      3.40214     11.69270         0.041097      0.010954      0.043654
      0.94135      7.42274      2.31183        -0.007765     -0.001783     -0.010443
      4.44053      0.69363      3.81094        -0.000688      0.004017     -0.001097
      1.43298      4.05381     13.26641         0.003107      0.000137     -0.000787
      0.62103      2.00427      8.60475         0.008019     -0.007981      0.006948
      5.40997      0.04368      1.16994        -0.088510     -0.069013     -0.037302
      2.84974      6.20040      4.07947         0.004858      0.000029     -0.000502
      0.50242      7.61527     17.69913        -0.017316     -0.017444      0.005082
      3.64447      3.64341     14.81463        -0.002969      0.002820      0.000152
      0.62531      0.59903      3.15497         0.037024     -0.024905      0.064620
      4.57965      4.71630      5.48126        -0.002599     -0.003649      0.001267
     -1.07433      6.35057      0.88516         0.012739     -0.011420     -0.005489
      1.85075      4.27453     10.02388         0.002508      0.012577     -0.006566
      0.10344      1.15692      1.78896         0.068477     -0.008351     -0.004489
      2.51190      2.98192     10.60710        -0.030773     -0.005435     -0.022617
     -0.29447      6.30704     18.00424         0.002702      0.001718      0.009945
      0.12559      5.07031      3.92893         0.005021     -0.003087     -0.002720
      4.27024      7.25517     10.88913         0.001666      0.000015     -0.004413
      1.45917      7.22804      3.94330        -0.000693     -0.000516      0.005063
      2.63131      4.87347     14.18166        -0.003069     -0.004473      0.006909
      0.54504      1.49703      6.94653         0.014163      0.001912     -0.000308
      2.58408      1.49580      5.80105        -0.000166     -0.002494      0.000291
      4.21866      7.15290      6.85235         0.000836     -0.001069     -0.003411
 -----------------------------------------------------------------------------------
    total drift:                                0.009511     -0.006272     -0.045321
```

The relaxation at 3 GPa is left out, since its atoms were still moving when it stopped, with a force of 607 meV/Å. Its last point was:

```
DAV:  10    -0.511518700346E+03   -0.84983E-07   -0.80679E-06  2096   0.284E-02
   1 F= -.51151870E+03 E0= -.51151870E+03  d E =-.150153E-15
  in kB      30.13357    28.17285    28.10837    -0.02757    -0.77074     0.01212
```

The last point's cell, positions and forces are:

```
  volume of cell :      840.48
      direct lattice vectors                 reciprocal lattice vectors
     6.383932416 -0.144565700  0.050627521     0.157542378  0.039996999  0.000835462
    -1.946668331  7.663574944  0.194812354     0.002993431  0.131311417 -0.002503258
    -0.176355799  0.333559680 17.286385778    -0.000495137 -0.001596981  0.057874757

 POSITION                                       TOTAL-FORCE (eV/Angst)
 -----------------------------------------------------------------------------------
      3.37939      6.50976     11.58786        -0.006777      0.001045     -0.006786
      3.92492      5.86176     12.69783        -0.007042     -0.006962      0.009902
      0.82250      6.72663     11.34590         0.001483     -0.002992     -0.004833
     -1.06860      6.02165     12.65823        -0.000545     -0.009467      0.013110
     -0.68331      6.77399      5.50797         0.005614      0.004911      0.001447
      0.38281      7.57144      5.24301        -0.004185      0.001004     -0.004297
     -0.52660      6.64389     11.52176         0.001143      0.001924     -0.015748
     -0.76523      5.48096      4.89120         0.010589      0.015336     -0.004796
      2.03933      6.68328     11.38794        -0.019869      0.002291     -0.004648
     -0.46366      5.44372     14.83855        -0.004932     -0.009703      0.014637
      0.88600      7.15370      8.31796        -0.385216      0.002445     -0.095990
     -0.57413      5.28325     16.02177         0.000597     -0.019958     -0.047241
      3.06586      1.08261     13.34806         0.147441      0.059406     -0.134650
      5.00870      0.26527     15.49820        -0.482432      0.234767     -0.224595
     -0.46480      4.67611      8.33570        -0.141264     -0.032792      0.097815
      0.23151      2.70438     15.93644        -0.498714     -0.050444      0.342521
      1.94429      7.27706      8.56618         0.401087     -0.002375      0.091804
      1.09997      2.78418     15.27857         0.492491      0.040931     -0.344418
      2.25047      4.19826      6.99804         0.038522     -0.071509      0.038414
      3.50431      3.60301     17.17251         0.002416     -0.297221     -0.018922
      4.90047      4.50711      8.79382         0.158146      0.041349     -0.115289
      3.60289      2.51608     17.04444         0.010494      0.313778      0.062142
     -0.42940      2.55466     12.51885        -0.045473      0.242110     -0.089335
      3.99156      7.42605     15.96983         0.472213     -0.235090      0.224017
      1.91448      5.07810      6.43678        -0.007975      0.070371     -0.047480
      3.52835      3.60498      2.85998         0.095130      0.034415     -0.032098
      2.33410      0.60640     14.00956        -0.162621     -0.052529      0.145175
      2.59109      3.08086      2.63990        -0.079360     -0.042712      0.021531
     -0.32213      1.52318     12.87001         0.046995     -0.247158      0.069768
     -0.26487      5.50809     13.63706        -0.002432     -0.004124     -0.001897
      1.31447      1.21323      0.75349         0.042286      0.002836     -0.036824
      3.42739      2.24315      8.91582        -0.002439      0.002952      0.014640
      1.21581      4.80963      0.82322         0.071842     -0.030260      0.028763
      1.90682      1.88468     10.90011        -0.024971     -0.019627      0.002164
     -0.46282      2.85580      6.27093        -0.019974     -0.004517     -0.002698
     -0.48254      2.69645      1.74211        -0.039978      0.079934     -0.005307
      2.16231      5.28754     15.14261         0.002792      0.008790      0.004715
      3.98553      3.35028     11.11028        -0.008922     -0.017207      0.040517
      0.97377      7.24081      2.21581        -0.006361      0.010972     -0.038802
      4.43068      0.88745      3.65451         0.000150      0.006954      0.005989
      1.83777      3.83212     12.74146        -0.017151     -0.007851     -0.002985
      0.69630      2.05452      8.48257        -0.006650     -0.000020      0.003521
      5.40702      0.09901      1.25064        -0.041548     -0.054500     -0.022720
      3.01715      6.05639      3.84597         0.005916      0.000429      0.008617
      0.69148      7.40314     16.95467        -0.008750      0.029984     -0.016774
      3.97291      3.43673     14.37960         0.001741     -0.000652     -0.011234
      0.60853      0.84960      3.13979         0.033254     -0.008643      0.090553
      4.58456      4.61487      5.34141         0.002457     -0.002958      0.014158
     -1.03663      5.96566      1.07046        -0.020375     -0.009310      0.016669
      1.98617      4.19705      9.77181        -0.002455      0.000692      0.004955
      0.09300      1.24751      1.71881         0.007101     -0.009220     -0.035600
      2.80218      2.93231     10.18157         0.014285      0.004707     -0.031269
      0.00306      6.07648     17.39440        -0.045093      0.010903     -0.012329
      0.28153      4.84458      3.81457         0.004877      0.006810     -0.006269
     -1.77226      7.26150     10.49698        -0.000292     -0.003749     -0.006086
      1.58331      7.02035      3.80752         0.008779      0.032177      0.039722
      2.94855      4.65851     13.75420         0.020532     -0.006471      0.014005
      0.63242      1.63063      6.80291        -0.002933     -0.003215     -0.007636
      2.66585      1.62086      5.66396        -0.011535      0.002883     -0.000499
      4.20977      7.05837      6.65901         0.007892     -0.003866      0.008778
 -----------------------------------------------------------------------------------
    total drift:                                0.003297      0.003996     -0.015521
```

The relaxation at 5 GPa is left out, since its atoms were still moving when it stopped, with a force of 684 meV/Å. Its last point was:

```
DAV:  11    -0.510295515899E+03   -0.29459E-06   -0.82372E-06  2040   0.180E-02
   1 F= -.51029552E+03 E0= -.51029552E+03  d E =-.413709E-14
  in kB      46.23662    45.33677    45.28879     0.40259     0.54692    -0.95927
```

The last point's cell, positions and forces are:

```
  volume of cell :      788.17
      direct lattice vectors                 reciprocal lattice vectors
     6.356871439 -0.110120549  0.099025408     0.158031529  0.040701855 -0.001050267
    -1.899306163  7.382117675  0.300518179     0.002436211  0.136286109 -0.004834925
    -0.042287909  0.600197969 16.896979408    -0.000969479 -0.002662427  0.059274321

 POSITION                                       TOTAL-FORCE (eV/Angst)
 -----------------------------------------------------------------------------------
      3.43469      6.42908     11.44812         0.001829      0.005826     -0.014329
      3.96975      5.78503     12.56202         0.024323     -0.001010     -0.016671
      0.88638      6.56866     11.15661         0.093741      0.018895      0.020161
     -0.99993      5.87095     12.45749        -0.009133      0.005962     -0.017365
     -0.57180      6.70981      5.47772        -0.060955     -0.034374     -0.004665
      0.49388      7.50930      5.22433         0.029839      0.026781     -0.004315
     -0.45825      6.48654     11.32043        -0.006249     -0.005065      0.027593
     -0.65022      5.42561      4.85143        -0.061215     -0.017365     -0.001149
      2.10020      6.58011     11.22971        -0.094316     -0.029517     -0.005601
     -0.39463      5.31337     14.62828         0.005620      0.002126     -0.024000
      0.95229      7.15515      8.20706        -0.117809      0.017052     -0.037971
     -0.49934      5.20167     15.81927         0.071470      0.092565      0.019780
      3.17731      1.08078     13.05096        -0.277273     -0.179790      0.203483
      3.03074      7.61657     15.51432         0.598193     -0.239620      0.230303
     -0.25645      4.69830      8.40025         0.453117     -0.020481     -0.042221
      0.27515      2.60551     15.57670        -0.221001     -0.021616      0.113212
      2.00553      7.07921      8.49906         0.123863     -0.020733      0.025183
      1.17658      2.70742     14.96525         0.228605     -0.009958     -0.114428
      2.36625      4.27168      6.96599        -0.012198      0.065015     -0.045105
      3.59819      3.67919     16.87683        -0.024498     -0.159871     -0.010232
      5.01633      4.58026      8.64183        -0.458669      0.021157      0.056426
      3.77898      2.60620     16.73500        -0.002410      0.139254      0.034086
     -0.23412      2.47086     12.04985         0.019166     -0.208134      0.110995
      3.95640      7.23477     15.96934        -0.601415      0.223368     -0.231843
      2.02591      5.12121      6.36000         0.015266     -0.073862      0.041656
      3.62914      3.80915      2.80455         0.405331      0.210772      0.025466
      2.32212      0.65893     13.59711         0.292342      0.184395     -0.200699
      2.69708      3.25247      2.67411        -0.387348     -0.210439     -0.023129
     -0.25900      1.57289     12.68070        -0.027758      0.209017     -0.103345
     -0.19986      5.32477     13.42315        -0.006286     -0.019301      0.116106
      1.42782      1.47157      0.89598         0.020182      0.037591     -0.093491
      3.65609      2.31865      8.74376         0.016023     -0.023902     -0.044805
      1.34151      4.77013      0.85967        -0.197346      0.182079     -0.168264
      2.09012      1.87016     10.66623         0.014406      0.012029      0.004227
     -0.42135      3.00917      6.30380         0.010976     -0.021568     -0.007455
     -0.51572      2.88841      1.65503         0.009159      0.035910     -0.054018
      2.18473      5.13721     14.95327         0.002966     -0.005452     -0.011424
      4.12765      3.37142     10.97861        -0.030959     -0.004766     -0.028913
      1.08148      7.13505      2.19696         0.030475     -0.006884      0.011787
      4.42353      1.16681      3.51033         0.027514     -0.007997     -0.015726
      1.91920      3.74820     12.49907         0.005019     -0.002854      0.021341
      0.87713      2.17388      8.40684        -0.007610     -0.010901     -0.013787
      5.53638      0.25750      1.31205         0.176903      0.161639      0.114215
      3.17400      6.09783      3.88302        -0.067435      0.031177      0.004952
      0.55295      7.52266     16.56118        -0.060786     -0.066211      0.049713
      4.05276      3.33010     14.13798         0.005669     -0.015490      0.003860
      0.61038      1.19754      3.22550        -0.082900      0.015349     -0.047076
      4.63604      4.61530      5.28823         0.101473      0.034978     -0.011297
     -1.00285      5.70817      1.27178        -0.048054     -0.051753      0.060864
      2.16629      4.23146      9.63023        -0.013607      0.019900     -0.009479
      0.13640      1.47642      1.75834        -0.118680     -0.223881      0.041808
      2.97813      2.95903     10.00561         0.007833      0.004196      0.084998
      0.08494      6.13605     17.10536         0.236248     -0.078885     -0.009741
      0.44498      4.77287      3.83493        -0.017633     -0.007008     -0.004946
     -1.69274      7.13486     10.30985        -0.027503      0.017472     -0.017552
      1.69142      6.97493      3.79616         0.033284     -0.033602     -0.050664
      2.99684      4.54860     13.56529        -0.015782      0.012112      0.007263
      0.72909      1.79504      6.72361        -0.007251     -0.001104      0.023895
      2.73214      1.83020      5.54656         0.001390      0.013563      0.013384
      4.28306      7.02213      6.65480         0.001857      0.013212      0.018952
 -----------------------------------------------------------------------------------
    total drift:                                0.019417      0.014836      0.002671
```

### How far to trust it

These runs follow this polymorph alone, in its own cell and symmetry, so they would miss most transitions. These gaps are those of r²SCAN+rVV10, which are usually too small, so their changes mean more than their sizes.

## Vibrations at the zone centre, in DFT: polymorph S2 of Si3Ge3C10Se2S2N20F20

### The relaxed cell

Frequencies are curvatures of the energy at its minimum, and a low one moves a lot with a small error in the structure. So the cell and the atoms were relaxed again with the settings that give the forces: r²SCAN+rVV10 in our DFT code, with projector-augmented waves up to 500 eV and a mesh of 6×4×2 k-points through Γ. All the runs here are without spin polarisation or spin–orbit coupling. Our DFT code's steps follow, between which the energy can also shift slightly as the basis follows the cell. The aim was forces under 0.004 eV/Å and stresses under 0.01 GPa.

| Step | Energy above the lowest (meV/atom) | Largest force component (eV/Å) | Pressure (GPa) |
| --- | --- | --- | --- |
| 1 | 0.278 | 0.5463 | -0.446 |
| 2 | 0.054 | 0.2238 | -0.060 |
| 3 | 0.010 | 0.0135 | 0.005 |
| 4 | 0.003 | 0.0143 | -0.006 |
| 5 | 0.001 | 0.0047 | -0.002 |
| 6 | 0.000 | 0.0064 | 0.000 |
| 7 | 0.000 | 0.0047 | -0.001 |
| 8 | 0.000 | 0.0016 | 0.000 |

The volume went from 16.957 to 17.004 Å³ per atom. The total energy at rest is -899.7932 eV per atom, which compares only with runs of the same build and settings. The space group is P1 and the point group 1. The gap on this mesh is 0.58 eV. The primitive cell that it returned, averaged over that symmetry, has these vectors, as rows in Å. They fix the Cartesian axes x, y and z of every tensor below:

```
 6.4526  -0.0022  -0.0004
-1.7890   8.5232   0.0109
-0.3134  -0.1199  18.5526
```

| Atom | Fractional coordinates in the primitive cell |
| --- | --- |
| C1 | 0.78655 0.81836 0.66399 |
| C2 | 0.85674 0.74435 0.72360 |
| C3 | 0.39194 0.84152 0.65311 |
| C4 | 0.07811 0.75867 0.72603 |
| C5 | 0.17178 0.87658 0.30810 |
| C6 | 0.35405 0.97394 0.28792 |
| C7 | 0.17821 0.83092 0.66466 |
| C8 | 0.11773 0.72033 0.27803 |
| C9 | 0.57913 0.83483 0.65288 |
| C10 | 0.17039 0.70452 0.84609 |
| N1 | 0.41813 0.92497 0.49128 |
| N2 | 0.16051 0.68942 0.91031 |
| N3 | 0.52478 0.13050 0.76981 |
| N4 | 0.84326 0.06133 0.89879 |
| N5 | 0.09238 0.59244 0.46799 |
| N6 | 0.18533 0.34783 0.92202 |
| N7 | 0.58318 0.95563 0.47456 |
| N8 | 0.29923 0.35691 0.87848 |
| N9 | 0.49876 0.51372 0.38488 |
| N10 | 0.80477 0.48022 0.00087 |
| N11 | 0.94729 0.57257 0.49925 |
| N12 | 0.69485 0.37586 0.98053 |
| N13 | 0.05110 0.30124 0.71750 |
| N14 | 0.91731 0.96721 0.87941 |
| N15 | 0.52843 0.64168 0.38186 |
| N16 | 0.69062 0.45378 0.17067 |
| N17 | 0.42195 0.06413 0.81019 |
| N18 | 0.54470 0.37211 0.15454 |
| N19 | 0.02208 0.17852 0.73437 |
| N20 | 0.19155 0.70896 0.78095 |
| F1 | 0.25372 0.15465 0.04074 |
| F2 | 0.63565 0.28584 0.51244 |
| F3 | 0.34670 0.62992 0.03212 |
| F4 | 0.38488 0.22510 0.61738 |
| F5 | 0.01787 0.32178 0.35879 |
| F6 | 0.05510 0.31342 0.11964 |
| F7 | 0.58304 0.67224 0.85839 |
| F8 | 0.74116 0.41492 0.63352 |
| F9 | 0.46304 0.90828 0.12194 |
| F10 | 0.71842 0.07720 0.21266 |
| F11 | 0.46305 0.49794 0.73362 |
| F12 | 0.20013 0.23585 0.47513 |
| F13 | 0.85769 0.06049 0.06043 |
| F14 | 0.69915 0.78128 0.22941 |
| F15 | 0.46281 0.90130 0.97492 |
| F16 | 0.79995 0.45911 0.81586 |
| F17 | 0.12506 0.05181 0.16371 |
| F18 | 0.95180 0.62943 0.30781 |
| F19 | 0.09906 0.82317 0.03379 |
| F20 | 0.44878 0.49807 0.55866 |
| Si1 | 0.07149 0.14419 0.09586 |
| Si2 | 0.54979 0.35657 0.58076 |
| Si3 | 0.27125 0.76370 0.98913 |
| S1 | 0.24082 0.64822 0.21396 |
| S2 | 0.99586 0.89551 0.60837 |
| Ge1 | 0.52320 0.90282 0.21236 |
| Ge2 | 0.67517 0.59956 0.78218 |
| Ge3 | 0.15485 0.18079 0.38569 |
| Se1 | 0.45808 0.17925 0.31853 |
| Se2 | 0.96708 0.92493 0.37325 |

### Displaced cells and force constants

Each atom that symmetry doesn't relate to an earlier one was moved by 0.015 Å, in as many directions as its site's symmetry needs, and in both senses unless symmetry turns one into the other. That takes 360 cells, where there would be 360 without symmetry. Our DFT code returned these energies in eV (at zero smearing) and forces along x, y and z in eV/Å, with the shifts in Å:

```
at rest; energy -53987.594784
C1 -0.00019 0.00014 0.00041
C2 -0.00001 -0.00036 0.00008
C3 0.00007 -0.00004 0.00018
C4 -0.00035 0.00042 -0.00022
C5 0.00002 0.00001 0.00003
C6 -0.00032 -0.00005 -0.00023
C7 0.00087 0.00015 -0.00010
C8 -0.00013 0.00114 0.00083
C9 -0.00009 -0.00010 -0.00018
C10 0.00072 -0.00009 0.00165
N1 -0.00020 0.00001 -0.00008
N2 -0.00089 -0.00091 -0.00121
N3 0.00020 0.00019 -0.00014
N4 -0.00007 -0.00004 0.00001
N5 -0.00150 -0.00046 0.00089
N6 -0.00013 -0.00006 0.00001
N7 -0.00026 -0.00008 0.00003
N8 0.00015 0.00022 -0.00005
N9 -0.00005 0.00119 -0.00023
N10 -0.00005 -0.00020 -0.00016
N11 0.00157 0.00052 -0.00071
N12 0.00006 0.00017 0.00014
N13 -0.00007 0.00065 -0.00024
N14 -0.00005 0.00019 0.00022
N15 -0.00010 -0.00102 -0.00035
N16 0.00014 -0.00002 -0.00005
N17 -0.00013 -0.00037 0.00019
N18 -0.00008 0.00002 -0.00002
N19 0.00003 -0.00084 -0.00001
N20 -0.00006 0.00018 -0.00091
F1 0.00007 0.00025 -0.00010
F2 -0.00010 -0.00010 0.00027
F3 0.00007 0.00007 -0.00001
F4 0.00013 -0.00002 -0.00009
F5 -0.00003 -0.00015 -0.00014
F6 0.00013 0.00032 -0.00011
F7 -0.00009 -0.00023 -0.00008
F8 0.00023 0.00029 0.00023
F9 -0.00003 -0.00039 -0.00023
F10 0.00038 0.00034 -0.00036
F11 -0.00001 -0.00012 -0.00004
F12 -0.00026 -0.00014 -0.00035
F13 0.00022 0.00015 0.00006
F14 -0.00012 -0.00003 -0.00008
F15 -0.00006 -0.00032 0.00000
F16 -0.00006 -0.00018 0.00009
F17 -0.00033 0.00010 -0.00041
F18 0.00018 -0.00029 -0.00016
F19 -0.00009 -0.00003 0.00010
F20 0.00028 0.00010 0.00010
Si1 -0.00004 -0.00085 0.00022
Si2 -0.00035 -0.00012 -0.00026
Si3 0.00065 0.00103 0.00058
S1 0.00028 -0.00017 -0.00049
S2 -0.00028 -0.00009 0.00030
Ge1 0.00019 0.00037 0.00058
Ge2 -0.00027 0.00025 -0.00028
Ge3 0.00043 -0.00014 0.00042
Se1 0.00010 -0.00057 0.00028
Se2 -0.00025 0.00011 0.00020

C1 moved by 0.01500 -0.00001 0.00000; energy -53987.588100
C1 -0.88580 0.06631 -0.12819
C2 0.13909 -0.05129 0.09526
C3 0.11974 -0.00192 0.00198
C4 0.07132 -0.00174 0.00376
C5 0.00059 -0.00001 0.00003
C6 -0.00067 0.00001 0.00006
C7 0.01042 -0.00768 0.02321
C8 0.00015 0.00094 0.00042
C9 0.41286 -0.03461 0.04384
C10 0.00408 0.00217 -0.01301
N1 0.00041 0.00073 -0.00016
N2 -0.00094 -0.00175 0.00927
N3 0.00002 0.00058 0.00043
N4 0.00028 -0.00009 0.00016
N5 -0.00165 -0.00068 0.00089
N6 -0.00013 -0.00011 -0.00004
N7 -0.00158 -0.00051 0.00015
N8 0.00018 0.00037 -0.00002
N9 -0.00009 0.00119 -0.00021
N10 -0.00005 -0.00011 0.00004
N11 0.00188 0.00092 -0.00049
N12 0.00003 0.00006 0.00002
N13 -0.00012 0.00049 0.00009
N14 -0.00060 0.00009 -0.00022
N15 -0.00008 -0.00103 -0.00036
N16 0.00014 -0.00002 -0.00005
N17 -0.00023 -0.00036 -0.00024
N18 -0.00008 0.00003 -0.00002
N19 0.00000 -0.00110 -0.00069
N20 0.00572 -0.00177 0.01131
F1 -0.00002 0.00031 0.00017
F2 0.00034 -0.00022 -0.00005
F3 0.00056 -0.00021 0.00107
F4 -0.00068 -0.00020 -0.00042
F5 0.00001 -0.00022 0.00006
F6 0.00011 0.00036 0.00010
F7 0.00597 -0.00017 -0.00560
F8 0.00094 0.00070 0.00067
F9 0.00002 -0.00039 0.00040
F10 0.00030 0.00034 -0.00006
F11 0.00483 0.00058 0.00235
F12 -0.00056 -0.00050 0.00043
F13 0.00023 0.00023 0.00027
F14 -0.00015 0.00000 0.00015
F15 0.00071 0.00032 0.00069
F16 -0.00138 0.00700 -0.00436
F17 -0.00027 0.00004 -0.00004
F18 -0.00002 -0.00035 0.00003
F19 -0.00039 0.00035 0.00122
F20 0.00113 -0.00168 -0.00046
Si1 0.00005 -0.00098 -0.00083
Si2 -0.00226 0.00106 0.00024
Si3 -0.00116 -0.00039 -0.00482
S1 0.00013 -0.00002 -0.00034
S2 0.13528 0.02426 -0.03133
Ge1 0.00030 0.00037 -0.00055
Ge2 -0.01886 0.00065 -0.00575
Ge3 0.00071 0.00012 -0.00081
Se1 0.00006 -0.00058 0.00026
Se2 -0.00078 0.00016 0.00006

C1 moved by -0.01500 0.00001 0.00000; energy -53987.587946
C1 0.91742 -0.07426 0.13987
C2 -0.13803 0.04740 -0.08964
C3 -0.12781 0.00192 -0.00136
C4 -0.07193 0.00185 -0.00251
C5 -0.00055 0.00002 0.00003
C6 0.00004 -0.00012 -0.00053
C7 -0.00321 0.00851 -0.02394
C8 -0.00042 0.00134 0.00124
C9 -0.45216 0.04004 -0.05262
C10 -0.00271 -0.00244 0.01657
N1 -0.00083 -0.00072 0.00003
N2 -0.00086 -0.00005 -0.01187
N3 0.00038 -0.00020 -0.00073
N4 -0.00044 0.00001 -0.00013
N5 -0.00134 -0.00024 0.00088
N6 -0.00013 -0.00001 0.00006
N7 0.00110 0.00035 -0.00008
N8 0.00012 0.00007 -0.00009
N9 0.00000 0.00119 -0.00026
N10 -0.00006 -0.00030 -0.00037
N11 0.00125 0.00013 -0.00092
N12 0.00010 0.00029 0.00027
N13 -0.00002 0.00082 -0.00057
N14 0.00053 0.00028 0.00068
N15 -0.00013 -0.00100 -0.00033
N16 0.00013 -0.00003 -0.00005
N17 -0.00003 -0.00037 0.00063
N18 -0.00009 0.00002 -0.00002
N19 0.00005 -0.00059 0.00067
N20 -0.00577 0.00228 -0.01346
F1 0.00016 0.00020 -0.00038
F2 -0.00055 0.00002 0.00058
F3 -0.00044 0.00035 -0.00112
F4 0.00093 0.00015 0.00024
F5 -0.00007 -0.00008 -0.00035
F6 0.00015 0.00028 -0.00032
F7 -0.00622 -0.00027 0.00546
F8 -0.00048 -0.00012 -0.00023
F9 -0.00009 -0.00040 -0.00087
F10 0.00046 0.00034 -0.00067
F11 -0.00493 -0.00079 -0.00245
F12 0.00005 0.00022 -0.00113
F13 0.00020 0.00008 -0.00016
F14 -0.00009 -0.00006 -0.00030
F15 -0.00084 -0.00097 -0.00070
F16 0.00129 -0.00741 0.00461
F17 -0.00040 0.00017 -0.00078
F18 0.00037 -0.00023 -0.00036
F19 0.00022 -0.00042 -0.00105
F20 -0.00057 0.00190 0.00067
Si1 -0.00014 -0.00072 0.00127
Si2 0.00157 -0.00130 -0.00076
Si3 0.00251 0.00249 0.00611
S1 0.00044 -0.00033 -0.00064
S2 -0.12746 -0.01884 0.02311
Ge1 0.00007 0.00038 0.00172
Ge2 0.01869 0.00009 0.00475
Ge3 0.00015 -0.00040 0.00165
Se1 0.00015 -0.00056 0.00030
Se2 0.00029 0.00006 0.00034

C1 moved by -0.00308 0.01468 0.00002; energy -53987.592181
C1 0.25099 -0.30121 0.25558
C2 -0.07883 0.16264 -0.15226
C3 -0.04813 0.00632 -0.00155
C4 -0.05507 -0.01140 0.00153
C5 0.00018 -0.00003 -0.00002
C6 -0.00046 -0.00005 -0.00011
C7 0.01712 -0.00663 -0.01079
C8 0.00005 0.00104 0.00055
C9 -0.11730 0.07158 -0.03333
C10 -0.00160 -0.00092 0.00580
N1 -0.00047 -0.00027 0.00023
N2 -0.00047 0.00019 -0.00526
N3 0.00036 -0.00017 -0.00046
N4 -0.00052 0.00017 -0.00018
N5 -0.00142 -0.00049 0.00094
N6 -0.00012 0.00000 0.00002
N7 -0.00019 -0.00005 0.00020
N8 0.00014 0.00009 -0.00003
N9 -0.00004 0.00118 -0.00027
N10 -0.00004 -0.00024 -0.00024
N11 0.00142 0.00080 -0.00057
N12 0.00007 0.00023 0.00017
N13 -0.00030 0.00106 -0.00031
N14 0.00058 0.00026 0.00083
N15 -0.00011 -0.00101 -0.00032
N16 0.00013 -0.00003 -0.00006
N17 0.00000 -0.00029 0.00028
N18 -0.00007 0.00003 -0.00001
N19 0.00102 0.00003 0.00042
N20 0.00257 -0.00246 -0.00695
F1 0.00003 0.00023 0.00014
F2 0.00015 -0.00034 -0.00037
F3 -0.00011 0.00009 0.00002
F4 0.00073 0.00042 -0.00049
F5 -0.00009 -0.00013 -0.00018
F6 0.00014 0.00035 0.00007
F7 -0.00244 -0.00083 0.00284
F8 -0.00004 0.00012 -0.00083
F9 -0.00003 -0.00042 0.00009
F10 0.00031 0.00030 -0.00018
F11 -0.00223 -0.00233 -0.00004
F12 -0.00027 -0.00010 -0.00087
F13 0.00028 0.00018 0.00031
F14 -0.00014 -0.00003 0.00006
F15 -0.00051 -0.00057 0.00003
F16 0.00055 -0.00047 0.00019
F17 -0.00027 0.00003 -0.00015
F18 0.00006 -0.00034 -0.00005
F19 0.00001 -0.00009 0.00002
F20 0.00010 0.00053 -0.00044
Si1 -0.00012 -0.00082 -0.00067
Si2 -0.00058 0.00044 0.00254
Si3 0.00150 0.00130 0.00112
S1 0.00019 -0.00012 -0.00041
S2 0.02851 0.06959 -0.04218
Ge1 0.00028 0.00045 -0.00005
Ge2 0.00421 0.01260 -0.01563
Ge3 0.00057 0.00014 0.00088
Se1 0.00009 -0.00059 0.00025
Se2 -0.00032 0.00014 0.00013

C1 moved by 0.00308 -0.01468 -0.00002; energy -53987.592145
C1 -0.25611 0.30687 -0.26560
C2 0.08406 -0.16554 0.16298
C3 0.04697 -0.00653 0.00200
C4 0.05424 0.01248 -0.00117
C5 -0.00015 0.00004 0.00008
C6 -0.00017 -0.00006 -0.00036
C7 -0.01524 0.00742 0.01051
C8 -0.00031 0.00124 0.00111
C9 0.11743 -0.07414 0.03254
C10 0.00306 0.00070 -0.00252
N1 0.00006 0.00029 -0.00041
N2 -0.00132 -0.00201 0.00283
N3 0.00004 0.00056 0.00018
N4 0.00037 -0.00025 0.00021
N5 -0.00156 -0.00042 0.00082
N6 -0.00014 -0.00011 0.00000
N7 -0.00031 -0.00010 -0.00013
N8 0.00017 0.00035 -0.00008
N9 -0.00006 0.00120 -0.00020
N10 -0.00007 -0.00017 -0.00009
N11 0.00170 0.00025 -0.00084
N12 0.00006 0.00013 0.00012
N13 0.00014 0.00026 -0.00018
N14 -0.00068 0.00010 -0.00040
N15 -0.00009 -0.00102 -0.00037
N16 0.00014 -0.00002 -0.00005
N17 -0.00026 -0.00044 0.00010
N18 -0.00009 0.00002 -0.00003
N19 -0.00094 -0.00168 -0.00039
N20 -0.00257 0.00271 0.00516
F1 0.00011 0.00027 -0.00035
F2 -0.00036 0.00017 0.00093
F3 0.00022 0.00006 -0.00007
F4 -0.00048 -0.00045 0.00031
F5 0.00003 -0.00016 -0.00011
F6 0.00013 0.00028 -0.00028
F7 0.00220 0.00038 -0.00299
F8 0.00052 0.00043 0.00130
F9 -0.00004 -0.00036 -0.00056
F10 0.00045 0.00038 -0.00055
F11 0.00228 0.00214 -0.00004
F12 -0.00023 -0.00017 0.00017
F13 0.00016 0.00013 -0.00019
F14 -0.00010 -0.00003 -0.00021
F15 0.00039 -0.00008 -0.00003
F16 -0.00065 0.00009 -0.00007
F17 -0.00040 0.00018 -0.00068
F18 0.00030 -0.00024 -0.00028
F19 -0.00017 0.00003 0.00017
F20 0.00047 -0.00032 0.00065
Si1 0.00003 -0.00088 0.00113
Si2 -0.00012 -0.00072 -0.00313
Si3 -0.00019 0.00078 0.00009
S1 0.00037 -0.00023 -0.00058
S2 -0.02859 -0.07104 0.04219
Ge1 0.00009 0.00030 0.00124
Ge2 -0.00493 -0.01215 0.01557
Ge3 0.00029 -0.00043 -0.00004
Se1 0.00011 -0.00056 0.00032
Se2 -0.00017 0.00009 0.00026

C1 moved by -0.00025 -0.00010 0.01500; energy -53987.590749
C1 -0.13180 0.24597 -0.54214
C2 0.09773 -0.14965 0.31820
C3 0.02988 -0.00043 0.00730
C4 0.08402 0.00281 -0.01142
C5 -0.00028 -0.00015 0.00009
C6 -0.00005 0.00005 -0.00049
C7 -0.02176 -0.01036 0.00057
C8 -0.00054 0.00139 0.00143
C9 0.03795 -0.02695 0.08621
C10 0.00176 0.00017 0.00117
N1 0.00012 0.00016 0.00003
N2 -0.00085 -0.00182 0.00105
N3 0.00024 0.00038 -0.00007
N4 0.00026 -0.00017 0.00026
N5 -0.00131 -0.00017 0.00075
N6 -0.00019 -0.00008 -0.00001
N7 -0.00093 -0.00002 -0.00042
N8 0.00023 0.00034 -0.00009
N9 -0.00004 0.00122 -0.00021
N10 -0.00005 -0.00016 -0.00013
N11 0.00133 -0.00014 -0.00077
N12 0.00007 0.00013 0.00013
N13 -0.00001 0.00043 -0.00041
N14 -0.00056 0.00021 -0.00040
N15 -0.00010 -0.00105 -0.00036
N16 0.00013 -0.00002 -0.00004
N17 -0.00029 -0.00056 0.00009
N18 -0.00009 0.00002 -0.00003
N19 0.00021 -0.00025 0.00101
N20 -0.00401 -0.00126 -0.00069
F1 0.00017 0.00027 -0.00059
F2 -0.00016 0.00034 0.00101
F3 0.00016 0.00017 -0.00040
F4 0.00112 0.00123 0.00043
F5 0.00001 -0.00018 -0.00036
F6 0.00013 0.00024 -0.00048
F7 0.00023 0.00082 -0.00190
F8 0.00106 0.00243 0.00264
F9 -0.00007 -0.00034 -0.00100
F10 0.00052 0.00038 -0.00077
F11 0.00352 0.00284 0.00004
F12 -0.00012 -0.00019 -0.00095
F13 0.00012 0.00010 -0.00041
F14 -0.00007 -0.00001 -0.00037
F15 0.00026 -0.00027 -0.00042
F16 -0.00087 0.00053 -0.00239
F17 -0.00046 0.00026 -0.00099
F18 0.00044 -0.00019 -0.00041
F19 -0.00007 -0.00007 -0.00013
F20 0.00070 0.00000 0.00088
Si1 0.00003 -0.00088 0.00207
Si2 -0.00211 -0.00240 -0.00418
Si3 -0.00019 0.00091 0.00184
S1 0.00049 -0.00032 -0.00071
S2 -0.09160 -0.04848 0.12053
Ge1 -0.00001 0.00021 0.00200
Ge2 -0.00443 -0.01683 0.02240
Ge3 0.00017 -0.00002 0.00134
Se1 0.00015 -0.00062 0.00030
Se2 -0.00015 0.00004 0.00037

C1 moved by 0.00025 0.00010 -0.01500; energy -53987.590826
C1 0.10668 -0.23342 0.52468
C2 -0.08444 0.13387 -0.29797
C3 -0.02998 0.00039 -0.00678
C4 -0.08382 -0.00226 0.01071
C5 0.00031 0.00015 -0.00003
C6 -0.00059 -0.00015 0.00002
C7 0.02307 0.01031 -0.00077
C8 0.00027 0.00090 0.00025
C9 -0.03373 0.02645 -0.08501
C10 -0.00029 -0.00033 0.00223
N1 -0.00053 -0.00015 -0.00020
N2 -0.00094 -0.00006 -0.00346
N3 0.00016 0.00001 -0.00021
N4 -0.00041 0.00009 -0.00023
N5 -0.00167 -0.00074 0.00101
N6 -0.00007 -0.00004 0.00002
N7 0.00043 -0.00013 0.00049
N8 0.00007 0.00010 -0.00002
N9 -0.00005 0.00116 -0.00026
N10 -0.00007 -0.00024 -0.00019
N11 0.00180 0.00118 -0.00064
N12 0.00007 0.00021 0.00015
N13 -0.00013 0.00088 -0.00007
N14 0.00046 0.00016 0.00083
N15 -0.00010 -0.00099 -0.00033
N16 0.00013 -0.00003 -0.00006
N17 0.00002 -0.00018 0.00030
N18 -0.00007 0.00003 -0.00001
N19 -0.00016 -0.00144 -0.00103
N20 0.00382 0.00174 -0.00106
F1 -0.00003 0.00023 0.00038
F2 -0.00004 -0.00052 -0.00046
F3 -0.00003 -0.00003 0.00035
F4 -0.00084 -0.00122 -0.00060
F5 -0.00008 -0.00011 0.00007
F6 0.00013 0.00040 0.00025
F7 -0.00037 -0.00121 0.00164
F8 -0.00057 -0.00181 -0.00214
F9 0.00000 -0.00045 0.00052
F10 0.00023 0.00030 0.00003
F11 -0.00350 -0.00299 -0.00012
F12 -0.00038 -0.00008 0.00023
F13 0.00031 0.00020 0.00051
F14 -0.00016 -0.00005 0.00021
F15 -0.00037 -0.00036 0.00041
F16 0.00078 -0.00096 0.00263
F17 -0.00021 -0.00005 0.00015
F18 -0.00008 -0.00040 0.00009
F19 -0.00011 0.00001 0.00030
F20 -0.00013 0.00019 -0.00066
Si1 -0.00012 -0.00083 -0.00158
Si2 0.00135 0.00210 0.00357
Si3 0.00148 0.00117 -0.00061
S1 0.00008 -0.00003 -0.00028
S2 0.09790 0.05261 -0.12364
Ge1 0.00037 0.00054 -0.00079
Ge2 0.00377 0.01649 -0.02266
Ge3 0.00069 -0.00026 -0.00045
Se1 0.00006 -0.00053 0.00027
Se2 -0.00034 0.00018 0.00003

C2 moved by 0.01500 -0.00001 0.00000; energy -53987.588733
C1 0.13829 -0.05270 0.09068
C2 -0.81478 -0.06241 -0.05952
C3 -0.04241 -0.00071 0.00226
C4 0.41877 0.03255 0.01734
C5 0.00019 0.00013 0.00000
C6 -0.00047 -0.00014 -0.00008
C7 0.06997 0.05157 -0.07182
C8 0.00013 0.00096 0.00045
C9 0.07901 -0.02582 0.04702
C10 0.00008 0.00330 -0.01525
N1 -0.00010 -0.00017 -0.00013
N2 -0.00050 -0.00068 0.00416
N3 0.00028 0.00026 -0.00029
N4 -0.00018 0.00001 0.00026
N5 -0.00157 -0.00047 0.00095
N6 0.00008 -0.00009 -0.00006
N7 -0.00021 -0.00007 0.00013
N8 -0.00015 0.00030 -0.00010
N9 -0.00004 0.00119 -0.00024
N10 -0.00010 -0.00025 -0.00009
N11 0.00162 0.00065 -0.00076
N12 0.00009 0.00018 0.00011
N13 -0.00008 0.00059 -0.00038
N14 -0.00010 0.00042 -0.00004
N15 -0.00011 -0.00100 -0.00036
N16 0.00013 -0.00003 -0.00006
N17 -0.00020 -0.00016 0.00038
N18 -0.00007 0.00003 -0.00002
N19 0.00028 -0.00066 0.00024
N20 0.04342 -0.01367 0.03072
F1 0.00000 0.00027 0.00009
F2 -0.00005 -0.00005 0.00052
F3 0.00044 -0.00007 0.00076
F4 0.00026 0.00028 0.00002
F5 -0.00007 -0.00011 -0.00001
F6 0.00013 0.00032 0.00007
F7 -0.00218 0.00384 -0.00660
F8 0.00017 0.00066 0.00071
F9 0.00000 -0.00040 0.00025
F10 0.00030 0.00033 -0.00013
F11 0.00797 0.01282 -0.00341
F12 -0.00027 0.00003 -0.00001
F13 0.00024 0.00018 0.00021
F14 -0.00014 -0.00004 0.00010
F15 0.00054 0.00028 0.00047
F16 -0.00114 -0.01545 0.00662
F17 -0.00028 0.00004 -0.00012
F18 0.00001 -0.00036 -0.00001
F19 -0.00024 0.00031 0.00083
F20 0.00016 0.00000 0.00029
Si1 -0.00002 -0.00085 -0.00060
Si2 -0.00049 -0.00027 -0.00145
Si3 -0.00081 -0.00038 -0.00347
S1 0.00015 -0.00007 -0.00037
S2 0.01163 -0.00158 0.00333
Ge1 0.00028 0.00044 -0.00028
Ge2 0.09182 0.06739 -0.04368
Ge3 0.00057 -0.00029 -0.00009
Se1 0.00008 -0.00052 0.00027
Se2 -0.00030 0.00015 0.00016

C2 moved by -0.01500 0.00001 0.00000; energy -53987.588969
C1 -0.13885 0.05584 -0.09518
C2 0.76775 0.05656 0.06093
C3 0.04080 0.00054 -0.00176
C4 -0.37492 -0.02782 -0.01453
C5 -0.00014 -0.00012 0.00006
C6 -0.00017 0.00004 -0.00038
C7 -0.06626 -0.04974 0.06948
C8 -0.00039 0.00131 0.00121
C9 -0.07815 0.02598 -0.04788
C10 0.00153 -0.00330 0.01806
N1 -0.00030 0.00019 -0.00004
N2 -0.00132 -0.00120 -0.00639
N3 0.00012 0.00012 0.00001
N4 0.00004 -0.00009 -0.00023
N5 -0.00142 -0.00044 0.00082
N6 -0.00034 -0.00003 0.00008
N7 -0.00030 -0.00009 -0.00006
N8 0.00045 0.00013 -0.00001
N9 -0.00005 0.00120 -0.00023
N10 -0.00002 -0.00016 -0.00023
N11 0.00151 0.00040 -0.00066
N12 0.00004 0.00017 0.00018
N13 -0.00007 0.00071 -0.00010
N14 0.00000 -0.00005 0.00044
N15 -0.00010 -0.00104 -0.00034
N16 0.00014 -0.00002 -0.00005
N17 -0.00007 -0.00057 0.00001
N18 -0.00009 0.00002 -0.00002
N19 -0.00022 -0.00102 -0.00024
N20 -0.04188 0.01363 -0.03145
F1 0.00013 0.00024 -0.00029
F2 -0.00015 -0.00014 0.00003
F3 -0.00030 0.00020 -0.00078
F4 0.00000 -0.00031 -0.00021
F5 0.00000 -0.00018 -0.00027
F6 0.00013 0.00032 -0.00029
F7 0.00207 -0.00429 0.00665
F8 0.00033 -0.00004 -0.00022
F9 -0.00007 -0.00039 -0.00071
F10 0.00045 0.00035 -0.00060
F11 -0.00820 -0.01352 0.00323
F12 -0.00024 -0.00030 -0.00068
F13 0.00020 0.00012 -0.00010
F14 -0.00009 -0.00002 -0.00025
F15 -0.00065 -0.00091 -0.00045
F16 0.00101 0.01513 -0.00650
F17 -0.00039 0.00017 -0.00070
F18 0.00034 -0.00023 -0.00032
F19 0.00006 -0.00036 -0.00062
F20 0.00042 0.00020 -0.00008
Si1 -0.00007 -0.00086 0.00103
Si2 -0.00027 0.00001 0.00088
Si3 0.00208 0.00243 0.00457
S1 0.00042 -0.00028 -0.00062
S2 -0.01210 0.00123 -0.00255
Ge1 0.00009 0.00031 0.00143
Ge2 -0.09269 -0.06947 0.04547
Ge3 0.00029 0.00000 0.00092
Se1 0.00013 -0.00062 0.00030
Se2 -0.00020 0.00007 0.00024

C2 moved by -0.00308 0.01468 0.00002; energy -53987.592036
C1 -0.07954 0.16639 -0.16208
C2 0.10966 -0.35173 0.32231
C3 0.03558 -0.00154 -0.00730
C4 -0.03337 0.09227 -0.03314
C5 -0.00022 0.00001 0.00006
C6 -0.00015 -0.00007 -0.00038
C7 -0.01130 -0.02103 0.00811
C8 -0.00027 0.00130 0.00107
C9 -0.05293 0.00290 -0.01727
C10 -0.00288 0.00001 0.00992
N1 -0.00005 0.00005 -0.00041
N2 -0.00007 -0.00163 -0.00260
N3 0.00010 0.00010 0.00006
N4 -0.00028 0.00009 -0.00024
N5 -0.00163 -0.00043 0.00088
N6 -0.00011 -0.00003 -0.00004
N7 -0.00032 0.00004 -0.00002
N8 0.00023 0.00021 -0.00005
N9 -0.00004 0.00118 -0.00021
N10 -0.00001 -0.00014 -0.00009
N11 0.00169 0.00036 -0.00081
N12 0.00002 0.00015 0.00008
N13 -0.00005 0.00054 -0.00009
N14 0.00033 0.00029 0.00110
N15 -0.00010 -0.00100 -0.00038
N16 0.00014 -0.00002 -0.00005
N17 -0.00015 -0.00062 -0.00011
N18 -0.00009 0.00002 -0.00003
N19 0.00012 -0.00085 -0.00055
N20 -0.02739 -0.00647 -0.01379
F1 0.00014 0.00032 -0.00033
F2 -0.00007 0.00038 0.00123
F3 -0.00001 0.00007 -0.00025
F4 0.00071 0.00082 0.00029
F5 -0.00005 -0.00009 -0.00019
F6 0.00013 0.00034 -0.00028
F7 -0.00248 -0.00467 0.00718
F8 0.00147 0.00351 0.00325
F9 -0.00005 -0.00038 -0.00054
F10 0.00044 0.00037 -0.00054
F11 0.00588 -0.00218 -0.00342
F12 -0.00015 0.00004 -0.00046
F13 0.00021 0.00018 -0.00008
F14 -0.00010 -0.00004 -0.00021
F15 -0.00017 -0.00048 -0.00016
F16 0.00173 0.00859 -0.01108
F17 -0.00038 0.00019 -0.00066
F18 0.00027 -0.00028 -0.00026
F19 -0.00010 -0.00020 -0.00010
F20 0.00084 0.00006 0.00077
Si1 -0.00009 -0.00104 0.00098
Si2 -0.00259 -0.00233 -0.00395
Si3 0.00097 0.00175 0.00176
S1 0.00037 -0.00025 -0.00059
S2 0.01916 0.00818 -0.03951
Ge1 0.00010 0.00035 0.00120
Ge2 0.03657 0.10736 -0.05927
Ge3 0.00033 -0.00042 0.00072
Se1 0.00011 -0.00058 0.00029
Se2 -0.00010 0.00010 0.00024

C2 moved by 0.00308 -0.01468 -0.00002; energy -53987.592059
C1 0.07373 -0.16382 0.15222
C2 -0.09853 0.35087 -0.31474
C3 -0.03623 0.00137 0.00768
C4 0.02979 -0.09158 0.03333
C5 0.00027 0.00001 -0.00001
C6 -0.00050 -0.00004 -0.00008
C7 0.01343 0.02107 -0.00811
C8 0.00001 0.00098 0.00058
C9 0.05340 -0.00326 0.01653
C10 0.00437 -0.00025 -0.00635
N1 -0.00035 -0.00002 0.00025
N2 -0.00177 -0.00020 0.00004
N3 0.00030 0.00028 -0.00035
N4 0.00012 -0.00017 0.00027
N5 -0.00136 -0.00048 0.00090
N6 -0.00014 -0.00008 0.00005
N7 -0.00020 -0.00020 0.00009
N8 0.00007 0.00022 -0.00006
N9 -0.00005 0.00120 -0.00026
N10 -0.00010 -0.00026 -0.00023
N11 0.00143 0.00069 -0.00061
N12 0.00011 0.00019 0.00020
N13 -0.00010 0.00077 -0.00038
N14 -0.00041 0.00009 -0.00065
N15 -0.00010 -0.00104 -0.00032
N16 0.00013 -0.00003 -0.00006
N17 -0.00012 -0.00011 0.00050
N18 -0.00007 0.00003 -0.00001
N19 -0.00006 -0.00081 0.00051
N20 0.02736 0.00754 0.01188
F1 0.00000 0.00019 0.00013
F2 -0.00013 -0.00059 -0.00071
F3 0.00013 0.00007 0.00022
F4 -0.00048 -0.00089 -0.00048
F5 -0.00002 -0.00020 -0.00008
F6 0.00013 0.00030 0.00006
F7 0.00210 0.00420 -0.00706
F8 -0.00103 -0.00302 -0.00289
F9 -0.00002 -0.00041 0.00009
F10 0.00031 0.00031 -0.00018
F11 -0.00621 0.00180 0.00324
F12 -0.00036 -0.00033 -0.00023
F13 0.00023 0.00012 0.00020
F14 -0.00014 -0.00001 0.00006
F15 0.00004 -0.00016 0.00017
F16 -0.00172 -0.00948 0.01170
F17 -0.00029 0.00001 -0.00015
F18 0.00008 -0.00031 -0.00006
F19 -0.00008 0.00014 0.00028
F20 -0.00029 0.00016 -0.00057
Si1 0.00000 -0.00066 -0.00056
Si2 0.00194 0.00212 0.00349
Si3 0.00038 0.00034 -0.00054
S1 0.00019 -0.00009 -0.00040
S2 -0.01975 -0.00841 0.03922
Ge1 0.00027 0.00040 -0.00006
Ge2 -0.03993 -0.10825 0.06177
Ge3 0.00053 0.00014 0.00011
Se1 0.00009 -0.00056 0.00028
Se2 -0.00039 0.00012 0.00016

C2 moved by -0.00025 -0.00010 0.01500; energy -53987.590371
C1 0.08286 -0.13451 0.29835
C2 -0.03644 0.31123 -0.58401
C3 -0.04171 -0.00588 0.00609
C4 -0.02878 -0.03154 0.12735
C5 0.00064 0.00029 -0.00006
C6 -0.00081 -0.00022 0.00022
C7 0.00026 -0.00676 -0.00595
C8 0.00047 0.00061 -0.00011
C9 0.05784 -0.00371 0.00577
C10 0.00661 0.00015 -0.00986
N1 -0.00014 0.00012 0.00010
N2 -0.00300 -0.00009 0.00099
N3 0.00020 0.00000 -0.00036
N4 -0.00098 0.00038 -0.00027
N5 -0.00139 -0.00049 0.00093
N6 0.00010 0.00003 0.00002
N7 -0.00046 -0.00021 0.00013
N8 -0.00009 0.00015 -0.00016
N9 -0.00004 0.00120 -0.00026
N10 -0.00008 -0.00026 -0.00013
N11 0.00149 0.00057 -0.00081
N12 0.00005 0.00024 0.00011
N13 -0.00020 0.00092 -0.00031
N14 0.00117 0.00076 0.00205
N15 -0.00010 -0.00101 -0.00034
N16 0.00013 -0.00003 -0.00007
N17 0.00009 -0.00032 0.00037
N18 -0.00006 0.00003 -0.00001
N19 0.00040 -0.00054 0.00010
N20 0.04813 0.00134 0.00822
F1 -0.00008 0.00027 0.00060
F2 -0.00011 -0.00041 0.00007
F3 0.00007 -0.00017 0.00099
F4 -0.00053 -0.00101 -0.00034
F5 -0.00004 -0.00018 0.00023
F6 0.00013 0.00043 0.00045
F7 -0.00704 -0.00604 0.00217
F8 -0.00033 0.00030 -0.00035
F9 0.00003 -0.00045 0.00105
F10 0.00015 0.00029 0.00030
F11 0.00638 0.00880 -0.00169
F12 -0.00038 -0.00016 0.00082
F13 0.00036 0.00026 0.00075
F14 -0.00019 -0.00003 0.00041
F15 -0.00031 0.00002 0.00072
F16 -0.00182 -0.00659 0.00186
F17 -0.00013 -0.00013 0.00049
F18 -0.00021 -0.00041 0.00021
F19 -0.00020 0.00028 0.00091
F20 -0.00004 -0.00011 -0.00017
Si1 -0.00016 -0.00090 -0.00256
Si2 0.00088 0.00157 0.00112
Si3 0.00117 -0.00002 -0.00329
S1 -0.00006 0.00010 -0.00015
S2 -0.03543 -0.04369 0.05122
Ge1 0.00048 0.00057 -0.00177
Ge2 -0.04896 -0.08464 0.09887
Ge3 0.00071 -0.00013 -0.00143
Se1 0.00005 -0.00047 0.00026
Se2 -0.00051 0.00018 0.00014

C2 moved by 0.00025 0.00010 -0.01500; energy -53987.590272
C1 -0.09830 0.15000 -0.31779
C2 0.05664 -0.32296 0.60372
C3 0.04127 0.00588 -0.00566
C4 0.02503 0.03200 -0.12771
C5 -0.00059 -0.00027 0.00012
C6 0.00016 0.00011 -0.00068
C7 0.00217 0.00680 0.00636
C8 -0.00072 0.00166 0.00175
C9 -0.05742 0.00372 -0.00635
C10 -0.00518 -0.00050 0.01378
N1 -0.00026 -0.00009 -0.00026
N2 0.00122 -0.00167 -0.00377
N3 0.00019 0.00038 0.00007
N4 0.00080 -0.00044 0.00029
N5 -0.00160 -0.00043 0.00084
N6 -0.00035 -0.00015 0.00000
N7 -0.00006 0.00005 -0.00007
N8 0.00038 0.00027 0.00004
N9 -0.00005 0.00118 -0.00021
N10 -0.00003 -0.00014 -0.00020
N11 0.00164 0.00048 -0.00060
N12 0.00008 0.00011 0.00018
N13 0.00006 0.00038 -0.00017
N14 -0.00121 -0.00037 -0.00154
N15 -0.00010 -0.00103 -0.00036
N16 0.00014 -0.00002 -0.00004
N17 -0.00035 -0.00040 0.00003
N18 -0.00010 0.00002 -0.00004
N19 -0.00036 -0.00114 -0.00013
N20 -0.04796 -0.00109 -0.01072
F1 0.00022 0.00024 -0.00079
F2 -0.00009 0.00021 0.00046
F3 0.00004 0.00031 -0.00103
F4 0.00079 0.00096 0.00015
F5 -0.00003 -0.00012 -0.00050
F6 0.00013 0.00021 -0.00066
F7 0.00632 0.00551 -0.00178
F8 0.00081 0.00029 0.00077
F9 -0.00009 -0.00034 -0.00149
F10 0.00060 0.00039 -0.00102
F11 -0.00683 -0.00935 0.00148
F12 -0.00013 -0.00011 -0.00151
F13 0.00007 0.00004 -0.00063
F14 -0.00005 -0.00003 -0.00056
F15 0.00015 -0.00068 -0.00071
F16 0.00190 0.00559 -0.00135
F17 -0.00053 0.00032 -0.00129
F18 0.00055 -0.00018 -0.00053
F19 0.00002 -0.00034 -0.00074
F20 0.00060 0.00035 0.00037
Si1 0.00007 -0.00080 0.00295
Si2 -0.00159 -0.00186 -0.00159
Si3 0.00022 0.00213 0.00457
S1 0.00062 -0.00045 -0.00084
S2 0.03540 0.04524 -0.05241
Ge1 -0.00011 0.00018 0.00290
Ge2 0.04551 0.08073 -0.09794
Ge3 0.00015 -0.00015 0.00225
Se1 0.00015 -0.00067 0.00030
Se2 0.00002 0.00004 0.00026

C3 moved by 0.01500 -0.00001 0.00000; energy -53987.580673
C1 0.12171 -0.02199 0.03130
C2 -0.04048 0.02701 -0.04093
C3 -1.89585 0.03483 0.07604
C4 0.07445 0.03512 -0.07338
C5 0.00043 0.00029 -0.00006
C6 -0.00069 -0.00025 0.00010
C7 0.41188 0.01487 -0.04133
C8 0.00035 0.00063 0.00006
C9 1.28358 -0.05712 -0.01376
C10 0.00235 0.00399 -0.01132
N1 0.00032 0.00009 0.00075
N2 -0.00007 -0.00220 0.00943
N3 -0.00014 -0.00029 -0.00003
N4 0.00002 -0.00002 0.00016
N5 -0.00175 -0.00050 0.00110
N6 -0.00004 -0.00002 -0.00007
N7 -0.00106 -0.00052 0.00113
N8 0.00005 0.00025 -0.00006
N9 -0.00003 0.00121 -0.00028
N10 -0.00010 -0.00016 0.00002
N11 0.00169 0.00045 -0.00101
N12 0.00008 0.00013 0.00001
N13 0.00008 0.00096 -0.00038
N14 -0.00023 0.00014 -0.00005
N15 -0.00011 -0.00103 -0.00032
N16 0.00013 -0.00003 -0.00006
N17 0.00029 -0.00008 0.00020
N18 -0.00007 0.00003 -0.00001
N19 -0.00014 -0.00100 0.00025
N20 0.00714 -0.01002 0.02144
F1 -0.00008 0.00030 0.00039
F2 -0.00011 -0.00035 0.00008
F3 0.00069 -0.00016 0.00145
F4 0.00047 -0.00034 -0.00059
F5 -0.00005 -0.00018 0.00009
F6 0.00012 0.00036 0.00030
F7 0.00078 -0.00036 -0.00153
F8 -0.00026 -0.00024 -0.00044
F9 0.00004 -0.00041 0.00085
F10 0.00021 0.00032 0.00015
F11 0.00037 0.00106 -0.00127
F12 -0.00025 -0.00008 0.00024
F13 0.00028 0.00026 0.00048
F14 -0.00017 -0.00003 0.00032
F15 0.00095 0.00056 0.00094
F16 -0.00093 0.00011 -0.00135
F17 -0.00021 -0.00003 0.00025
F18 -0.00011 -0.00036 0.00011
F19 -0.00049 0.00046 0.00168
F20 0.00024 0.00103 0.00020
Si1 0.00002 -0.00095 -0.00171
Si2 0.00036 0.00028 0.00123
Si3 -0.00189 -0.00086 -0.00681
S1 -0.00001 0.00007 -0.00021
S2 0.03659 -0.02371 0.04135
Ge1 0.00038 0.00050 -0.00134
Ge2 -0.00107 -0.00164 0.00642
Ge3 0.00057 -0.00006 -0.00066
Se1 0.00008 -0.00047 0.00028
Se2 -0.00028 0.00018 0.00011

C3 moved by -0.01500 0.00001 0.00000; energy -53987.581074
C1 -0.12582 0.02342 -0.03256
C2 0.04280 -0.02906 0.04319
C3 1.81534 -0.02471 -0.08350
C4 -0.07848 -0.03632 0.07693
C5 -0.00043 -0.00028 0.00013
C6 0.00008 0.00015 -0.00059
C7 -0.44833 -0.01731 0.04835
C8 -0.00064 0.00167 0.00164
C9 -1.15720 0.04955 0.01384
C10 -0.00106 -0.00447 0.01556
N1 -0.00076 -0.00009 -0.00089
N2 -0.00177 0.00047 -0.01263
N3 0.00054 0.00066 -0.00030
N4 -0.00018 -0.00006 -0.00015
N5 -0.00123 -0.00041 0.00065
N6 -0.00022 -0.00010 0.00009
N7 0.00060 0.00038 -0.00107
N8 0.00026 0.00019 -0.00005
N9 -0.00006 0.00116 -0.00019
N10 -0.00001 -0.00026 -0.00036
N11 0.00142 0.00059 -0.00040
N12 0.00005 0.00023 0.00029
N13 -0.00023 0.00034 -0.00011
N14 0.00017 0.00023 0.00052
N15 -0.00009 -0.00100 -0.00037
N16 0.00014 -0.00003 -0.00005
N17 -0.00054 -0.00068 0.00018
N18 -0.00010 0.00002 -0.00003
N19 0.00021 -0.00067 -0.00026
N20 -0.00757 0.01106 -0.02472
F1 0.00022 0.00020 -0.00062
F2 -0.00011 0.00017 0.00047
F3 -0.00063 0.00033 -0.00159
F4 -0.00020 0.00030 0.00042
F5 -0.00001 -0.00011 -0.00038
F6 0.00015 0.00026 -0.00054
F7 -0.00112 -0.00011 0.00154
F8 0.00071 0.00081 0.00089
F9 -0.00012 -0.00038 -0.00137
F10 0.00055 0.00036 -0.00091
F11 -0.00055 -0.00132 0.00121
F12 -0.00024 -0.00020 -0.00099
F13 0.00017 0.00005 -0.00038
F14 -0.00006 -0.00002 -0.00050
F15 -0.00116 -0.00128 -0.00100
F16 0.00088 -0.00055 0.00168
F17 -0.00047 0.00025 -0.00111
F18 0.00049 -0.00022 -0.00046
F19 0.00036 -0.00055 -0.00161
F20 0.00030 -0.00082 0.00001
Si1 -0.00012 -0.00075 0.00226
Si2 -0.00102 -0.00052 -0.00181
Si3 0.00339 0.00307 0.00850
S1 0.00059 -0.00043 -0.00079
S2 -0.03995 0.02501 -0.04334
Ge1 -0.00003 0.00024 0.00262
Ge2 0.00099 0.00243 -0.00752
Ge3 0.00026 -0.00022 0.00157
Se1 0.00013 -0.00068 0.00029
Se2 -0.00019 0.00004 0.00029

C3 moved by -0.00308 0.01468 0.00002; energy -53987.593337
C1 -0.02763 0.01121 -0.00655
C2 0.00803 -0.00767 0.00307
C3 0.40984 -0.11175 0.00751
C4 0.00869 -0.01025 0.00616
C5 -0.00008 -0.00006 0.00006
C6 -0.00023 0.00000 -0.00032
C7 -0.06904 0.05573 -0.01056
C8 -0.00026 0.00127 0.00104
C9 -0.31182 0.05111 0.00357
C10 0.00101 0.00009 0.00485
N1 -0.00032 -0.00010 -0.00138
N2 -0.00128 -0.00114 -0.00312
N3 0.00037 0.00156 0.00083
N4 -0.00009 -0.00004 -0.00001
N5 -0.00155 -0.00048 0.00086
N6 -0.00014 -0.00008 0.00002
N7 -0.00003 0.00008 -0.00074
N8 0.00017 0.00023 -0.00006
N9 -0.00005 0.00118 -0.00022
N10 -0.00005 -0.00021 -0.00018
N11 0.00161 0.00054 -0.00073
N12 0.00006 0.00017 0.00016
N13 -0.00016 0.00059 -0.00021
N14 -0.00003 0.00018 0.00024
N15 -0.00010 -0.00102 -0.00037
N16 0.00014 -0.00002 -0.00005
N17 -0.00038 -0.00016 0.00114
N18 -0.00009 0.00002 -0.00002
N19 0.00009 -0.00097 -0.00011
N20 -0.00089 0.00462 -0.00365
F1 0.00011 0.00025 -0.00025
F2 -0.00023 0.00000 0.00046
F3 -0.00005 0.00012 -0.00036
F4 -0.00047 0.00046 0.00012
F5 -0.00002 -0.00015 -0.00019
F6 0.00013 0.00030 -0.00022
F7 0.00007 -0.00013 -0.00039
F8 0.00021 0.00039 0.00046
F9 -0.00005 -0.00039 -0.00052
F10 0.00042 0.00035 -0.00050
F11 -0.00033 0.00093 -0.00042
F12 -0.00023 -0.00015 -0.00042
F13 0.00020 0.00013 -0.00007
F14 -0.00010 -0.00003 -0.00018
F15 -0.00021 -0.00047 -0.00019
F16 -0.00002 -0.00003 0.00032
F17 -0.00037 0.00014 -0.00059
F18 0.00026 -0.00027 -0.00024
F19 -0.00001 -0.00013 -0.00027
F20 0.00020 0.00033 0.00042
Si1 -0.00006 -0.00084 0.00077
Si2 -0.00007 -0.00028 -0.00110
Si3 0.00110 0.00143 0.00213
S1 0.00036 -0.00024 -0.00057
S2 -0.01750 0.00489 -0.00111
Ge1 0.00013 0.00033 0.00110
Ge2 0.00055 -0.00087 -0.00057
Ge3 0.00038 -0.00019 0.00062
Se1 0.00011 -0.00060 0.00029
Se2 -0.00025 0.00010 0.00023

C3 moved by 0.00308 -0.01468 -0.00002; energy -53987.593362
C1 0.02694 -0.01016 0.00731
C2 -0.00784 0.00700 -0.00265
C3 -0.40956 0.10700 -0.00712
C4 -0.00974 0.01098 -0.00656
C5 0.00012 0.00008 0.00000
C6 -0.00041 -0.00010 -0.00015
C7 0.07423 -0.05683 0.00975
C8 0.00000 0.00101 0.00062
C9 0.30844 -0.04555 -0.00363
C10 0.00042 -0.00028 -0.00151
N1 -0.00009 0.00012 0.00121
N2 -0.00050 -0.00069 0.00068
N3 0.00004 -0.00114 -0.00110
N4 -0.00005 -0.00005 0.00004
N5 -0.00144 -0.00044 0.00091
N6 -0.00011 -0.00004 0.00000
N7 -0.00048 -0.00023 0.00080
N8 0.00013 0.00021 -0.00005
N9 -0.00004 0.00120 -0.00025
N10 -0.00006 -0.00019 -0.00014
N11 0.00152 0.00051 -0.00068
N12 0.00007 0.00017 0.00012
N13 0.00001 0.00071 -0.00027
N14 -0.00007 0.00019 0.00020
N15 -0.00011 -0.00102 -0.00033
N16 0.00013 -0.00002 -0.00006
N17 0.00010 -0.00057 -0.00071
N18 -0.00008 0.00003 -0.00002
N19 -0.00004 -0.00071 0.00009
N20 0.00079 -0.00431 0.00182
F1 0.00003 0.00026 0.00004
F2 0.00003 -0.00018 0.00009
F3 0.00017 0.00002 0.00033
F4 0.00070 -0.00042 -0.00031
F5 -0.00005 -0.00014 -0.00009
F6 0.00013 0.00034 0.00000
F7 -0.00025 -0.00033 0.00022
F8 0.00027 0.00021 0.00001
F9 -0.00002 -0.00040 0.00005
F10 0.00033 0.00033 -0.00023
F11 0.00032 -0.00121 0.00035
F12 -0.00028 -0.00014 -0.00028
F13 0.00024 0.00018 0.00017
F14 -0.00013 -0.00003 0.00003
F15 0.00009 -0.00017 0.00020
F16 -0.00010 -0.00030 -0.00016
F17 -0.00030 0.00006 -0.00023
F18 0.00010 -0.00032 -0.00008
F19 -0.00017 0.00007 0.00046
F20 0.00038 -0.00014 -0.00023
Si1 -0.00003 -0.00087 -0.00032
Si2 -0.00066 -0.00001 0.00054
Si3 0.00021 0.00065 -0.00093
S1 0.00021 -0.00011 -0.00042
S2 0.01709 -0.00541 0.00165
Ge1 0.00024 0.00041 0.00008
Ge2 -0.00115 0.00134 0.00009
Ge3 0.00048 -0.00010 0.00022
Se1 0.00010 -0.00054 0.00028
Se2 -0.00024 0.00013 0.00017

C3 moved by -0.00025 -0.00010 0.01500; energy -53987.593706
C1 -0.00085 -0.00098 0.00701
C2 0.00275 -0.00817 0.00676
C3 0.11551 0.02424 -0.14177
C4 -0.04708 -0.00635 0.00445
C5 0.00006 0.00005 0.00000
C6 -0.00037 -0.00010 -0.00019
C7 -0.05837 -0.02210 0.09585
C8 -0.00009 0.00102 0.00073
C9 -0.02515 0.00291 0.03366
C10 0.00009 -0.00037 0.00319
N1 0.00062 -0.00083 0.00363
N2 -0.00098 -0.00078 -0.00222
N3 0.00019 0.00127 0.00082
N4 -0.00013 -0.00005 -0.00003
N5 -0.00163 -0.00053 0.00086
N6 -0.00014 -0.00005 0.00003
N7 -0.00110 -0.00063 0.00166
N8 0.00015 0.00018 -0.00006
N9 -0.00004 0.00122 -0.00026
N10 -0.00005 -0.00021 -0.00018
N11 0.00164 0.00047 -0.00083
N12 0.00006 0.00018 0.00014
N13 -0.00014 0.00066 -0.00023
N14 0.00003 0.00018 0.00026
N15 -0.00010 -0.00105 -0.00033
N16 0.00013 -0.00003 -0.00006
N17 -0.00021 0.00022 0.00101
N18 -0.00008 0.00002 -0.00002
N19 0.00010 -0.00085 -0.00003
N20 -0.00262 0.00247 -0.00146
F1 0.00005 0.00024 0.00000
F2 -0.00011 -0.00019 0.00008
F3 0.00001 0.00006 0.00002
F4 0.00014 -0.00037 -0.00017
F5 -0.00003 -0.00018 -0.00014
F6 0.00013 0.00033 -0.00004
F7 -0.00059 -0.00028 0.00075
F8 0.00012 0.00013 -0.00011
F9 -0.00003 -0.00040 -0.00009
F10 0.00035 0.00033 -0.00029
F11 -0.00068 -0.00179 0.00021
F12 -0.00025 -0.00018 -0.00039
F13 0.00024 0.00016 0.00014
F14 -0.00013 -0.00003 -0.00002
F15 -0.00018 -0.00034 0.00007
F16 0.00023 -0.00074 0.00057
F17 -0.00031 0.00007 -0.00030
F18 0.00016 -0.00028 -0.00014
F19 -0.00008 -0.00003 0.00006
F20 0.00010 0.00032 0.00004
Si1 -0.00006 -0.00082 -0.00014
Si2 -0.00011 0.00033 0.00063
Si3 0.00104 0.00109 0.00062
S1 0.00024 -0.00014 -0.00045
S2 0.01771 0.00791 -0.01116
Ge1 0.00022 0.00040 0.00031
Ge2 -0.00066 0.00285 -0.00331
Ge3 0.00041 -0.00002 0.00038
Se1 0.00011 -0.00054 0.00029
Se2 -0.00018 0.00012 0.00016

C3 moved by 0.00025 0.00010 -0.01500; energy -53987.593700
C1 -0.00004 0.00128 -0.00604
C2 -0.00268 0.00724 -0.00646
C3 -0.10584 -0.02483 0.14247
C4 0.04567 0.00696 -0.00489
C5 -0.00002 -0.00004 0.00006
C6 -0.00026 0.00000 -0.00028
C7 0.06254 0.02264 -0.09766
C8 -0.00017 0.00126 0.00094
C9 0.01400 -0.00259 -0.03321
C10 0.00134 0.00019 0.00020
N1 -0.00111 0.00089 -0.00394
N2 -0.00080 -0.00106 -0.00025
N3 0.00021 -0.00084 -0.00108
N4 -0.00002 -0.00003 0.00005
N5 -0.00137 -0.00038 0.00092
N6 -0.00012 -0.00007 -0.00001
N7 0.00068 0.00051 -0.00168
N8 0.00015 0.00026 -0.00005
N9 -0.00005 0.00116 -0.00021
N10 -0.00006 -0.00019 -0.00015
N11 0.00149 0.00058 -0.00059
N12 0.00006 0.00016 0.00014
N13 -0.00001 0.00065 -0.00024
N14 -0.00012 0.00019 0.00018
N15 -0.00010 -0.00098 -0.00036
N16 0.00014 -0.00002 -0.00005
N17 -0.00006 -0.00093 -0.00058
N18 -0.00009 0.00002 -0.00002
N19 -0.00004 -0.00083 0.00001
N20 0.00245 -0.00219 -0.00023
F1 0.00009 0.00027 -0.00021
F2 -0.00008 0.00000 0.00046
F3 0.00012 0.00008 -0.00006
F4 0.00011 0.00034 -0.00001
F5 -0.00004 -0.00012 -0.00015
F6 0.00013 0.00031 -0.00019
F7 0.00040 -0.00017 -0.00091
F8 0.00036 0.00046 0.00058
F9 -0.00004 -0.00038 -0.00038
F10 0.00041 0.00036 -0.00045
F11 0.00066 0.00154 -0.00028
F12 -0.00026 -0.00010 -0.00031
F13 0.00020 0.00015 -0.00004
F14 -0.00011 -0.00003 -0.00014
F15 0.00007 -0.00030 -0.00007
F16 -0.00034 0.00040 -0.00040
F17 -0.00036 0.00014 -0.00053
F18 0.00020 -0.00030 -0.00019
F19 -0.00010 -0.00002 0.00012
F20 0.00048 -0.00013 0.00017
Si1 -0.00003 -0.00088 0.00061
Si2 -0.00062 -0.00059 -0.00119
Si3 0.00026 0.00100 0.00060
S1 0.00033 -0.00021 -0.00054
S2 -0.01804 -0.00793 0.01193
Ge1 0.00014 0.00035 0.00088
Ge2 0.00011 -0.00239 0.00273
Ge3 0.00045 -0.00026 0.00046
Se1 0.00009 -0.00060 0.00027
Se2 -0.00031 0.00010 0.00024

C4 moved by 0.01500 -0.00001 0.00000; energy -53987.588239
C1 0.07004 -0.04040 0.08429
C2 0.37444 0.04815 -0.02048
C3 0.07586 0.02568 -0.04512
C4 -0.86586 -0.01665 -0.10158
C5 -0.00044 -0.00032 0.00011
C6 0.00006 0.00017 -0.00061
C7 0.14722 0.03540 -0.07832
C8 -0.00078 0.00158 0.00175
C9 -0.04019 0.00139 -0.00343
C10 0.01787 -0.00299 -0.00277
N1 -0.00006 0.00010 -0.00016
N2 -0.00644 -0.00067 -0.02303
N3 0.00006 0.00055 0.00033
N4 -0.00044 -0.00011 -0.00046
N5 -0.00139 -0.00044 0.00076
N6 -0.00026 -0.00007 0.00026
N7 -0.00019 -0.00006 0.00014
N8 0.00029 0.00004 -0.00010
N9 -0.00006 0.00121 -0.00023
N10 0.00004 -0.00031 -0.00048
N11 0.00148 0.00039 -0.00067
N12 0.00002 0.00030 0.00034
N13 -0.00004 0.00083 -0.00002
N14 0.00081 0.00020 0.00079
N15 -0.00010 -0.00107 -0.00033
N16 0.00014 -0.00003 -0.00005
N17 0.00004 -0.00116 -0.00064
N18 -0.00009 0.00002 -0.00003
N19 0.00016 -0.00052 -0.00016
N20 0.20736 -0.05970 0.19738
F1 0.00025 0.00017 -0.00061
F2 -0.00023 -0.00029 -0.00039
F3 -0.00121 0.00040 -0.00199
F4 -0.00010 -0.00010 0.00006
F5 0.00003 -0.00021 -0.00049
F6 0.00017 0.00027 -0.00053
F7 -0.00490 -0.00105 0.00684
F8 -0.00045 -0.00140 -0.00102
F9 -0.00014 -0.00039 -0.00150
F10 0.00054 0.00033 -0.00094
F11 -0.00879 -0.00424 0.00053
F12 -0.00024 -0.00037 -0.00138
F13 0.00021 0.00003 -0.00030
F14 -0.00006 -0.00001 -0.00053
F15 -0.00246 -0.00174 -0.00164
F16 0.00282 -0.00450 0.00486
F17 -0.00045 0.00022 -0.00112
F18 0.00058 -0.00014 -0.00054
F19 0.00080 -0.00061 -0.00237
F20 -0.00009 0.00009 -0.00018
Si1 -0.00027 -0.00068 0.00220
Si2 0.00152 0.00074 0.00140
Si3 0.00561 0.00237 0.01176
S1 0.00062 -0.00044 -0.00081
S2 0.00382 0.00349 -0.00255
Ge1 -0.00001 0.00023 0.00276
Ge2 0.02268 0.01684 -0.02153
Ge3 0.00016 0.00015 0.00196
Se1 0.00017 -0.00068 0.00031
Se2 -0.00005 0.00003 0.00022

C4 moved by -0.01500 0.00001 0.00000; energy -53987.588049
C1 -0.07318 0.04146 -0.08548
C2 -0.41924 -0.05375 0.01923
C3 -0.07697 -0.02535 0.04473
C4 0.90520 0.02428 0.09615
C5 0.00047 0.00033 -0.00004
C6 -0.00070 -0.00027 0.00014
C7 -0.14450 -0.03260 0.07404
C8 0.00051 0.00071 -0.00007
C9 0.04192 -0.00161 0.00328
C10 -0.01589 0.00282 0.00593
N1 -0.00035 -0.00008 0.00001
N2 0.00449 -0.00117 0.02097
N3 0.00035 -0.00016 -0.00062
N4 0.00029 0.00003 0.00049
N5 -0.00160 -0.00048 0.00101
N6 0.00000 -0.00005 -0.00024
N7 -0.00032 -0.00010 -0.00008
N8 0.00001 0.00040 -0.00001
N9 -0.00003 0.00117 -0.00024
N10 -0.00015 -0.00009 0.00016
N11 0.00165 0.00067 -0.00074
N12 0.00011 0.00005 -0.00006
N13 -0.00010 0.00047 -0.00047
N14 -0.00091 0.00016 -0.00036
N15 -0.00011 -0.00097 -0.00037
N16 0.00013 -0.00002 -0.00006
N17 -0.00030 0.00041 0.00103
N18 -0.00007 0.00003 -0.00002
N19 -0.00010 -0.00116 0.00015
N20 -0.20171 0.05477 -0.18659
F1 -0.00011 0.00034 0.00039
F2 0.00004 0.00011 0.00094
F3 0.00134 -0.00026 0.00195
F4 0.00036 0.00008 -0.00023
F5 -0.00009 -0.00008 0.00020
F6 0.00009 0.00036 0.00031
F7 0.00476 0.00065 -0.00702
F8 0.00095 0.00202 0.00153
F9 0.00007 -0.00039 0.00102
F10 0.00022 0.00035 0.00020
F11 0.00873 0.00396 -0.00063
F12 -0.00027 0.00009 0.00067
F13 0.00022 0.00028 0.00040
F14 -0.00017 -0.00005 0.00036
F15 0.00235 0.00110 0.00162
F16 -0.00294 0.00428 -0.00479
F17 -0.00022 -0.00002 0.00028
F18 -0.00022 -0.00044 0.00021
F19 -0.00098 0.00056 0.00256
F20 0.00067 0.00010 0.00040
Si1 0.00018 -0.00103 -0.00171
Si2 -0.00228 -0.00102 -0.00203
Si3 -0.00437 -0.00030 -0.01053
S1 -0.00005 0.00008 -0.00019
S2 -0.00418 -0.00371 0.00316
Ge1 0.00037 0.00051 -0.00156
Ge2 -0.02364 -0.01674 0.02125
Ge3 0.00070 -0.00044 -0.00110
Se1 0.00004 -0.00046 0.00026
Se2 -0.00044 0.00019 0.00018

C4 moved by -0.00308 0.01468 0.00002; energy -53987.592129
C1 -0.01685 -0.00413 -0.01451
C2 -0.05086 0.08734 -0.02570
C3 0.01886 -0.00854 0.00343
C4 0.15751 -0.32917 0.30792
C5 0.00039 0.00033 -0.00005
C6 -0.00065 -0.00027 0.00009
C7 0.01576 0.13845 -0.09765
C8 0.00045 0.00073 0.00000
C9 -0.01721 -0.00154 -0.00589
C10 -0.00198 0.02491 -0.01306
N1 -0.00029 0.00000 0.00006
N2 -0.00557 -0.00869 0.01598
N3 0.00086 0.00027 -0.00081
N4 -0.00009 0.00006 0.00032
N5 -0.00151 -0.00048 0.00084
N6 0.00008 -0.00011 -0.00020
N7 -0.00031 0.00000 -0.00008
N8 -0.00003 0.00022 0.00011
N9 -0.00002 0.00118 -0.00025
N10 -0.00019 -0.00018 0.00033
N11 0.00155 0.00032 -0.00092
N12 0.00008 0.00007 -0.00016
N13 -0.00006 0.00050 -0.00043
N14 -0.00032 0.00023 0.00010
N15 -0.00011 -0.00097 -0.00036
N16 0.00013 -0.00003 -0.00006
N17 -0.00046 0.00015 0.00115
N18 -0.00007 0.00003 -0.00002
N19 0.00003 -0.00115 -0.00035
N20 -0.09889 0.09272 -0.13441
F1 -0.00007 0.00031 0.00028
F2 -0.00018 0.00001 0.00070
F3 0.00086 -0.00046 0.00186
F4 0.00023 -0.00016 -0.00001
F5 -0.00010 -0.00008 0.00015
F6 0.00013 0.00033 0.00026
F7 0.00401 0.00008 -0.00532
F8 0.00024 0.00087 0.00054
F9 0.00005 -0.00039 0.00090
F10 0.00023 0.00034 0.00015
F11 0.00783 0.00537 -0.00098
F12 -0.00022 0.00011 0.00048
F13 0.00026 0.00025 0.00037
F14 -0.00017 -0.00005 0.00033
F15 0.00139 0.00195 0.00174
F16 -0.00401 0.00112 -0.00254
F17 -0.00022 -0.00002 0.00020
F18 -0.00018 -0.00043 0.00017
F19 -0.00056 0.00088 0.00115
F20 0.00029 0.00045 0.00027
Si1 0.00003 -0.00092 -0.00144
Si2 -0.00035 -0.00074 -0.00108
Si3 -0.00039 -0.00312 -0.01023
S1 -0.00002 0.00006 -0.00021
S2 -0.01768 0.00995 -0.03373
Ge1 0.00037 0.00051 -0.00136
Ge2 0.00767 -0.00777 0.01232
Ge3 0.00064 -0.00040 -0.00086
Se1 0.00005 -0.00047 0.00026
Se2 -0.00032 0.00019 0.00019

C4 moved by 0.00308 -0.01468 -0.00002; energy -53987.592110
C1 0.01608 0.00367 0.01565
C2 0.05284 -0.08797 0.02574
C3 -0.01942 0.00851 -0.00315
C4 -0.16561 0.32957 -0.31006
C5 -0.00034 -0.00031 0.00010
C6 0.00000 0.00015 -0.00055
C7 -0.01163 -0.13807 0.09353
C8 -0.00069 0.00154 0.00164
C9 0.01728 0.00124 0.00544
C10 0.00391 -0.02487 0.01655
N1 -0.00012 0.00003 -0.00023
N2 0.00365 0.00690 -0.01778
N3 -0.00045 0.00012 0.00051
N4 -0.00006 -0.00013 -0.00029
N5 -0.00149 -0.00044 0.00093
N6 -0.00033 -0.00001 0.00022
N7 -0.00022 -0.00016 0.00015
N8 0.00033 0.00022 -0.00022
N9 -0.00007 0.00121 -0.00022
N10 0.00008 -0.00022 -0.00065
N11 0.00158 0.00073 -0.00050
N12 0.00005 0.00027 0.00043
N13 -0.00008 0.00079 -0.00004
N14 0.00023 0.00014 0.00034
N15 -0.00009 -0.00107 -0.00033
N16 0.00014 -0.00002 -0.00005
N17 0.00019 -0.00087 -0.00074
N18 -0.00010 0.00002 -0.00002
N19 0.00001 -0.00054 0.00031
N20 0.10216 -0.09142 0.13827
F1 0.00021 0.00020 -0.00048
F2 -0.00002 -0.00021 -0.00015
F3 -0.00071 0.00058 -0.00184
F4 0.00002 0.00011 -0.00018
F5 0.00003 -0.00021 -0.00043
F6 0.00013 0.00031 -0.00047
F7 -0.00417 -0.00056 0.00520
F8 0.00022 -0.00030 -0.00010
F9 -0.00011 -0.00039 -0.00133
F10 0.00052 0.00034 -0.00086
F11 -0.00792 -0.00571 0.00082
F12 -0.00029 -0.00038 -0.00115
F13 0.00018 0.00006 -0.00025
F14 -0.00007 -0.00001 -0.00047
F15 -0.00150 -0.00255 -0.00172
F16 0.00388 -0.00147 0.00268
F17 -0.00045 0.00022 -0.00100
F18 0.00052 -0.00016 -0.00049
F19 0.00037 -0.00091 -0.00090
F20 0.00027 -0.00023 -0.00007
Si1 -0.00012 -0.00079 0.00183
Si2 -0.00034 0.00050 0.00057
Si3 0.00164 0.00508 0.01121
S1 0.00058 -0.00040 -0.00077
S2 0.01747 -0.01020 0.03332
Ge1 0.00000 0.00025 0.00247
Ge2 -0.00836 0.00837 -0.01264
Ge3 0.00023 0.00012 0.00166
Se1 0.00016 -0.00067 0.00030
Se2 -0.00017 0.00003 0.00021

C4 moved by -0.00025 -0.00010 0.01500; energy -53987.588561
C1 0.00156 0.00308 -0.01174
C2 0.01097 -0.03279 0.12846
C3 -0.07675 -0.00954 0.00435
C4 -0.10163 0.29597 -0.82865
C5 -0.00110 -0.00092 0.00024
C6 0.00065 0.00056 -0.00119
C7 -0.08020 -0.11019 0.28723
C8 -0.00181 0.00234 0.00324
C9 0.05480 -0.00778 0.00962
C10 0.02617 -0.03264 0.14070
N1 -0.00023 0.00007 -0.00042
N2 -0.00274 -0.00021 -0.05538
N3 -0.00004 0.00035 0.00110
N4 0.00012 -0.00055 -0.00072
N5 -0.00141 -0.00031 0.00098
N6 -0.00059 -0.00026 0.00044
N7 -0.00006 -0.00016 0.00011
N8 0.00060 0.00011 -0.00022
N9 -0.00010 0.00124 -0.00020
N10 0.00006 -0.00033 -0.00088
N11 0.00150 0.00058 -0.00067
N12 0.00005 0.00033 0.00065
N13 0.00007 0.00101 -0.00019
N14 0.00031 0.00067 0.00116
N15 -0.00008 -0.00116 -0.00031
N16 0.00014 -0.00003 -0.00004
N17 0.00028 -0.00105 -0.00144
N18 -0.00012 0.00001 -0.00003
N19 -0.00029 -0.00125 0.00012
N20 0.15135 -0.08563 0.26711
F1 0.00046 0.00001 -0.00136
F2 0.00012 -0.00038 -0.00079
F3 -0.00224 0.00116 -0.00596
F4 0.00029 0.00065 -0.00020
F5 0.00014 -0.00033 -0.00103
F6 0.00018 0.00018 -0.00122
F7 -0.00944 -0.00060 0.01401
F8 0.00015 -0.00039 0.00034
F9 -0.00029 -0.00039 -0.00351
F10 0.00082 0.00034 -0.00187
F11 -0.00630 -0.00596 0.00335
F12 -0.00028 -0.00082 -0.00292
F13 0.00010 -0.00022 -0.00104
F14 0.00003 0.00002 -0.00126
F15 -0.00337 -0.00405 -0.00295
F16 0.00549 -0.00249 0.00581
F17 -0.00069 0.00043 -0.00227
F18 0.00122 0.00010 -0.00114
F19 0.00118 -0.00216 -0.00557
F20 0.00049 -0.00084 -0.00045
Si1 -0.00028 -0.00031 0.00549
Si2 -0.00082 0.00136 0.00123
Si3 0.00942 0.01111 0.02883
S1 0.00117 -0.00086 -0.00131
S2 0.03211 -0.02816 0.05043
Ge1 -0.00037 -0.00003 0.00626
Ge2 -0.01076 0.01150 -0.02930
Ge3 -0.00023 0.00064 0.00438
Se1 0.00026 -0.00087 0.00034
Se2 0.00003 -0.00011 0.00024

C4 moved by 0.00025 0.00010 -0.01500; energy -53987.588541
C1 -0.00233 -0.00259 0.01316
C2 -0.00705 0.03179 -0.12779
C3 0.07652 0.00983 -0.00394
C4 0.06563 -0.30184 0.83280
C5 0.00114 0.00093 -0.00018
C6 -0.00129 -0.00066 0.00072
C7 0.09606 0.12620 -0.31170
C8 0.00155 -0.00006 -0.00158
C9 -0.05482 0.00770 -0.00983
C10 -0.02320 0.03117 -0.13428
N1 -0.00018 -0.00004 0.00025
N2 0.00077 -0.00155 0.05306
N3 0.00046 0.00005 -0.00140
N4 -0.00027 0.00048 0.00075
N5 -0.00158 -0.00061 0.00078
N6 0.00032 0.00015 -0.00040
N7 -0.00045 0.00000 -0.00006
N8 -0.00028 0.00033 0.00009
N9 0.00001 0.00113 -0.00027
N10 -0.00017 -0.00008 0.00055
N11 0.00162 0.00047 -0.00074
N12 0.00009 0.00002 -0.00037
N13 -0.00022 0.00031 -0.00029
N14 -0.00038 -0.00031 -0.00069
N15 -0.00012 -0.00087 -0.00039
N16 0.00012 -0.00003 -0.00006
N17 -0.00056 0.00028 0.00184
N18 -0.00004 0.00004 0.00000
N19 0.00035 -0.00044 -0.00013
N20 -0.13419 0.07658 -0.25212
F1 -0.00032 0.00050 0.00116
F2 -0.00034 0.00020 0.00133
F3 0.00236 -0.00101 0.00592
F4 -0.00003 -0.00068 0.00001
F5 -0.00021 0.00004 0.00075
F6 0.00009 0.00045 0.00101
F7 0.00920 0.00018 -0.01402
F8 0.00032 0.00096 0.00009
F9 0.00022 -0.00040 0.00305
F10 -0.00007 0.00034 0.00115
F11 0.00609 0.00556 -0.00347
F12 -0.00022 0.00054 0.00222
F13 0.00034 0.00053 0.00116
F14 -0.00026 -0.00008 0.00111
F15 0.00326 0.00341 0.00296
F16 -0.00552 0.00213 -0.00557
F17 0.00002 -0.00022 0.00145
F18 -0.00086 -0.00068 0.00081
F19 -0.00135 0.00210 0.00577
F20 0.00007 0.00106 0.00065
Si1 0.00019 -0.00140 -0.00505
Si2 0.00012 -0.00163 -0.00173
Si3 -0.00813 -0.00898 -0.02758
S1 -0.00060 0.00051 0.00032
S2 -0.03316 0.02941 -0.05141
Ge1 0.00073 0.00078 -0.00509
Ge2 0.01014 -0.01111 0.02837
Ge3 0.00109 -0.00092 -0.00355
Se1 -0.00005 -0.00027 0.00022
Se2 -0.00052 0.00033 0.00015

C5 moved by 0.01500 -0.00001 0.00000; energy -53987.590367
C1 0.00038 0.00043 0.00012
C2 0.00016 -0.00058 0.00070
C3 0.00050 -0.00005 0.00023
C4 -0.00081 0.00070 -0.00135
C5 -0.59095 -0.26037 0.23538
C6 0.35759 0.23334 -0.12304
C7 0.00011 0.00014 0.00011
C8 0.09245 -0.03371 -0.02565
C9 -0.00044 -0.00013 -0.00009
C10 0.00115 0.00022 -0.00173
N1 -0.00100 -0.00062 0.00105
N2 -0.00070 -0.00087 0.00197
N3 0.00020 0.00019 -0.00016
N4 -0.00008 -0.00003 0.00000
N5 -0.00183 -0.00061 0.00100
N6 -0.00012 -0.00005 0.00000
N7 0.00057 0.00069 -0.00146
N8 0.00012 0.00021 -0.00006
N9 0.00037 0.00008 -0.00054
N10 -0.00007 -0.00021 -0.00011
N11 0.00197 0.00053 -0.00068
N12 0.00008 0.00018 0.00010
N13 -0.00007 0.00066 -0.00026
N14 -0.00003 0.00020 0.00022
N15 -0.00015 -0.00095 -0.00022
N16 0.00003 -0.00013 -0.00003
N17 -0.00014 -0.00037 0.00020
N18 0.00011 0.00032 -0.00030
N19 0.00003 -0.00085 0.00002
N20 -0.00004 -0.00018 0.00158
F1 -0.00006 0.00011 0.00049
F2 -0.00013 0.00027 0.00054
F3 0.00017 -0.00006 0.00105
F4 0.00018 0.00009 0.00025
F5 0.00075 0.00351 -0.00169
F6 0.00026 0.00024 0.00006
F7 -0.00032 -0.00020 0.00057
F8 0.00031 0.00042 0.00052
F9 -0.00139 -0.00192 -0.00063
F10 0.00086 0.00055 -0.00335
F11 -0.00005 -0.00014 0.00031
F12 0.00256 0.00371 0.00008
F13 0.00051 0.00010 0.00043
F14 0.00137 -0.00356 -0.00158
F15 0.00000 -0.00023 0.00071
F16 0.00000 -0.00040 0.00050
F17 0.00104 -0.00167 0.00205
F18 0.01914 0.06470 -0.00239
F19 -0.00039 0.00006 0.00130
F20 0.00030 0.00040 0.00017
Si1 -0.00076 -0.00022 -0.00097
Si2 -0.00059 -0.00104 -0.00138
Si3 0.00053 0.00064 -0.00386
S1 -0.01446 -0.00691 -0.00771
S2 -0.00028 -0.00020 0.00001
Ge1 0.02199 0.01095 -0.01104
Ge2 0.00002 0.00056 -0.00186
Ge3 -0.00994 -0.02121 0.00307
Se1 0.00731 0.01950 -0.00080
Se2 0.11172 -0.00622 -0.06187

C5 moved by -0.01500 0.00001 0.00000; energy -53987.590423
C1 -0.00075 -0.00015 0.00069
C2 -0.00017 -0.00014 -0.00053
C3 -0.00035 -0.00003 0.00013
C4 0.00010 0.00014 0.00090
C5 0.57955 0.23446 -0.23388
C6 -0.34064 -0.21196 0.11354
C7 0.00162 0.00015 -0.00030
C8 -0.09287 0.03878 0.02885
C9 0.00025 -0.00006 -0.00027
C10 0.00029 -0.00040 0.00497
N1 0.00055 0.00062 -0.00123
N2 -0.00108 -0.00096 -0.00434
N3 0.00019 0.00020 -0.00013
N4 -0.00007 -0.00005 0.00003
N5 -0.00117 -0.00030 0.00077
N6 -0.00013 -0.00007 0.00002
N7 -0.00113 -0.00082 0.00159
N8 0.00018 0.00022 -0.00005
N9 -0.00046 0.00226 0.00008
N10 -0.00004 -0.00019 -0.00020
N11 0.00116 0.00052 -0.00074
N12 0.00004 0.00016 0.00018
N13 -0.00008 0.00064 -0.00022
N14 -0.00006 0.00017 0.00022
N15 -0.00004 -0.00107 -0.00047
N16 0.00024 0.00009 -0.00008
N17 -0.00012 -0.00037 0.00019
N18 -0.00028 -0.00027 0.00026
N19 0.00003 -0.00083 -0.00003
N20 -0.00008 0.00053 -0.00336
F1 0.00019 0.00040 -0.00070
F2 -0.00007 -0.00046 0.00000
F3 -0.00003 0.00019 -0.00106
F4 0.00007 -0.00012 -0.00043
F5 -0.00083 -0.00373 0.00138
F6 -0.00001 0.00041 -0.00027
F7 0.00012 -0.00026 -0.00072
F8 0.00016 0.00016 -0.00006
F9 0.00133 0.00110 0.00008
F10 -0.00004 0.00010 0.00265
F11 0.00002 -0.00011 -0.00039
F12 -0.00308 -0.00395 -0.00073
F13 -0.00008 0.00021 -0.00032
F14 -0.00168 0.00348 0.00145
F15 -0.00011 -0.00041 -0.00069
F16 -0.00011 0.00004 -0.00032
F17 -0.00171 0.00188 -0.00288
F18 -0.01862 -0.06627 0.00237
F19 0.00021 -0.00011 -0.00109
F20 0.00026 -0.00018 0.00003
Si1 0.00070 -0.00152 0.00140
Si2 -0.00011 0.00078 0.00083
Si3 0.00076 0.00143 0.00496
S1 0.01473 0.00678 0.00656
S2 -0.00027 0.00002 0.00058
Ge1 -0.02127 -0.01007 0.01134
Ge2 -0.00055 -0.00004 0.00127
Ge3 0.01077 0.02086 -0.00223
Se1 -0.00684 -0.02018 0.00124
Se2 -0.11855 0.00832 0.06914

C5 moved by -0.00308 0.01468 0.00002; energy -53987.590149
C1 -0.00032 0.00004 0.00033
C2 0.00008 -0.00029 0.00023
C3 0.00025 -0.00005 0.00022
C4 -0.00057 0.00061 -0.00089
C5 -0.12341 -0.65261 -0.11902
C6 0.14557 0.19323 -0.05123
C7 0.00095 0.00002 -0.00010
C8 -0.01176 0.26029 0.07398
C9 -0.00022 -0.00012 -0.00011
C10 0.00095 0.00007 -0.00016
N1 0.00064 0.00097 -0.00070
N2 -0.00073 -0.00092 0.00062
N3 0.00022 0.00020 -0.00014
N4 -0.00007 -0.00003 0.00000
N5 -0.00155 -0.00050 0.00080
N6 -0.00014 -0.00004 0.00000
N7 -0.00033 -0.00176 0.00007
N8 0.00015 0.00020 -0.00006
N9 -0.00058 0.00043 0.00091
N10 -0.00007 -0.00027 -0.00011
N11 0.00161 0.00040 -0.00054
N12 0.00010 0.00023 0.00011
N13 -0.00007 0.00064 -0.00022
N14 -0.00004 0.00019 0.00023
N15 0.00013 -0.00017 -0.00046
N16 0.00009 -0.00028 0.00010
N17 -0.00015 -0.00038 0.00020
N18 0.00029 0.00048 -0.00036
N19 0.00002 -0.00082 -0.00004
N20 -0.00013 0.00008 0.00034
F1 0.00006 0.00039 -0.00047
F2 -0.00026 0.00056 0.00210
F3 0.00005 -0.00031 0.00123
F4 -0.00005 -0.00015 0.00070
F5 -0.00193 0.00267 -0.00024
F6 -0.00019 0.00139 -0.00026
F7 -0.00020 -0.00017 0.00027
F8 0.00046 0.00068 0.00100
F9 0.00026 -0.00238 0.00027
F10 -0.00291 -0.00483 0.00103
F11 0.00005 0.00004 0.00030
F12 -0.00105 0.00061 0.00293
F13 -0.00012 0.00019 -0.00023
F14 -0.00121 -0.00118 -0.00036
F15 -0.00011 -0.00052 0.00043
F16 -0.00003 -0.00018 0.00030
F17 -0.00185 0.00152 -0.00404
F18 0.03463 0.04949 0.00084
F19 -0.00014 -0.00035 0.00091
F20 0.00019 0.00066 0.00061
Si1 0.00124 -0.00202 0.00242
Si2 -0.00018 -0.00164 -0.00390
Si3 0.00049 0.00182 -0.00275
S1 -0.01860 0.02358 0.03859
S2 -0.00025 0.00009 0.00052
Ge1 -0.00802 0.00776 0.00896
Ge2 -0.00029 0.00005 -0.00123
Ge3 0.00621 0.01626 0.00264
Se1 0.01842 0.05252 0.01436
Se2 -0.03555 0.05365 0.02908

C5 moved by 0.00308 -0.01468 -0.00002; energy -53987.590014
C1 -0.00006 0.00023 0.00050
C2 -0.00010 -0.00043 -0.00007
C3 -0.00012 -0.00003 0.00014
C4 -0.00012 0.00023 0.00047
C5 0.12007 0.67943 0.13422
C6 -0.13848 -0.19161 0.04846
C7 0.00079 0.00028 -0.00010
C8 0.00826 -0.28459 -0.08507
C9 0.00004 -0.00007 -0.00025
C10 0.00047 -0.00026 0.00349
N1 -0.00106 -0.00094 0.00055
N2 -0.00106 -0.00091 -0.00306
N3 0.00018 0.00018 -0.00014
N4 -0.00008 -0.00005 0.00003
N5 -0.00144 -0.00041 0.00097
N6 -0.00012 -0.00008 0.00001
N7 -0.00017 0.00160 -0.00001
N8 0.00015 0.00024 -0.00005
N9 0.00048 0.00196 -0.00139
N10 -0.00004 -0.00013 -0.00021
N11 0.00151 0.00065 -0.00088
N12 0.00003 0.00012 0.00018
N13 -0.00008 0.00066 -0.00026
N14 -0.00005 0.00018 0.00021
N15 -0.00031 -0.00187 -0.00024
N16 0.00019 0.00023 -0.00021
N17 -0.00011 -0.00035 0.00019
N18 -0.00046 -0.00044 0.00033
N19 0.00003 -0.00086 0.00003
N20 0.00003 0.00028 -0.00219
F1 0.00007 0.00011 0.00028
F2 0.00006 -0.00077 -0.00157
F3 0.00007 0.00045 -0.00128
F4 0.00030 0.00011 -0.00089
F5 0.00189 -0.00296 -0.00011
F6 0.00045 -0.00077 0.00006
F7 0.00002 -0.00029 -0.00045
F8 0.00001 -0.00010 -0.00056
F9 -0.00031 0.00169 -0.00079
F10 0.00363 0.00552 -0.00170
F11 -0.00008 -0.00028 -0.00039
F12 0.00061 -0.00082 -0.00356
F13 0.00056 0.00012 0.00036
F14 0.00100 0.00121 0.00026
F15 -0.00001 -0.00011 -0.00043
F16 -0.00009 -0.00017 -0.00014
F17 0.00121 -0.00134 0.00328
F18 -0.03589 -0.05231 -0.00115
F19 -0.00004 0.00030 -0.00074
F20 0.00038 -0.00046 -0.00040
Si1 -0.00134 0.00035 -0.00208
Si2 -0.00053 0.00141 0.00340
Si3 0.00081 0.00023 0.00398
S1 0.01997 -0.02429 -0.04077
S2 -0.00031 -0.00026 0.00007
Ge1 0.00851 -0.00738 -0.00821
Ge2 -0.00025 0.00045 0.00068
Ge3 -0.00571 -0.01622 -0.00118
Se1 -0.01745 -0.05297 -0.01377
Se2 0.03412 -0.05370 -0.02784

C5 moved by -0.00025 -0.00010 0.01500; energy -53987.592088
C1 -0.00020 0.00008 0.00047
C2 -0.00004 -0.00033 -0.00001
C3 -0.00003 -0.00003 0.00015
C4 -0.00027 0.00036 0.00001
C5 0.24848 -0.06995 -0.35697
C6 -0.12411 -0.08359 0.11829
C7 0.00090 0.00015 -0.00008
C8 -0.00644 0.11127 0.13905
C9 -0.00001 -0.00009 -0.00021
C10 0.00065 -0.00015 0.00220
N1 0.00090 0.00036 -0.00061
N2 -0.00090 -0.00092 -0.00172
N3 0.00020 0.00019 -0.00014
N4 -0.00007 -0.00004 0.00002
N5 -0.00138 -0.00028 0.00071
N6 -0.00013 -0.00006 0.00001
N7 -0.00204 -0.00018 -0.00058
N8 0.00016 0.00022 -0.00005
N9 -0.00097 0.00130 0.00034
N10 -0.00005 -0.00020 -0.00017
N11 0.00140 0.00052 -0.00067
N12 0.00006 0.00017 0.00015
N13 -0.00008 0.00065 -0.00023
N14 -0.00005 0.00018 0.00022
N15 0.00121 -0.00059 -0.00016
N16 0.00017 0.00002 -0.00012
N17 -0.00013 -0.00037 0.00019
N18 -0.00027 0.00001 -0.00007
N19 0.00003 -0.00084 -0.00002
N20 -0.00006 0.00023 -0.00132
F1 0.00009 0.00035 -0.00037
F2 -0.00001 -0.00016 0.00051
F3 0.00011 0.00007 -0.00014
F4 0.00012 -0.00009 -0.00007
F5 -0.00231 -0.00261 0.00096
F6 -0.00002 0.00065 -0.00013
F7 -0.00006 -0.00023 -0.00019
F8 0.00027 0.00032 0.00025
F9 0.00033 -0.00073 0.00194
F10 -0.00284 -0.00178 0.00201
F11 0.00000 -0.00010 -0.00009
F12 -0.00169 -0.00037 0.00078
F13 -0.00003 0.00021 -0.00009
F14 -0.00064 0.00192 0.00049
F15 -0.00005 -0.00034 -0.00006
F16 -0.00007 -0.00013 0.00002
F17 -0.00063 -0.00037 0.00036
F18 -0.01343 -0.02584 -0.01448
F19 0.00007 -0.00008 -0.00016
F20 0.00029 0.00012 0.00020
Si1 0.00093 -0.00177 0.00149
Si2 -0.00043 -0.00005 -0.00056
Si3 0.00044 0.00115 0.00118
S1 -0.01515 0.02812 0.01009
S2 -0.00029 -0.00005 0.00037
Ge1 -0.01870 -0.00321 0.00911
Ge2 -0.00032 0.00016 -0.00002
Ge3 0.01153 0.01912 0.00135
Se1 -0.00095 0.01272 -0.00072
Se2 -0.07345 0.01495 0.08730

C5 moved by 0.00025 0.00010 -0.01500; energy -53987.592123
C1 -0.00018 0.00020 0.00034
C2 0.00003 -0.00039 0.00019
C3 0.00018 -0.00005 0.00021
C4 -0.00044 0.00049 -0.00047
C5 -0.24325 0.07133 0.34987
C6 0.12384 0.08428 -0.11542
C7 0.00083 0.00014 -0.00011
C8 0.00564 -0.11266 -0.13641
C9 -0.00017 -0.00011 -0.00015
C10 0.00079 -0.00003 0.00100
N1 -0.00134 -0.00035 0.00044
N2 -0.00088 -0.00090 -0.00062
N3 0.00020 0.00019 -0.00014
N4 -0.00008 -0.00004 0.00001
N5 -0.00159 -0.00064 0.00105
N6 -0.00013 -0.00006 0.00001
N7 0.00149 0.00005 0.00070
N8 0.00015 0.00022 -0.00006
N9 0.00087 0.00104 -0.00081
N10 -0.00006 -0.00021 -0.00015
N11 0.00171 0.00054 -0.00074
N12 0.00007 0.00018 0.00014
N13 -0.00007 0.00066 -0.00024
N14 -0.00004 0.00018 0.00022
N15 -0.00140 -0.00141 -0.00054
N16 0.00010 -0.00007 0.00001
N17 -0.00013 -0.00036 0.00020
N18 0.00011 0.00004 0.00003
N19 0.00003 -0.00085 0.00000
N20 -0.00005 0.00011 -0.00044
F1 0.00004 0.00015 0.00018
F2 -0.00020 -0.00002 0.00004
F3 0.00002 0.00008 0.00013
F4 0.00013 0.00005 -0.00012
F5 0.00220 0.00244 -0.00128
F6 0.00028 -0.00001 -0.00008
F7 -0.00014 -0.00023 0.00004
F8 0.00020 0.00027 0.00021
F9 -0.00045 -0.00007 -0.00235
F10 0.00361 0.00250 -0.00281
F11 -0.00002 -0.00014 0.00002
F12 0.00126 0.00013 -0.00145
F13 0.00047 0.00009 0.00022
F14 0.00046 -0.00205 -0.00069
F15 -0.00007 -0.00030 0.00010
F16 -0.00005 -0.00022 0.00016
F17 -0.00006 0.00063 -0.00126
F18 0.01377 0.02536 0.01390
F19 -0.00024 0.00002 0.00038
F20 0.00028 0.00009 0.00001
Si1 -0.00104 0.00008 -0.00111
Si2 -0.00027 -0.00020 0.00000
Si3 0.00085 0.00091 -0.00011
S1 0.01614 -0.02909 -0.01119
S2 -0.00027 -0.00012 0.00022
Ge1 0.01968 0.00398 -0.00784
Ge2 -0.00021 0.00035 -0.00058
Ge3 -0.01103 -0.01937 -0.00042
Se1 0.00129 -0.01390 0.00109
Se2 0.06719 -0.01288 -0.08359

C6 moved by 0.01500 -0.00001 0.00000; energy -53987.590767
C1 -0.00054 -0.00008 0.00067
C2 -0.00017 -0.00021 -0.00040
C3 -0.00032 -0.00002 0.00012
C4 0.00003 0.00017 0.00076
C5 0.34026 0.20799 -0.11222
C6 -0.53257 -0.25639 0.21019
C7 0.00139 0.00015 -0.00025
C8 0.00374 0.04692 0.02242
C9 0.00022 -0.00007 -0.00027
C10 0.00036 -0.00036 0.00445
N1 0.00039 0.00058 -0.00040
N2 -0.00103 -0.00092 -0.00381
N3 0.00019 0.00019 -0.00013
N4 -0.00008 -0.00004 0.00002
N5 -0.00115 -0.00050 0.00086
N6 -0.00014 -0.00007 0.00002
N7 -0.00055 -0.00076 -0.00020
N8 0.00018 0.00022 -0.00005
N9 -0.00258 0.00060 -0.00130
N10 -0.00005 -0.00021 -0.00020
N11 0.00121 0.00060 -0.00074
N12 0.00006 0.00018 0.00018
N13 -0.00008 0.00064 -0.00022
N14 -0.00005 0.00017 0.00023
N15 0.00159 -0.00132 0.00032
N16 0.00032 -0.00003 -0.00002
N17 -0.00012 -0.00037 0.00019
N18 -0.00025 -0.00022 0.00032
N19 0.00003 -0.00083 -0.00002
N20 -0.00007 0.00047 -0.00297
F1 0.00039 0.00031 -0.00073
F2 -0.00016 -0.00036 0.00012
F3 -0.00001 0.00034 -0.00090
F4 0.00005 -0.00009 -0.00043
F5 0.00456 -0.00199 0.00059
F6 0.00034 0.00047 -0.00053
F7 0.00008 -0.00026 -0.00064
F8 0.00014 0.00020 -0.00005
F9 -0.00223 0.00039 0.00367
F10 0.01573 0.01000 -0.01343
F11 0.00000 -0.00012 -0.00037
F12 0.00110 -0.00052 -0.00286
F13 0.00024 0.00012 -0.00073
F14 0.00026 -0.00165 -0.00259
F15 -0.00009 -0.00037 -0.00039
F16 -0.00011 0.00001 -0.00028
F17 0.00142 0.00008 0.00097
F18 -0.00818 -0.00894 0.00007
F19 0.00027 -0.00011 -0.00080
F20 0.00022 -0.00006 -0.00005
Si1 -0.00127 -0.00162 0.00309
Si2 0.00005 0.00050 0.00086
Si3 0.00059 0.00105 0.00381
S1 0.00876 -0.00170 -0.01186
S2 -0.00027 0.00004 0.00042
Ge1 0.08487 -0.03140 -0.06275
Ge2 -0.00048 0.00001 0.00109
Ge3 -0.00571 -0.00723 -0.00342
Se1 0.05374 0.04234 0.00089
Se2 0.03555 0.00411 -0.03033

C6 moved by -0.01500 0.00001 0.00000; energy -53987.590696
C1 0.00017 0.00036 0.00015
C2 0.00014 -0.00051 0.00057
C3 0.00045 -0.00005 0.00024
C4 -0.00073 0.00067 -0.00119
C5 -0.35798 -0.22943 0.12138
C6 0.54816 0.28093 -0.21521
C7 0.00036 0.00015 0.00005
C8 -0.00405 -0.04575 -0.02077
C9 -0.00040 -0.00013 -0.00009
C10 0.00107 0.00017 -0.00114
N1 -0.00079 -0.00055 0.00024
N2 -0.00075 -0.00092 0.00139
N3 0.00021 0.00019 -0.00016
N4 -0.00007 -0.00004 0.00001
N5 -0.00184 -0.00041 0.00091
N6 -0.00012 -0.00005 0.00000
N7 0.00003 0.00061 0.00027
N8 0.00012 0.00022 -0.00006
N9 0.00249 0.00176 0.00087
N10 -0.00006 -0.00020 -0.00012
N11 0.00192 0.00045 -0.00067
N12 0.00007 0.00017 0.00011
N13 -0.00007 0.00066 -0.00026
N14 -0.00004 0.00020 0.00021
N15 -0.00178 -0.00069 -0.00102
N16 -0.00005 -0.00002 -0.00009
N17 -0.00015 -0.00037 0.00020
N18 0.00009 0.00027 -0.00036
N19 0.00003 -0.00084 0.00001
N20 -0.00004 -0.00011 0.00113
F1 -0.00026 0.00020 0.00053
F2 -0.00004 0.00017 0.00042
F3 0.00013 -0.00021 0.00087
F4 0.00020 0.00005 0.00024
F5 -0.00467 0.00171 -0.00088
F6 -0.00008 0.00019 0.00032
F7 -0.00027 -0.00021 0.00047
F8 0.00033 0.00039 0.00050
F9 0.00222 -0.00127 -0.00440
F10 -0.01435 -0.00878 0.01229
F11 -0.00003 -0.00012 0.00028
F12 -0.00163 0.00023 0.00220
F13 0.00021 0.00020 0.00084
F14 -0.00017 0.00131 0.00228
F15 -0.00003 -0.00027 0.00039
F16 -0.00001 -0.00036 0.00045
F17 -0.00211 0.00014 -0.00182
F18 0.00848 0.00832 -0.00043
F19 -0.00045 0.00005 0.00099
F20 0.00035 0.00027 0.00025
Si1 0.00117 -0.00012 -0.00266
Si2 -0.00075 -0.00074 -0.00138
Si3 0.00073 0.00105 -0.00264
S1 -0.00835 0.00155 0.01116
S2 -0.00028 -0.00021 0.00017
Ge1 -0.08242 0.03059 0.05963
Ge2 -0.00006 0.00050 -0.00165
Ge3 0.00671 0.00709 0.00435
Se1 -0.05409 -0.04414 -0.00096
Se2 -0.03681 -0.00427 0.03157

C6 moved by -0.00308 0.01468 0.00002; energy -53987.591152
C1 -0.00005 0.00020 0.00046
C2 -0.00006 -0.00042 0.00002
C3 -0.00004 -0.00003 0.00014
C4 -0.00022 0.00031 0.00018
C5 0.14188 0.19224 -0.05163
C6 -0.14984 -0.52842 -0.07047
C7 0.00076 0.00021 -0.00009
C8 0.02540 0.07915 0.01918
C9 -0.00001 -0.00008 -0.00023
C10 0.00058 -0.00019 0.00272
N1 -0.00108 -0.00044 0.00010
N2 -0.00100 -0.00102 -0.00230
N3 0.00019 0.00019 -0.00014
N4 -0.00007 -0.00004 0.00002
N5 -0.00132 -0.00044 0.00097
N6 -0.00012 -0.00006 0.00001
N7 -0.00033 0.00068 -0.00004
N8 0.00014 0.00022 -0.00005
N9 0.00042 0.00246 0.00010
N10 -0.00002 -0.00016 -0.00014
N11 0.00144 0.00064 -0.00080
N12 0.00002 0.00012 0.00011
N13 -0.00008 0.00066 -0.00025
N14 -0.00006 0.00018 0.00022
N15 -0.00018 -0.00123 -0.00014
N16 0.00026 -0.00013 -0.00036
N17 -0.00012 -0.00036 0.00019
N18 -0.00018 -0.00014 0.00063
N19 0.00003 -0.00085 0.00001
N20 0.00000 0.00023 -0.00163
F1 0.00006 0.00064 0.00003
F2 0.00022 -0.00076 -0.00156
F3 0.00010 -0.00017 -0.00057
F4 0.00042 0.00010 -0.00062
F5 -0.00088 0.00264 -0.00193
F6 0.00030 0.00108 0.00049
F7 -0.00003 -0.00029 -0.00028
F8 0.00010 -0.00003 -0.00040
F9 0.00145 -0.00077 -0.00627
F10 0.01549 0.00936 -0.00512
F11 -0.00005 -0.00023 -0.00025
F12 0.00194 0.00228 -0.00011
F13 0.00058 0.00058 -0.00002
F14 0.00040 0.00073 0.00280
F15 -0.00011 -0.00038 -0.00051
F16 -0.00007 -0.00019 -0.00002
F17 -0.00126 0.00194 -0.00194
F18 -0.00140 0.00160 0.00260
F19 -0.00013 -0.00008 -0.00052
F20 0.00053 -0.00028 -0.00019
Si1 -0.00122 -0.00313 -0.00112
Si2 -0.00122 0.00107 0.00253
Si3 0.00095 0.00170 0.00291
S1 0.01969 0.01502 -0.00633
S2 -0.00030 -0.00015 0.00013
Ge1 -0.04936 0.03228 0.03896
Ge2 -0.00025 0.00044 0.00026
Ge3 -0.02621 -0.00362 0.02171
Se1 0.02707 0.19279 0.05029
Se2 -0.00311 0.00239 0.00826

C6 moved by 0.00308 -0.01468 -0.00002; energy -53987.591216
C1 -0.00033 0.00008 0.00036
C2 0.00005 -0.00030 0.00015
C3 0.00018 -0.00005 0.00022
C4 -0.00048 0.00054 -0.00062
C5 -0.14991 -0.19422 0.05407
C6 0.15359 0.51595 0.06360
C7 0.00098 0.00008 -0.00011
C8 -0.02680 -0.07641 -0.01727
C9 -0.00016 -0.00011 -0.00013
C10 0.00085 0.00000 0.00055
N1 0.00066 0.00046 -0.00026
N2 -0.00079 -0.00081 -0.00011
N3 0.00021 0.00020 -0.00014
N4 -0.00008 -0.00004 0.00001
N5 -0.00166 -0.00048 0.00080
N6 -0.00014 -0.00006 0.00001
N7 -0.00017 -0.00083 0.00008
N8 0.00016 0.00022 -0.00006
N9 -0.00054 -0.00004 -0.00052
N10 -0.00009 -0.00025 -0.00019
N11 0.00167 0.00041 -0.00062
N12 0.00011 0.00023 0.00018
N13 -0.00007 0.00065 -0.00022
N14 -0.00003 0.00019 0.00022
N15 -0.00001 -0.00076 -0.00057
N16 0.00000 0.00009 0.00025
N17 -0.00014 -0.00037 0.00020
N18 0.00001 0.00017 -0.00065
N19 0.00002 -0.00083 -0.00003
N20 -0.00011 0.00013 -0.00018
F1 0.00007 -0.00013 -0.00021
F2 -0.00042 0.00056 0.00210
F3 0.00002 0.00033 0.00053
F4 -0.00017 -0.00014 0.00043
F5 0.00069 -0.00289 0.00159
F6 -0.00004 -0.00047 -0.00069
F7 -0.00016 -0.00017 0.00012
F8 0.00038 0.00061 0.00085
F9 -0.00154 0.00007 0.00588
F10 -0.01476 -0.00888 0.00440
F11 0.00003 -0.00001 0.00017
F12 -0.00249 -0.00254 -0.00040
F13 -0.00014 -0.00028 0.00015
F14 -0.00057 -0.00073 -0.00298
F15 -0.00001 -0.00025 0.00054
F16 -0.00004 -0.00015 0.00020
F17 0.00061 -0.00177 0.00116
F18 0.00168 -0.00253 -0.00283
F19 -0.00003 0.00003 0.00071
F20 0.00005 0.00048 0.00040
Si1 0.00112 0.00146 0.00148
Si2 0.00050 -0.00130 -0.00307
Si3 0.00034 0.00033 -0.00175
S1 -0.01893 -0.01595 0.00473
S2 -0.00026 -0.00002 0.00046
Ge1 0.05107 -0.03134 -0.03945
Ge2 -0.00029 0.00007 -0.00083
Ge3 0.02677 0.00372 -0.02029
Se1 -0.02311 -0.17972 -0.04444
Se2 0.00269 -0.00216 -0.00802

C6 moved by -0.00025 -0.00010 0.01500; energy -53987.592566
C1 0.00011 0.00033 0.00015
C2 0.00014 -0.00048 0.00054
C3 0.00042 -0.00005 0.00023
C4 -0.00073 0.00068 -0.00119
C5 -0.12542 -0.08124 0.11522
C6 0.22047 -0.01410 -0.29046
C7 0.00042 0.00014 0.00004
C8 0.00958 0.00125 -0.00429
C9 -0.00037 -0.00013 -0.00010
C10 0.00107 0.00016 -0.00113
N1 -0.00135 -0.00034 0.00017
N2 -0.00071 -0.00089 0.00135
N3 0.00021 0.00019 -0.00016
N4 -0.00007 -0.00004 0.00000
N5 -0.00159 -0.00046 0.00087
N6 -0.00012 -0.00005 0.00000
N7 -0.00003 0.00053 0.00036
N8 0.00012 0.00022 -0.00006
N9 0.00021 0.00216 -0.00170
N10 -0.00005 -0.00018 -0.00013
N11 0.00170 0.00057 -0.00071
N12 0.00006 0.00015 0.00010
N13 -0.00007 0.00066 -0.00025
N14 -0.00004 0.00020 0.00021
N15 -0.00026 -0.00074 0.00048
N16 0.00058 0.00001 0.00016
N17 -0.00014 -0.00037 0.00020
N18 -0.00042 -0.00005 0.00006
N19 0.00003 -0.00085 0.00000
N20 -0.00005 -0.00010 0.00110
F1 -0.00005 0.00032 0.00036
F2 -0.00013 0.00015 0.00081
F3 0.00025 -0.00003 0.00074
F4 0.00012 -0.00004 0.00031
F5 -0.00153 0.00288 -0.00152
F6 0.00007 0.00069 0.00031
F7 -0.00028 -0.00020 0.00048
F8 0.00033 0.00040 0.00062
F9 -0.00257 0.00300 0.00018
F10 -0.00863 0.00059 -0.00078
F11 -0.00002 -0.00010 0.00031
F12 -0.00130 0.00069 0.00254
F13 0.00030 0.00031 0.00047
F14 0.00611 -0.00394 -0.00432
F15 0.00013 -0.00015 0.00069
F16 -0.00001 -0.00035 0.00045
F17 0.00298 -0.00114 0.00407
F18 0.00237 0.00766 -0.00360
F19 -0.00015 0.00011 0.00076
F20 0.00032 0.00025 0.00034
Si1 0.00033 -0.00183 -0.00068
Si2 -0.00049 -0.00063 -0.00183
Si3 -0.00006 0.00046 -0.00276
S1 -0.00028 0.01228 0.00206
S2 -0.00027 -0.00019 0.00022
Ge1 -0.05906 0.02413 0.10590
Ge2 -0.00007 0.00045 -0.00168
Ge3 -0.00822 0.00415 0.00949
Se1 -0.00308 0.04222 0.05044
Se2 -0.03077 0.00069 0.01455

C6 moved by 0.00025 0.00010 -0.01500; energy -53987.592531
C1 -0.00049 -0.00006 0.00067
C2 -0.00016 -0.00023 -0.00038
C3 -0.00028 -0.00002 0.00013
C4 0.00003 0.00017 0.00076
C5 0.12555 0.08097 -0.11848
C6 -0.22626 0.01619 0.29834
C7 0.00133 0.00016 -0.00023
C8 -0.00987 0.00087 0.00622
C9 0.00019 -0.00007 -0.00026
C10 0.00036 -0.00035 0.00445
N1 0.00095 0.00037 -0.00033
N2 -0.00108 -0.00094 -0.00378
N3 0.00019 0.00019 -0.00013
N4 -0.00008 -0.00004 0.00003
N5 -0.00140 -0.00045 0.00090
N6 -0.00013 -0.00007 0.00002
N7 -0.00049 -0.00070 -0.00027
N8 0.00018 0.00022 -0.00005
N9 -0.00031 0.00024 0.00127
N10 -0.00006 -0.00022 -0.00019
N11 0.00143 0.00048 -0.00070
N12 0.00007 0.00019 0.00018
N13 -0.00008 0.00064 -0.00023
N14 -0.00005 0.00017 0.00023
N15 0.00006 -0.00126 -0.00117
N16 -0.00030 -0.00005 -0.00026
N17 -0.00012 -0.00036 0.00018
N18 0.00024 0.00009 -0.00009
N19 0.00003 -0.00083 -0.00002
N20 -0.00006 0.00046 -0.00294
F1 0.00019 0.00020 -0.00056
F2 -0.00007 -0.00035 -0.00027
F3 -0.00012 0.00014 -0.00076
F4 0.00013 0.00000 -0.00049
F5 0.00134 -0.00316 0.00124
F6 0.00018 -0.00003 -0.00051
F7 0.00009 -0.00027 -0.00064
F8 0.00014 0.00018 -0.00016
F9 0.00264 -0.00396 -0.00105
F10 0.00974 0.00030 0.00000
F11 -0.00001 -0.00014 -0.00040
F12 0.00078 -0.00101 -0.00315
F13 0.00014 0.00000 -0.00036
F14 -0.00616 0.00373 0.00407
F15 -0.00025 -0.00049 -0.00070
F16 -0.00011 0.00000 -0.00028
F17 -0.00378 0.00138 -0.00501
F18 -0.00208 -0.00833 0.00325
F19 -0.00004 -0.00017 -0.00057
F20 0.00025 -0.00004 -0.00013
Si1 -0.00043 0.00010 0.00108
Si2 -0.00021 0.00039 0.00129
Si3 0.00138 0.00164 0.00395
S1 0.00073 -0.01274 -0.00297
S2 -0.00028 0.00002 0.00037
Ge1 0.06460 -0.02560 -0.10872
Ge2 -0.00046 0.00006 0.00113
Ge3 0.00904 -0.00395 -0.00875
Se1 0.00360 -0.04298 -0.05051
Se2 0.02972 -0.00063 -0.01426

C7 moved by 0.01500 -0.00001 0.00000; energy -53987.587899
C1 0.00371 0.01852 -0.02254
C2 0.06844 0.00067 0.00132
C3 0.44975 0.01893 -0.05747
C4 0.14483 0.04368 -0.08281
C5 -0.00074 -0.00008 0.00005
C6 0.00021 -0.00005 -0.00069
C7 -0.92434 -0.06025 0.10971
C8 -0.00065 0.00154 0.00160
C9 0.13871 -0.00202 -0.00031
C10 0.00006 -0.00718 0.01833
N1 -0.00032 -0.00025 0.00063
N2 -0.00127 0.00063 -0.00704
N3 0.00038 0.00014 -0.00035
N4 -0.00015 0.00000 -0.00012
N5 -0.00152 -0.00030 0.00087
N6 -0.00018 -0.00008 0.00002
N7 -0.00018 0.00017 -0.00059
N8 0.00022 0.00024 -0.00006
N9 -0.00001 0.00120 -0.00023
N10 -0.00003 -0.00024 -0.00027
N11 0.00144 0.00022 -0.00086
N12 0.00006 0.00020 0.00024
N13 0.00013 0.00059 -0.00047
N14 0.00014 0.00025 0.00061
N15 -0.00012 -0.00102 -0.00035
N16 0.00014 -0.00002 -0.00004
N17 -0.00012 -0.00051 0.00008
N18 -0.00010 0.00002 -0.00003
N19 -0.00026 -0.00066 0.00054
N20 -0.01824 -0.00368 0.01026
F1 0.00023 0.00024 -0.00068
F2 -0.00056 0.00019 0.00085
F3 -0.00034 0.00025 -0.00128
F4 0.00085 0.00018 0.00046
F5 -0.00003 -0.00009 -0.00044
F6 0.00014 0.00026 -0.00056
F7 -0.00062 0.00004 -0.00076
F8 -0.00017 0.00068 0.00093
F9 -0.00010 -0.00037 -0.00134
F10 0.00055 0.00038 -0.00093
F11 -0.00034 0.00235 -0.00037
F12 0.00014 0.00008 -0.00128
F13 0.00015 0.00007 -0.00043
F14 -0.00006 -0.00005 -0.00049
F15 -0.00056 -0.00084 -0.00084
F16 -0.00042 -0.00014 0.00100
F17 -0.00048 0.00028 -0.00113
F18 0.00052 -0.00018 -0.00050
F19 0.00022 -0.00039 -0.00109
F20 -0.00029 0.00096 0.00078
Si1 -0.00010 -0.00084 0.00240
Si2 0.00067 -0.00159 -0.00291
Si3 0.00199 0.00252 0.00661
S1 0.00057 -0.00042 -0.00078
S2 0.12889 -0.01195 0.02758
Ge1 -0.00005 0.00028 0.00261
Ge2 0.00884 -0.00158 -0.00024
Ge3 -0.00007 -0.00039 0.00200
Se1 0.00017 -0.00058 0.00032
Se2 0.00030 0.00003 0.00046

C7 moved by -0.01500 0.00001 0.00000; energy -53987.588031
C1 -0.00991 -0.01752 0.02187
C2 -0.06782 -0.00264 0.00087
C3 -0.41042 -0.01517 0.04907
C4 -0.14686 -0.04565 0.08748
C5 0.00076 0.00008 0.00001
C6 -0.00083 -0.00004 0.00021
C7 0.89446 0.05459 -0.09613
C8 0.00036 0.00076 0.00009
C9 -0.12957 0.00133 0.00029
C10 0.00120 0.00679 -0.01416
N1 -0.00010 0.00027 -0.00077
N2 -0.00054 -0.00238 0.00401
N3 0.00001 0.00025 0.00006
N4 0.00000 -0.00008 0.00014
N5 -0.00147 -0.00061 0.00089
N6 -0.00008 -0.00005 0.00000
N7 -0.00031 -0.00033 0.00066
N8 0.00009 0.00019 -0.00005
N9 -0.00008 0.00119 -0.00023
N10 -0.00008 -0.00017 -0.00006
N11 0.00169 0.00084 -0.00055
N12 0.00007 0.00015 0.00006
N13 -0.00029 0.00071 0.00000
N14 -0.00022 0.00012 -0.00015
N15 -0.00008 -0.00102 -0.00035
N16 0.00013 -0.00003 -0.00006
N17 -0.00014 -0.00023 0.00029
N18 -0.00007 0.00003 -0.00001
N19 0.00032 -0.00102 -0.00057
N20 0.01780 0.00469 -0.01359
F1 -0.00009 0.00026 0.00045
F2 0.00036 -0.00038 -0.00032
F3 0.00043 -0.00010 0.00117
F4 -0.00059 -0.00020 -0.00064
F5 -0.00004 -0.00021 0.00015
F6 0.00012 0.00038 0.00032
F7 0.00034 -0.00050 0.00073
F8 0.00066 -0.00009 -0.00046
F9 0.00003 -0.00042 0.00083
F10 0.00021 0.00031 0.00018
F11 0.00023 -0.00261 0.00033
F12 -0.00064 -0.00037 0.00054
F13 0.00028 0.00023 0.00052
F14 -0.00018 -0.00001 0.00032
F15 0.00038 0.00016 0.00080
F16 0.00035 -0.00025 -0.00074
F17 -0.00020 -0.00007 0.00028
F18 -0.00015 -0.00040 0.00016
F19 -0.00037 0.00030 0.00119
F20 0.00085 -0.00078 -0.00058
Si1 0.00001 -0.00086 -0.00187
Si2 -0.00140 0.00134 0.00235
Si3 -0.00053 -0.00034 -0.00502
S1 0.00001 0.00007 -0.00022
S2 -0.13943 0.01716 -0.03687
Ge1 0.00041 0.00046 -0.00136
Ge2 -0.00921 0.00218 -0.00066
Ge3 0.00091 0.00012 -0.00110
Se1 0.00004 -0.00056 0.00024
Se2 -0.00079 0.00019 -0.00006

C7 moved by -0.00308 0.01468 0.00002; energy -53987.592800
C1 -0.00941 -0.01213 -0.00552
C2 0.03569 -0.01128 -0.00574
C3 -0.07442 0.05640 -0.00991
C4 0.00183 0.13667 -0.09456
C5 0.00017 -0.00011 0.00003
C6 -0.00042 0.00001 -0.00016
C7 0.13608 -0.24256 0.20901
C8 -0.00004 0.00116 0.00072
C9 -0.01177 0.00058 -0.00103
C10 0.00387 -0.00037 -0.00047
N1 -0.00011 0.00026 -0.00016
N2 -0.00155 -0.00158 -0.00239
N3 0.00031 0.00030 0.00037
N4 0.00003 -0.00005 -0.00002
N5 -0.00141 -0.00053 0.00094
N6 -0.00016 -0.00009 0.00003
N7 -0.00036 -0.00032 0.00022
N8 0.00018 0.00023 -0.00008
N9 -0.00006 0.00117 -0.00025
N10 -0.00005 -0.00020 -0.00017
N11 0.00156 0.00089 -0.00052
N12 0.00006 0.00016 0.00016
N13 0.00004 0.00061 -0.00012
N14 -0.00016 0.00018 0.00018
N15 -0.00010 -0.00101 -0.00034
N16 0.00014 -0.00002 -0.00005
N17 0.00028 -0.00010 0.00030
N18 -0.00008 0.00002 -0.00002
N19 -0.00041 -0.00095 -0.00035
N20 0.00322 0.00802 -0.03020
F1 0.00004 0.00024 0.00001
F2 -0.00010 -0.00007 -0.00002
F3 0.00003 0.00007 -0.00001
F4 -0.00023 -0.00033 -0.00031
F5 -0.00004 -0.00015 -0.00016
F6 0.00013 0.00034 -0.00004
F7 0.00048 0.00018 -0.00048
F8 0.00004 0.00005 -0.00010
F9 -0.00003 -0.00040 -0.00011
F10 0.00035 0.00032 -0.00029
F11 0.00050 -0.00078 0.00071
F12 -0.00025 -0.00019 -0.00059
F13 0.00023 0.00015 0.00014
F14 -0.00013 -0.00003 -0.00003
F15 -0.00020 -0.00049 0.00002
F16 -0.00001 0.00029 0.00007
F17 -0.00031 0.00006 -0.00030
F18 0.00011 -0.00034 -0.00010
F19 -0.00007 -0.00005 0.00008
F20 0.00042 -0.00024 -0.00027
Si1 -0.00004 -0.00083 -0.00015
Si2 -0.00007 0.00023 0.00073
Si3 0.00077 0.00120 0.00060
S1 0.00025 -0.00016 -0.00047
S2 -0.08310 0.06757 -0.05812
Ge1 0.00022 0.00039 0.00032
Ge2 -0.00209 -0.00201 -0.00208
Ge3 0.00051 0.00005 0.00072
Se1 0.00009 -0.00061 0.00026
Se2 -0.00041 0.00017 0.00008

C7 moved by 0.00308 -0.01468 -0.00002; energy -53987.592819
C1 0.00919 0.01263 0.00598
C2 -0.03529 0.01070 0.00610
C3 0.07068 -0.05578 0.01052
C4 -0.00469 -0.13549 0.09765
C5 -0.00014 0.00012 0.00003
C6 -0.00021 -0.00012 -0.00032
C7 -0.12501 0.24103 -0.21043
C8 -0.00023 0.00113 0.00095
C9 0.01182 -0.00063 0.00078
C10 -0.00247 0.00019 0.00437
N1 -0.00029 -0.00023 0.00000
N2 -0.00023 -0.00023 -0.00032
N3 0.00009 0.00009 -0.00063
N4 -0.00018 -0.00003 0.00004
N5 -0.00158 -0.00038 0.00083
N6 -0.00010 -0.00004 -0.00002
N7 -0.00016 0.00016 -0.00017
N8 0.00012 0.00020 -0.00003
N9 -0.00003 0.00122 -0.00022
N10 -0.00006 -0.00020 -0.00016
N11 0.00157 0.00016 -0.00088
N12 0.00007 0.00018 0.00013
N13 -0.00018 0.00070 -0.00037
N14 0.00007 0.00019 0.00026
N15 -0.00011 -0.00103 -0.00035
N16 0.00013 -0.00002 -0.00005
N17 -0.00053 -0.00062 0.00009
N18 -0.00009 0.00002 -0.00002
N19 0.00044 -0.00072 0.00035
N20 -0.00356 -0.00722 0.02862
F1 0.00010 0.00027 -0.00023
F2 -0.00010 -0.00012 0.00057
F3 0.00008 0.00007 -0.00005
F4 0.00049 0.00033 0.00012
F5 -0.00002 -0.00014 -0.00012
F6 0.00013 0.00030 -0.00019
F7 -0.00068 -0.00063 0.00032
F8 0.00044 0.00054 0.00057
F9 -0.00004 -0.00038 -0.00038
F10 0.00041 0.00036 -0.00045
F11 -0.00055 0.00053 -0.00078
F12 -0.00025 -0.00009 -0.00012
F13 0.00020 0.00015 -0.00005
F14 -0.00011 -0.00003 -0.00014
F15 0.00006 -0.00017 -0.00004
F16 -0.00009 -0.00065 0.00014
F17 -0.00036 0.00014 -0.00053
F18 0.00025 -0.00025 -0.00023
F19 -0.00010 -0.00001 0.00007
F20 0.00016 0.00045 0.00049
Si1 -0.00005 -0.00088 0.00064
Si2 -0.00065 -0.00050 -0.00131
Si3 0.00058 0.00091 0.00076
S1 0.00032 -0.00020 -0.00053
S2 0.07872 -0.06794 0.05558
Ge1 0.00014 0.00035 0.00089
Ge2 0.00156 0.00242 0.00146
Ge3 0.00034 -0.00034 0.00014
Se1 0.00012 -0.00053 0.00031
Se2 -0.00008 0.00005 0.00033

C7 moved by -0.00025 -0.00010 0.01500; energy -53987.590343
C1 0.02355 -0.00623 0.00203
C2 -0.07242 -0.00694 -0.00751
C3 -0.05382 -0.02046 0.09810
C4 -0.08622 -0.12348 0.31133
C5 0.00023 0.00005 0.00005
C6 -0.00048 -0.00007 -0.00009
C7 0.13122 0.24683 -0.59244
C8 0.00002 0.00096 0.00058
C9 -0.03903 -0.00417 0.00212
C10 -0.00220 -0.00110 -0.00611
N1 -0.00079 0.00009 -0.00073
N2 0.00044 -0.00058 0.00459
N3 0.00039 0.00037 0.00007
N4 -0.00013 -0.00004 0.00019
N5 -0.00157 -0.00051 0.00086
N6 -0.00005 -0.00003 -0.00009
N7 0.00057 0.00003 0.00023
N8 0.00008 0.00019 0.00001
N9 -0.00005 0.00118 -0.00026
N10 -0.00009 -0.00020 -0.00007
N11 0.00164 0.00026 -0.00102
N12 0.00009 0.00018 0.00007
N13 -0.00004 0.00041 -0.00035
N14 -0.00001 0.00017 -0.00006
N15 -0.00010 -0.00101 -0.00036
N16 0.00013 -0.00003 -0.00005
N17 0.00000 -0.00021 0.00055
N18 -0.00008 0.00003 -0.00002
N19 -0.00026 -0.00034 0.00050
N20 0.00639 -0.03449 0.06207
F1 0.00002 0.00028 0.00003
F2 -0.00018 0.00009 0.00044
F3 0.00038 -0.00003 0.00066
F4 0.00050 0.00045 -0.00009
F5 -0.00004 -0.00018 -0.00009
F6 0.00013 0.00031 0.00001
F7 0.00014 -0.00039 -0.00067
F8 0.00044 0.00048 0.00028
F9 -0.00001 -0.00039 0.00016
F10 0.00033 0.00033 -0.00019
F11 -0.00061 -0.00012 -0.00051
F12 -0.00025 -0.00010 -0.00025
F13 0.00023 0.00020 0.00016
F14 -0.00014 -0.00002 0.00007
F15 0.00052 0.00024 0.00045
F16 -0.00024 -0.00067 -0.00032
F17 -0.00030 0.00007 -0.00021
F18 0.00008 -0.00030 -0.00007
F19 -0.00027 0.00023 0.00079
F20 0.00029 0.00060 0.00018
Si1 -0.00001 -0.00090 -0.00032
Si2 -0.00035 -0.00157 -0.00052
Si3 -0.00067 0.00003 -0.00310
S1 0.00019 -0.00009 -0.00040
S2 0.09319 -0.04857 0.12715
Ge1 0.00025 0.00039 -0.00010
Ge2 -0.00126 -0.00074 0.00163
Ge3 0.00050 -0.00004 0.00016
Se1 0.00009 -0.00056 0.00026
Se2 -0.00034 0.00018 0.00017

C7 moved by 0.00025 0.00010 -0.01500; energy -53987.590469
C1 -0.02345 0.00613 -0.00091
C2 0.07181 0.00605 0.00719
C3 0.05022 0.02063 -0.09571
C4 0.07193 0.10846 -0.28796
C5 -0.00020 -0.00004 0.00001
C6 -0.00016 -0.00003 -0.00038
C7 -0.10624 -0.23208 0.56819
C8 -0.00028 0.00132 0.00107
C9 0.03888 0.00388 -0.00237
C10 0.00375 0.00104 0.00933
N1 0.00038 -0.00006 0.00055
N2 -0.00223 -0.00126 -0.00689
N3 0.00002 0.00003 -0.00036
N4 -0.00002 -0.00004 -0.00016
N5 -0.00142 -0.00041 0.00090
N6 -0.00020 -0.00009 0.00011
N7 -0.00108 -0.00019 -0.00017
N8 0.00023 0.00024 -0.00012
N9 -0.00005 0.00119 -0.00021
N10 -0.00003 -0.00021 -0.00025
N11 0.00148 0.00079 -0.00040
N12 0.00004 0.00018 0.00022
N13 -0.00012 0.00091 -0.00013
N14 -0.00008 0.00020 0.00049
N15 -0.00010 -0.00102 -0.00034
N16 0.00014 -0.00002 -0.00005
N17 -0.00027 -0.00052 -0.00014
N18 -0.00009 0.00002 -0.00002
N19 0.00032 -0.00135 -0.00051
N20 -0.00624 0.03329 -0.06253
F1 0.00011 0.00023 -0.00023
F2 -0.00004 -0.00026 0.00012
F3 -0.00026 0.00017 -0.00069
F4 -0.00026 -0.00049 -0.00009
F5 -0.00003 -0.00011 -0.00019
F6 0.00013 0.00032 -0.00023
F7 -0.00033 -0.00007 0.00050
F8 0.00004 0.00011 0.00019
F9 -0.00006 -0.00040 -0.00061
F10 0.00043 0.00035 -0.00054
F11 0.00060 -0.00012 0.00042
F12 -0.00025 -0.00018 -0.00045
F13 0.00021 0.00011 -0.00005
F14 -0.00010 -0.00003 -0.00022
F15 -0.00063 -0.00088 -0.00044
F16 0.00012 0.00033 0.00048
F17 -0.00037 0.00014 -0.00061
F18 0.00027 -0.00028 -0.00025
F19 0.00010 -0.00028 -0.00058
F20 0.00028 -0.00039 0.00003
Si1 -0.00008 -0.00081 0.00077
Si2 -0.00034 0.00129 -0.00006
Si3 0.00193 0.00204 0.00424
S1 0.00038 -0.00026 -0.00058
S2 -0.09993 0.05166 -0.12971
Ge1 0.00012 0.00035 0.00126
Ge2 0.00074 0.00120 -0.00213
Ge3 0.00035 -0.00025 0.00068
Se1 0.00011 -0.00058 0.00030
Se2 -0.00015 0.00005 0.00023

C8 moved by 0.01500 -0.00001 0.00000; energy -53987.590767
C1 0.00010 0.00039 0.00001
C2 0.00025 -0.00045 0.00069
C3 0.00056 -0.00007 0.00023
C4 -0.00099 0.00087 -0.00191
C5 0.09240 0.00770 -0.00475
C6 0.00351 0.02739 0.00960
C7 0.00037 0.00014 0.00005
C8 -0.53331 -0.07062 0.27892
C9 -0.00048 -0.00012 -0.00006
C10 0.00133 0.00033 -0.00306
N1 -0.00001 0.00014 -0.00003
N2 -0.00050 -0.00086 0.00340
N3 0.00021 0.00019 -0.00016
N4 -0.00008 -0.00003 -0.00002
N5 -0.00149 -0.00047 0.00136
N6 -0.00012 -0.00003 0.00000
N7 -0.00004 -0.00010 -0.00034
N8 0.00012 0.00019 -0.00007
N9 0.00044 0.00187 -0.00024
N10 -0.00005 -0.00034 -0.00013
N11 0.00161 0.00059 -0.00151
N12 0.00011 0.00030 0.00013
N13 -0.00006 0.00069 -0.00023
N14 -0.00002 0.00020 0.00023
N15 0.00104 -0.00202 -0.00007
N16 0.00147 0.00014 -0.00179
N17 -0.00015 -0.00037 0.00021
N18 -0.00086 -0.00015 0.00087
N19 0.00002 -0.00086 0.00000
N20 -0.00012 -0.00022 0.00245
F1 -0.00011 0.00025 0.00005
F2 -0.00039 -0.00042 0.00107
F3 -0.00009 -0.00050 0.00265
F4 -0.00008 -0.00041 0.00054
F5 0.00331 -0.00433 0.00048
F6 0.00022 0.00198 0.00026
F7 -0.00039 -0.00013 0.00079
F8 0.00031 0.00022 0.00106
F9 -0.00453 -0.00557 0.00183
F10 -0.00120 -0.00050 -0.00230
F11 0.00002 0.00000 0.00059
F12 -0.00001 -0.00075 -0.00007
F13 0.00029 0.00035 0.00008
F14 -0.01166 0.00393 -0.00431
F15 -0.00007 -0.00049 0.00115
F16 0.00002 -0.00036 0.00063
F17 -0.00013 -0.00007 -0.00119
F18 0.24116 0.13328 -0.10323
F19 -0.00016 -0.00038 0.00206
F20 0.00039 -0.00020 0.00083
Si1 0.00003 -0.00214 0.00082
Si2 0.00006 0.00091 -0.00330
Si3 0.00018 0.00171 -0.00727
S1 0.16223 -0.09221 -0.15357
S2 -0.00025 -0.00034 0.00063
Ge1 0.03320 0.02268 0.00684
Ge2 -0.00003 0.00029 -0.00252
Ge3 0.00100 0.00362 -0.00153
Se1 0.00319 0.00632 -0.00538
Se2 0.00825 -0.03114 -0.02152

C8 moved by -0.01500 0.00001 0.00000; energy -53987.590709
C1 -0.00047 -0.00011 0.00080
C2 -0.00027 -0.00027 -0.00051
C3 -0.00042 -0.00001 0.00013
C4 0.00029 -0.00003 0.00146
C5 -0.09294 -0.01040 0.00420
C6 -0.00427 -0.02749 -0.01035
C7 0.00137 0.00016 -0.00024
C8 0.54540 0.09609 -0.28030
C9 0.00029 -0.00007 -0.00030
C10 0.00010 -0.00052 0.00631
N1 -0.00039 -0.00011 -0.00014
N2 -0.00129 -0.00096 -0.00578
N3 0.00019 0.00019 -0.00013
N4 -0.00007 -0.00006 0.00005
N5 -0.00150 -0.00044 0.00040
N6 -0.00014 -0.00009 0.00001
N7 -0.00049 -0.00006 0.00040
N8 0.00018 0.00025 -0.00004
N9 -0.00053 0.00049 -0.00020
N10 -0.00006 -0.00006 -0.00019
N11 0.00151 0.00046 0.00010
N12 0.00003 0.00004 0.00015
N13 -0.00009 0.00061 -0.00024
N14 -0.00007 0.00017 0.00021
N15 -0.00121 -0.00001 -0.00060
N16 -0.00120 -0.00019 0.00169
N17 -0.00012 -0.00036 0.00018
N18 0.00070 0.00021 -0.00091
N19 0.00004 -0.00082 -0.00002
N20 0.00001 0.00058 -0.00425
F1 0.00024 0.00026 -0.00025
F2 0.00019 0.00023 -0.00051
F3 0.00021 0.00065 -0.00271
F4 0.00034 0.00037 -0.00072
F5 -0.00339 0.00406 -0.00078
F6 0.00003 -0.00133 -0.00046
F7 0.00020 -0.00033 -0.00095
F8 0.00015 0.00036 -0.00061
F9 0.00447 0.00472 -0.00225
F10 0.00199 0.00113 0.00155
F11 -0.00004 -0.00025 -0.00067
F12 -0.00048 0.00049 -0.00058
F13 0.00014 -0.00004 0.00003
F14 0.01144 -0.00424 0.00417
F15 -0.00005 -0.00013 -0.00113
F16 -0.00014 0.00000 -0.00045
F17 -0.00055 0.00028 0.00035
F18 -0.25629 -0.15046 0.11577
F19 -0.00002 0.00033 -0.00186
F20 0.00018 0.00041 -0.00062
Si1 -0.00011 0.00042 -0.00039
Si2 -0.00076 -0.00116 0.00274
Si3 0.00113 0.00032 0.00840
S1 -0.15795 0.08676 0.14302
S2 -0.00030 0.00017 -0.00003
Ge1 -0.03278 -0.02103 -0.00570
Ge2 -0.00050 0.00022 0.00194
Ge3 -0.00012 -0.00386 0.00239
Se1 -0.00300 -0.00714 0.00608
Se2 -0.00874 0.03164 0.02232

C8 moved by -0.00308 0.01468 0.00002; energy -53987.589915
C1 -0.00044 -0.00005 0.00073
C2 -0.00024 -0.00021 -0.00056
C3 -0.00054 -0.00001 0.00005
C4 0.00022 0.00001 0.00132
C5 -0.05315 0.27637 0.11878
C6 0.04470 0.08237 -0.00062
C7 0.00136 0.00024 -0.00030
C8 0.02911 -0.66225 -0.19664
C9 0.00037 -0.00003 -0.00035
C10 0.00013 -0.00050 0.00608
N1 -0.00031 0.00007 0.00027
N2 -0.00126 -0.00093 -0.00559
N3 0.00019 0.00019 -0.00014
N4 -0.00007 -0.00006 0.00005
N5 -0.00113 -0.00016 0.00133
N6 -0.00009 -0.00010 0.00002
N7 0.00029 -0.00007 -0.00027
N8 0.00015 0.00025 -0.00004
N9 -0.00015 0.00452 -0.00100
N10 -0.00002 -0.00010 -0.00028
N11 0.00121 0.00038 -0.00124
N12 0.00000 0.00010 0.00023
N13 -0.00008 0.00066 -0.00023
N14 -0.00007 0.00017 0.00019
N15 -0.00085 -0.00375 -0.00106
N16 0.00056 0.00081 -0.00055
N17 -0.00012 -0.00035 0.00019
N18 -0.00137 -0.00081 0.00066
N19 0.00003 -0.00085 -0.00001
N20 0.00001 0.00058 -0.00413
F1 -0.00024 -0.00001 0.00079
F2 0.00001 -0.00119 -0.00125
F3 -0.00002 0.00047 -0.00265
F4 0.00022 -0.00016 -0.00085
F5 0.00476 -0.00660 0.00053
F6 0.00071 -0.00107 0.00053
F7 0.00018 -0.00030 -0.00091
F8 -0.00002 -0.00016 -0.00047
F9 0.00187 0.01207 -0.00260
F10 -0.00179 0.00191 0.00398
F11 -0.00001 -0.00019 -0.00055
F12 0.00177 -0.00206 -0.00350
F13 0.00090 0.00027 0.00103
F14 0.00440 0.00863 0.00542
F15 -0.00001 -0.00003 -0.00104
F16 -0.00013 0.00001 -0.00042
F17 0.00124 -0.00141 0.00457
F18 0.09930 0.18838 -0.05598
F19 -0.00002 0.00056 -0.00186
F20 0.00041 -0.00052 -0.00018
Si1 -0.00124 0.00160 -0.00534
Si2 -0.00035 0.00214 0.00283
Si3 0.00111 0.00003 0.00834
S1 -0.10823 0.14825 0.14073
S2 -0.00031 -0.00008 0.00048
Ge1 0.00110 -0.04216 -0.02908
Ge2 -0.00052 0.00008 0.00171
Ge3 -0.01548 0.00666 0.00858
Se1 0.00352 -0.02256 -0.00687
Se2 -0.01151 0.01097 0.01712

C8 moved by 0.00308 -0.01468 -0.00002; energy -53987.590002
C1 0.00007 0.00033 0.00009
C2 0.00022 -0.00050 0.00072
C3 0.00068 -0.00007 0.00032
C4 -0.00091 0.00083 -0.00174
C5 0.05561 -0.24979 -0.10521
C6 -0.04451 -0.08100 0.00045
C7 0.00038 0.00005 0.00010
C8 -0.02966 0.63979 0.18715
C9 -0.00055 -0.00016 -0.00001
C10 0.00130 0.00031 -0.00275
N1 -0.00009 -0.00005 -0.00042
N2 -0.00053 -0.00089 0.00314
N3 0.00021 0.00020 -0.00015
N4 -0.00008 -0.00002 -0.00003
N5 -0.00186 -0.00075 0.00044
N6 -0.00016 -0.00002 0.00000
N7 -0.00080 -0.00008 0.00032
N8 0.00016 0.00018 -0.00007
N9 0.00007 -0.00214 0.00054
N10 -0.00009 -0.00030 -0.00004
N11 0.00191 0.00067 -0.00018
N12 0.00013 0.00024 0.00006
N13 -0.00007 0.00064 -0.00025
N14 -0.00002 0.00020 0.00025
N15 0.00064 0.00171 0.00036
N16 -0.00026 -0.00084 0.00045
N17 -0.00015 -0.00038 0.00020
N18 0.00118 0.00085 -0.00068
N19 0.00003 -0.00083 -0.00001
N20 -0.00012 -0.00022 0.00228
F1 0.00037 0.00052 -0.00099
F2 -0.00020 0.00098 0.00177
F3 0.00015 -0.00032 0.00257
F4 0.00003 0.00011 0.00066
F5 -0.00483 0.00635 -0.00086
F6 -0.00045 0.00169 -0.00073
F7 -0.00037 -0.00016 0.00074
F8 0.00049 0.00073 0.00092
F9 -0.00198 -0.01284 0.00203
F10 0.00248 -0.00121 -0.00467
F11 -0.00001 -0.00005 0.00046
F12 -0.00224 0.00182 0.00282
F13 -0.00045 0.00003 -0.00091
F14 -0.00448 -0.00869 -0.00558
F15 -0.00010 -0.00059 0.00104
F16 0.00001 -0.00037 0.00058
F17 -0.00189 0.00160 -0.00534
F18 -0.10569 -0.19168 0.05886
F19 -0.00017 -0.00061 0.00204
F20 0.00016 0.00072 0.00039
Si1 0.00114 -0.00329 0.00570
Si2 -0.00035 -0.00236 -0.00332
Si3 0.00020 0.00200 -0.00711
S1 0.11256 -0.14910 -0.14788
S2 -0.00024 -0.00010 0.00012
Ge1 -0.00038 0.04272 0.03020
Ge2 -0.00002 0.00042 -0.00226
Ge3 0.01616 -0.00691 -0.00755
Se1 -0.00323 0.02134 0.00714
Se2 0.01071 -0.01070 -0.01618

C8 moved by -0.00025 -0.00010 0.01500; energy -53987.590770
C1 -0.00059 -0.00023 0.00099
C2 -0.00039 -0.00019 -0.00085
C3 -0.00072 0.00001 0.00007
C4 0.00057 -0.00023 0.00221
C5 -0.02899 0.07478 0.13699
C6 0.02104 0.02192 -0.00516
C7 0.00163 0.00019 -0.00033
C8 0.28630 -0.12461 -0.53025
C9 0.00052 -0.00004 -0.00039
C10 -0.00014 -0.00072 0.00838
N1 -0.00046 -0.00022 -0.00007
N2 -0.00131 -0.00098 -0.00760
N3 0.00018 0.00019 -0.00012
N4 -0.00007 -0.00006 0.00005
N5 -0.00199 -0.00019 0.00034
N6 -0.00012 -0.00010 0.00003
N7 -0.00017 0.00010 0.00019
N8 0.00019 0.00024 -0.00005
N9 0.00062 0.00138 0.00032
N10 -0.00002 -0.00013 -0.00030
N11 0.00192 0.00035 -0.00004
N12 0.00001 0.00012 0.00025
N13 -0.00009 0.00061 -0.00023
N14 -0.00007 0.00016 0.00021
N15 0.00034 -0.00146 0.00041
N16 -0.00066 -0.00022 0.00094
N17 -0.00010 -0.00036 0.00017
N18 0.00019 -0.00013 -0.00052
N19 0.00004 -0.00081 -0.00002
N20 -0.00001 0.00079 -0.00574
F1 0.00019 0.00004 -0.00036
F2 0.00034 -0.00022 -0.00127
F3 -0.00019 0.00056 -0.00227
F4 0.00043 0.00035 -0.00108
F5 -0.00066 0.00008 -0.00030
F6 0.00028 -0.00158 -0.00052
F7 0.00032 -0.00034 -0.00140
F8 0.00006 0.00019 -0.00100
F9 0.00071 0.00732 -0.00187
F10 -0.00070 0.00342 0.00294
F11 -0.00005 -0.00026 -0.00096
F12 -0.00010 0.00064 -0.00068
F13 0.00036 0.00002 0.00005
F14 0.01286 0.00622 0.00558
F15 -0.00011 -0.00032 -0.00143
F16 -0.00018 0.00016 -0.00076
F17 0.00070 -0.00039 0.00240
F18 -0.11633 -0.07479 0.14064
F19 0.00048 0.00010 -0.00243
F20 0.00023 0.00021 -0.00079
Si1 -0.00064 0.00123 -0.00077
Si2 -0.00097 -0.00035 0.00427
Si3 0.00087 0.00115 0.00994
S1 -0.13550 0.12034 0.24247
S2 -0.00031 0.00022 0.00000
Ge1 -0.01214 -0.04953 -0.00879
Ge2 -0.00062 0.00004 0.00307
Ge3 -0.00369 -0.00195 0.00559
Se1 -0.00876 -0.01109 -0.00933
Se2 -0.01448 0.02840 0.01914

C8 moved by 0.00025 0.00010 -0.01500; energy -53987.590692
C1 0.00023 0.00051 -0.00018
C2 0.00037 -0.00053 0.00103
C3 0.00086 -0.00009 0.00030
C4 -0.00127 0.00108 -0.00267
C5 0.02810 -0.07170 -0.13721
C6 -0.02144 -0.02231 0.00468
C7 0.00011 0.00011 0.00013
C8 -0.29188 0.13696 0.54246
C9 -0.00071 -0.00015 0.00003
C10 0.00158 0.00054 -0.00516
N1 0.00005 0.00024 -0.00010
N2 -0.00048 -0.00085 0.00526
N3 0.00022 0.00019 -0.00017
N4 -0.00008 -0.00002 -0.00003
N5 -0.00101 -0.00072 0.00142
N6 -0.00013 -0.00002 -0.00001
N7 -0.00035 -0.00026 -0.00012
N8 0.00011 0.00019 -0.00006
N9 -0.00071 0.00097 -0.00078
N10 -0.00009 -0.00028 -0.00002
N11 0.00121 0.00070 -0.00137
N12 0.00012 0.00023 0.00003
N13 -0.00006 0.00069 -0.00024
N14 -0.00002 0.00021 0.00023
N15 -0.00053 -0.00056 -0.00111
N16 0.00095 0.00016 -0.00107
N17 -0.00016 -0.00037 0.00022
N18 -0.00035 0.00017 0.00049
N19 0.00002 -0.00087 0.00001
N20 -0.00010 -0.00044 0.00396
F1 -0.00006 0.00047 0.00016
F2 -0.00054 0.00003 0.00183
F3 0.00031 -0.00043 0.00228
F4 -0.00018 -0.00040 0.00091
F5 0.00061 -0.00032 0.00001
F6 -0.00003 0.00226 0.00031
F7 -0.00052 -0.00012 0.00125
F8 0.00041 0.00039 0.00146
F9 -0.00085 -0.00825 0.00133
F10 0.00143 -0.00277 -0.00369
F11 0.00002 0.00002 0.00088
F12 -0.00036 -0.00090 0.00002
F13 0.00007 0.00028 0.00007
F14 -0.01316 -0.00634 -0.00576
F15 -0.00001 -0.00032 0.00146
F16 0.00007 -0.00051 0.00094
F17 -0.00137 0.00060 -0.00324
F18 0.10951 0.06918 -0.13928
F19 -0.00066 -0.00016 0.00265
F20 0.00034 0.00000 0.00100
Si1 0.00056 -0.00296 0.00122
Si2 0.00026 0.00011 -0.00484
Si3 0.00042 0.00093 -0.00890
S1 0.14950 -0.12968 -0.25570
S2 -0.00024 -0.00039 0.00059
Ge1 0.01293 0.05095 0.01010
Ge2 0.00009 0.00047 -0.00367
Ge3 0.00436 0.00162 -0.00472
Se1 0.00911 0.01001 0.00995
Se2 0.01347 -0.02753 -0.01859

C9 moved by 0.01500 -0.00001 0.00000; energy -53987.581050
C1 0.45151 -0.03161 0.04654
C2 0.08031 -0.03943 0.06075
C3 1.15745 -0.05825 0.00153
C4 -0.04255 -0.02629 0.05457
C5 -0.00034 -0.00020 0.00011
C6 0.00000 0.00009 -0.00051
C7 0.13703 0.01668 -0.03733
C8 -0.00052 0.00154 0.00145
C9 -1.81860 0.10536 -0.06513
C10 -0.00140 -0.00312 0.01231
N1 -0.00054 -0.00012 -0.00034
N2 -0.00141 0.00028 -0.01012
N3 0.00041 0.00038 -0.00028
N4 -0.00030 0.00005 -0.00009
N5 -0.00139 -0.00048 0.00080
N6 -0.00018 -0.00010 0.00006
N7 0.00002 0.00034 -0.00135
N8 0.00022 0.00019 -0.00004
N9 -0.00006 0.00116 -0.00020
N10 -0.00002 -0.00025 -0.00031
N11 0.00146 0.00069 -0.00051
N12 0.00006 0.00023 0.00025
N13 -0.00003 0.00036 -0.00003
N14 0.00028 0.00018 0.00057
N15 -0.00010 -0.00100 -0.00037
N16 0.00013 -0.00003 -0.00005
N17 -0.00020 -0.00046 0.00061
N18 -0.00009 0.00002 -0.00003
N19 -0.00024 -0.00084 -0.00049
N20 -0.00443 0.00737 -0.01613
F1 0.00018 0.00022 -0.00050
F2 -0.00011 0.00021 0.00050
F3 -0.00048 0.00026 -0.00121
F4 0.00016 0.00058 0.00018
F5 -0.00002 -0.00012 -0.00033
F6 0.00014 0.00027 -0.00043
F7 -0.00116 -0.00025 0.00154
F8 0.00053 0.00113 0.00071
F9 -0.00010 -0.00038 -0.00110
F10 0.00051 0.00036 -0.00078
F11 -0.00094 -0.00134 0.00042
F12 -0.00023 -0.00015 -0.00082
F13 0.00018 0.00007 -0.00028
F14 -0.00007 -0.00003 -0.00039
F15 -0.00091 -0.00102 -0.00075
F16 0.00064 -0.00049 0.00169
F17 -0.00044 0.00021 -0.00095
F18 0.00042 -0.00023 -0.00039
F19 0.00026 -0.00043 -0.00123
F20 0.00048 0.00000 0.00022
Si1 -0.00011 -0.00077 0.00178
Si2 -0.00117 -0.00166 -0.00163
Si3 0.00284 0.00257 0.00663
S1 0.00051 -0.00037 -0.00072
S2 0.03878 0.02572 -0.04456
Ge1 0.00002 0.00028 0.00213
Ge2 0.00343 0.00349 -0.00778
Ge3 0.00030 -0.00023 0.00129
Se1 0.00012 -0.00065 0.00028
Se2 -0.00018 0.00006 0.00026

C9 moved by -0.01500 0.00001 0.00000; energy -53987.580651
C1 -0.41356 0.02730 -0.03964
C2 -0.07691 0.03642 -0.05678
C3 -1.28336 0.06442 0.00033
C4 0.03961 0.02635 -0.05340
C5 0.00036 0.00021 -0.00005
C6 -0.00062 -0.00020 0.00003
C7 -0.13120 -0.01558 0.03588
C8 0.00025 0.00075 0.00023
C9 1.89883 -0.10689 0.05621
C10 0.00271 0.00277 -0.00846
N1 0.00010 0.00013 0.00020
N2 -0.00040 -0.00204 0.00725
N3 -0.00001 -0.00003 -0.00004
N4 0.00013 -0.00012 0.00011
N5 -0.00160 -0.00043 0.00097
N6 -0.00007 -0.00002 -0.00005
N7 -0.00050 -0.00049 0.00141
N8 0.00008 0.00024 -0.00007
N9 -0.00003 0.00122 -0.00027
N10 -0.00008 -0.00015 -0.00002
N11 0.00165 0.00035 -0.00091
N12 0.00007 0.00013 0.00004
N13 -0.00011 0.00094 -0.00045
N14 -0.00034 0.00019 -0.00009
N15 -0.00011 -0.00104 -0.00032
N16 0.00013 -0.00002 -0.00006
N17 -0.00004 -0.00027 -0.00021
N18 -0.00007 0.00003 -0.00001
N19 0.00029 -0.00083 0.00048
N20 0.00425 -0.00672 0.01365
F1 -0.00004 0.00029 0.00028
F2 -0.00011 -0.00039 0.00005
F3 0.00057 -0.00011 0.00112
F4 0.00013 -0.00062 -0.00035
F5 -0.00005 -0.00017 0.00004
F6 0.00012 0.00036 0.00021
F7 0.00084 -0.00023 -0.00156
F8 -0.00010 -0.00056 -0.00028
F9 0.00003 -0.00040 0.00061
F10 0.00025 0.00032 0.00004
F11 0.00072 0.00110 -0.00057
F12 -0.00026 -0.00013 0.00011
F13 0.00026 0.00023 0.00038
F14 -0.00016 -0.00003 0.00023
F15 0.00075 0.00035 0.00072
F16 -0.00072 0.00006 -0.00138
F17 -0.00023 -0.00001 0.00011
F18 -0.00005 -0.00035 0.00006
F19 -0.00042 0.00035 0.00136
F20 0.00005 0.00030 0.00002
Si1 0.00001 -0.00093 -0.00128
Si2 0.00054 0.00136 0.00108
Si3 -0.00142 -0.00043 -0.00518
S1 0.00006 0.00001 -0.00027
S2 -0.03748 -0.02441 0.04266
Ge1 0.00034 0.00047 -0.00091
Ge2 -0.00335 -0.00263 0.00673
Ge3 0.00055 -0.00006 -0.00041
Se1 0.00009 -0.00049 0.00028
Se2 -0.00029 0.00016 0.00014

C9 moved by -0.00308 0.01468 0.00002; energy -53987.593155
C1 -0.12492 0.07282 -0.03477
C2 -0.04114 0.00523 -0.01567
C3 -0.30136 0.04684 0.00211
C4 0.00942 0.00467 -0.01854
C5 0.00006 0.00001 0.00002
C6 -0.00035 -0.00006 -0.00021
C7 -0.02761 -0.00319 0.00340
C8 -0.00008 0.00112 0.00076
C9 0.48280 -0.11973 0.04273
C10 0.00051 0.00039 0.00093
N1 0.00011 0.00008 -0.00088
N2 -0.00052 -0.00107 -0.00049
N3 -0.00001 0.00117 0.00067
N4 0.00000 -0.00006 0.00003
N5 -0.00150 -0.00046 0.00085
N6 -0.00010 -0.00009 -0.00001
N7 -0.00072 -0.00023 -0.00022
N8 0.00012 0.00028 -0.00006
N9 -0.00004 0.00119 -0.00024
N10 -0.00005 -0.00019 -0.00015
N11 0.00156 0.00043 -0.00079
N12 0.00006 0.00016 0.00014
N13 -0.00006 0.00059 -0.00025
N14 -0.00014 0.00019 0.00014
N15 -0.00010 -0.00101 -0.00036
N16 0.00014 -0.00002 -0.00005
N17 -0.00041 -0.00038 0.00009
N18 -0.00008 0.00002 -0.00002
N19 -0.00008 -0.00093 -0.00008
N20 0.00091 -0.00250 0.00152
F1 0.00006 0.00026 -0.00006
F2 -0.00016 0.00002 0.00017
F3 0.00014 0.00005 0.00011
F4 -0.00006 0.00044 -0.00026
F5 -0.00004 -0.00014 -0.00013
F6 0.00013 0.00033 -0.00008
F7 -0.00033 -0.00045 -0.00015
F8 0.00023 0.00005 0.00016
F9 -0.00003 -0.00039 -0.00015
F10 0.00037 0.00034 -0.00032
F11 -0.00005 0.00224 -0.00107
F12 -0.00027 -0.00012 -0.00033
F13 0.00022 0.00016 0.00009
F14 -0.00012 -0.00003 -0.00005
F15 0.00003 -0.00032 0.00006
F16 -0.00018 0.00009 -0.00060
F17 -0.00032 0.00009 -0.00036
F18 0.00015 -0.00031 -0.00013
F19 -0.00013 -0.00001 0.00026
F20 0.00003 0.00141 0.00070
Si1 -0.00003 -0.00087 0.00007
Si2 0.00022 -0.00104 0.00031
Si3 0.00030 0.00098 -0.00002
S1 0.00026 -0.00016 -0.00047
S2 0.00432 -0.00872 0.01767
Ge1 0.00020 0.00039 0.00043
Ge2 -0.00156 0.00104 0.00268
Ge3 0.00046 -0.00015 0.00038
Se1 0.00010 -0.00057 0.00028
Se2 -0.00027 0.00012 0.00019

C9 moved by 0.00308 -0.01468 -0.00002; energy -53987.593134
C1 0.12518 -0.06967 0.03533
C2 0.04171 -0.00585 0.01659
C3 0.30329 -0.05309 -0.00184
C4 -0.01037 -0.00399 0.01872
C5 -0.00002 -0.00001 0.00004
C6 -0.00028 -0.00004 -0.00026
C7 0.03073 0.00291 -0.00370
C8 -0.00019 0.00117 0.00091
C9 -0.48665 0.12348 -0.04362
C10 0.00087 -0.00066 0.00262
N1 -0.00051 -0.00006 0.00071
N2 -0.00126 -0.00073 -0.00214
N3 0.00041 -0.00075 -0.00093
N4 -0.00015 -0.00002 -0.00001
N5 -0.00149 -0.00046 0.00092
N6 -0.00016 -0.00003 0.00003
N7 0.00020 0.00007 0.00028
N8 0.00018 0.00016 -0.00005
N9 -0.00005 0.00120 -0.00023
N10 -0.00005 -0.00021 -0.00017
N11 0.00157 0.00062 -0.00062
N12 0.00007 0.00018 0.00015
N13 -0.00009 0.00070 -0.00023
N14 0.00005 0.00018 0.00031
N15 -0.00010 -0.00102 -0.00034
N16 0.00013 -0.00003 -0.00005
N17 0.00013 -0.00036 0.00031
N18 -0.00008 0.00002 -0.00002
N19 0.00014 -0.00075 0.00006
N20 -0.00113 0.00292 -0.00366
F1 0.00009 0.00025 -0.00015
F2 -0.00004 -0.00021 0.00037
F3 -0.00002 0.00008 -0.00017
F4 0.00030 -0.00046 0.00008
F5 -0.00003 -0.00016 -0.00016
F6 0.00013 0.00031 -0.00015
F7 0.00012 -0.00001 0.00000
F8 0.00025 0.00055 0.00032
F9 -0.00004 -0.00039 -0.00033
F10 0.00039 0.00034 -0.00041
F11 0.00001 -0.00256 0.00104
F12 -0.00024 -0.00017 -0.00038
F13 0.00021 0.00014 0.00001
F14 -0.00011 -0.00003 -0.00011
F15 -0.00017 -0.00033 -0.00007
F16 0.00008 -0.00045 0.00079
F17 -0.00034 0.00011 -0.00047
F18 0.00021 -0.00028 -0.00020
F19 -0.00004 -0.00006 -0.00010
F20 0.00053 -0.00126 -0.00052
Si1 -0.00006 -0.00083 0.00041
Si2 -0.00094 0.00076 -0.00087
Si3 0.00105 0.00113 0.00133
S1 0.00031 -0.00019 -0.00052
S2 -0.00516 0.00861 -0.01731
Ge1 0.00017 0.00036 0.00076
Ge2 0.00105 -0.00052 -0.00327
Ge3 0.00040 -0.00013 0.00048
Se1 0.00011 -0.00057 0.00029
Se2 -0.00022 0.00010 0.00021

C9 moved by -0.00025 -0.00010 0.01500; energy -53987.593785
C1 0.03924 -0.02328 0.08551
C2 0.04653 -0.00714 0.00589
C3 -0.02847 0.00122 0.03319
C4 -0.00298 -0.00576 0.00868
C5 0.00011 0.00010 0.00000
C6 -0.00041 -0.00012 -0.00015
C7 -0.00146 -0.00109 0.00276
C8 0.00000 0.00098 0.00061
C9 -0.03423 0.03058 -0.13316
C10 0.00111 -0.00008 -0.00137
N1 -0.00073 -0.00097 0.00314
N2 -0.00084 -0.00067 0.00061
N3 -0.00014 0.00074 0.00053
N4 -0.00011 0.00001 0.00005
N5 -0.00151 -0.00046 0.00089
N6 -0.00012 -0.00006 0.00001
N7 0.00101 -0.00051 0.00181
N8 0.00014 0.00023 -0.00007
N9 -0.00004 0.00120 -0.00026
N10 -0.00006 -0.00020 -0.00014
N11 0.00158 0.00043 -0.00080
N12 0.00007 0.00017 0.00013
N13 -0.00001 0.00063 -0.00018
N14 -0.00005 0.00012 0.00013
N15 -0.00011 -0.00103 -0.00035
N16 0.00013 -0.00003 -0.00006
N17 -0.00027 0.00004 0.00028
N18 -0.00008 0.00003 -0.00001
N19 -0.00014 -0.00090 -0.00008
N20 -0.00034 -0.00021 0.00041
F1 0.00002 0.00026 0.00006
F2 -0.00012 -0.00015 0.00016
F3 0.00014 0.00001 0.00033
F4 0.00019 -0.00009 -0.00031
F5 -0.00004 -0.00016 -0.00008
F6 0.00013 0.00033 0.00002
F7 -0.00003 -0.00034 0.00005
F8 0.00015 0.00019 -0.00003
F9 -0.00002 -0.00040 0.00007
F10 0.00033 0.00033 -0.00021
F11 0.00037 -0.00130 0.00001
F12 -0.00024 -0.00014 -0.00022
F13 0.00024 0.00018 0.00020
F14 -0.00013 -0.00003 0.00004
F15 0.00001 -0.00019 0.00021
F16 -0.00014 0.00001 -0.00019
F17 -0.00029 0.00006 -0.00022
F18 0.00010 -0.00030 -0.00009
F19 -0.00014 0.00008 0.00042
F20 0.00023 0.00092 0.00031
Si1 -0.00003 -0.00086 -0.00038
Si2 -0.00023 0.00006 0.00052
Si3 0.00044 0.00059 -0.00088
S1 0.00020 -0.00011 -0.00041
S2 -0.01911 0.00625 -0.00918
Ge1 0.00024 0.00042 0.00004
Ge2 -0.00034 0.00097 0.00113
Ge3 0.00044 -0.00010 0.00013
Se1 0.00010 -0.00054 0.00029
Se2 -0.00022 0.00013 0.00018

C9 moved by 0.00025 0.00010 -0.01500; energy -53987.593783
C1 -0.04275 0.02393 -0.08592
C2 -0.04604 0.00617 -0.00580
C3 0.03954 -0.00184 -0.03317
C4 0.00236 0.00635 -0.00885
C5 -0.00008 -0.00009 0.00006
C6 -0.00022 0.00002 -0.00032
C7 0.00366 0.00144 -0.00300
C8 -0.00026 0.00130 0.00105
C9 0.02546 -0.03032 0.13418
C10 0.00031 -0.00012 0.00477
N1 0.00034 0.00104 -0.00342
N2 -0.00096 -0.00116 -0.00311
N3 0.00053 -0.00032 -0.00080
N4 -0.00003 -0.00009 -0.00002
N5 -0.00148 -0.00046 0.00087
N6 -0.00014 -0.00006 0.00001
N7 -0.00158 0.00038 -0.00185
N8 0.00017 0.00021 -0.00005
N9 -0.00005 0.00117 -0.00021
N10 -0.00005 -0.00021 -0.00019
N11 0.00154 0.00062 -0.00061
N12 0.00007 0.00018 0.00016
N13 -0.00014 0.00068 -0.00029
N14 -0.00004 0.00025 0.00031
N15 -0.00010 -0.00100 -0.00035
N16 0.00014 -0.00002 -0.00005
N17 0.00000 -0.00076 0.00012
N18 -0.00009 0.00002 -0.00002
N19 0.00019 -0.00078 0.00007
N20 0.00019 0.00061 -0.00233
F1 0.00012 0.00025 -0.00027
F2 -0.00008 -0.00004 0.00038
F3 -0.00002 0.00014 -0.00038
F4 0.00005 0.00005 0.00013
F5 -0.00003 -0.00014 -0.00020
F6 0.00013 0.00030 -0.00023
F7 -0.00017 -0.00012 -0.00021
F8 0.00033 0.00039 0.00049
F9 -0.00005 -0.00038 -0.00054
F10 0.00043 0.00035 -0.00052
F11 -0.00038 0.00105 -0.00006
F12 -0.00026 -0.00015 -0.00049
F13 0.00020 0.00013 -0.00008
F14 -0.00010 -0.00003 -0.00019
F15 -0.00014 -0.00046 -0.00021
F16 0.00003 -0.00036 0.00037
F17 -0.00037 0.00015 -0.00061
F18 0.00026 -0.00028 -0.00024
F19 -0.00002 -0.00015 -0.00024
F20 0.00035 -0.00077 -0.00012
Si1 -0.00006 -0.00084 0.00084
Si2 -0.00049 -0.00027 -0.00107
Si3 0.00089 0.00150 0.00212
S1 0.00037 -0.00024 -0.00058
S2 0.01842 -0.00627 0.00997
Ge1 0.00012 0.00033 0.00114
Ge2 -0.00020 -0.00055 -0.00169
Ge3 0.00041 -0.00018 0.00071
Se1 0.00011 -0.00061 0.00028
Se2 -0.00028 0.00009 0.00022

C10 moved by 0.01500 -0.00001 0.00000; energy -53987.593458
C1 0.00319 -0.00151 0.00146
C2 -0.00083 -0.00423 0.00593
C3 0.00168 0.00060 -0.00039
C4 0.01696 0.00089 0.02466
C5 0.00045 0.00034 -0.00003
C6 -0.00068 -0.00027 0.00012
C7 0.00033 0.00330 -0.00315
C8 0.00049 0.00067 -0.00003
C9 -0.00207 -0.00072 0.00019
C10 -0.17724 0.00551 0.04654
N1 -0.00021 0.00001 -0.00010
N2 0.05980 0.00510 -0.02130
N3 0.00011 0.00052 -0.00006
N4 -0.00045 0.00040 0.00037
N5 -0.00154 -0.00050 0.00090
N6 0.00017 -0.00082 0.00004
N7 -0.00033 -0.00008 0.00008
N8 0.00000 -0.00028 0.00026
N9 -0.00003 0.00118 -0.00024
N10 0.00017 -0.00009 -0.00027
N11 0.00159 0.00054 -0.00075
N12 0.00010 0.00034 0.00005
N13 -0.00006 0.00061 -0.00004
N14 0.00152 -0.00151 -0.00004
N15 -0.00010 -0.00097 -0.00036
N16 0.00012 -0.00002 -0.00006
N17 0.00024 -0.00013 -0.00007
N18 -0.00007 0.00003 -0.00002
N19 -0.00002 -0.00075 -0.00023
N20 0.07067 -0.00693 -0.06251
F1 -0.00001 0.00042 0.00014
F2 -0.00016 -0.00001 0.00073
F3 0.00195 -0.00140 0.00754
F4 0.00008 -0.00013 0.00012
F5 -0.00009 -0.00010 0.00018
F6 0.00013 0.00034 0.00020
F7 0.00116 0.00033 -0.00023
F8 0.00026 0.00049 0.00047
F9 0.00005 -0.00032 0.00101
F10 0.00025 0.00037 0.00016
F11 -0.00077 0.00019 -0.00014
F12 -0.00026 0.00008 0.00061
F13 0.00032 0.00033 0.00040
F14 -0.00016 -0.00004 0.00035
F15 0.00298 0.00478 0.00244
F16 -0.00161 0.00329 -0.00226
F17 -0.00021 0.00001 0.00015
F18 -0.00021 -0.00043 0.00019
F19 -0.00103 -0.00092 -0.00002
F20 0.00028 0.00026 0.00040
Si1 -0.00013 -0.00113 -0.00123
Si2 -0.00030 -0.00043 -0.00149
Si3 0.00737 -0.00333 -0.00360
S1 -0.00003 0.00009 -0.00023
S2 0.00230 0.00012 0.00144
Ge1 0.00034 0.00043 -0.00150
Ge2 0.01327 -0.00386 0.00381
Ge3 0.00068 -0.00039 -0.00103
Se1 0.00004 -0.00046 0.00027
Se2 -0.00039 0.00020 0.00017

C10 moved by -0.01500 0.00001 0.00000; energy -53987.593430
C1 -0.00361 0.00183 -0.00069
C2 0.00062 0.00351 -0.00579
C3 -0.00172 -0.00071 0.00079
C4 -0.01680 -0.00010 -0.02528
C5 -0.00042 -0.00033 0.00009
C6 0.00004 0.00016 -0.00058
C7 0.00145 -0.00295 0.00277
C8 -0.00075 0.00160 0.00168
C9 0.00204 0.00051 -0.00053
C10 0.18005 -0.00663 -0.04025
N1 -0.00020 0.00002 -0.00007
N2 -0.06084 -0.00584 0.00688
N3 0.00029 -0.00013 -0.00024
N4 0.00029 -0.00046 -0.00032
N5 -0.00145 -0.00041 0.00086
N6 -0.00043 0.00069 -0.00002
N7 -0.00019 -0.00007 -0.00003
N8 0.00030 0.00072 -0.00036
N9 -0.00006 0.00119 -0.00023
N10 -0.00028 -0.00030 -0.00006
N11 0.00153 0.00051 -0.00067
N12 0.00003 0.00000 0.00023
N13 -0.00009 0.00070 -0.00044
N14 -0.00166 0.00191 0.00046
N15 -0.00010 -0.00105 -0.00033
N16 0.00015 -0.00003 -0.00005
N17 -0.00051 -0.00058 0.00047
N18 -0.00010 0.00002 -0.00002
N19 0.00007 -0.00093 0.00021
N20 -0.07386 0.00694 0.06971
F1 0.00014 0.00009 -0.00034
F2 -0.00005 -0.00018 -0.00018
F3 -0.00171 0.00151 -0.00740
F4 0.00017 0.00009 -0.00031
F5 0.00002 -0.00020 -0.00046
F6 0.00014 0.00029 -0.00042
F7 -0.00139 -0.00073 0.00028
F8 0.00021 0.00009 -0.00002
F9 -0.00012 -0.00047 -0.00145
F10 0.00050 0.00031 -0.00089
F11 0.00073 -0.00039 0.00011
F12 -0.00024 -0.00036 -0.00130
F13 0.00012 -0.00002 -0.00028
F14 -0.00007 -0.00002 -0.00050
F15 -0.00298 -0.00534 -0.00237
F16 0.00140 -0.00370 0.00245
F17 -0.00046 0.00019 -0.00097
F18 0.00056 -0.00015 -0.00051
F19 0.00079 0.00087 0.00023
F20 0.00029 -0.00005 -0.00020
Si1 0.00005 -0.00058 0.00166
Si2 -0.00040 0.00017 0.00094
Si3 -0.00593 0.00552 0.00511
S1 0.00059 -0.00044 -0.00075
S2 -0.00294 -0.00023 -0.00092
Ge1 0.00003 0.00032 0.00264
Ge2 -0.01351 0.00421 -0.00478
Ge3 0.00018 0.00011 0.00186
Se1 0.00016 -0.00069 0.00029
Se2 -0.00010 0.00003 0.00022

C10 moved by -0.00308 0.01468 0.00002; energy -53987.593509
C1 0.00134 0.00009 0.00054
C2 0.00321 0.00128 -0.00086
C3 0.00381 0.00088 0.00010
C4 -0.00659 0.02410 -0.03626
C5 0.00024 0.00017 -0.00001
C6 -0.00050 -0.00016 -0.00006
C7 -0.00577 -0.00216 -0.00082
C8 0.00016 0.00092 0.00039
C9 -0.00254 -0.00004 -0.00029
C10 0.04377 -0.16497 0.16138
N1 -0.00020 0.00000 -0.00006
N2 -0.01277 0.06579 -0.11462
N3 0.00001 0.00025 0.00040
N4 -0.00008 -0.00064 0.00035
N5 -0.00152 -0.00048 0.00090
N6 -0.00029 0.00181 -0.00080
N7 -0.00031 -0.00007 0.00004
N8 -0.00078 0.00141 -0.00012
N9 -0.00004 0.00119 -0.00024
N10 0.00003 -0.00031 -0.00036
N11 0.00158 0.00053 -0.00074
N12 0.00024 0.00038 0.00017
N13 -0.00009 0.00052 -0.00033
N14 -0.00183 0.00269 -0.00064
N15 -0.00010 -0.00100 -0.00035
N16 0.00014 -0.00003 -0.00005
N17 0.00024 0.00089 -0.00059
N18 -0.00008 0.00003 -0.00002
N19 0.00007 -0.00058 0.00015
N20 -0.02267 0.05588 -0.02047
F1 -0.00003 0.00022 0.00012
F2 -0.00014 -0.00010 0.00043
F3 -0.00195 -0.00098 -0.00263
F4 0.00008 -0.00025 -0.00001
F5 -0.00006 -0.00012 0.00003
F6 0.00012 0.00032 0.00010
F7 0.00023 0.00091 -0.00221
F8 0.00021 0.00030 0.00010
F9 0.00005 -0.00043 0.00038
F10 0.00030 0.00034 -0.00009
F11 -0.00050 0.00091 -0.00162
F12 -0.00026 -0.00003 0.00015
F13 0.00015 0.00018 0.00008
F14 -0.00015 -0.00004 0.00014
F15 0.00352 0.00318 0.00222
F16 -0.00106 0.00207 -0.00214
F17 -0.00031 0.00008 -0.00007
F18 -0.00001 -0.00036 0.00001
F19 -0.00132 0.00143 0.00557
F20 0.00024 0.00022 0.00016
Si1 0.00024 -0.00091 -0.00061
Si2 -0.00020 0.00003 -0.00040
Si3 0.00123 0.01179 0.00710
S1 0.00011 -0.00005 -0.00031
S2 0.00066 -0.00162 -0.00110
Ge1 0.00028 0.00047 -0.00045
Ge2 -0.00034 -0.00523 0.00817
Ge3 0.00055 -0.00027 -0.00034
Se1 0.00007 -0.00052 0.00027
Se2 -0.00031 0.00015 0.00019

C10 moved by 0.00308 -0.01468 -0.00002; energy -53987.593529
C1 -0.00173 0.00008 0.00043
C2 -0.00351 -0.00193 0.00082
C3 -0.00373 -0.00097 0.00024
C4 0.00603 -0.02434 0.03589
C5 -0.00019 -0.00014 0.00007
C6 -0.00015 0.00005 -0.00040
C7 0.00763 0.00255 0.00033
C8 -0.00041 0.00135 0.00125
C9 0.00235 -0.00014 -0.00008
C10 -0.04152 0.16222 -0.15728
N1 -0.00019 0.00003 -0.00011
N2 0.01083 -0.06418 0.10138
N3 0.00040 0.00013 -0.00070
N4 -0.00008 0.00057 -0.00030
N5 -0.00147 -0.00043 0.00088
N6 0.00004 -0.00198 0.00086
N7 -0.00022 -0.00009 0.00002
N8 0.00112 -0.00102 0.00000
N9 -0.00005 0.00120 -0.00023
N10 -0.00013 -0.00008 0.00005
N11 0.00155 0.00052 -0.00068
N12 -0.00011 -0.00004 0.00011
N13 -0.00006 0.00078 -0.00014
N14 0.00167 -0.00225 0.00104
N15 -0.00010 -0.00104 -0.00034
N16 0.00013 -0.00002 -0.00005
N17 -0.00051 -0.00155 0.00098
N18 -0.00009 0.00002 -0.00002
N19 -0.00001 -0.00110 -0.00017
N20 0.02162 -0.05569 0.02846
F1 0.00017 0.00030 -0.00033
F2 -0.00006 -0.00009 0.00011
F3 0.00215 0.00104 0.00272
F4 0.00017 0.00021 -0.00017
F5 -0.00001 -0.00017 -0.00030
F6 0.00014 0.00032 -0.00031
F7 -0.00037 -0.00141 0.00199
F8 0.00027 0.00029 0.00035
F9 -0.00012 -0.00035 -0.00081
F10 0.00046 0.00034 -0.00063
F11 0.00046 -0.00120 0.00150
F12 -0.00024 -0.00025 -0.00083
F13 0.00029 0.00013 0.00003
F14 -0.00009 -0.00002 -0.00028
F15 -0.00356 -0.00368 -0.00213
F16 0.00093 -0.00252 0.00228
F17 -0.00036 0.00013 -0.00074
F18 0.00035 -0.00023 -0.00032
F19 0.00108 -0.00139 -0.00526
F20 0.00033 -0.00001 0.00005
Si1 -0.00033 -0.00082 0.00103
Si2 -0.00050 -0.00028 -0.00015
Si3 0.00021 -0.00968 -0.00578
S1 0.00045 -0.00029 -0.00067
S2 -0.00111 0.00157 0.00168
Ge1 0.00009 0.00028 0.00157
Ge2 -0.00014 0.00589 -0.00857
Ge3 0.00031 -0.00001 0.00115
Se1 0.00013 -0.00062 0.00029
Se2 -0.00018 0.00007 0.00021

C10 moved by -0.00025 -0.00010 0.01500; energy -53987.576343
C1 -0.01515 0.00136 -0.00033
C2 -0.01672 0.00448 -0.01198
C3 -0.01365 0.00040 0.00147
C4 -0.00553 -0.01550 0.13595
C5 -0.00334 -0.00258 0.00055
C6 0.00249 0.00165 -0.00298
C7 0.01748 0.00111 -0.00760
C8 -0.00484 0.00468 0.00758
C9 0.01053 0.00122 -0.00306
C10 0.04294 0.18179 -2.46202
N1 -0.00020 0.00010 -0.00026
N2 -0.01247 -0.11575 1.28010
N3 -0.00068 -0.00129 -0.00141
N4 0.00029 -0.00049 -0.00335
N5 -0.00117 -0.00015 0.00078
N6 -0.00223 0.00116 0.00090
N7 0.00030 -0.00006 -0.00039
N8 0.00158 0.00016 -0.00148
N9 -0.00017 0.00129 -0.00016
N10 0.00058 -0.00049 -0.00358
N11 0.00139 0.00052 -0.00043
N12 -0.00004 0.00057 0.00227
N13 -0.00010 0.00177 -0.00240
N14 0.00200 -0.00126 0.00555
N15 -0.00007 -0.00138 -0.00023
N16 0.00016 -0.00003 -0.00005
N17 0.00027 0.00114 0.00221
N18 -0.00018 -0.00004 -0.00001
N19 0.00006 -0.00217 0.00198
N20 -0.01069 -0.05493 0.99890
F1 0.00107 -0.00097 -0.00268
F2 0.00041 -0.00091 -0.00358
F3 -0.00503 0.00513 -0.01701
F4 0.00050 0.00078 -0.00177
F5 0.00040 -0.00055 -0.00267
F6 0.00021 0.00002 -0.00287
F7 -0.00678 0.00111 0.02810
F8 -0.00037 -0.00127 -0.00204
F9 -0.00087 -0.00050 -0.00987
F10 0.00151 0.00019 -0.00458
F11 0.00554 -0.00605 0.00569
F12 -0.00024 -0.00200 -0.00795
F13 -0.00008 -0.00119 -0.00239
F14 0.00028 0.00009 -0.00343
F15 -0.01814 -0.01979 -0.01645
F16 -0.00081 -0.00642 0.01448
F17 -0.00123 0.00071 -0.00523
F18 0.00310 0.00074 -0.00287
F19 0.00460 -0.00546 -0.01982
F20 0.00036 -0.00112 -0.00240
Si1 -0.00070 0.00166 0.01282
Si2 -0.00046 0.00270 0.00997
Si3 0.02595 0.01693 0.13020
S1 0.00281 -0.00219 -0.00282
S2 -0.00610 -0.00202 -0.00448
Ge1 -0.00121 -0.00051 0.01684
Ge2 0.00259 0.01369 -0.05245
Ge3 -0.00148 0.00195 0.01196
Se1 0.00056 -0.00144 0.00040
Se2 0.00080 -0.00053 0.00040

C10 moved by 0.00025 0.00010 -0.01500; energy -53987.576344
C1 0.01455 -0.00101 0.00125
C2 0.01661 -0.00531 0.01238
C3 0.01329 -0.00044 -0.00110
C4 0.00374 0.01727 -0.13825
C5 0.00337 0.00258 -0.00049
C6 -0.00312 -0.00174 0.00250
C7 -0.01509 -0.00069 0.00717
C8 0.00455 -0.00238 -0.00589
C9 -0.01031 -0.00144 0.00271
C10 -0.05051 -0.17112 2.45533
N1 -0.00023 -0.00008 0.00011
N2 0.00512 0.09673 -1.15879
N3 0.00110 0.00170 0.00107
N4 -0.00048 0.00045 0.00341
N5 -0.00180 -0.00076 0.00097
N6 0.00189 -0.00121 -0.00082
N7 -0.00080 -0.00009 0.00043
N8 -0.00121 0.00027 0.00127
N9 0.00007 0.00108 -0.00031
N10 -0.00064 0.00014 0.00326
N11 0.00171 0.00053 -0.00097
N12 0.00015 -0.00026 -0.00200
N13 -0.00005 -0.00044 0.00192
N14 -0.00202 0.00156 -0.00514
N15 -0.00014 -0.00065 -0.00047
N16 0.00011 -0.00002 -0.00005
N17 -0.00058 -0.00194 -0.00175
N18 0.00001 0.00009 -0.00002
N19 0.00000 0.00047 -0.00198
N20 0.02590 0.06013 -1.11397
F1 -0.00093 0.00147 0.00248
F2 -0.00062 0.00072 0.00411
F3 0.00505 -0.00499 0.01685
F4 -0.00025 -0.00082 0.00158
F5 -0.00047 0.00026 0.00238
F6 0.00005 0.00060 0.00265
F7 0.00632 -0.00153 -0.02809
F8 0.00084 0.00185 0.00249
F9 0.00079 -0.00029 0.00935
F10 -0.00075 0.00050 0.00384
F11 -0.00566 0.00579 -0.00578
F12 -0.00027 0.00172 0.00724
F13 0.00052 0.00149 0.00251
F14 -0.00051 -0.00014 0.00327
F15 0.01797 0.01911 0.01639
F16 0.00076 0.00600 -0.01427
F17 0.00056 -0.00050 0.00440
F18 -0.00274 -0.00132 0.00254
F19 -0.00475 0.00536 0.02000
F20 0.00021 0.00132 0.00260
Si1 0.00060 -0.00335 -0.01236
Si2 -0.00024 -0.00294 -0.01047
Si3 -0.02429 -0.01432 -0.12752
S1 -0.00223 0.00183 0.00181
S2 0.00556 0.00178 0.00490
Ge1 0.00158 0.00126 -0.01561
Ge2 -0.00296 -0.01303 0.05183
Ge3 0.00233 -0.00222 -0.01109
Se1 -0.00035 0.00030 0.00016
Se2 -0.00129 0.00074 0.00000

N1 moved by 0.01500 -0.00001 0.00000; energy -53987.579850
C1 0.00039 0.00000 0.00076
C2 0.00010 -0.00019 0.00014
C3 0.00062 -0.00004 0.00104
C4 -0.00021 0.00037 -0.00025
C5 -0.00073 0.00070 0.00110
C6 0.00025 -0.00081 -0.00136
C7 0.00078 0.00022 -0.00068
C8 0.00006 0.00107 0.00058
C9 -0.00040 0.00016 -0.00069
C10 0.00071 -0.00010 0.00165
N1 -2.02233 -0.52746 0.61932
N2 -0.00089 -0.00092 -0.00122
N3 0.00018 0.00017 -0.00014
N4 -0.00008 -0.00004 0.00001
N5 -0.00166 -0.00021 0.00121
N6 -0.00012 -0.00006 0.00001
N7 2.01837 0.52835 -0.62061
N8 0.00015 0.00022 -0.00005
N9 0.00018 0.00165 -0.00058
N10 -0.00006 -0.00020 -0.00016
N11 0.00193 0.00064 -0.00099
N12 0.00006 0.00017 0.00014
N13 -0.00007 0.00066 -0.00024
N14 -0.00004 0.00019 0.00023
N15 -0.00047 -0.00133 0.00022
N16 0.00013 -0.00003 -0.00006
N17 -0.00012 -0.00035 0.00019
N18 -0.00008 0.00002 -0.00001
N19 0.00003 -0.00085 0.00001
N20 0.00000 0.00010 -0.00086
F1 0.00008 0.00027 -0.00013
F2 -0.00038 -0.00136 0.00011
F3 0.00006 0.00006 -0.00003
F4 0.00045 0.00002 -0.00030
F5 0.00004 0.00021 -0.00017
F6 0.00013 0.00034 -0.00012
F7 -0.00010 -0.00026 -0.00010
F8 0.00013 0.00013 -0.00004
F9 -0.00003 -0.00045 -0.00035
F10 0.00043 0.00042 -0.00049
F11 -0.00004 -0.00019 -0.00013
F12 0.00040 0.00004 -0.00012
F13 0.00022 0.00016 0.00002
F14 -0.00012 -0.00018 -0.00015
F15 -0.00006 -0.00032 -0.00002
F16 -0.00007 -0.00021 0.00006
F17 -0.00034 0.00015 -0.00046
F18 0.00023 -0.00034 -0.00022
F19 -0.00009 -0.00004 0.00007
F20 0.00042 0.00016 -0.00004
Si1 -0.00007 -0.00093 0.00034
Si2 -0.00086 0.00078 0.00080
Si3 0.00065 0.00106 0.00067
S1 0.00021 -0.00026 -0.00050
S2 0.00148 -0.00032 0.00007
Ge1 0.00008 0.00076 0.00079
Ge2 -0.00019 0.00046 -0.00016
Ge3 -0.00106 -0.00163 0.00041
Se1 0.00046 -0.00077 0.00111
Se2 0.00129 0.00016 0.00036

N1 moved by -0.01500 0.00001 0.00000; energy -53987.580757
C1 -0.00084 0.00027 0.00009
C2 -0.00011 -0.00054 0.00002
C3 -0.00048 -0.00004 -0.00071
C4 -0.00050 0.00048 -0.00019
C5 0.00082 -0.00072 -0.00111
C6 -0.00092 0.00073 0.00093
C7 0.00101 0.00008 0.00048
C8 -0.00032 0.00121 0.00108
C9 0.00024 -0.00035 0.00038
C10 0.00072 -0.00008 0.00162
N1 1.84164 0.46612 -0.54724
N2 -0.00089 -0.00091 -0.00117
N3 0.00021 0.00021 -0.00015
N4 -0.00007 -0.00004 0.00001
N5 -0.00131 -0.00071 0.00055
N6 -0.00013 -0.00006 0.00001
N7 -1.83864 -0.46714 0.54830
N8 0.00015 0.00022 -0.00006
N9 -0.00028 0.00073 0.00011
N10 -0.00005 -0.00020 -0.00016
N11 0.00119 0.00040 -0.00041
N12 0.00006 0.00017 0.00014
N13 -0.00007 0.00064 -0.00023
N14 -0.00005 0.00018 0.00021
N15 0.00028 -0.00069 -0.00090
N16 0.00013 -0.00002 -0.00005
N17 -0.00015 -0.00038 0.00020
N18 -0.00008 0.00003 -0.00003
N19 0.00003 -0.00083 -0.00003
N20 -0.00011 0.00026 -0.00095
F1 0.00006 0.00024 -0.00007
F2 0.00019 0.00115 0.00042
F3 0.00007 0.00007 0.00001
F4 -0.00020 -0.00005 0.00012
F5 -0.00010 -0.00052 -0.00011
F6 0.00012 0.00030 -0.00009
F7 -0.00009 -0.00020 -0.00006
F8 0.00034 0.00045 0.00049
F9 -0.00004 -0.00034 -0.00010
F10 0.00033 0.00026 -0.00023
F11 0.00002 -0.00006 0.00005
F12 -0.00093 -0.00033 -0.00060
F13 0.00022 0.00014 0.00009
F14 -0.00011 0.00013 0.00001
F15 -0.00006 -0.00031 0.00004
F16 -0.00005 -0.00015 0.00011
F17 -0.00032 0.00005 -0.00035
F18 0.00012 -0.00024 -0.00010
F19 -0.00010 -0.00002 0.00013
F20 0.00015 0.00004 0.00025
Si1 -0.00002 -0.00077 0.00007
Si2 0.00015 -0.00104 -0.00132
Si3 0.00064 0.00101 0.00046
S1 0.00036 -0.00009 -0.00049
S2 -0.00204 0.00016 0.00055
Ge1 0.00029 -0.00003 0.00033
Ge2 -0.00036 0.00005 -0.00042
Ge3 0.00195 0.00144 0.00047
Se1 -0.00027 -0.00037 -0.00054
Se2 -0.00179 0.00004 0.00011

N1 moved by -0.00308 0.01468 0.00002; energy -53987.594722
C1 0.00037 0.00002 0.00050
C2 -0.00020 -0.00039 0.00017
C3 0.00004 -0.00012 -0.00084
C4 -0.00029 0.00043 -0.00015
C5 -0.00041 0.00068 0.00013
C6 0.00010 -0.00021 -0.00033
C7 0.00065 0.00032 0.00010
C8 -0.00005 0.00124 0.00066
C9 -0.00014 -0.00010 -0.00105
C10 0.00071 -0.00011 0.00174
N1 -0.07449 -0.02354 0.02458
N2 -0.00090 -0.00092 -0.00129
N3 0.00020 0.00019 -0.00015
N4 -0.00008 -0.00004 0.00001
N5 -0.00087 0.00148 0.00154
N6 -0.00013 -0.00006 0.00001
N7 0.07462 0.01865 -0.02231
N8 0.00015 0.00022 -0.00006
N9 0.00010 0.00127 -0.00027
N10 -0.00005 -0.00020 -0.00016
N11 0.00169 0.00015 -0.00092
N12 0.00006 0.00017 0.00014
N13 -0.00008 0.00065 -0.00025
N14 -0.00004 0.00018 0.00022
N15 -0.00052 -0.00039 0.00029
N16 0.00013 -0.00003 -0.00005
N17 -0.00013 -0.00036 0.00019
N18 -0.00008 0.00003 -0.00003
N19 0.00003 -0.00084 0.00000
N20 -0.00003 0.00016 -0.00096
F1 0.00008 0.00026 -0.00014
F2 0.00056 0.00089 0.00009
F3 0.00006 0.00007 -0.00005
F4 0.00038 0.00020 -0.00024
F5 -0.00027 0.00004 -0.00006
F6 0.00013 0.00032 -0.00013
F7 -0.00011 -0.00025 -0.00009
F8 0.00028 0.00020 -0.00001
F9 -0.00004 -0.00041 -0.00028
F10 0.00041 0.00038 -0.00041
F11 -0.00004 -0.00017 -0.00011
F12 -0.00081 0.00093 -0.00058
F13 0.00021 0.00015 0.00003
F14 -0.00014 -0.00007 -0.00015
F15 -0.00006 -0.00032 -0.00002
F16 -0.00006 -0.00021 0.00007
F17 -0.00034 0.00011 -0.00045
F18 0.00013 -0.00038 -0.00011
F19 -0.00008 -0.00004 0.00006
F20 0.00045 -0.00019 0.00007
Si1 -0.00004 -0.00087 0.00034
Si2 -0.00119 0.00039 0.00074
Si3 0.00066 0.00106 0.00072
S1 0.00025 -0.00020 -0.00046
S2 -0.00082 0.00009 0.00010
Ge1 0.00025 0.00047 0.00077
Ge2 -0.00021 0.00037 -0.00014
Ge3 0.00074 -0.00066 0.00035
Se1 -0.00009 0.00015 -0.00078
Se2 -0.00062 -0.00080 -0.00062

N1 moved by 0.00308 -0.01468 -0.00002; energy -53987.594701
C1 -0.00079 0.00023 0.00030
C2 0.00019 -0.00031 -0.00001
C3 0.00008 0.00006 0.00119
C4 -0.00040 0.00041 -0.00027
C5 0.00048 -0.00069 -0.00010
C6 -0.00076 0.00014 -0.00012
C7 0.00111 -0.00003 -0.00027
C8 -0.00022 0.00104 0.00100
C9 -0.00003 -0.00009 0.00070
C10 0.00072 -0.00008 0.00157
N1 0.10133 0.03330 -0.03317
N2 -0.00089 -0.00091 -0.00113
N3 0.00020 0.00019 -0.00014
N4 -0.00007 -0.00004 0.00001
N5 -0.00216 -0.00250 0.00019
N6 -0.00013 -0.00006 0.00001
N7 -0.10234 -0.02860 0.03081
N8 0.00015 0.00022 -0.00005
N9 -0.00020 0.00110 -0.00018
N10 -0.00005 -0.00020 -0.00016
N11 0.00143 0.00090 -0.00047
N12 0.00006 0.00017 0.00014
N13 -0.00007 0.00065 -0.00023
N14 -0.00005 0.00019 0.00022
N15 0.00034 -0.00167 -0.00104
N16 0.00014 -0.00002 -0.00005
N17 -0.00014 -0.00037 0.00020
N18 -0.00009 0.00002 -0.00001
N19 0.00002 -0.00084 -0.00002
N20 -0.00009 0.00020 -0.00087
F1 0.00006 0.00025 -0.00007
F2 -0.00074 -0.00098 0.00048
F3 0.00007 0.00006 0.00002
F4 -0.00014 -0.00023 0.00007
F5 0.00020 -0.00034 -0.00023
F6 0.00013 0.00031 -0.00009
F7 -0.00008 -0.00021 -0.00007
F8 0.00020 0.00038 0.00047
F9 -0.00002 -0.00037 -0.00018
F10 0.00034 0.00030 -0.00031
F11 0.00002 -0.00006 0.00002
F12 0.00024 -0.00116 -0.00017
F13 0.00022 0.00015 0.00008
F14 -0.00009 0.00002 0.00000
F15 -0.00006 -0.00031 0.00003
F16 -0.00006 -0.00014 0.00010
F17 -0.00032 0.00009 -0.00037
F18 0.00022 -0.00020 -0.00022
F19 -0.00010 -0.00002 0.00013
F20 0.00011 0.00040 0.00014
Si1 -0.00005 -0.00083 0.00009
Si2 0.00048 -0.00065 -0.00131
Si3 0.00064 0.00101 0.00045
S1 0.00031 -0.00015 -0.00053
S2 0.00028 -0.00024 0.00050
Ge1 0.00012 0.00026 0.00038
Ge2 -0.00034 0.00013 -0.00042
Ge3 0.00016 0.00044 0.00055
Se1 0.00029 -0.00130 0.00132
Se2 0.00012 0.00101 0.00106

N1 moved by -0.00025 -0.00010 0.01500; energy -53987.593165
C1 -0.00030 0.00045 0.00051
C2 -0.00006 -0.00071 0.00026
C3 0.00086 -0.00121 0.00403
C4 -0.00043 0.00055 -0.00055
C5 0.00117 -0.00042 -0.00049
C6 -0.00066 0.00008 0.00004
C7 0.00157 0.00021 -0.00071
C8 -0.00008 0.00150 0.00086
C9 -0.00031 -0.00099 0.00316
C10 0.00069 -0.00007 0.00148
N1 0.61756 0.16121 -0.20732
N2 -0.00088 -0.00091 -0.00105
N3 0.00020 0.00019 -0.00015
N4 -0.00008 -0.00004 0.00001
N5 -0.00128 0.00007 0.00093
N6 -0.00013 -0.00006 0.00001
N7 -0.62152 -0.16010 0.19759
N8 0.00015 0.00022 -0.00006
N9 -0.00008 0.00104 -0.00013
N10 -0.00005 -0.00020 -0.00016
N11 0.00150 0.00034 -0.00062
N12 0.00006 0.00017 0.00014
N13 -0.00008 0.00067 -0.00025
N14 -0.00004 0.00018 0.00022
N15 -0.00024 -0.00047 -0.00018
N16 0.00013 -0.00002 -0.00005
N17 -0.00013 -0.00036 0.00019
N18 -0.00008 0.00002 -0.00002
N19 0.00003 -0.00086 0.00000
N20 -0.00008 0.00018 -0.00076
F1 0.00006 0.00025 -0.00006
F2 0.00015 0.00063 0.00042
F3 0.00007 0.00006 0.00002
F4 0.00012 0.00004 -0.00001
F5 -0.00005 -0.00028 -0.00013
F6 0.00013 0.00030 -0.00008
F7 -0.00011 -0.00023 -0.00004
F8 0.00029 0.00031 0.00025
F9 -0.00001 -0.00035 -0.00017
F10 0.00046 0.00034 -0.00025
F11 -0.00002 -0.00017 -0.00004
F12 -0.00051 -0.00035 -0.00027
F13 0.00022 0.00015 0.00010
F14 -0.00002 0.00010 0.00004
F15 -0.00005 -0.00030 0.00004
F16 -0.00005 -0.00024 0.00012
F17 -0.00032 0.00008 -0.00033
F18 0.00008 -0.00035 -0.00006
F19 -0.00010 -0.00001 0.00014
F20 0.00023 0.00017 0.00010
Si1 -0.00004 -0.00081 0.00002
Si2 -0.00037 -0.00028 -0.00041
Si3 0.00064 0.00099 0.00039
S1 0.00037 -0.00018 -0.00055
S2 -0.00128 0.00017 0.00004
Ge1 0.00003 0.00013 0.00038
Ge2 -0.00028 0.00036 -0.00040
Ge3 0.00148 0.00066 0.00034
Se1 0.00025 -0.00124 0.00121
Se2 0.00126 -0.00056 0.00223

N1 moved by 0.00025 0.00010 -0.01500; energy -53987.593261
C1 -0.00009 -0.00017 0.00029
C2 0.00003 -0.00001 -0.00009
C3 -0.00076 0.00110 -0.00354
C4 -0.00025 0.00029 0.00013
C5 -0.00115 0.00042 0.00057
C6 0.00001 -0.00017 -0.00049
C7 0.00016 0.00008 0.00052
C8 -0.00019 0.00077 0.00081
C9 0.00020 0.00076 -0.00341
C10 0.00073 -0.00012 0.00186
N1 -0.61710 -0.16088 0.18848
N2 -0.00091 -0.00092 -0.00139
N3 0.00020 0.00019 -0.00013
N4 -0.00007 -0.00004 0.00001
N5 -0.00170 -0.00098 0.00084
N6 -0.00013 -0.00006 0.00001
N7 0.62023 0.15967 -0.17901
N8 0.00015 0.00022 -0.00005
N9 -0.00002 0.00133 -0.00033
N10 -0.00006 -0.00020 -0.00016
N11 0.00162 0.00071 -0.00079
N12 0.00007 0.00018 0.00015
N13 -0.00007 0.00064 -0.00023
N14 -0.00005 0.00019 0.00022
N15 0.00006 -0.00158 -0.00053
N16 0.00014 -0.00003 -0.00005
N17 -0.00013 -0.00037 0.00019
N18 -0.00008 0.00003 -0.00002
N19 0.00003 -0.00082 -0.00001
N20 -0.00003 0.00018 -0.00109
F1 0.00008 0.00026 -0.00015
F2 -0.00036 -0.00078 0.00014
F3 0.00005 0.00008 -0.00007
F4 0.00012 -0.00008 -0.00016
F5 -0.00002 0.00000 -0.00015
F6 0.00013 0.00033 -0.00014
F7 -0.00007 -0.00023 -0.00013
F8 0.00018 0.00028 0.00021
F9 -0.00006 -0.00043 -0.00030
F10 0.00029 0.00034 -0.00048
F11 0.00000 -0.00006 -0.00005
F12 0.00001 0.00007 -0.00040
F13 0.00021 0.00015 0.00001
F14 -0.00022 -0.00016 -0.00020
F15 -0.00007 -0.00034 -0.00004
F16 -0.00007 -0.00011 0.00004
F17 -0.00035 0.00013 -0.00049
F18 0.00028 -0.00023 -0.00026
F19 -0.00007 -0.00005 0.00004
F20 0.00034 0.00004 0.00011
Si1 -0.00005 -0.00090 0.00043
Si2 -0.00030 0.00001 -0.00018
Si3 0.00067 0.00109 0.00081
S1 0.00020 -0.00017 -0.00044
S2 0.00072 -0.00031 0.00054
Ge1 0.00035 0.00062 0.00080
Ge2 -0.00027 0.00014 -0.00015
Ge3 -0.00060 -0.00097 0.00049
Se1 -0.00004 0.00011 -0.00067
Se2 -0.00186 0.00081 -0.00191

N2 moved by 0.01500 -0.00001 0.00000; energy -53987.593900
C1 -0.00017 0.00056 0.00047
C2 0.00040 0.00058 -0.00198
C3 0.00094 -0.00025 0.00010
C4 -0.00578 -0.00535 -0.00233
C5 0.00022 0.00023 0.00002
C6 -0.00047 -0.00020 -0.00004
C7 0.00049 -0.00060 0.00122
C8 0.00028 0.00084 0.00040
C9 -0.00061 0.00017 -0.00012
C10 0.06066 -0.00022 0.00004
N1 -0.00020 0.00000 -0.00007
N2 -0.11659 -0.04472 -0.07986
N3 0.00035 0.00022 -0.00005
N4 0.00052 -0.00056 -0.00111
N5 -0.00152 -0.00047 0.00089
N6 0.00049 -0.00105 -0.00067
N7 -0.00029 -0.00008 0.00005
N8 0.00009 -0.00070 0.00051
N9 -0.00004 0.00119 -0.00024
N10 0.00094 0.00087 -0.00270
N11 0.00157 0.00052 -0.00072
N12 0.00024 0.00049 0.00100
N13 -0.00005 0.00057 -0.00018
N14 0.00127 -0.00247 0.00240
N15 -0.00010 -0.00099 -0.00035
N16 0.00009 -0.00001 -0.00008
N17 -0.00038 -0.00057 0.00009
N18 -0.00008 0.00002 0.00000
N19 0.00002 -0.00077 -0.00005
N20 -0.02214 0.00897 -0.01885
F1 -0.00018 0.00011 -0.00007
F2 -0.00014 -0.00003 0.00056
F3 0.00096 -0.00088 0.01792
F4 0.00009 -0.00006 0.00007
F5 -0.00007 -0.00011 0.00001
F6 0.00002 0.00019 -0.00009
F7 0.00851 -0.00163 -0.00605
F8 0.00030 0.00036 0.00045
F9 -0.00013 -0.00015 0.00101
F10 0.00045 0.00048 -0.00010
F11 -0.00029 0.00010 -0.00028
F12 -0.00025 -0.00001 0.00014
F13 0.00044 0.00011 -0.00007
F14 -0.00005 -0.00004 0.00017
F15 0.00536 0.01669 0.01533
F16 0.00186 -0.00030 0.00165
F17 -0.00033 -0.00005 -0.00039
F18 -0.00009 -0.00037 0.00006
F19 -0.00503 -0.00523 -0.01357
F20 0.00030 0.00014 0.00030
Si1 0.00008 -0.00005 0.00041
Si2 -0.00037 -0.00026 -0.00115
Si3 0.07223 0.03348 0.08544
S1 0.00015 -0.00003 -0.00047
S2 -0.00038 -0.00024 0.00041
Ge1 0.00006 0.00023 -0.00092
Ge2 -0.00389 0.00204 0.00121
Ge3 0.00055 -0.00029 -0.00029
Se1 0.00006 -0.00050 0.00031
Se2 -0.00032 0.00016 0.00019

N2 moved by -0.01500 0.00001 0.00000; energy -53987.593916
C1 -0.00010 -0.00029 0.00037
C2 -0.00041 -0.00133 0.00222
C3 -0.00076 0.00018 0.00026
C4 0.00515 0.00635 0.00143
C5 -0.00016 -0.00020 0.00003
C6 -0.00019 0.00008 -0.00041
C7 0.00122 0.00090 -0.00142
C8 -0.00051 0.00142 0.00122
C9 0.00040 -0.00037 -0.00022
C10 -0.05999 -0.00142 0.01541
N1 -0.00020 0.00002 -0.00009
N2 0.11691 0.04340 0.06300
N3 0.00005 0.00017 -0.00023
N4 -0.00069 0.00049 0.00118
N5 -0.00148 -0.00045 0.00088
N6 -0.00074 0.00092 0.00067
N7 -0.00023 -0.00008 0.00001
N8 0.00021 0.00111 -0.00061
N9 -0.00005 0.00120 -0.00023
N10 -0.00106 -0.00130 0.00244
N11 0.00156 0.00053 -0.00070
N12 -0.00012 -0.00015 -0.00073
N13 -0.00010 0.00073 -0.00029
N14 -0.00139 0.00292 -0.00202
N15 -0.00010 -0.00104 -0.00034
N16 0.00018 -0.00004 -0.00002
N17 0.00011 -0.00016 0.00029
N18 -0.00008 0.00003 -0.00004
N19 0.00003 -0.00090 0.00003
N20 0.02141 -0.00869 0.01771
F1 0.00031 0.00040 -0.00012
F2 -0.00006 -0.00016 0.00000
F3 -0.00079 0.00091 -0.01755
F4 0.00016 0.00001 -0.00026
F5 0.00000 -0.00018 -0.00028
F6 0.00024 0.00045 -0.00011
F7 -0.00846 0.00113 0.00563
F8 0.00017 0.00023 0.00000
F9 0.00006 -0.00063 -0.00142
F10 0.00030 0.00020 -0.00061
F11 0.00022 -0.00030 0.00015
F12 -0.00026 -0.00026 -0.00080
F13 0.00000 0.00020 0.00020
F14 -0.00018 -0.00002 -0.00031
F15 -0.00533 -0.01684 -0.01500
F16 -0.00201 -0.00006 -0.00159
F17 -0.00033 0.00025 -0.00040
F18 0.00043 -0.00022 -0.00037
F19 0.00479 0.00526 0.01391
F20 0.00027 0.00007 -0.00008
Si1 -0.00017 -0.00166 -0.00005
Si2 -0.00033 0.00001 0.00058
Si3 -0.07211 -0.03091 -0.08313
S1 0.00040 -0.00031 -0.00050
S2 -0.00014 0.00007 0.00019
Ge1 0.00032 0.00052 0.00200
Ge2 0.00343 -0.00159 -0.00142
Ge3 0.00032 0.00000 0.00107
Se1 0.00014 -0.00064 0.00026
Se2 -0.00018 0.00006 0.00020

N2 moved by -0.00308 0.01468 0.00002; energy -53987.593943
C1 -0.00096 0.00095 -0.00042
C2 0.00016 -0.00120 0.00127
C3 -0.00134 -0.00049 0.00030
C4 0.00091 -0.00619 0.00056
C5 0.00004 -0.00002 0.00002
C6 -0.00030 -0.00014 -0.00024
C7 0.00240 -0.00007 -0.00001
C8 -0.00014 0.00117 0.00082
C9 0.00108 -0.00008 0.00007
C10 -0.00634 0.06425 -0.09284
N1 -0.00020 0.00001 -0.00008
N2 -0.02051 -0.11739 -0.00654
N3 0.00041 0.00034 -0.00024
N4 0.00006 0.00062 0.00098
N5 -0.00150 -0.00045 0.00089
N6 -0.00215 0.00415 0.00063
N7 -0.00025 -0.00008 0.00003
N8 -0.00006 0.00220 -0.00043
N9 -0.00004 0.00119 -0.00023
N10 0.00142 0.00019 -0.00146
N11 0.00156 0.00051 -0.00070
N12 -0.00047 0.00029 0.00044
N13 -0.00008 0.00076 -0.00028
N14 -0.00309 0.00225 -0.00180
N15 -0.00010 -0.00101 -0.00034
N16 0.00024 -0.00001 0.00001
N17 -0.00038 -0.00087 0.00015
N18 -0.00016 0.00001 -0.00004
N19 0.00004 -0.00104 -0.00007
N20 0.00329 -0.01949 0.00514
F1 0.00002 0.00138 -0.00022
F2 -0.00011 -0.00006 0.00038
F3 -0.00474 -0.00543 -0.01489
F4 0.00012 0.00005 0.00002
F5 -0.00004 -0.00013 -0.00014
F6 0.00002 0.00117 -0.00022
F7 -0.00356 -0.00119 0.00254
F8 0.00026 0.00030 0.00044
F9 0.00023 -0.00064 0.00064
F10 0.00040 0.00049 -0.00020
F11 0.00027 -0.00045 0.00097
F12 -0.00024 -0.00011 -0.00032
F13 0.00035 0.00101 0.00036
F14 -0.00011 -0.00015 0.00002
F15 0.01455 0.00379 0.01344
F16 0.00100 -0.00044 0.00249
F17 -0.00034 0.00061 -0.00023
F18 0.00014 -0.00031 -0.00017
F19 0.00012 -0.00054 0.01599
F20 0.00032 0.00004 0.00021
Si1 0.00008 -0.00445 -0.00012
Si2 -0.00039 -0.00021 -0.00087
Si3 0.01891 0.07224 0.07927
S1 0.00020 -0.00015 -0.00028
S2 -0.00136 0.00025 0.00054
Ge1 0.00014 0.00070 -0.00029
Ge2 0.00003 0.00255 -0.00583
Ge3 0.00042 -0.00020 0.00038
Se1 0.00010 -0.00061 0.00029
Se2 -0.00026 0.00012 0.00021

N2 moved by 0.00308 -0.01468 -0.00002; energy -53987.593941
C1 0.00067 -0.00072 0.00133
C2 -0.00020 0.00051 -0.00114
C3 0.00158 0.00042 0.00004
C4 -0.00176 0.00686 -0.00130
C5 0.00003 0.00005 0.00004
C6 -0.00036 0.00002 -0.00021
C7 -0.00067 0.00036 -0.00019
C8 -0.00009 0.00108 0.00079
C9 -0.00136 -0.00011 -0.00043
C10 0.00773 -0.06772 0.10720
N1 -0.00019 0.00002 -0.00008
N2 0.01803 0.12016 -0.00843
N3 0.00000 0.00005 -0.00005
N4 -0.00022 -0.00067 -0.00091
N5 -0.00150 -0.00047 0.00089
N6 0.00197 -0.00448 -0.00061
N7 -0.00028 -0.00008 0.00003
N8 0.00042 -0.00190 0.00030
N9 -0.00005 0.00119 -0.00024
N10 -0.00154 -0.00058 0.00115
N11 0.00157 0.00054 -0.00072
N12 0.00060 0.00005 -0.00016
N13 -0.00007 0.00054 -0.00018
N14 0.00288 -0.00180 0.00215
N15 -0.00010 -0.00103 -0.00035
N16 0.00003 -0.00004 -0.00012
N17 0.00011 0.00014 0.00024
N18 -0.00001 0.00003 0.00000
N19 0.00001 -0.00063 0.00004
N20 -0.00345 0.01999 -0.00646
F1 0.00011 -0.00087 0.00004
F2 -0.00009 -0.00013 0.00018
F3 0.00498 0.00548 0.01505
F4 0.00012 -0.00010 -0.00021
F5 -0.00003 -0.00016 -0.00012
F6 0.00024 -0.00053 0.00002
F7 0.00343 0.00073 -0.00284
F8 0.00021 0.00029 0.00001
F9 -0.00029 -0.00015 -0.00104
F10 0.00035 0.00019 -0.00049
F11 -0.00032 0.00024 -0.00110
F12 -0.00026 -0.00016 -0.00033
F13 0.00009 -0.00070 -0.00023
F14 -0.00013 0.00009 -0.00015
F15 -0.01424 -0.00426 -0.01316
F16 -0.00115 0.00010 -0.00243
F17 -0.00032 -0.00041 -0.00055
F18 0.00019 -0.00028 -0.00013
F19 -0.00041 0.00054 -0.01538
F20 0.00025 0.00018 0.00000
Si1 -0.00016 0.00272 0.00045
Si2 -0.00031 -0.00005 0.00031
Si3 -0.01723 -0.07134 -0.07773
S1 0.00035 -0.00018 -0.00069
S2 0.00090 -0.00040 0.00009
Ge1 0.00024 0.00005 0.00135
Ge2 -0.00058 -0.00214 0.00561
Ge3 0.00045 -0.00009 0.00038
Se1 0.00010 -0.00053 0.00028
Se2 -0.00024 0.00010 0.00018

N2 moved by -0.00025 -0.00010 0.01500; energy -53987.582466
C1 0.01026 -0.00179 0.00285
C2 0.00511 -0.00062 0.00258
C3 0.01089 0.00033 -0.00060
C4 -0.02188 0.01306 -0.05404
C5 0.00316 0.00254 -0.00045
C6 -0.00291 -0.00171 0.00226
C7 -0.00449 -0.00200 0.00532
C8 0.00444 -0.00234 -0.00553
C9 -0.00861 -0.00108 0.00151
C10 -0.01172 -0.10797 1.15955
N1 -0.00024 -0.00008 0.00009
N2 -0.07819 -0.02461 -1.62626
N3 0.00087 0.00109 0.00051
N4 0.00025 -0.00019 0.00164
N5 -0.00177 -0.00072 0.00095
N6 0.00063 -0.00180 0.00008
N7 -0.00074 -0.00008 0.00039
N8 -0.00012 0.00076 0.00037
N9 0.00006 0.00110 -0.00030
N10 -0.00212 -0.00077 0.00406
N11 0.00169 0.00053 -0.00092
N12 -0.00020 -0.00085 -0.00185
N13 -0.00004 -0.00009 0.00119
N14 -0.00119 0.00017 -0.00251
N15 -0.00013 -0.00068 -0.00046
N16 0.00009 0.00001 -0.00002
N17 -0.00047 -0.00053 -0.00069
N18 -0.00002 0.00008 -0.00007
N19 0.00001 0.00004 -0.00140
N20 -0.02811 -0.01739 0.16141
F1 -0.00058 0.00209 0.00103
F2 -0.00059 0.00064 0.00389
F3 0.02083 -0.00562 0.03544
F4 -0.00025 -0.00082 0.00161
F5 -0.00044 0.00024 0.00216
F6 -0.00002 0.00051 0.00181
F7 0.00315 -0.00094 -0.01659
F8 0.00084 0.00158 0.00244
F9 0.00099 0.00013 0.00891
F10 -0.00048 0.00075 0.00340
F11 -0.00248 0.00428 -0.00372
F12 -0.00027 0.00157 0.00667
F13 0.00011 0.00185 0.00144
F14 -0.00045 -0.00009 0.00303
F15 0.01906 0.02092 0.00953
F16 0.00022 0.00430 -0.00751
F17 0.00029 0.00018 0.00346
F18 -0.00264 -0.00127 0.00240
F19 -0.00788 0.01992 0.03759
F20 0.00028 0.00109 0.00244
Si1 0.00102 -0.00526 -0.00833
Si2 -0.00033 -0.00238 -0.01010
Si3 0.09375 0.11038 0.25705
S1 -0.00211 0.00189 0.00154
S2 0.00501 0.00009 0.00359
Ge1 0.00115 0.00066 -0.01462
Ge2 -0.00329 -0.00997 0.03163
Ge3 0.00219 -0.00208 -0.01018
Se1 -0.00034 0.00031 0.00026
Se2 -0.00120 0.00070 0.00001

N2 moved by 0.00025 0.00010 -0.01500; energy -53987.581974
C1 -0.01088 0.00207 -0.00199
C2 -0.00542 -0.00010 -0.00242
C3 -0.01112 -0.00042 0.00098
C4 0.02192 -0.01265 0.05492
C5 -0.00314 -0.00254 0.00051
C6 0.00229 0.00161 -0.00274
C7 0.00655 0.00241 -0.00590
C8 -0.00472 0.00463 0.00722
C9 0.00871 0.00089 -0.00189
C10 0.01877 0.12335 -1.27900
N1 -0.00018 0.00010 -0.00025
N2 0.06033 -0.00443 1.72889
N3 -0.00048 -0.00071 -0.00081
N4 -0.00040 0.00010 -0.00165
N5 -0.00121 -0.00019 0.00080
N6 -0.00096 0.00173 -0.00001
N7 0.00024 -0.00007 -0.00035
N8 0.00047 -0.00029 -0.00054
N9 -0.00015 0.00128 -0.00017
N10 0.00198 0.00037 -0.00434
N11 0.00142 0.00052 -0.00048
N12 0.00032 0.00117 0.00211
N13 -0.00011 0.00142 -0.00168
N14 0.00119 0.00010 0.00301
N15 -0.00007 -0.00135 -0.00024
N16 0.00017 -0.00005 -0.00009
N17 0.00020 -0.00023 0.00111
N18 -0.00014 -0.00003 0.00003
N19 0.00004 -0.00175 0.00140
N20 0.02832 0.01879 -0.16780
F1 0.00072 -0.00158 -0.00127
F2 0.00038 -0.00083 -0.00335
F3 -0.02018 0.00562 -0.03477
F4 0.00050 0.00078 -0.00180
F5 0.00038 -0.00053 -0.00245
F6 0.00029 0.00011 -0.00204
F7 -0.00355 0.00052 0.01679
F8 -0.00037 -0.00101 -0.00199
F9 -0.00107 -0.00091 -0.00943
F10 0.00124 -0.00006 -0.00415
F11 0.00249 -0.00458 0.00371
F12 -0.00024 -0.00186 -0.00739
F13 0.00032 -0.00154 -0.00135
F14 0.00022 0.00004 -0.00320
F15 -0.01916 -0.02151 -0.00982
F16 -0.00026 -0.00466 0.00786
F17 -0.00096 0.00003 -0.00431
F18 0.00300 0.00069 -0.00273
F19 0.00748 -0.01947 -0.03662
F20 0.00029 -0.00090 -0.00225
Si1 -0.00111 0.00355 0.00888
Si2 -0.00038 0.00216 0.00958
Si3 -0.08288 -0.09784 -0.23565
S1 0.00269 -0.00225 -0.00256
S2 -0.00556 -0.00022 -0.00312
Ge1 -0.00079 0.00007 0.01585
Ge2 0.00270 0.01060 -0.03284
Ge3 -0.00135 0.00182 0.01106
Se1 0.00055 -0.00145 0.00031
Se2 0.00071 -0.00048 0.00039

N3 moved by 0.01500 -0.00001 0.00000; energy -53987.590376
C1 -0.00036 0.00026 0.00045
C2 0.00007 -0.00045 0.00009
C3 -0.00027 0.00006 0.00017
C4 -0.00050 0.00106 -0.00046
C5 0.00003 0.00003 0.00003
C6 -0.00033 -0.00006 -0.00023
C7 0.00107 0.00031 0.00009
C8 -0.00012 0.00113 0.00081
C9 0.00012 -0.00026 -0.00051
C10 0.00063 -0.00032 0.00077
N1 -0.00021 0.00001 -0.00008
N2 -0.00074 -0.00068 -0.00054
N3 -0.58836 -0.58011 0.75865
N4 0.00110 -0.00024 0.00135
N5 -0.00151 -0.00045 0.00090
N6 -0.00026 -0.00028 0.00012
N7 -0.00024 -0.00008 0.00002
N8 0.00056 0.00014 -0.00057
N9 -0.00004 0.00119 -0.00023
N10 -0.00005 -0.00017 -0.00019
N11 0.00157 0.00051 -0.00070
N12 0.00006 0.00010 0.00014
N13 0.00060 0.00053 -0.00019
N14 0.00024 0.00009 0.00020
N15 -0.00010 -0.00102 -0.00035
N16 0.00014 -0.00002 -0.00005
N17 0.58217 0.57969 -0.76058
N18 -0.00008 0.00002 -0.00002
N19 0.00306 -0.00059 -0.00026
N20 0.00018 0.00015 -0.00018
F1 0.00010 0.00019 -0.00005
F2 -0.00025 -0.00014 0.00051
F3 0.00009 0.00029 -0.00006
F4 0.00054 -0.00080 0.00183
F5 -0.00003 -0.00014 -0.00012
F6 0.00014 0.00031 -0.00007
F7 -0.00019 -0.00017 -0.00007
F8 0.00001 -0.00001 0.00045
F9 -0.00004 -0.00040 -0.00027
F10 0.00036 0.00033 -0.00035
F11 0.00017 -0.00091 -0.00029
F12 -0.00022 -0.00010 -0.00023
F13 0.00022 0.00012 0.00012
F14 -0.00012 -0.00003 -0.00007
F15 0.00013 0.00027 -0.00056
F16 -0.00007 0.00020 0.00006
F17 -0.00032 0.00007 -0.00036
F18 0.00017 -0.00030 -0.00016
F19 0.00005 0.00003 0.00005
F20 0.00034 -0.00019 0.00023
Si1 -0.00010 -0.00075 0.00001
Si2 0.00015 0.00116 -0.00175
Si3 -0.00003 -0.00007 0.00097
S1 0.00028 -0.00017 -0.00049
S2 -0.00022 -0.00015 0.00047
Ge1 0.00021 0.00039 0.00058
Ge2 -0.00001 0.00105 0.00021
Ge3 0.00043 -0.00019 0.00031
Se1 0.00010 -0.00056 0.00028
Se2 -0.00025 0.00012 0.00021

N3 moved by -0.01500 0.00001 0.00000; energy -53987.590385
C1 -0.00001 0.00001 0.00037
C2 -0.00008 -0.00028 0.00008
C3 0.00040 -0.00013 0.00020
C4 -0.00020 -0.00021 0.00003
C5 0.00001 -0.00001 0.00003
C6 -0.00031 -0.00004 -0.00024
C7 0.00069 0.00000 -0.00029
C8 -0.00014 0.00115 0.00084
C9 -0.00030 0.00008 0.00016
C10 0.00080 0.00012 0.00255
N1 -0.00019 0.00002 -0.00009
N2 -0.00105 -0.00115 -0.00189
N3 0.58564 0.60931 -0.79680
N4 -0.00121 0.00016 -0.00126
N5 -0.00148 -0.00047 0.00087
N6 -0.00001 0.00016 -0.00008
N7 -0.00028 -0.00008 0.00004
N8 -0.00025 0.00030 0.00046
N9 -0.00005 0.00118 -0.00024
N10 -0.00007 -0.00023 -0.00013
N11 0.00156 0.00054 -0.00071
N12 0.00007 0.00025 0.00015
N13 -0.00072 0.00079 -0.00030
N14 -0.00031 0.00027 0.00023
N15 -0.00010 -0.00102 -0.00034
N16 0.00013 -0.00003 -0.00005
N17 -0.57948 -0.60935 0.79885
N18 -0.00008 0.00003 -0.00002
N19 -0.00291 -0.00106 0.00021
N20 -0.00029 0.00021 -0.00164
F1 0.00003 0.00032 -0.00015
F2 0.00006 -0.00005 0.00003
F3 0.00003 -0.00014 0.00003
F4 -0.00026 0.00080 -0.00208
F5 -0.00003 -0.00015 -0.00017
F6 0.00013 0.00032 -0.00014
F7 0.00001 -0.00030 -0.00010
F8 0.00048 0.00059 0.00002
F9 -0.00003 -0.00039 -0.00018
F10 0.00039 0.00036 -0.00037
F11 -0.00017 0.00071 0.00021
F12 -0.00029 -0.00018 -0.00047
F13 0.00022 0.00018 0.00001
F14 -0.00011 -0.00003 -0.00008
F15 -0.00026 -0.00093 0.00058
F16 -0.00004 -0.00058 0.00010
F17 -0.00035 0.00013 -0.00045
F18 0.00018 -0.00029 -0.00017
F19 -0.00022 -0.00009 0.00014
F20 0.00024 0.00040 -0.00003
Si1 0.00000 -0.00096 0.00042
Si2 -0.00093 -0.00145 0.00123
Si3 0.00136 0.00215 0.00021
S1 0.00028 -0.00018 -0.00050
S2 -0.00033 -0.00002 0.00012
Ge1 0.00016 0.00036 0.00056
Ge2 -0.00060 -0.00053 -0.00077
Ge3 0.00043 -0.00008 0.00052
Se1 0.00010 -0.00058 0.00028
Se2 -0.00024 0.00011 0.00018

N3 moved by -0.00308 0.01468 0.00002; energy -53987.591954
C1 0.00021 -0.00017 0.00059
C2 0.00004 -0.00042 -0.00010
C3 -0.00032 0.00117 0.00119
C4 0.00002 0.00044 -0.00003
C5 0.00002 0.00001 0.00003
C6 -0.00032 -0.00006 -0.00024
C7 0.00079 0.00021 0.00003
C8 -0.00013 0.00113 0.00083
C9 0.00007 0.00091 0.00040
C10 0.00105 0.00007 0.00038
N1 -0.00021 0.00001 -0.00009
N2 -0.00090 -0.00081 -0.00046
N3 -0.45159 -0.48361 0.60943
N4 -0.00055 0.00002 0.00000
N5 -0.00149 -0.00045 0.00089
N6 -0.00047 -0.00023 0.00039
N7 -0.00025 -0.00008 0.00002
N8 -0.00041 0.00143 0.00047
N9 -0.00005 0.00119 -0.00023
N10 -0.00006 -0.00021 -0.00017
N11 0.00156 0.00052 -0.00071
N12 0.00004 0.00016 0.00009
N13 0.00009 0.00091 -0.00035
N14 0.00016 0.00021 -0.00005
N15 -0.00010 -0.00102 -0.00035
N16 0.00013 -0.00003 -0.00005
N17 0.45356 0.47858 -0.61130
N18 -0.00008 0.00002 -0.00002
N19 -0.00128 -0.00103 -0.00002
N20 -0.00058 -0.00007 -0.00056
F1 0.00014 0.00025 -0.00021
F2 -0.00009 -0.00017 0.00027
F3 0.00009 0.00008 0.00007
F4 -0.00008 -0.00021 -0.00067
F5 -0.00003 -0.00015 -0.00014
F6 0.00015 0.00030 -0.00013
F7 0.00003 -0.00044 -0.00006
F8 0.00028 0.00020 0.00001
F9 -0.00004 -0.00038 -0.00024
F10 0.00038 0.00035 -0.00037
F11 -0.00040 0.00065 -0.00014
F12 -0.00025 -0.00014 -0.00034
F13 0.00025 0.00016 0.00004
F14 -0.00012 -0.00003 -0.00008
F15 -0.00009 -0.00003 0.00002
F16 0.00067 0.00126 0.00076
F17 -0.00032 0.00012 -0.00044
F18 0.00018 -0.00029 -0.00016
F19 -0.00012 0.00006 0.00017
F20 0.00027 0.00005 0.00009
Si1 -0.00018 -0.00086 0.00036
Si2 -0.00032 0.00044 -0.00005
Si3 0.00061 0.00051 0.00015
S1 0.00028 -0.00017 -0.00050
S2 -0.00014 -0.00018 0.00025
Ge1 0.00018 0.00036 0.00060
Ge2 -0.00053 0.00004 -0.00020
Ge3 0.00043 -0.00015 0.00041
Se1 0.00011 -0.00057 0.00029
Se2 -0.00024 0.00011 0.00020

N3 moved by 0.00308 -0.01468 -0.00002; energy -53987.592026
C1 -0.00064 0.00046 0.00023
C2 -0.00006 -0.00030 0.00027
C3 0.00047 -0.00130 -0.00088
C4 -0.00074 0.00042 -0.00044
C5 0.00002 0.00000 0.00003
C6 -0.00033 -0.00005 -0.00023
C7 0.00097 0.00008 -0.00022
C8 -0.00013 0.00114 0.00082
C9 -0.00025 -0.00116 -0.00080
C10 0.00037 -0.00028 0.00291
N1 -0.00019 0.00002 -0.00008
N2 -0.00089 -0.00101 -0.00195
N3 0.46919 0.47200 -0.62587
N4 0.00040 -0.00010 0.00003
N5 -0.00150 -0.00046 0.00088
N6 0.00020 0.00009 -0.00036
N7 -0.00027 -0.00008 0.00003
N8 0.00068 -0.00091 -0.00056
N9 -0.00005 0.00118 -0.00024
N10 -0.00006 -0.00019 -0.00016
N11 0.00156 0.00052 -0.00071
N12 0.00009 0.00019 0.00020
N13 -0.00025 0.00043 -0.00013
N14 -0.00024 0.00016 0.00049
N15 -0.00010 -0.00101 -0.00035
N16 0.00013 -0.00003 -0.00005
N17 -0.47097 -0.46743 0.62789
N18 -0.00008 0.00003 -0.00001
N19 0.00133 -0.00068 0.00001
N20 0.00049 0.00043 -0.00124
F1 0.00000 0.00026 0.00001
F2 -0.00012 -0.00002 0.00028
F3 0.00003 0.00007 -0.00011
F4 0.00034 0.00015 0.00051
F5 -0.00003 -0.00015 -0.00014
F6 0.00011 0.00033 -0.00008
F7 -0.00022 -0.00002 -0.00011
F8 0.00020 0.00037 0.00045
F9 -0.00004 -0.00041 -0.00021
F10 0.00037 0.00033 -0.00035
F11 0.00036 -0.00086 0.00004
F12 -0.00025 -0.00014 -0.00036
F13 0.00020 0.00014 0.00008
F14 -0.00012 -0.00003 -0.00007
F15 -0.00004 -0.00061 -0.00002
F16 -0.00075 -0.00157 -0.00057
F17 -0.00034 0.00009 -0.00037
F18 0.00017 -0.00029 -0.00016
F19 -0.00005 -0.00012 0.00002
F20 0.00031 0.00014 0.00011
Si1 0.00009 -0.00084 0.00005
Si2 -0.00039 -0.00064 -0.00055
Si3 0.00069 0.00154 0.00104
S1 0.00028 -0.00018 -0.00049
S2 -0.00042 0.00001 0.00035
Ge1 0.00019 0.00039 0.00055
Ge2 -0.00001 0.00052 -0.00036
Ge3 0.00043 -0.00014 0.00041
Se1 0.00010 -0.00058 0.00028
Se2 -0.00025 0.00012 0.00019

N3 moved by -0.00025 -0.00010 0.01500; energy -53987.586499
C1 0.00040 -0.00007 0.00049
C2 -0.00016 -0.00017 -0.00014
C3 0.00019 0.00097 0.00113
C4 0.00014 -0.00016 0.00105
C5 0.00001 0.00000 0.00003
C6 -0.00031 -0.00005 -0.00025
C7 0.00066 0.00060 0.00011
C8 -0.00014 0.00114 0.00085
C9 -0.00019 0.00069 0.00048
C10 0.00080 0.00049 0.00042
N1 -0.00019 0.00001 -0.00009
N2 -0.00080 -0.00100 -0.00055
N3 0.82519 0.84440 -1.09312
N4 0.00077 -0.00031 0.00039
N5 -0.00150 -0.00046 0.00089
N6 0.00002 0.00023 -0.00026
N7 -0.00027 -0.00008 0.00002
N8 -0.00035 0.00013 0.00048
N9 -0.00005 0.00120 -0.00024
N10 -0.00012 -0.00029 -0.00013
N11 0.00156 0.00052 -0.00072
N12 0.00014 0.00025 0.00005
N13 -0.00031 0.00029 -0.00011
N14 -0.00031 0.00010 0.00052
N15 -0.00010 -0.00103 -0.00035
N16 0.00013 -0.00002 -0.00005
N17 -0.82690 -0.84608 1.08861
N18 -0.00008 0.00003 -0.00002
N19 0.00043 -0.00066 -0.00014
N20 -0.00082 -0.00054 -0.00106
F1 0.00010 0.00030 -0.00018
F2 -0.00016 -0.00016 0.00022
F3 0.00015 0.00000 0.00014
F4 0.00092 -0.00077 0.00177
F5 -0.00003 -0.00015 -0.00015
F6 0.00013 0.00031 -0.00015
F7 -0.00025 0.00000 0.00014
F8 0.00006 0.00018 -0.00002
F9 -0.00003 -0.00038 -0.00024
F10 0.00039 0.00036 -0.00039
F11 -0.00012 0.00022 0.00004
F12 -0.00024 -0.00015 -0.00038
F13 0.00020 0.00018 0.00000
F14 -0.00011 -0.00003 -0.00009
F15 0.00017 -0.00015 0.00021
F16 -0.00010 0.00146 0.00061
F17 -0.00035 0.00013 -0.00047
F18 0.00019 -0.00029 -0.00017
F19 -0.00013 0.00003 0.00026
F20 0.00023 0.00004 0.00005
Si1 -0.00004 -0.00095 0.00043
Si2 0.00003 0.00046 0.00001
Si3 0.00033 0.00098 -0.00050
S1 0.00029 -0.00017 -0.00050
S2 -0.00046 -0.00013 0.00008
Ge1 0.00016 0.00035 0.00063
Ge2 0.00062 -0.00120 -0.00061
Ge3 0.00042 -0.00013 0.00047
Se1 0.00010 -0.00057 0.00029
Se2 -0.00024 0.00011 0.00020

N3 moved by 0.00025 0.00010 -0.01500; energy -53987.586743
C1 -0.00076 0.00035 0.00033
C2 0.00014 -0.00054 0.00030
C3 -0.00010 -0.00104 -0.00077
C4 -0.00082 0.00101 -0.00147
C5 0.00004 0.00001 0.00003
C6 -0.00033 -0.00006 -0.00022
C7 0.00107 -0.00033 -0.00032
C8 -0.00011 0.00113 0.00080
C9 0.00006 -0.00089 -0.00085
C10 0.00063 -0.00068 0.00283
N1 -0.00021 0.00002 -0.00007
N2 -0.00098 -0.00082 -0.00183
N3 -0.75921 -0.77661 1.04663
N4 -0.00091 0.00022 -0.00034
N5 -0.00150 -0.00046 0.00088
N6 -0.00028 -0.00034 0.00029
N7 -0.00026 -0.00008 0.00004
N8 0.00066 0.00030 -0.00059
N9 -0.00004 0.00119 -0.00023
N10 0.00001 -0.00012 -0.00019
N11 0.00157 0.00052 -0.00070
N12 0.00000 0.00010 0.00023
N13 0.00015 0.00103 -0.00036
N14 0.00023 0.00027 -0.00009
N15 -0.00010 -0.00101 -0.00035
N16 0.00013 -0.00003 -0.00006
N17 0.76112 0.77788 -1.04189
N18 -0.00008 0.00002 -0.00002
N19 -0.00040 -0.00104 0.00013
N20 0.00069 0.00089 -0.00075
F1 0.00004 0.00021 -0.00003
F2 -0.00005 -0.00004 0.00033
F3 -0.00002 0.00015 -0.00017
F4 -0.00071 0.00075 -0.00203
F5 -0.00004 -0.00014 -0.00013
F6 0.00013 0.00032 -0.00006
F7 0.00005 -0.00045 -0.00030
F8 0.00040 0.00039 0.00047
F9 -0.00004 -0.00041 -0.00022
F10 0.00036 0.00033 -0.00034
F11 0.00009 -0.00046 -0.00015
F12 -0.00026 -0.00013 -0.00031
F13 0.00024 0.00012 0.00011
F14 -0.00012 -0.00003 -0.00006
F15 -0.00028 -0.00046 -0.00021
F16 -0.00002 -0.00171 -0.00046
F17 -0.00032 0.00007 -0.00035
F18 0.00017 -0.00030 -0.00015
F19 -0.00005 -0.00008 -0.00007
F20 0.00034 0.00016 0.00016
Si1 -0.00005 -0.00076 0.00000
Si2 -0.00073 -0.00066 -0.00058
Si3 0.00094 0.00104 0.00163
S1 0.00027 -0.00017 -0.00048
S2 -0.00008 -0.00005 0.00051
Ge1 0.00021 0.00040 0.00052
Ge2 -0.00111 0.00164 0.00010
Ge3 0.00044 -0.00015 0.00036
Se1 0.00010 -0.00057 0.00028
Se2 -0.00026 0.00011 0.00020

N4 moved by 0.01500 -0.00001 0.00000; energy -53987.588707
C1 0.00017 -0.00024 0.00075
C2 -0.00012 -0.00058 -0.00081
C3 0.00017 -0.00004 0.00013
C4 -0.00072 0.00033 -0.00004
C5 0.00002 0.00001 0.00003
C6 -0.00032 -0.00005 -0.00023
C7 0.00080 0.00024 -0.00015
C8 -0.00014 0.00114 0.00083
C9 -0.00030 -0.00007 -0.00022
C10 0.00035 -0.00018 0.00199
N1 -0.00020 0.00001 -0.00008
N2 -0.00030 -0.00063 -0.00085
N3 0.00134 -0.00005 0.00069
N4 -0.81221 1.00792 0.45458
N5 -0.00150 -0.00045 0.00089
N6 0.00154 0.00315 0.00121
N7 -0.00026 -0.00008 0.00003
N8 0.00038 0.00017 -0.00070
N9 -0.00005 0.00119 -0.00023
N10 -0.00012 -0.00044 -0.00026
N11 0.00157 0.00052 -0.00071
N12 0.00037 -0.00013 -0.00010
N13 -0.00001 0.00042 -0.00043
N14 0.80564 -1.01094 -0.45565
N15 -0.00010 -0.00102 -0.00035
N16 0.00012 -0.00004 -0.00006
N17 0.00138 -0.00034 0.00170
N18 -0.00006 0.00003 -0.00002
N19 -0.00010 -0.00045 0.00032
N20 -0.00002 0.00026 -0.00094
F1 0.00025 0.00003 -0.00050
F2 -0.00012 -0.00010 0.00032
F3 0.00000 0.00035 0.00007
F4 0.00010 -0.00006 0.00000
F5 -0.00003 -0.00015 -0.00013
F6 0.00027 0.00023 -0.00006
F7 -0.00051 -0.00041 -0.00037
F8 0.00026 0.00022 0.00026
F9 -0.00007 -0.00041 -0.00030
F10 0.00035 0.00031 -0.00035
F11 -0.00014 -0.00033 -0.00022
F12 -0.00025 -0.00013 -0.00032
F13 0.00064 -0.00015 0.00054
F14 -0.00012 -0.00003 -0.00008
F15 0.00171 0.00113 -0.00135
F16 -0.00013 -0.00014 -0.00017
F17 -0.00021 0.00008 -0.00042
F18 0.00018 -0.00029 -0.00016
F19 -0.00035 0.00045 -0.00003
F20 0.00030 0.00005 0.00013
Si1 -0.00120 -0.00040 0.00035
Si2 -0.00034 0.00006 -0.00047
Si3 0.00135 -0.00068 0.00001
S1 0.00029 -0.00018 -0.00050
S2 -0.00013 0.00004 0.00014
Ge1 0.00022 0.00040 0.00065
Ge2 0.00013 0.00106 0.00076
Ge3 0.00043 -0.00016 0.00038
Se1 0.00011 -0.00057 0.00028
Se2 -0.00024 0.00011 0.00020

N4 moved by -0.01500 0.00001 0.00000; energy -53987.588786
C1 -0.00055 0.00052 0.00007
C2 0.00011 -0.00014 0.00098
C3 -0.00003 -0.00004 0.00023
C4 0.00001 0.00051 -0.00042
C5 0.00002 0.00000 0.00003
C6 -0.00032 -0.00005 -0.00024
C7 0.00094 0.00006 -0.00004
C8 -0.00013 0.00113 0.00082
C9 0.00013 -0.00013 -0.00014
C10 0.00109 -0.00002 0.00122
N1 -0.00021 0.00002 -0.00008
N2 -0.00151 -0.00116 -0.00152
N3 -0.00097 0.00044 -0.00102
N4 0.79664 -0.94408 -0.42561
N5 -0.00149 -0.00046 0.00088
N6 -0.00174 -0.00312 -0.00115
N7 -0.00026 -0.00008 0.00003
N8 -0.00006 0.00025 0.00057
N9 -0.00005 0.00118 -0.00024
N10 -0.00001 0.00003 -0.00006
N11 0.00155 0.00052 -0.00071
N12 -0.00021 0.00048 0.00039
N13 -0.00015 0.00089 -0.00005
N14 -0.79015 0.94731 0.42716
N15 -0.00010 -0.00101 -0.00035
N16 0.00015 -0.00001 -0.00005
N17 -0.00172 -0.00039 -0.00137
N18 -0.00010 0.00002 -0.00002
N19 0.00016 -0.00123 -0.00033
N20 -0.00009 0.00010 -0.00085
F1 -0.00011 0.00048 0.00032
F2 -0.00009 -0.00008 0.00022
F3 0.00012 -0.00019 -0.00011
F4 0.00015 0.00002 -0.00020
F5 -0.00003 -0.00015 -0.00015
F6 -0.00001 0.00040 -0.00015
F7 0.00031 -0.00011 0.00018
F8 0.00021 0.00036 0.00018
F9 0.00000 -0.00038 -0.00015
F10 0.00040 0.00037 -0.00037
F11 0.00012 0.00008 0.00013
F12 -0.00025 -0.00015 -0.00038
F13 -0.00022 0.00046 -0.00040
F14 -0.00011 -0.00003 -0.00007
F15 -0.00189 -0.00179 0.00141
F16 0.00002 -0.00022 0.00034
F17 -0.00045 0.00013 -0.00039
F18 0.00017 -0.00029 -0.00016
F19 0.00019 -0.00050 0.00021
F20 0.00027 0.00016 0.00006
Si1 0.00110 -0.00130 0.00002
Si2 -0.00037 -0.00030 -0.00004
Si3 -0.00006 0.00267 0.00119
S1 0.00028 -0.00017 -0.00049
S2 -0.00042 -0.00021 0.00044
Ge1 0.00015 0.00035 0.00050
Ge2 -0.00069 -0.00050 -0.00126
Ge3 0.00042 -0.00012 0.00045
Se1 0.00010 -0.00057 0.00028
Se2 -0.00025 0.00011 0.00019

N4 moved by -0.00308 0.01468 0.00002; energy -53987.583195
C1 -0.00032 0.00042 0.00021
C2 0.00006 -0.00017 0.00069
C3 0.00007 -0.00003 0.00019
C4 -0.00033 0.00052 -0.00076
C5 0.00003 0.00002 0.00003
C6 -0.00032 -0.00006 -0.00023
C7 0.00092 0.00012 -0.00008
C8 -0.00011 0.00112 0.00081
C9 0.00004 -0.00011 -0.00012
C10 0.00121 -0.00058 0.00109
N1 -0.00020 0.00002 -0.00008
N2 -0.00155 -0.00044 -0.00142
N3 -0.00023 0.00027 -0.00059
N4 1.06637 -1.33455 -0.58633
N5 -0.00149 -0.00046 0.00089
N6 0.00172 0.00254 0.00073
N7 -0.00027 -0.00008 0.00003
N8 0.00059 0.00057 -0.00025
N9 -0.00005 0.00119 -0.00024
N10 0.00011 -0.00011 -0.00020
N11 0.00156 0.00053 -0.00071
N12 -0.00039 0.00064 0.00056
N13 -0.00022 0.00108 0.00003
N14 -1.06812 1.32963 0.58745
N15 -0.00010 -0.00102 -0.00035
N16 0.00015 -0.00001 -0.00005
N17 -0.00081 -0.00057 0.00005
N18 -0.00009 0.00002 -0.00003
N19 0.00053 -0.00117 -0.00117
N20 0.00001 0.00017 -0.00080
F1 0.00001 0.00045 0.00013
F2 -0.00010 -0.00010 0.00024
F3 0.00005 0.00004 -0.00018
F4 0.00015 -0.00003 -0.00012
F5 -0.00004 -0.00015 -0.00014
F6 0.00002 0.00033 -0.00015
F7 0.00007 -0.00068 -0.00055
F8 0.00021 0.00032 0.00019
F9 -0.00001 -0.00035 -0.00019
F10 0.00040 0.00038 -0.00038
F11 0.00003 -0.00008 -0.00016
F12 -0.00026 -0.00015 -0.00036
F13 -0.00048 0.00030 -0.00030
F14 -0.00012 -0.00002 -0.00006
F15 0.00061 0.00054 -0.00051
F16 0.00017 -0.00044 0.00019
F17 -0.00045 0.00012 -0.00044
F18 0.00017 -0.00030 -0.00015
F19 0.00045 -0.00038 0.00011
F20 0.00027 0.00014 0.00008
Si1 0.00089 -0.00111 -0.00001
Si2 -0.00034 -0.00017 -0.00013
Si3 0.00025 0.00184 0.00164
S1 0.00027 -0.00016 -0.00049
S2 -0.00033 -0.00016 0.00038
Ge1 0.00017 0.00031 0.00053
Ge2 -0.00106 0.00061 0.00057
Ge3 0.00043 -0.00013 0.00043
Se1 0.00010 -0.00056 0.00029
Se2 -0.00025 0.00011 0.00020

N4 moved by 0.00308 -0.01468 -0.00002; energy -53987.582601
C1 -0.00007 -0.00013 0.00060
C2 -0.00008 -0.00054 -0.00049
C3 0.00006 -0.00005 0.00018
C4 -0.00034 0.00033 0.00033
C5 0.00001 0.00000 0.00003
C6 -0.00032 -0.00005 -0.00023
C7 0.00082 0.00016 -0.00011
C8 -0.00014 0.00116 0.00085
C9 -0.00021 -0.00008 -0.00024
C10 0.00022 0.00041 0.00216
N1 -0.00020 0.00001 -0.00008
N2 -0.00027 -0.00141 -0.00099
N3 0.00063 0.00013 0.00029
N4 -1.17713 1.43260 0.65320
N5 -0.00150 -0.00045 0.00089
N6 -0.00194 -0.00263 -0.00069
N7 -0.00026 -0.00008 0.00003
N8 -0.00025 -0.00011 0.00013
N9 -0.00005 0.00119 -0.00023
N10 -0.00022 -0.00029 -0.00011
N11 0.00157 0.00052 -0.00071
N12 0.00050 -0.00027 -0.00026
N13 0.00008 0.00024 -0.00050
N14 1.17862 -1.42751 -0.65392
N15 -0.00010 -0.00102 -0.00035
N16 0.00012 -0.00004 -0.00006
N17 0.00055 -0.00018 0.00036
N18 -0.00007 0.00003 -0.00001
N19 -0.00047 -0.00053 0.00113
N20 -0.00012 0.00018 -0.00102
F1 0.00014 0.00007 -0.00033
F2 -0.00010 -0.00009 0.00030
F3 0.00007 0.00006 0.00015
F4 0.00010 -0.00001 -0.00006
F5 -0.00003 -0.00015 -0.00014
F6 0.00023 0.00032 -0.00006
F7 -0.00024 0.00025 0.00042
F8 0.00026 0.00026 0.00026
F9 -0.00006 -0.00044 -0.00025
F10 0.00035 0.00031 -0.00034
F11 -0.00005 -0.00016 0.00008
F12 -0.00025 -0.00013 -0.00033
F13 0.00093 0.00003 0.00044
F14 -0.00011 -0.00004 -0.00009
F15 -0.00081 -0.00126 0.00055
F16 -0.00028 0.00008 -0.00001
F17 -0.00021 0.00008 -0.00037
F18 0.00018 -0.00029 -0.00017
F19 -0.00066 0.00032 0.00008
F20 0.00029 0.00007 0.00013
Si1 -0.00101 -0.00064 0.00041
Si2 -0.00036 -0.00008 -0.00040
Si3 0.00114 0.00035 -0.00046
S1 0.00029 -0.00019 -0.00049
S2 -0.00023 -0.00002 0.00022
Ge1 0.00020 0.00045 0.00061
Ge2 0.00052 -0.00012 -0.00120
Ge3 0.00043 -0.00015 0.00040
Se1 0.00011 -0.00058 0.00028
Se2 -0.00024 0.00011 0.00020

N4 moved by -0.00025 -0.00010 0.01500; energy -53987.592806
C1 -0.00005 -0.00002 0.00065
C2 0.00024 -0.00056 -0.00017
C3 0.00023 -0.00003 0.00015
C4 -0.00081 0.00064 -0.00096
C5 0.00000 -0.00001 0.00003
C6 -0.00031 -0.00004 -0.00025
C7 0.00075 0.00009 0.00008
C8 -0.00016 0.00117 0.00087
C9 -0.00019 -0.00010 -0.00015
C10 0.00107 0.00032 -0.00173
N1 -0.00020 0.00001 -0.00008
N2 -0.00205 -0.00020 0.00041
N3 0.00144 0.00045 0.00022
N4 0.44493 -0.54548 -0.26274
N5 -0.00150 -0.00046 0.00089
N6 0.00008 0.00067 -0.00018
N7 -0.00026 -0.00008 0.00003
N8 0.00031 0.00016 -0.00014
N9 -0.00005 0.00119 -0.00023
N10 0.00009 -0.00020 -0.00007
N11 0.00157 0.00052 -0.00071
N12 -0.00032 0.00056 0.00020
N13 -0.00007 0.00078 -0.00021
N14 -0.44523 0.54531 0.25632
N15 -0.00010 -0.00102 -0.00035
N16 0.00015 -0.00002 -0.00005
N17 0.00089 -0.00089 0.00162
N18 -0.00009 0.00001 -0.00003
N19 -0.00015 -0.00135 0.00073
N20 -0.00015 -0.00004 0.00060
F1 0.00013 0.00026 -0.00014
F2 -0.00010 -0.00010 0.00026
F3 0.00000 0.00013 -0.00017
F4 0.00015 -0.00001 -0.00009
F5 -0.00003 -0.00015 -0.00015
F6 0.00016 0.00040 -0.00010
F7 -0.00003 -0.00050 0.00016
F8 0.00021 0.00029 0.00023
F9 -0.00005 -0.00042 -0.00033
F10 0.00035 0.00032 -0.00036
F11 0.00003 -0.00016 0.00007
F12 -0.00025 -0.00015 -0.00038
F13 0.00038 -0.00006 0.00374
F14 -0.00011 -0.00004 -0.00010
F15 -0.00146 -0.00108 0.00066
F16 0.00016 -0.00056 0.00041
F17 -0.00022 0.00008 -0.00034
F18 0.00019 -0.00029 -0.00018
F19 -0.00021 -0.00007 -0.00007
F20 0.00028 0.00010 0.00010
Si1 -0.00045 -0.00088 0.00006
Si2 -0.00035 -0.00013 -0.00027
Si3 0.00127 0.00085 0.00152
S1 0.00030 -0.00020 -0.00051
S2 -0.00021 -0.00007 0.00039
Ge1 0.00022 0.00043 0.00066
Ge2 -0.00064 0.00126 -0.00076
Ge3 0.00042 -0.00013 0.00046
Se1 0.00011 -0.00058 0.00028
Se2 -0.00024 0.00011 0.00020

N4 moved by 0.00025 0.00010 -0.01500; energy -53987.592898
C1 -0.00033 0.00031 0.00017
C2 -0.00025 -0.00015 0.00036
C3 -0.00008 -0.00005 0.00022
C4 0.00012 0.00021 0.00052
C5 0.00004 0.00003 0.00003
C6 -0.00033 -0.00006 -0.00022
C7 0.00100 0.00021 -0.00027
C8 -0.00010 0.00110 0.00079
C9 0.00001 -0.00009 -0.00021
C10 0.00037 -0.00051 0.00502
N1 -0.00020 0.00001 -0.00008
N2 0.00025 -0.00163 -0.00283
N3 -0.00113 -0.00008 -0.00053
N4 -0.44850 0.55033 0.24426
N5 -0.00150 -0.00046 0.00089
N6 -0.00035 -0.00082 0.00016
N7 -0.00026 -0.00008 0.00003
N8 -0.00001 0.00029 0.00004
N9 -0.00005 0.00119 -0.00023
N10 -0.00021 -0.00020 -0.00024
N11 0.00157 0.00053 -0.00071
N12 0.00046 -0.00022 0.00007
N13 -0.00008 0.00052 -0.00027
N14 0.44871 -0.54987 -0.23749
N15 -0.00010 -0.00102 -0.00035
N16 0.00013 -0.00003 -0.00005
N17 -0.00119 0.00018 -0.00128
N18 -0.00008 0.00003 -0.00002
N19 0.00023 -0.00032 -0.00081
N20 0.00004 0.00040 -0.00242
F1 0.00001 0.00025 -0.00006
F2 -0.00010 -0.00010 0.00028
F3 0.00014 0.00000 0.00014
F4 0.00010 -0.00003 -0.00010
F5 -0.00004 -0.00015 -0.00013
F6 0.00009 0.00024 -0.00012
F7 -0.00015 0.00003 -0.00032
F8 0.00025 0.00029 0.00021
F9 -0.00001 -0.00037 -0.00013
F10 0.00040 0.00037 -0.00037
F11 -0.00005 -0.00007 -0.00016
F12 -0.00026 -0.00013 -0.00032
F13 0.00005 0.00036 -0.00342
F14 -0.00012 -0.00002 -0.00006
F15 0.00132 0.00044 -0.00065
F16 -0.00028 0.00022 -0.00023
F17 -0.00044 0.00013 -0.00047
F18 0.00016 -0.00030 -0.00015
F19 0.00005 0.00000 0.00027
F20 0.00028 0.00011 0.00010
Si1 0.00039 -0.00084 0.00039
Si2 -0.00035 -0.00011 -0.00024
Si3 -0.00004 0.00125 -0.00035
S1 0.00026 -0.00015 -0.00048
S2 -0.00035 -0.00011 0.00021
Ge1 0.00015 0.00031 0.00050
Ge2 0.00010 -0.00079 0.00019
Ge3 0.00044 -0.00015 0.00038
Se1 0.00010 -0.00056 0.00029
Se2 -0.00025 0.00012 0.00020

N5 moved by 0.01500 -0.00001 0.00000; energy -53987.583311
C1 -0.00036 0.00017 0.00060
C2 -0.00008 -0.00051 0.00019
C3 -0.00020 -0.00015 0.00004
C4 -0.00024 0.00043 -0.00012
C5 -0.00031 -0.00011 0.00014
C6 0.00002 0.00020 -0.00032
C7 0.00085 0.00023 -0.00017
C8 -0.00016 0.00149 0.00037
C9 0.00003 -0.00008 -0.00020
C10 0.00067 -0.00013 0.00198
N1 -0.00038 0.00063 0.00013
N2 -0.00091 -0.00092 -0.00151
N3 0.00019 0.00020 -0.00014
N4 -0.00008 -0.00004 0.00001
N5 -1.50947 -0.28141 0.94145
N6 -0.00013 -0.00006 0.00001
N7 0.00018 -0.00007 -0.00013
N8 0.00015 0.00022 -0.00006
N9 0.00189 0.00164 -0.00131
N10 -0.00005 -0.00020 -0.00016
N11 1.50292 0.28300 -0.93920
N12 0.00006 0.00017 0.00015
N13 -0.00010 0.00067 -0.00025
N14 -0.00004 0.00018 0.00022
N15 0.00213 -0.00164 -0.00158
N16 0.00014 -0.00002 -0.00005
N17 -0.00012 -0.00036 0.00019
N18 -0.00009 0.00002 -0.00001
N19 0.00005 -0.00086 -0.00003
N20 -0.00007 0.00021 -0.00115
F1 0.00009 0.00026 -0.00018
F2 0.00033 0.00093 0.00067
F3 0.00004 0.00008 -0.00010
F4 0.00042 0.00024 -0.00004
F5 0.00028 0.00025 -0.00040
F6 0.00013 0.00031 -0.00016
F7 -0.00008 -0.00025 -0.00015
F8 0.00118 0.00136 -0.00053
F9 -0.00006 -0.00041 -0.00034
F10 0.00039 0.00032 -0.00045
F11 0.00001 -0.00020 -0.00017
F12 0.00024 -0.00036 -0.00029
F13 0.00021 0.00014 -0.00001
F14 -0.00012 -0.00004 -0.00014
F15 -0.00007 -0.00034 -0.00007
F16 -0.00006 -0.00020 0.00003
F17 -0.00035 0.00011 -0.00049
F18 0.00041 -0.00051 0.00051
F19 -0.00007 -0.00005 0.00000
F20 0.00238 -0.00004 0.00100
Si1 -0.00005 -0.00086 0.00050
Si2 -0.00302 -0.00276 -0.00038
Si3 0.00070 0.00110 0.00097
S1 0.00035 -0.00027 -0.00056
S2 -0.00007 -0.00116 -0.00062
Ge1 0.00028 0.00045 0.00084
Ge2 -0.00026 0.00043 -0.00002
Ge3 0.00009 -0.00039 0.00040
Se1 0.00028 -0.00061 0.00027
Se2 -0.00003 -0.00039 0.00080

N5 moved by -0.01500 0.00001 0.00000; energy -53987.582781
C1 -0.00004 0.00010 0.00024
C2 0.00006 -0.00020 -0.00002
C3 0.00032 0.00007 0.00032
C4 -0.00045 0.00041 -0.00030
C5 0.00035 0.00014 -0.00006
C6 -0.00067 -0.00031 -0.00014
C7 0.00090 0.00007 -0.00002
C8 -0.00017 0.00073 0.00135
C9 -0.00019 -0.00012 -0.00016
C10 0.00076 -0.00006 0.00135
N1 -0.00003 -0.00060 -0.00029
N2 -0.00087 -0.00091 -0.00094
N3 0.00021 0.00019 -0.00015
N4 -0.00007 -0.00004 0.00001
N5 1.62163 0.31217 -1.04564
N6 -0.00013 -0.00006 0.00001
N7 -0.00069 -0.00009 0.00018
N8 0.00015 0.00022 -0.00005
N9 -0.00190 0.00073 0.00079
N10 -0.00006 -0.00020 -0.00016
N11 -1.61512 -0.31354 1.04386
N12 0.00006 0.00017 0.00014
N13 -0.00005 0.00064 -0.00023
N14 -0.00005 0.00019 0.00022
N15 -0.00225 -0.00039 0.00082
N16 0.00013 -0.00003 -0.00006
N17 -0.00014 -0.00037 0.00020
N18 -0.00008 0.00003 -0.00003
N19 0.00001 -0.00082 0.00001
N20 -0.00005 0.00015 -0.00070
F1 0.00005 0.00025 -0.00003
F2 -0.00053 -0.00112 -0.00016
F3 0.00008 0.00005 0.00007
F4 -0.00017 -0.00028 -0.00016
F5 -0.00033 -0.00055 0.00013
F6 0.00013 0.00032 -0.00006
F7 -0.00011 -0.00021 -0.00002
F8 -0.00075 -0.00080 0.00099
F9 -0.00001 -0.00037 -0.00012
F10 0.00037 0.00036 -0.00027
F11 -0.00003 -0.00004 0.00009
F12 -0.00073 0.00008 -0.00038
F13 0.00023 0.00016 0.00012
F14 -0.00011 -0.00002 -0.00001
F15 -0.00005 -0.00030 0.00007
F16 -0.00006 -0.00014 0.00013
F17 -0.00032 0.00009 -0.00033
F18 -0.00003 -0.00003 -0.00091
F19 -0.00011 -0.00001 0.00018
F20 -0.00178 0.00026 -0.00078
Si1 -0.00004 -0.00085 -0.00005
Si2 0.00240 0.00249 -0.00008
Si3 0.00061 0.00098 0.00022
S1 0.00023 -0.00007 -0.00043
S2 -0.00046 0.00094 0.00117
Ge1 0.00008 0.00029 0.00032
Ge2 -0.00028 0.00006 -0.00054
Ge3 0.00072 0.00009 0.00038
Se1 -0.00007 -0.00053 0.00030
Se2 -0.00045 0.00064 -0.00041

N5 moved by -0.00308 0.01468 0.00002; energy -53987.594727
C1 -0.00036 0.00006 0.00064
C2 -0.00001 -0.00031 0.00004
C3 0.00008 -0.00005 0.00014
C4 -0.00035 0.00040 -0.00009
C5 -0.00007 -0.00005 0.00019
C6 -0.00043 -0.00009 -0.00022
C7 0.00102 0.00009 -0.00013
C8 -0.00014 0.00137 0.00118
C9 -0.00014 -0.00010 -0.00018
C10 0.00068 -0.00012 0.00187
N1 0.00009 0.00198 0.00042
N2 -0.00090 -0.00090 -0.00141
N3 0.00021 0.00020 -0.00014
N4 -0.00007 -0.00004 0.00001
N5 0.01830 -0.00356 -0.01237
N6 -0.00013 -0.00006 0.00001
N7 -0.00004 -0.00046 -0.00018
N8 0.00015 0.00022 -0.00005
N9 -0.00099 0.00044 0.00031
N10 -0.00005 -0.00020 -0.00016
N11 -0.01601 -0.00137 0.01158
N12 0.00006 0.00017 0.00014
N13 -0.00007 0.00064 -0.00020
N14 -0.00005 0.00019 0.00022
N15 -0.00021 -0.00022 -0.00022
N16 0.00014 -0.00002 -0.00005
N17 -0.00014 -0.00037 0.00020
N18 -0.00008 0.00002 -0.00003
N19 0.00002 -0.00083 -0.00005
N20 -0.00009 0.00024 -0.00112
F1 0.00007 0.00026 -0.00012
F2 -0.00127 -0.00085 0.00077
F3 0.00005 0.00007 -0.00005
F4 -0.00012 -0.00003 0.00010
F5 0.00011 0.00177 0.00109
F6 0.00013 0.00032 -0.00012
F7 -0.00008 -0.00021 -0.00011
F8 -0.00032 0.00034 0.00077
F9 -0.00003 -0.00040 -0.00026
F10 0.00037 0.00034 -0.00040
F11 0.00001 -0.00003 0.00002
F12 -0.00045 0.00057 -0.00061
F13 0.00021 0.00015 0.00004
F14 -0.00011 -0.00007 -0.00006
F15 -0.00007 -0.00033 -0.00002
F16 -0.00006 -0.00011 0.00008
F17 -0.00034 0.00011 -0.00044
F18 0.00006 -0.00029 -0.00047
F19 -0.00008 -0.00004 0.00006
F20 -0.00077 0.00095 -0.00067
Si1 -0.00004 -0.00087 0.00030
Si2 0.00206 -0.00094 -0.00148
Si3 0.00068 0.00107 0.00074
S1 0.00034 -0.00024 -0.00055
S2 -0.00050 0.00049 0.00067
Ge1 0.00015 0.00045 0.00064
Ge2 -0.00034 0.00002 -0.00029
Ge3 0.00024 -0.00092 0.00052
Se1 0.00017 -0.00063 0.00029
Se2 -0.00042 0.00181 -0.00077

N5 moved by 0.00308 -0.01468 -0.00002; energy -53987.594724
C1 0.00000 0.00023 0.00017
C2 -0.00001 -0.00042 0.00014
C3 0.00006 -0.00003 0.00023
C4 -0.00035 0.00044 -0.00035
C5 0.00010 0.00006 -0.00012
C6 -0.00021 -0.00001 -0.00025
C7 0.00071 0.00021 -0.00006
C8 -0.00011 0.00094 0.00046
C9 -0.00005 -0.00009 -0.00018
C10 0.00075 -0.00007 0.00141
N1 -0.00047 -0.00185 -0.00056
N2 -0.00088 -0.00092 -0.00100
N3 0.00019 0.00019 -0.00014
N4 -0.00008 -0.00004 0.00001
N5 -0.04694 -0.00128 0.03038
N6 -0.00013 -0.00006 0.00001
N7 -0.00046 0.00029 0.00023
N8 0.00015 0.00022 -0.00006
N9 0.00091 0.00191 -0.00078
N10 -0.00006 -0.00020 -0.00016
N11 0.04478 0.00629 -0.02920
N12 0.00006 0.00017 0.00014
N13 -0.00008 0.00066 -0.00028
N14 -0.00004 0.00018 0.00022
N15 -0.00001 -0.00177 -0.00046
N16 0.00013 -0.00002 -0.00005
N17 -0.00012 -0.00036 0.00019
N18 -0.00008 0.00002 -0.00001
N19 0.00004 -0.00085 0.00003
N20 -0.00002 0.00011 -0.00069
F1 0.00006 0.00025 -0.00008
F2 0.00106 0.00067 -0.00022
F3 0.00008 0.00006 0.00002
F4 0.00038 0.00000 -0.00029
F5 -0.00018 -0.00213 -0.00145
F6 0.00013 0.00032 -0.00009
F7 -0.00011 -0.00026 -0.00006
F8 0.00080 0.00027 -0.00034
F9 -0.00003 -0.00039 -0.00019
F10 0.00038 0.00034 -0.00033
F11 -0.00003 -0.00022 -0.00011
F12 -0.00003 -0.00092 -0.00009
F13 0.00022 0.00015 0.00007
F14 -0.00012 0.00001 -0.00009
F15 -0.00004 -0.00030 0.00003
F16 -0.00005 -0.00024 0.00009
F17 -0.00033 0.00009 -0.00037
F18 0.00029 -0.00031 0.00017
F19 -0.00010 -0.00002 0.00014
F20 0.00138 -0.00072 0.00087
Si1 -0.00005 -0.00084 0.00013
Si2 -0.00282 0.00059 0.00098
Si3 0.00061 0.00100 0.00041
S1 0.00023 -0.00012 -0.00044
S2 -0.00006 -0.00065 -0.00005
Ge1 0.00023 0.00031 0.00051
Ge2 -0.00019 0.00050 -0.00027
Ge3 0.00060 0.00065 0.00033
Se1 0.00004 -0.00052 0.00027
Se2 -0.00008 -0.00152 0.00114

N5 moved by -0.00025 -0.00010 0.01500; energy -53987.589742
C1 -0.00019 0.00020 0.00028
C2 0.00005 -0.00035 0.00013
C3 0.00030 -0.00001 0.00016
C4 -0.00047 0.00036 -0.00013
C5 0.00014 -0.00006 -0.00015
C6 -0.00034 0.00003 -0.00025
C7 0.00087 0.00020 -0.00012
C8 0.00035 0.00169 0.00030
C9 -0.00018 -0.00015 -0.00017
C10 0.00073 -0.00008 0.00155
N1 0.00013 0.00075 -0.00003
N2 -0.00089 -0.00092 -0.00112
N3 0.00021 0.00019 -0.00014
N4 -0.00007 -0.00004 0.00001
N5 1.04688 0.19744 -0.65471
N6 -0.00013 -0.00006 0.00001
N7 -0.00043 -0.00033 0.00005
N8 0.00015 0.00022 -0.00006
N9 -0.00121 0.00122 0.00028
N10 -0.00006 -0.00020 -0.00016
N11 -1.04581 -0.19850 0.64949
N12 0.00007 0.00018 0.00014
N13 -0.00007 0.00062 -0.00027
N14 -0.00005 0.00019 0.00022
N15 -0.00151 -0.00099 0.00025
N16 0.00012 -0.00003 -0.00006
N17 -0.00014 -0.00037 0.00019
N18 -0.00007 0.00003 -0.00002
N19 0.00003 -0.00080 0.00001
N20 -0.00003 0.00015 -0.00082
F1 0.00006 0.00025 -0.00008
F2 -0.00041 -0.00124 0.00090
F3 0.00006 0.00007 0.00001
F4 -0.00002 -0.00030 0.00024
F5 -0.00018 0.00092 0.00084
F6 0.00013 0.00032 -0.00009
F7 -0.00010 -0.00023 -0.00006
F8 0.00093 0.00033 0.00076
F9 -0.00004 -0.00041 -0.00019
F10 0.00039 0.00034 -0.00035
F11 -0.00001 -0.00010 0.00002
F12 -0.00057 -0.00034 -0.00049
F13 0.00022 0.00016 0.00007
F14 -0.00013 -0.00001 -0.00011
F15 -0.00006 -0.00032 0.00002
F16 -0.00004 -0.00018 0.00009
F17 -0.00033 0.00010 -0.00039
F18 0.00046 -0.00086 0.00184
F19 -0.00009 -0.00002 0.00012
F20 0.00097 -0.00120 0.00177
Si1 -0.00004 -0.00085 0.00014
Si2 -0.00018 0.00185 -0.00306
Si3 0.00064 0.00102 0.00047
S1 0.00017 -0.00019 -0.00050
S2 -0.00057 0.00091 0.00106
Ge1 0.00024 0.00039 0.00058
Ge2 -0.00032 0.00023 -0.00036
Ge3 0.00095 0.00030 0.00109
Se1 -0.00002 -0.00065 0.00024
Se2 -0.00045 -0.00083 0.00053

N5 moved by 0.00025 0.00010 -0.01500; energy -53987.589732
C1 -0.00021 0.00007 0.00055
C2 -0.00008 -0.00036 0.00004
C3 -0.00016 -0.00006 0.00021
C4 -0.00022 0.00049 -0.00030
C5 -0.00010 0.00007 0.00020
C6 -0.00029 -0.00012 -0.00022
C7 0.00089 0.00009 -0.00008
C8 -0.00061 0.00060 0.00134
C9 0.00000 -0.00005 -0.00019
C10 0.00070 -0.00011 0.00175
N1 -0.00053 -0.00071 -0.00013
N2 -0.00090 -0.00091 -0.00130
N3 0.00019 0.00019 -0.00015
N4 -0.00007 -0.00004 0.00001
N5 -0.99371 -0.18770 0.65388
N6 -0.00013 -0.00006 0.00001
N7 -0.00008 0.00016 0.00001
N8 0.00015 0.00022 -0.00005
N9 0.00114 0.00115 -0.00074
N10 -0.00005 -0.00020 -0.00016
N11 0.99273 0.18900 -0.64819
N12 0.00006 0.00017 0.00014
N13 -0.00008 0.00068 -0.00021
N14 -0.00005 0.00018 0.00022
N15 0.00132 -0.00104 -0.00093
N16 0.00014 -0.00002 -0.00005
N17 -0.00012 -0.00036 0.00020
N18 -0.00009 0.00002 -0.00002
N19 0.00003 -0.00088 -0.00003
N20 -0.00008 0.00021 -0.00101
F1 0.00008 0.00025 -0.00012
F2 0.00022 0.00104 -0.00034
F3 0.00006 0.00007 -0.00004
F4 0.00028 0.00025 -0.00041
F5 0.00011 -0.00122 -0.00116
F6 0.00013 0.00032 -0.00012
F7 -0.00009 -0.00024 -0.00010
F8 -0.00041 0.00028 -0.00031
F9 -0.00003 -0.00038 -0.00026
F10 0.00036 0.00034 -0.00038
F11 -0.00001 -0.00014 -0.00010
F12 0.00007 0.00004 -0.00023
F13 0.00021 0.00015 0.00004
F14 -0.00010 -0.00005 -0.00004
F15 -0.00006 -0.00032 -0.00002
F16 -0.00007 -0.00017 0.00008
F17 -0.00033 0.00011 -0.00043
F18 -0.00015 0.00028 -0.00226
F19 -0.00009 -0.00003 0.00007
F20 -0.00029 0.00134 -0.00150
Si1 -0.00005 -0.00085 0.00029
Si2 -0.00064 -0.00207 0.00245
Si3 0.00066 0.00105 0.00070
S1 0.00039 -0.00016 -0.00048
S2 0.00002 -0.00111 -0.00051
Ge1 0.00014 0.00036 0.00058
Ge2 -0.00023 0.00028 -0.00020
Ge3 -0.00008 -0.00059 -0.00022
Se1 0.00023 -0.00050 0.00033
Se2 -0.00004 0.00105 -0.00013

N6 moved by 0.01500 -0.00001 0.00000; energy -53987.587086
C1 -0.00019 0.00016 0.00035
C2 0.00020 -0.00030 0.00032
C3 0.00016 -0.00003 0.00017
C4 -0.00048 0.00060 -0.00067
C5 0.00002 0.00000 0.00003
C6 -0.00033 -0.00004 -0.00023
C7 0.00082 0.00011 -0.00002
C8 -0.00012 0.00117 0.00083
C9 -0.00014 -0.00008 -0.00017
C10 0.00102 -0.00021 -0.00044
N1 -0.00020 0.00001 -0.00008
N2 -0.00029 -0.00291 -0.00041
N3 0.00007 -0.00018 0.00000
N4 0.00157 0.00216 0.00027
N5 -0.00149 -0.00046 0.00088
N6 -1.03238 -0.11763 1.15242
N7 -0.00026 -0.00008 0.00003
N8 1.02561 0.11882 -1.15258
N9 -0.00005 0.00118 -0.00024
N10 0.00156 -0.00055 -0.00055
N11 0.00156 0.00052 -0.00071
N12 0.00158 -0.00001 -0.00006
N13 -0.00008 0.00049 -0.00028
N14 -0.00019 0.00065 0.00045
N15 -0.00010 -0.00101 -0.00035
N16 0.00016 0.00002 -0.00004
N17 0.00021 -0.00023 -0.00021
N18 -0.00009 -0.00001 0.00000
N19 0.00005 -0.00063 -0.00006
N20 -0.00030 0.00041 -0.00011
F1 0.00053 -0.00206 0.00245
F2 -0.00010 -0.00010 0.00026
F3 0.00029 0.00083 -0.00019
F4 0.00013 -0.00006 -0.00013
F5 -0.00003 -0.00015 -0.00013
F6 -0.00004 0.00014 0.00023
F7 0.00003 0.00006 0.00049
F8 0.00028 0.00028 0.00018
F9 -0.00002 -0.00043 -0.00029
F10 0.00034 0.00030 -0.00035
F11 0.00093 0.00100 -0.00063
F12 -0.00025 -0.00014 -0.00034
F13 -0.00008 -0.00011 0.00009
F14 -0.00011 -0.00004 -0.00008
F15 0.00002 -0.00012 -0.00021
F16 0.00048 -0.00031 0.00054
F17 -0.00040 -0.00007 -0.00016
F18 0.00018 -0.00029 -0.00016
F19 -0.00004 -0.00010 -0.00012
F20 0.00029 0.00010 0.00006
Si1 0.00113 0.00050 -0.00130
Si2 -0.00041 -0.00005 -0.00011
Si3 0.00044 0.00055 0.00165
S1 0.00028 -0.00020 -0.00050
S2 -0.00030 -0.00012 0.00032
Ge1 0.00017 0.00044 0.00063
Ge2 -0.00189 -0.00114 -0.00161
Ge3 0.00042 -0.00013 0.00038
Se1 0.00010 -0.00058 0.00028
Se2 -0.00024 0.00012 0.00019

N6 moved by -0.01500 0.00001 0.00000; energy -53987.587281
C1 -0.00019 0.00012 0.00047
C2 -0.00022 -0.00042 -0.00014
C3 -0.00002 -0.00004 0.00019
C4 -0.00021 0.00024 0.00024
C5 0.00002 0.00002 0.00003
C6 -0.00031 -0.00006 -0.00024
C7 0.00092 0.00019 -0.00018
C8 -0.00014 0.00110 0.00082
C9 -0.00004 -0.00012 -0.00019
C10 0.00042 0.00000 0.00369
N1 -0.00020 0.00001 -0.00008
N2 -0.00152 0.00104 -0.00200
N3 0.00033 0.00056 -0.00029
N4 -0.00171 -0.00227 -0.00024
N5 -0.00149 -0.00045 0.00088
N6 0.99405 0.10870 -1.06508
N7 -0.00026 -0.00008 0.00003
N8 -0.98712 -0.10949 1.06503
N9 -0.00005 0.00119 -0.00023
N10 -0.00175 0.00015 0.00027
N11 0.00156 0.00052 -0.00070
N12 -0.00149 0.00039 0.00038
N13 -0.00007 0.00081 -0.00020
N14 0.00010 -0.00029 -0.00001
N15 -0.00010 -0.00102 -0.00035
N16 0.00011 -0.00007 -0.00007
N17 -0.00049 -0.00050 0.00061
N18 -0.00007 0.00006 -0.00003
N19 0.00001 -0.00104 0.00004
N20 0.00019 -0.00004 -0.00170
F1 -0.00046 0.00249 -0.00254
F2 -0.00011 -0.00009 0.00029
F3 -0.00019 -0.00063 0.00015
F4 0.00012 0.00002 -0.00007
F5 -0.00004 -0.00014 -0.00015
F6 0.00028 0.00050 -0.00044
F7 -0.00022 -0.00054 -0.00063
F8 0.00019 0.00031 0.00027
F9 -0.00005 -0.00036 -0.00015
F10 0.00042 0.00038 -0.00037
F11 -0.00093 -0.00123 0.00055
F12 -0.00025 -0.00014 -0.00035
F13 0.00050 0.00042 0.00003
F14 -0.00013 -0.00001 -0.00006
F15 -0.00014 -0.00053 0.00021
F16 -0.00062 -0.00005 -0.00035
F17 -0.00027 0.00027 -0.00065
F18 0.00018 -0.00029 -0.00016
F19 -0.00013 0.00003 0.00030
F20 0.00028 0.00010 0.00013
Si1 -0.00110 -0.00220 0.00168
Si2 -0.00029 -0.00019 -0.00041
Si3 0.00090 0.00150 -0.00043
S1 0.00028 -0.00015 -0.00049
S2 -0.00025 -0.00005 0.00027
Ge1 0.00020 0.00031 0.00051
Ge2 0.00134 0.00168 0.00097
Ge3 0.00043 -0.00015 0.00044
Se1 0.00010 -0.00056 0.00028
Se2 -0.00025 0.00011 0.00020

N6 moved by -0.00308 0.01468 0.00002; energy -53987.594599
C1 -0.00025 0.00018 0.00040
C2 -0.00008 -0.00035 0.00012
C3 0.00009 -0.00005 0.00019
C4 -0.00033 0.00033 -0.00032
C5 0.00003 0.00003 0.00003
C6 -0.00032 -0.00005 -0.00023
C7 0.00087 0.00013 -0.00009
C8 -0.00011 0.00110 0.00079
C9 -0.00011 -0.00014 -0.00019
C10 -0.00010 0.00170 0.00324
N1 -0.00021 0.00001 -0.00008
N2 -0.00201 0.00372 -0.00312
N3 0.00001 0.00007 0.00010
N4 0.00262 0.00269 0.00074
N5 -0.00149 -0.00046 0.00088
N6 0.10890 -0.00321 -0.11502
N7 -0.00026 -0.00008 0.00003
N8 -0.10690 -0.00886 0.11631
N9 -0.00005 0.00118 -0.00024
N10 -0.00123 0.00003 0.00014
N11 0.00156 0.00052 -0.00071
N12 -0.00014 0.00038 0.00045
N13 -0.00003 0.00055 -0.00013
N14 -0.00030 0.00068 0.00027
N15 -0.00010 -0.00101 -0.00035
N16 0.00011 -0.00004 -0.00006
N17 0.00011 -0.00048 -0.00008
N18 -0.00007 0.00003 -0.00003
N19 -0.00001 -0.00078 -0.00007
N20 0.00029 -0.00047 -0.00104
F1 -0.00161 0.00284 -0.00427
F2 -0.00010 -0.00008 0.00026
F3 0.00017 0.00123 0.00029
F4 0.00014 0.00004 -0.00016
F5 -0.00003 -0.00015 -0.00014
F6 0.00021 0.00007 -0.00023
F7 -0.00078 -0.00099 0.00027
F8 0.00020 0.00036 0.00023
F9 -0.00004 -0.00034 -0.00022
F10 0.00041 0.00035 -0.00038
F11 -0.00044 -0.00031 0.00063
F12 -0.00025 -0.00014 -0.00035
F13 0.00031 0.00023 -0.00010
F14 -0.00012 0.00000 -0.00007
F15 -0.00006 -0.00043 -0.00002
F16 -0.00041 0.00018 0.00005
F17 -0.00028 0.00017 -0.00067
F18 0.00017 -0.00029 -0.00015
F19 -0.00014 0.00011 0.00007
F20 0.00028 0.00014 0.00011
Si1 -0.00046 -0.00089 0.00186
Si2 -0.00035 -0.00032 -0.00023
Si3 0.00067 0.00079 0.00134
S1 0.00027 -0.00016 -0.00050
S2 -0.00026 -0.00011 0.00037
Ge1 0.00017 0.00028 0.00061
Ge2 0.00157 0.00068 -0.00146
Ge3 0.00043 -0.00013 0.00041
Se1 0.00010 -0.00056 0.00029
Se2 -0.00024 0.00011 0.00019

N6 moved by 0.00308 -0.01468 -0.00002; energy -53987.594630
C1 -0.00014 0.00010 0.00042
C2 0.00007 -0.00037 0.00004
C3 0.00005 -0.00003 0.00017
C4 -0.00036 0.00051 -0.00011
C5 0.00001 -0.00001 0.00003
C6 -0.00032 -0.00005 -0.00024
C7 0.00088 0.00017 -0.00011
C8 -0.00016 0.00118 0.00086
C9 -0.00006 -0.00005 -0.00018
C10 0.00151 -0.00182 0.00007
N1 -0.00021 0.00001 -0.00009
N2 0.00017 -0.00532 0.00064
N3 0.00039 0.00033 -0.00039
N4 -0.00285 -0.00287 -0.00075
N5 -0.00149 -0.00046 0.00088
N6 -0.08871 0.00130 0.09335
N7 -0.00025 -0.00008 0.00002
N8 0.08686 0.01094 -0.09488
N9 -0.00005 0.00118 -0.00023
N10 0.00111 -0.00042 -0.00045
N11 0.00156 0.00052 -0.00070
N12 0.00028 -0.00004 -0.00016
N13 -0.00012 0.00077 -0.00035
N14 0.00019 -0.00033 0.00016
N15 -0.00010 -0.00101 -0.00035
N16 0.00015 -0.00001 -0.00004
N17 -0.00038 -0.00027 0.00047
N18 -0.00009 0.00002 0.00000
N19 0.00006 -0.00091 0.00006
N20 -0.00040 0.00081 -0.00078
F1 0.00177 -0.00238 0.00426
F2 -0.00011 -0.00010 0.00029
F3 -0.00006 -0.00104 -0.00029
F4 0.00011 -0.00008 -0.00004
F5 -0.00003 -0.00015 -0.00014
F6 0.00005 0.00056 0.00001
F7 0.00060 0.00054 -0.00045
F8 0.00027 0.00023 0.00021
F9 -0.00003 -0.00045 -0.00022
F10 0.00035 0.00033 -0.00034
F11 0.00041 0.00004 -0.00069
F12 -0.00025 -0.00014 -0.00035
F13 0.00014 0.00009 0.00023
F14 -0.00011 -0.00005 -0.00008
F15 -0.00008 -0.00023 0.00004
F16 0.00027 -0.00054 0.00012
F17 -0.00039 0.00005 -0.00015
F18 0.00018 -0.00029 -0.00017
F19 -0.00001 -0.00018 0.00012
F20 0.00030 0.00006 0.00008
Si1 0.00041 -0.00089 -0.00144
Si2 -0.00035 0.00008 -0.00029
Si3 0.00064 0.00132 -0.00018
S1 0.00029 -0.00019 -0.00049
S2 -0.00030 -0.00006 0.00021
Ge1 0.00020 0.00047 0.00054
Ge2 -0.00209 -0.00010 0.00091
Ge3 0.00042 -0.00015 0.00041
Se1 0.00010 -0.00059 0.00027
Se2 -0.00024 0.00011 0.00019

N6 moved by -0.00025 -0.00010 0.01500; energy -53987.585433
C1 -0.00024 0.00014 0.00040
C2 -0.00009 -0.00042 0.00008
C3 -0.00002 -0.00004 0.00020
C4 -0.00009 0.00025 0.00023
C5 0.00001 0.00000 0.00003
C6 -0.00031 -0.00005 -0.00024
C7 0.00089 0.00018 -0.00020
C8 -0.00014 0.00114 0.00085
C9 -0.00004 -0.00011 -0.00018
C10 0.00074 -0.00096 0.00258
N1 -0.00020 0.00002 -0.00008
N2 -0.00156 -0.00041 -0.00118
N3 0.00031 0.00061 -0.00042
N4 0.00105 0.00087 -0.00013
N5 -0.00150 -0.00046 0.00089
N6 1.07468 0.12400 -1.21628
N7 -0.00026 -0.00008 0.00003
N8 -1.07648 -0.12289 1.21065
N9 -0.00005 0.00119 -0.00024
N10 -0.00069 0.00069 0.00032
N11 0.00156 0.00053 -0.00071
N12 0.00055 -0.00044 0.00012
N13 -0.00002 0.00064 -0.00007
N14 -0.00054 0.00028 0.00028
N15 -0.00010 -0.00102 -0.00035
N16 0.00015 0.00000 -0.00006
N17 -0.00048 -0.00055 0.00069
N18 -0.00011 0.00001 -0.00006
N19 0.00005 -0.00077 0.00013
N20 0.00002 0.00023 -0.00135
F1 0.00176 -0.00299 0.00337
F2 -0.00010 -0.00010 0.00024
F3 0.00011 0.00080 0.00076
F4 0.00016 0.00000 -0.00011
F5 -0.00003 -0.00015 -0.00015
F6 0.00009 0.00033 -0.00018
F7 -0.00016 -0.00089 0.00008
F8 0.00018 0.00032 0.00022
F9 -0.00002 -0.00038 -0.00022
F10 0.00040 0.00036 -0.00039
F11 0.00003 -0.00052 0.00047
F12 -0.00025 -0.00015 -0.00039
F13 0.00015 0.00025 -0.00017
F14 -0.00011 -0.00003 -0.00009
F15 0.00002 -0.00026 0.00006
F16 -0.00086 -0.00065 0.00060
F17 -0.00040 0.00010 -0.00039
F18 0.00018 -0.00029 -0.00017
F19 -0.00021 -0.00003 0.00022
F20 0.00028 0.00012 0.00009
Si1 0.00018 -0.00077 0.00066
Si2 -0.00034 -0.00019 -0.00024
Si3 0.00091 0.00102 -0.00006
S1 0.00029 -0.00018 -0.00052
S2 -0.00027 -0.00010 0.00034
Ge1 0.00015 0.00035 0.00059
Ge2 0.00052 0.00205 -0.00157
Ge3 0.00042 -0.00012 0.00047
Se1 0.00011 -0.00057 0.00028
Se2 -0.00024 0.00011 0.00020

N6 moved by 0.00025 0.00010 -0.01500; energy -53987.585077
C1 -0.00014 0.00014 0.00043
C2 0.00006 -0.00029 0.00008
C3 0.00015 -0.00003 0.00016
C4 -0.00060 0.00058 -0.00064
C5 0.00002 0.00001 0.00003
C6 -0.00033 -0.00005 -0.00022
C7 0.00086 0.00012 0.00000
C8 -0.00013 0.00113 0.00081
C9 -0.00014 -0.00009 -0.00018
C10 0.00067 0.00075 0.00081
N1 -0.00021 0.00001 -0.00009
N2 -0.00021 -0.00140 -0.00125
N3 0.00010 -0.00022 0.00013
N4 -0.00122 -0.00096 0.00018
N5 -0.00149 -0.00046 0.00088
N6 -1.17902 -0.13552 1.28554
N7 -0.00026 -0.00008 0.00003
N8 1.18080 0.13485 -1.28022
N9 -0.00005 0.00118 -0.00023
N10 0.00059 -0.00106 -0.00065
N11 0.00156 0.00052 -0.00071
N12 -0.00040 0.00075 0.00018
N13 -0.00013 0.00068 -0.00041
N14 0.00046 0.00009 0.00015
N15 -0.00010 -0.00101 -0.00035
N16 0.00011 -0.00005 -0.00005
N17 0.00021 -0.00018 -0.00029
N18 -0.00005 0.00005 0.00002
N19 0.00000 -0.00092 -0.00014
N20 -0.00012 0.00012 -0.00053
F1 -0.00154 0.00340 -0.00350
F2 -0.00011 -0.00009 0.00030
F3 0.00002 -0.00065 -0.00075
F4 0.00009 -0.00004 -0.00008
F5 -0.00003 -0.00015 -0.00013
F6 0.00018 0.00030 -0.00004
F7 -0.00004 0.00044 -0.00027
F8 0.00029 0.00026 0.00022
F9 -0.00005 -0.00041 -0.00023
F10 0.00036 0.00032 -0.00034
F11 -0.00009 0.00025 -0.00056
F12 -0.00025 -0.00013 -0.00031
F13 0.00031 0.00007 0.00029
F14 -0.00013 -0.00002 -0.00006
F15 -0.00015 -0.00039 -0.00003
F16 0.00072 0.00034 -0.00048
F17 -0.00026 0.00012 -0.00044
F18 0.00018 -0.00029 -0.00016
F19 0.00004 -0.00003 -0.00002
F20 0.00029 0.00008 0.00010
Si1 -0.00034 -0.00100 -0.00015
Si2 -0.00036 -0.00005 -0.00028
Si3 0.00038 0.00107 0.00115
S1 0.00027 -0.00016 -0.00047
S2 -0.00028 -0.00007 0.00024
Ge1 0.00022 0.00039 0.00056
Ge2 -0.00099 -0.00157 0.00110
Ge3 0.00043 -0.00015 0.00036
Se1 0.00010 -0.00057 0.00028
Se2 -0.00024 0.00012 0.00019

N7 moved by 0.01500 -0.00001 0.00000; energy -53987.580737
C1 -0.00155 -0.00009 -0.00029
C2 0.00003 -0.00042 -0.00011
C3 -0.00080 0.00002 -0.00076
C4 -0.00029 0.00039 -0.00002
C5 0.00089 0.00008 -0.00176
C6 -0.00062 -0.00017 0.00000
C7 0.00093 0.00006 0.00072
C8 0.00009 0.00175 0.00093
C9 0.00020 -0.00051 0.00111
C10 0.00065 -0.00015 0.00221
N1 1.83818 0.46595 -0.55076
N2 -0.00093 -0.00091 -0.00171
N3 0.00022 0.00021 -0.00015
N4 -0.00007 -0.00004 0.00002
N5 -0.00106 -0.00015 0.00071
N6 -0.00013 -0.00006 0.00001
N7 -1.84390 -0.46426 0.55256
N8 0.00016 0.00022 -0.00006
N9 -0.00030 0.00078 0.00011
N10 -0.00005 -0.00020 -0.00017
N11 0.00124 0.00046 -0.00050
N12 0.00006 0.00017 0.00015
N13 -0.00007 0.00064 -0.00022
N14 -0.00005 0.00018 0.00022
N15 0.00043 -0.00108 -0.00130
N16 0.00014 -0.00002 -0.00005
N17 -0.00015 -0.00039 0.00020
N18 -0.00009 0.00002 -0.00003
N19 0.00002 -0.00083 -0.00005
N20 -0.00016 0.00032 -0.00137
F1 0.00008 0.00025 -0.00017
F2 0.00019 0.00104 0.00040
F3 0.00004 0.00009 -0.00014
F4 -0.00007 0.00009 0.00024
F5 -0.00026 -0.00037 -0.00016
F6 0.00013 0.00029 -0.00016
F7 -0.00004 -0.00020 -0.00017
F8 0.00041 0.00048 0.00055
F9 -0.00001 -0.00032 -0.00034
F10 0.00054 0.00044 -0.00031
F11 0.00007 0.00001 0.00004
F12 -0.00086 -0.00037 -0.00051
F13 0.00020 0.00014 0.00000
F14 0.00008 0.00009 -0.00001
F15 -0.00008 -0.00035 -0.00008
F16 -0.00006 -0.00005 0.00002
F17 -0.00036 0.00011 -0.00047
F18 0.00006 -0.00038 -0.00008
F19 -0.00007 -0.00005 -0.00003
F20 0.00025 0.00015 0.00029
Si1 -0.00003 -0.00080 0.00043
Si2 -0.00032 -0.00132 -0.00154
Si3 0.00073 0.00112 0.00111
S1 0.00043 -0.00028 -0.00061
S2 0.00044 0.00073 0.00022
Ge1 -0.00003 -0.00004 0.00071
Ge2 -0.00051 -0.00010 -0.00018
Ge3 0.00238 0.00062 0.00163
Se1 -0.00017 -0.00085 0.00026
Se2 0.00384 -0.00212 -0.00059

N7 moved by -0.01500 0.00001 0.00000; energy -53987.579844
C1 0.00114 0.00037 0.00111
C2 -0.00006 -0.00032 0.00028
C3 0.00086 -0.00009 0.00104
C4 -0.00042 0.00046 -0.00041
C5 -0.00081 -0.00011 0.00172
C6 -0.00004 0.00012 -0.00045
C7 0.00080 0.00023 -0.00091
C8 -0.00035 0.00054 0.00074
C9 -0.00032 0.00032 -0.00147
C10 0.00078 -0.00004 0.00110
N1 -2.01883 -0.52733 0.62300
N2 -0.00086 -0.00092 -0.00072
N3 0.00018 0.00017 -0.00014
N4 -0.00008 -0.00004 0.00001
N5 -0.00193 -0.00076 0.00105
N6 -0.00012 -0.00005 0.00001
N7 2.02353 0.52549 -0.62474
N8 0.00014 0.00022 -0.00005
N9 0.00021 0.00159 -0.00057
N10 -0.00006 -0.00020 -0.00015
N11 0.00188 0.00059 -0.00091
N12 0.00007 0.00017 0.00014
N13 -0.00008 0.00067 -0.00026
N14 -0.00004 0.00019 0.00023
N15 -0.00063 -0.00095 0.00060
N16 0.00013 -0.00003 -0.00006
N17 -0.00011 -0.00035 0.00019
N18 -0.00008 0.00003 -0.00001
N19 0.00003 -0.00085 0.00004
N20 0.00005 0.00004 -0.00045
F1 0.00005 0.00026 -0.00004
F2 -0.00042 -0.00122 0.00017
F3 0.00009 0.00004 0.00011
F4 0.00031 -0.00014 -0.00042
F5 0.00020 0.00006 -0.00013
F6 0.00013 0.00035 -0.00006
F7 -0.00015 -0.00026 0.00001
F8 0.00006 0.00011 -0.00008
F9 -0.00005 -0.00046 -0.00011
F10 0.00022 0.00025 -0.00041
F11 -0.00010 -0.00025 -0.00012
F12 0.00035 0.00006 -0.00019
F13 0.00023 0.00017 0.00011
F14 -0.00030 -0.00014 -0.00014
F15 -0.00003 -0.00029 0.00009
F16 -0.00006 -0.00030 0.00015
F17 -0.00031 0.00009 -0.00035
F18 0.00029 -0.00021 -0.00024
F19 -0.00012 0.00000 0.00022
F20 0.00031 0.00005 -0.00007
Si1 -0.00006 -0.00090 0.00000
Si2 -0.00035 0.00107 0.00095
Si3 0.00057 0.00095 0.00005
S1 0.00014 -0.00007 -0.00038
S2 -0.00095 -0.00087 0.00036
Ge1 0.00039 0.00077 0.00044
Ge2 -0.00002 0.00060 -0.00039
Ge3 -0.00151 -0.00080 -0.00080
Se1 0.00035 -0.00033 0.00029
Se2 -0.00426 0.00228 0.00101

N7 moved by -0.00308 0.01468 0.00002; energy -53987.594676
C1 -0.00035 0.00012 0.00059
C2 -0.00001 -0.00022 0.00000
C3 -0.00021 0.00002 -0.00020
C4 -0.00035 0.00052 -0.00033
C5 0.00060 -0.00154 0.00026
C6 -0.00094 0.00061 0.00033
C7 0.00111 -0.00003 -0.00015
C8 -0.00020 0.00101 0.00099
C9 0.00026 -0.00008 -0.00086
C10 0.00073 -0.00007 0.00154
N1 0.10290 0.02876 -0.03133
N2 -0.00089 -0.00092 -0.00111
N3 0.00020 0.00019 -0.00015
N4 -0.00007 -0.00004 0.00001
N5 -0.00157 -0.00090 0.00067
N6 -0.00013 -0.00006 0.00001
N7 -0.09948 -0.03638 0.02893
N8 0.00015 0.00022 -0.00005
N9 -0.00012 0.00154 -0.00043
N10 -0.00006 -0.00020 -0.00016
N11 0.00164 0.00065 -0.00058
N12 0.00007 0.00017 0.00014
N13 -0.00008 0.00067 -0.00024
N14 -0.00005 0.00019 0.00022
N15 -0.00039 0.00034 0.00129
N16 0.00013 -0.00002 -0.00005
N17 -0.00013 -0.00036 0.00020
N18 -0.00008 0.00002 -0.00002
N19 0.00003 -0.00085 -0.00001
N20 -0.00004 0.00018 -0.00085
F1 0.00006 0.00025 -0.00008
F2 -0.00079 0.00404 0.00158
F3 0.00007 0.00007 0.00001
F4 0.00006 -0.00046 -0.00016
F5 0.00024 -0.00045 -0.00013
F6 0.00013 0.00031 -0.00010
F7 -0.00009 -0.00022 -0.00006
F8 0.00020 0.00016 0.00035
F9 -0.00003 -0.00037 -0.00015
F10 0.00027 0.00024 -0.00029
F11 0.00000 -0.00011 0.00000
F12 0.00018 -0.00063 -0.00015
F13 0.00022 0.00015 0.00008
F14 -0.00014 0.00004 -0.00001
F15 -0.00005 -0.00031 0.00003
F16 -0.00005 -0.00017 0.00010
F17 -0.00034 0.00007 -0.00039
F18 0.00019 -0.00015 -0.00016
F19 -0.00009 -0.00002 0.00012
F20 0.00033 -0.00026 0.00030
Si1 -0.00003 -0.00082 0.00014
Si2 -0.00008 0.00129 -0.00050
Si3 0.00063 0.00100 0.00045
S1 0.00032 -0.00009 -0.00052
S2 -0.00039 -0.00024 0.00056
Ge1 0.00019 0.00026 0.00030
Ge2 -0.00029 0.00021 -0.00039
Ge3 -0.00092 0.00052 -0.00011
Se1 -0.00048 -0.00009 -0.00088
Se2 -0.00195 0.00230 0.00138

N7 moved by 0.00308 -0.01468 -0.00002; energy -53987.594698
C1 -0.00006 0.00015 0.00021
C2 -0.00001 -0.00049 0.00017
C3 0.00034 -0.00009 0.00056
C4 -0.00035 0.00033 -0.00010
C5 -0.00053 0.00154 -0.00024
C6 0.00028 -0.00068 -0.00077
C7 0.00065 0.00032 -0.00003
C8 -0.00007 0.00126 0.00068
C9 -0.00044 -0.00012 0.00052
C10 0.00070 -0.00012 0.00175
N1 -0.07622 -0.01895 0.02273
N2 -0.00090 -0.00091 -0.00130
N3 0.00020 0.00019 -0.00014
N4 -0.00007 -0.00004 0.00001
N5 -0.00142 -0.00002 0.00109
N6 -0.00013 -0.00006 0.00001
N7 0.07187 0.02622 -0.02042
N8 0.00015 0.00022 -0.00005
N9 0.00002 0.00082 -0.00002
N10 -0.00005 -0.00020 -0.00016
N11 0.00148 0.00040 -0.00083
N12 0.00006 0.00017 0.00014
N13 -0.00007 0.00064 -0.00024
N14 -0.00005 0.00018 0.00022
N15 0.00020 -0.00244 -0.00209
N16 0.00013 -0.00003 -0.00006
N17 -0.00013 -0.00037 0.00019
N18 -0.00008 0.00003 -0.00002
N19 0.00003 -0.00083 -0.00001
N20 -0.00007 0.00017 -0.00097
F1 0.00007 0.00026 -0.00012
F2 0.00057 -0.00397 -0.00095
F3 0.00006 0.00007 -0.00004
F4 0.00019 0.00042 -0.00002
F5 -0.00031 0.00015 -0.00015
F6 0.00013 0.00033 -0.00012
F7 -0.00010 -0.00024 -0.00010
F8 0.00027 0.00042 0.00011
F9 -0.00004 -0.00041 -0.00030
F10 0.00048 0.00044 -0.00043
F11 -0.00002 -0.00013 -0.00009
F12 -0.00070 0.00035 -0.00056
F13 0.00022 0.00016 0.00004
F14 -0.00010 -0.00009 -0.00014
F15 -0.00006 -0.00032 -0.00002
F16 -0.00006 -0.00018 0.00007
F17 -0.00033 0.00013 -0.00042
F18 0.00016 -0.00043 -0.00016
F19 -0.00009 -0.00004 0.00007
F20 0.00024 0.00047 -0.00009
Si1 -0.00006 -0.00089 0.00029
Si2 -0.00062 -0.00153 -0.00005
Si3 0.00067 0.00106 0.00071
S1 0.00025 -0.00025 -0.00046
S2 -0.00016 0.00007 0.00004
Ge1 0.00018 0.00048 0.00085
Ge2 -0.00025 0.00030 -0.00018
Ge3 0.00181 -0.00076 0.00096
Se1 0.00068 -0.00106 0.00141
Se2 0.00147 -0.00206 -0.00095

N7 moved by -0.00025 -0.00010 0.01500; energy -53987.593269
C1 -0.00006 0.00034 -0.00004
C2 0.00008 -0.00039 0.00019
C3 0.00119 -0.00060 0.00191
C4 -0.00024 0.00032 -0.00013
C5 -0.00149 -0.00027 -0.00059
C6 -0.00056 -0.00017 0.00007
C7 0.00024 0.00021 0.00009
C8 -0.00050 0.00074 0.00098
C9 -0.00148 -0.00065 0.00163
C10 0.00077 -0.00007 0.00122
N1 -0.61824 -0.15873 0.17899
N2 -0.00087 -0.00091 -0.00082
N3 0.00018 0.00018 -0.00015
N4 -0.00008 -0.00004 0.00001
N5 -0.00166 -0.00071 0.00091
N6 -0.00013 -0.00006 0.00001
N7 0.62196 0.15767 -0.18735
N8 0.00015 0.00022 -0.00006
N9 0.00007 0.00155 -0.00045
N10 -0.00006 -0.00020 -0.00016
N11 0.00159 0.00066 -0.00075
N12 0.00007 0.00017 0.00014
N13 -0.00008 0.00066 -0.00025
N14 -0.00004 0.00019 0.00022
N15 -0.00062 -0.00004 0.00083
N16 0.00013 -0.00003 -0.00006
N17 -0.00012 -0.00035 0.00019
N18 -0.00008 0.00003 0.00000
N19 0.00003 -0.00085 0.00000
N20 -0.00010 0.00008 -0.00055
F1 0.00005 0.00025 -0.00004
F2 -0.00056 0.00061 0.00035
F3 0.00008 0.00005 0.00008
F4 0.00019 -0.00033 -0.00020
F5 0.00000 -0.00004 -0.00027
F6 0.00013 0.00033 -0.00006
F7 -0.00011 -0.00024 -0.00003
F8 0.00011 0.00019 0.00015
F9 -0.00006 -0.00040 -0.00009
F10 0.00021 0.00025 -0.00038
F11 -0.00003 -0.00019 -0.00006
F12 -0.00004 0.00005 -0.00065
F13 0.00023 0.00016 0.00011
F14 -0.00024 -0.00007 -0.00013
F15 -0.00004 -0.00029 0.00008
F16 -0.00006 -0.00022 0.00012
F17 -0.00030 0.00011 -0.00033
F18 0.00029 -0.00015 -0.00030
F19 -0.00010 -0.00001 0.00019
F20 0.00024 0.00013 0.00010
Si1 -0.00006 -0.00087 -0.00001
Si2 -0.00004 0.00067 -0.00014
Si3 0.00058 0.00096 0.00016
S1 0.00025 -0.00009 -0.00039
S2 0.00029 -0.00009 -0.00007
Ge1 0.00032 0.00037 0.00053
Ge2 -0.00022 0.00042 -0.00040
Ge3 0.00012 -0.00116 0.00138
Se1 0.00100 -0.00144 0.00194
Se2 -0.00227 0.00212 0.00230

N7 moved by 0.00025 0.00010 -0.01500; energy -53987.593175
C1 -0.00034 -0.00006 0.00083
C2 -0.00010 -0.00032 -0.00002
C3 -0.00105 0.00051 -0.00150
C4 -0.00045 0.00052 -0.00030
C5 0.00159 0.00027 0.00069
C6 -0.00010 0.00007 -0.00053
C7 0.00149 0.00008 -0.00027
C8 0.00024 0.00152 0.00068
C9 0.00131 0.00043 -0.00194
C10 0.00066 -0.00012 0.00206
N1 0.61868 0.15903 -0.19771
N2 -0.00092 -0.00092 -0.00159
N3 0.00021 0.00021 -0.00013
N4 -0.00007 -0.00004 0.00002
N5 -0.00132 -0.00021 0.00085
N6 -0.00013 -0.00006 0.00001
N7 -0.62348 -0.15806 0.20602
N8 0.00016 0.00022 -0.00006
N9 -0.00017 0.00081 -0.00001
N10 -0.00006 -0.00021 -0.00017
N11 0.00153 0.00039 -0.00066
N12 0.00007 0.00018 0.00015
N13 -0.00007 0.00065 -0.00022
N14 -0.00005 0.00018 0.00022
N15 0.00044 -0.00201 -0.00156
N16 0.00013 -0.00002 -0.00004
N17 -0.00014 -0.00038 0.00019
N18 -0.00008 0.00003 -0.00003
N19 0.00003 -0.00083 -0.00002
N20 -0.00001 0.00027 -0.00126
F1 0.00008 0.00025 -0.00016
F2 0.00034 -0.00076 0.00019
F3 0.00003 0.00010 -0.00012
F4 0.00005 0.00028 0.00001
F5 -0.00007 -0.00026 -0.00002
F6 0.00013 0.00029 -0.00015
F7 -0.00008 -0.00022 -0.00014
F8 0.00036 0.00040 0.00030
F9 -0.00001 -0.00039 -0.00036
F10 0.00054 0.00043 -0.00034
F11 0.00001 -0.00005 -0.00002
F12 -0.00047 -0.00034 -0.00005
F13 0.00021 0.00015 0.00002
F14 0.00000 0.00001 -0.00002
F15 -0.00009 -0.00035 -0.00006
F16 -0.00006 -0.00012 0.00005
F17 -0.00036 0.00010 -0.00049
F18 0.00006 -0.00043 -0.00002
F19 -0.00006 -0.00005 0.00000
F20 0.00033 0.00007 0.00010
Si1 -0.00003 -0.00083 0.00043
Si2 -0.00063 -0.00093 -0.00041
Si3 0.00072 0.00111 0.00099
S1 0.00031 -0.00025 -0.00060
S2 -0.00082 -0.00006 0.00065
Ge1 0.00005 0.00037 0.00061
Ge2 -0.00031 0.00009 -0.00017
Ge3 0.00079 0.00091 -0.00054
Se1 -0.00082 0.00033 -0.00142
Se2 0.00184 -0.00192 -0.00203

N8 moved by 0.01500 -0.00001 0.00000; energy -53987.587297
C1 -0.00015 0.00013 0.00049
C2 -0.00032 -0.00034 -0.00015
C3 -0.00004 -0.00004 0.00018
C4 -0.00020 0.00026 0.00023
C5 0.00000 0.00000 0.00003
C6 -0.00029 -0.00005 -0.00026
C7 0.00094 0.00020 -0.00017
C8 -0.00016 0.00113 0.00087
C9 -0.00003 -0.00011 -0.00019
C10 0.00058 -0.00111 0.00300
N1 -0.00020 0.00001 -0.00008
N2 -0.00096 -0.00120 -0.00149
N3 0.00061 -0.00028 -0.00066
N4 0.00016 0.00044 0.00018
N5 -0.00149 -0.00045 0.00088
N6 0.98715 0.10921 -1.06694
N7 -0.00025 -0.00008 0.00002
N8 -0.99192 -0.10845 1.06543
N9 -0.00005 0.00119 -0.00023
N10 0.00013 0.00066 -0.00017
N11 0.00156 0.00052 -0.00070
N12 0.00245 -0.00076 0.00185
N13 0.00011 0.00112 0.00027
N14 0.00003 0.00020 0.00006
N15 -0.00010 -0.00102 -0.00035
N16 0.00012 -0.00005 -0.00006
N17 0.00027 -0.00155 -0.00037
N18 -0.00008 0.00005 -0.00005
N19 0.00017 -0.00103 0.00048
N20 0.00011 0.00033 -0.00165
F1 -0.00021 0.00131 -0.00103
F2 -0.00011 -0.00010 0.00024
F3 0.00003 -0.00025 0.00043
F4 0.00011 0.00001 -0.00008
F5 -0.00003 -0.00015 -0.00017
F6 0.00023 0.00049 -0.00047
F7 0.00007 0.00131 -0.00052
F8 0.00018 0.00029 0.00022
F9 -0.00004 -0.00034 -0.00019
F10 0.00043 0.00039 -0.00040
F11 -0.00118 -0.00066 -0.00056
F12 -0.00025 -0.00015 -0.00042
F13 0.00044 0.00044 0.00006
F14 -0.00012 -0.00002 -0.00009
F15 -0.00008 -0.00032 0.00020
F16 0.00014 0.00078 -0.00088
F17 -0.00031 0.00028 -0.00062
F18 0.00019 -0.00028 -0.00018
F19 -0.00015 0.00007 0.00035
F20 0.00027 0.00009 0.00010
Si1 -0.00072 -0.00228 0.00167
Si2 -0.00026 -0.00013 -0.00026
Si3 0.00074 0.00086 -0.00061
S1 0.00030 -0.00016 -0.00051
S2 -0.00026 -0.00005 0.00023
Ge1 0.00017 0.00029 0.00060
Ge2 0.00202 -0.00004 0.00142
Ge3 0.00042 -0.00013 0.00053
Se1 0.00011 -0.00056 0.00029
Se2 -0.00024 0.00011 0.00020

N8 moved by -0.01500 0.00001 0.00000; energy -53987.587103
C1 -0.00022 0.00015 0.00033
C2 0.00029 -0.00038 0.00033
C3 0.00018 -0.00004 0.00018
C4 -0.00049 0.00058 -0.00066
C5 0.00005 0.00001 0.00002
C6 -0.00035 -0.00005 -0.00020
C7 0.00080 0.00010 -0.00002
C8 -0.00010 0.00115 0.00079
C9 -0.00016 -0.00008 -0.00016
C10 0.00088 0.00090 0.00022
N1 -0.00019 0.00001 -0.00008
N2 -0.00084 -0.00068 -0.00090
N3 -0.00020 0.00066 0.00034
N4 -0.00029 -0.00051 -0.00016
N5 -0.00150 -0.00046 0.00089
N6 -1.02558 -0.11820 1.15437
N7 -0.00027 -0.00008 0.00004
N8 1.03020 0.11778 -1.15294
N9 -0.00004 0.00119 -0.00023
N10 -0.00023 -0.00103 -0.00013
N11 0.00157 0.00052 -0.00071
N12 -0.00226 0.00107 -0.00152
N13 -0.00026 0.00015 -0.00076
N14 -0.00013 0.00017 0.00038
N15 -0.00010 -0.00102 -0.00035
N16 0.00015 0.00001 -0.00005
N17 -0.00055 0.00080 0.00077
N18 -0.00008 -0.00001 0.00001
N19 -0.00013 -0.00063 -0.00052
N20 -0.00024 0.00004 -0.00014
F1 0.00034 -0.00084 0.00087
F2 -0.00009 -0.00009 0.00030
F3 0.00009 0.00040 -0.00046
F4 0.00014 -0.00005 -0.00011
F5 -0.00003 -0.00015 -0.00011
F6 0.00002 0.00015 0.00026
F7 -0.00027 -0.00177 0.00038
F8 0.00029 0.00030 0.00024
F9 -0.00003 -0.00044 -0.00027
F10 0.00032 0.00029 -0.00032
F11 0.00116 0.00039 0.00051
F12 -0.00026 -0.00013 -0.00028
F13 -0.00002 -0.00014 0.00005
F14 -0.00012 -0.00004 -0.00007
F15 -0.00003 -0.00031 -0.00020
F16 -0.00023 -0.00114 0.00106
F17 -0.00036 -0.00008 -0.00018
F18 0.00016 -0.00030 -0.00014
F19 -0.00003 -0.00013 -0.00016
F20 0.00029 0.00012 0.00011
Si1 0.00068 0.00060 -0.00127
Si2 -0.00044 -0.00012 -0.00027
Si3 0.00058 0.00119 0.00182
S1 0.00027 -0.00019 -0.00048
S2 -0.00030 -0.00012 0.00037
Ge1 0.00020 0.00045 0.00055
Ge2 -0.00252 0.00062 -0.00206
Ge3 0.00044 -0.00015 0.00030
Se1 0.00010 -0.00058 0.00028
Se2 -0.00025 0.00012 0.00020

N8 moved by -0.00308 0.01468 0.00002; energy -53987.594643
C1 -0.00005 0.00004 0.00051
C2 0.00013 -0.00035 0.00007
C3 0.00012 -0.00002 0.00015
C4 -0.00055 0.00042 -0.00041
C5 0.00002 -0.00001 0.00003
C6 -0.00033 -0.00005 -0.00023
C7 0.00089 0.00016 -0.00011
C8 -0.00015 0.00117 0.00085
C9 -0.00013 -0.00004 -0.00016
C10 0.00024 0.00125 0.00133
N1 -0.00020 0.00001 -0.00008
N2 -0.00179 0.00107 -0.00064
N3 0.00005 0.00143 -0.00013
N4 -0.00016 0.00018 -0.00009
N5 -0.00150 -0.00046 0.00089
N6 -0.08632 -0.01069 0.09454
N7 -0.00026 -0.00008 0.00003
N8 0.08828 0.00021 -0.09543
N9 -0.00005 0.00119 -0.00023
N10 0.00018 -0.00035 -0.00014
N11 0.00157 0.00052 -0.00071
N12 -0.00048 0.00002 -0.00033
N13 -0.00006 0.00089 -0.00021
N14 0.00032 0.00039 0.00024
N15 -0.00010 -0.00102 -0.00035
N16 0.00016 -0.00001 -0.00005
N17 -0.00196 0.00170 0.00227
N18 -0.00010 0.00002 -0.00001
N19 0.00017 -0.00091 0.00026
N20 0.00000 0.00000 -0.00025
F1 0.00022 -0.00010 0.00082
F2 -0.00011 -0.00012 0.00029
F3 0.00008 -0.00056 -0.00014
F4 0.00011 -0.00012 -0.00002
F5 -0.00003 -0.00015 -0.00013
F6 0.00001 0.00057 0.00005
F7 0.00212 0.00397 -0.00069
F8 0.00030 0.00020 0.00019
F9 -0.00003 -0.00047 -0.00022
F10 0.00034 0.00032 -0.00032
F11 0.00134 0.00077 -0.00242
F12 -0.00025 -0.00014 -0.00032
F13 0.00008 0.00008 0.00027
F14 -0.00012 -0.00005 -0.00007
F15 -0.00005 -0.00058 0.00009
F16 0.00062 -0.00052 0.00016
F17 -0.00036 0.00003 -0.00016
F18 0.00018 -0.00029 -0.00017
F19 0.00004 -0.00033 0.00011
F20 0.00030 0.00006 0.00007
Si1 0.00057 -0.00084 -0.00133
Si2 -0.00038 0.00018 -0.00025
Si3 0.00021 0.00283 0.00011
S1 0.00029 -0.00019 -0.00048
S2 -0.00022 -0.00004 0.00024
Ge1 0.00021 0.00048 0.00051
Ge2 -0.00367 -0.00101 0.00133
Ge3 0.00043 -0.00015 0.00038
Se1 0.00011 -0.00058 0.00027
Se2 -0.00025 0.00011 0.00020

N8 moved by 0.00308 -0.01468 -0.00002; energy -53987.594609
C1 -0.00033 0.00024 0.00031
C2 -0.00016 -0.00037 0.00009
C3 0.00001 -0.00006 0.00022
C4 -0.00014 0.00042 -0.00001
C5 0.00002 0.00002 0.00003
C6 -0.00032 -0.00005 -0.00024
C7 0.00086 0.00014 -0.00009
C8 -0.00011 0.00111 0.00081
C9 -0.00005 -0.00015 -0.00020
C10 0.00116 -0.00138 0.00201
N1 -0.00020 0.00002 -0.00008
N2 -0.00005 -0.00276 -0.00178
N3 0.00037 -0.00108 -0.00019
N4 0.00001 -0.00029 0.00011
N5 -0.00150 -0.00046 0.00089
N6 0.10655 0.00892 -0.11621
N7 -0.00026 -0.00008 0.00003
N8 -0.10855 0.00169 0.11710
N9 -0.00005 0.00119 -0.00023
N10 -0.00027 -0.00004 -0.00017
N11 0.00156 0.00052 -0.00071
N12 0.00060 0.00031 0.00060
N13 -0.00009 0.00042 -0.00027
N14 -0.00043 -0.00002 0.00021
N15 -0.00010 -0.00102 -0.00035
N16 0.00011 -0.00004 -0.00006
N17 0.00178 -0.00257 -0.00198
N18 -0.00007 0.00003 -0.00003
N19 -0.00012 -0.00078 -0.00028
N20 -0.00011 0.00035 -0.00159
F1 -0.00010 0.00061 -0.00100
F2 -0.00009 -0.00007 0.00025
F3 0.00004 0.00068 0.00012
F4 0.00014 0.00008 -0.00017
F5 -0.00003 -0.00015 -0.00015
F6 0.00024 0.00008 -0.00027
F7 -0.00217 -0.00427 0.00047
F8 0.00017 0.00038 0.00026
F9 -0.00004 -0.00032 -0.00024
F10 0.00041 0.00037 -0.00040
F11 -0.00137 -0.00108 0.00234
F12 -0.00025 -0.00015 -0.00037
F13 0.00035 0.00024 -0.00016
F14 -0.00012 -0.00001 -0.00008
F15 -0.00007 -0.00005 -0.00007
F16 -0.00077 0.00013 0.00002
F17 -0.00031 0.00017 -0.00065
F18 0.00017 -0.00029 -0.00016
F19 -0.00022 0.00027 0.00009
F20 0.00027 0.00015 0.00013
Si1 -0.00063 -0.00091 0.00177
Si2 -0.00033 -0.00042 -0.00028
Si3 0.00109 -0.00074 0.00100
S1 0.00028 -0.00016 -0.00051
S2 -0.00034 -0.00013 0.00036
Ge1 0.00016 0.00026 0.00064
Ge2 0.00312 0.00168 -0.00186
Ge3 0.00043 -0.00013 0.00046
Se1 0.00010 -0.00056 0.00029
Se2 -0.00024 0.00011 0.00020

N8 moved by -0.00025 -0.00010 0.01500; energy -53987.585072
C1 -0.00015 0.00017 0.00038
C2 -0.00006 -0.00036 -0.00002
C3 0.00007 -0.00004 0.00018
C4 -0.00040 0.00058 -0.00037
C5 0.00002 0.00000 0.00003
C6 -0.00032 -0.00005 -0.00023
C7 0.00086 0.00013 -0.00003
C8 -0.00014 0.00115 0.00083
C9 -0.00008 -0.00010 -0.00019
C10 0.00103 -0.00009 0.00029
N1 -0.00020 0.00001 -0.00008
N2 -0.00032 -0.00120 -0.00075
N3 -0.00031 0.00061 0.00039
N4 -0.00072 -0.00037 -0.00009
N5 -0.00150 -0.00045 0.00089
N6 -1.17892 -0.13403 1.28024
N7 -0.00026 -0.00008 0.00003
N8 1.17933 0.13365 -1.28627
N9 -0.00005 0.00119 -0.00023
N10 -0.00031 -0.00053 -0.00050
N11 0.00157 0.00052 -0.00071
N12 0.00128 0.00067 0.00168
N13 0.00032 0.00106 0.00050
N14 0.00036 0.00020 0.00021
N15 -0.00010 -0.00102 -0.00035
N16 0.00012 -0.00004 -0.00004
N17 -0.00057 0.00074 0.00046
N18 -0.00005 0.00004 -0.00004
N19 0.00033 -0.00072 0.00069
N20 -0.00037 0.00042 -0.00069
F1 0.00051 0.00019 -0.00017
F2 -0.00011 -0.00009 0.00029
F3 0.00028 -0.00021 -0.00024
F4 0.00011 0.00000 -0.00010
F5 -0.00003 -0.00015 -0.00014
F6 0.00032 0.00019 0.00001
F7 -0.00014 0.00011 -0.00060
F8 0.00022 0.00029 0.00023
F9 -0.00006 -0.00041 -0.00029
F10 0.00035 0.00032 -0.00036
F11 -0.00137 -0.00183 0.00259
F12 -0.00025 -0.00013 -0.00034
F13 0.00040 0.00003 0.00020
F14 -0.00012 -0.00003 -0.00008
F15 -0.00012 -0.00034 0.00004
F16 0.00027 0.00031 -0.00046
F17 -0.00024 0.00009 -0.00046
F18 0.00019 -0.00029 -0.00017
F19 0.00007 -0.00003 0.00003
F20 0.00029 0.00009 0.00012
Si1 -0.00102 -0.00043 -0.00004
Si2 -0.00032 -0.00015 -0.00035
Si3 0.00002 0.00157 0.00071
S1 0.00028 -0.00018 -0.00048
S2 -0.00032 -0.00008 0.00024
Ge1 0.00022 0.00040 0.00065
Ge2 -0.00016 -0.00065 0.00207
Ge3 0.00043 -0.00015 0.00041
Se1 0.00011 -0.00057 0.00028
Se2 -0.00024 0.00011 0.00020

N8 moved by 0.00025 0.00010 -0.01500; energy -53987.585430
C1 -0.00021 0.00011 0.00045
C2 0.00002 -0.00036 0.00017
C3 0.00007 -0.00003 0.00018
C4 -0.00030 0.00026 -0.00005
C5 0.00003 0.00001 0.00003
C6 -0.00032 -0.00006 -0.00023
C7 0.00088 0.00017 -0.00017
C8 -0.00012 0.00112 0.00082
C9 -0.00010 -0.00010 -0.00017
C10 0.00040 -0.00012 0.00308
N1 -0.00020 0.00001 -0.00008
N2 -0.00146 -0.00066 -0.00168
N3 0.00073 -0.00023 -0.00069
N4 0.00056 0.00030 0.00012
N5 -0.00149 -0.00046 0.00089
N6 1.07466 0.12246 -1.21069
N7 -0.00026 -0.00008 0.00003
N8 -1.07516 -0.12178 1.21678
N9 -0.00005 0.00119 -0.00023
N10 0.00021 0.00016 0.00016
N11 0.00156 0.00052 -0.00070
N12 -0.00108 -0.00036 -0.00132
N13 -0.00049 0.00025 -0.00102
N14 -0.00044 0.00016 0.00022
N15 -0.00010 -0.00102 -0.00034
N16 0.00014 -0.00001 -0.00007
N17 0.00030 -0.00149 -0.00006
N18 -0.00011 0.00001 0.00000
N19 -0.00029 -0.00098 -0.00073
N20 0.00027 -0.00006 -0.00116
F1 -0.00037 0.00035 -0.00007
F2 -0.00010 -0.00010 0.00026
F3 -0.00016 0.00032 0.00021
F4 0.00014 -0.00004 -0.00009
F5 -0.00004 -0.00014 -0.00014
F6 -0.00005 0.00044 -0.00023
F7 -0.00005 -0.00057 0.00039
F8 0.00024 0.00029 0.00022
F9 -0.00001 -0.00037 -0.00016
F10 0.00040 0.00037 -0.00037
F11 0.00137 0.00163 -0.00281
F12 -0.00025 -0.00014 -0.00035
F13 0.00005 0.00028 -0.00008
F14 -0.00011 -0.00003 -0.00007
F15 -0.00001 -0.00031 -0.00002
F16 -0.00041 -0.00064 0.00059
F17 -0.00042 0.00012 -0.00037
F18 0.00017 -0.00029 -0.00015
F19 -0.00024 -0.00003 0.00016
F20 0.00029 0.00011 0.00008
Si1 0.00088 -0.00131 0.00050
Si2 -0.00038 -0.00009 -0.00018
Si3 0.00127 0.00052 0.00043
S1 0.00028 -0.00016 -0.00050
S2 -0.00023 -0.00009 0.00036
Ge1 0.00015 0.00035 0.00050
Ge2 -0.00031 0.00121 -0.00255
Ge3 0.00043 -0.00013 0.00042
Se1 0.00010 -0.00057 0.00029
Se2 -0.00025 0.00011 0.00020

N9 moved by 0.01500 -0.00001 0.00000; energy -53987.594717
C1 -0.00023 0.00014 0.00041
C2 0.00000 -0.00035 0.00009
C3 0.00009 -0.00004 0.00019
C4 -0.00036 0.00044 -0.00027
C5 0.00043 -0.00044 -0.00088
C6 -0.00287 -0.00011 -0.00001
C7 0.00090 0.00014 -0.00010
C8 0.00035 0.00110 0.00150
C9 -0.00010 -0.00010 -0.00017
C10 0.00073 -0.00008 0.00152
N1 0.00002 0.00021 -0.00011
N2 -0.00089 -0.00091 -0.00110
N3 0.00020 0.00019 -0.00014
N4 -0.00007 -0.00004 0.00001
N5 0.00035 -0.00102 -0.00023
N6 -0.00013 -0.00006 0.00001
N7 -0.00051 -0.00021 0.00014
N8 0.00015 0.00022 -0.00005
N9 -0.00941 0.09095 -0.00372
N10 -0.00005 -0.00020 -0.00016
N11 0.00189 0.00071 -0.00035
N12 0.00006 0.00017 0.00014
N13 -0.00007 0.00065 -0.00024
N14 -0.00005 0.00019 0.00022
N15 0.00455 -0.08969 0.00340
N16 0.00013 -0.00002 -0.00001
N17 -0.00013 -0.00037 0.00020
N18 -0.00007 0.00002 0.00000
N19 0.00003 -0.00084 -0.00001
N20 -0.00006 0.00017 -0.00083
F1 0.00006 0.00025 -0.00007
F2 -0.00010 -0.00038 0.00097
F3 0.00007 0.00006 0.00002
F4 0.00000 -0.00009 -0.00004
F5 0.00128 0.00090 0.00009
F6 0.00013 0.00032 -0.00008
F7 -0.00010 -0.00023 -0.00005
F8 0.00025 0.00032 0.00034
F9 0.00001 -0.00035 -0.00018
F10 0.00036 0.00035 -0.00029
F11 -0.00001 -0.00011 -0.00001
F12 0.00018 0.00094 -0.00079
F13 0.00022 0.00015 0.00008
F14 0.00004 -0.00007 0.00012
F15 -0.00005 -0.00031 0.00003
F16 -0.00005 -0.00018 0.00010
F17 -0.00034 0.00010 -0.00038
F18 0.00053 -0.00006 -0.00051
F19 -0.00010 -0.00002 0.00013
F20 0.00027 0.00002 0.00010
Si1 -0.00003 -0.00084 0.00009
Si2 0.00008 -0.00006 -0.00072
Si3 0.00063 0.00100 0.00044
S1 0.00065 -0.00013 -0.00012
S2 -0.00027 -0.00011 0.00032
Ge1 -0.00014 0.00019 0.00048
Ge2 -0.00027 0.00024 -0.00037
Ge3 -0.00077 -0.00237 0.00054
Se1 0.00263 -0.00039 0.00014
Se2 0.00002 0.00001 0.00016

N9 moved by -0.01500 0.00001 0.00000; energy -53987.594732
C1 -0.00014 0.00014 0.00041
C2 -0.00002 -0.00037 0.00008
C3 0.00005 -0.00003 0.00018
C4 -0.00033 0.00040 -0.00017
C5 -0.00040 0.00047 0.00096
C6 0.00220 -0.00002 -0.00044
C7 0.00084 0.00015 -0.00010
C8 -0.00063 0.00112 0.00015
C9 -0.00008 -0.00010 -0.00019
C10 0.00070 -0.00011 0.00176
N1 -0.00043 -0.00019 -0.00005
N2 -0.00090 -0.00092 -0.00131
N3 0.00020 0.00019 -0.00014
N4 -0.00007 -0.00004 0.00001
N5 -0.00343 0.00013 0.00206
N6 -0.00013 -0.00006 0.00001
N7 0.00000 0.00004 -0.00009
N8 0.00015 0.00022 -0.00006
N9 0.00650 -0.05829 0.00174
N10 -0.00006 -0.00020 -0.00016
N11 0.00124 0.00033 -0.00103
N12 0.00007 0.00018 0.00014
N13 -0.00008 0.00065 -0.00024
N14 -0.00005 0.00018 0.00022
N15 -0.00176 0.05739 -0.00260
N16 0.00014 -0.00003 -0.00010
N17 -0.00013 -0.00036 0.00019
N18 -0.00009 0.00003 -0.00003
N19 0.00003 -0.00084 -0.00001
N20 -0.00005 0.00018 -0.00099
F1 0.00008 0.00025 -0.00013
F2 -0.00011 0.00017 -0.00044
F3 0.00005 0.00007 -0.00004
F4 0.00025 0.00004 -0.00015
F5 -0.00142 -0.00131 -0.00039
F6 0.00013 0.00032 -0.00013
F7 -0.00009 -0.00024 -0.00011
F8 0.00021 0.00025 0.00011
F9 -0.00008 -0.00044 -0.00027
F10 0.00039 0.00033 -0.00044
F11 -0.00001 -0.00013 -0.00007
F12 -0.00067 -0.00125 0.00011
F13 0.00022 0.00015 0.00003
F14 -0.00028 0.00002 -0.00027
F15 -0.00007 -0.00033 -0.00002
F16 -0.00006 -0.00017 0.00007
F17 -0.00032 0.00010 -0.00043
F18 -0.00010 -0.00047 0.00015
F19 -0.00008 -0.00004 0.00006
F20 0.00030 0.00017 0.00010
Si1 -0.00006 -0.00086 0.00034
Si2 -0.00078 -0.00015 0.00020
Si3 0.00066 0.00106 0.00071
S1 -0.00009 -0.00019 -0.00086
S2 -0.00028 -0.00007 0.00027
Ge1 0.00053 0.00055 0.00064
Ge2 -0.00026 0.00027 -0.00020
Ge3 0.00151 0.00219 0.00029
Se1 -0.00235 -0.00070 0.00042
Se2 -0.00050 0.00019 0.00024

N9 moved by -0.00308 0.01468 0.00002; energy -53987.577838
C1 -0.00018 0.00013 0.00044
C2 -0.00002 -0.00037 0.00010
C3 0.00009 -0.00004 0.00021
C4 -0.00033 0.00041 -0.00016
C5 -0.00113 -0.00087 0.00032
C6 -0.00037 0.00106 0.00061
C7 0.00087 0.00013 -0.00010
C8 0.00044 0.00457 0.00094
C9 -0.00012 -0.00011 -0.00016
C10 0.00070 -0.00010 0.00176
N1 0.00020 0.00015 -0.00021
N2 -0.00090 -0.00092 -0.00131
N3 0.00020 0.00019 -0.00014
N4 -0.00007 -0.00004 0.00001
N5 -0.00143 -0.00097 0.00115
N6 -0.00013 -0.00006 0.00001
N7 -0.00060 0.00022 0.00036
N8 0.00015 0.00022 -0.00005
N9 0.07237 -2.33515 0.11407
N10 -0.00006 -0.00021 -0.00016
N11 0.00186 0.00087 -0.00134
N12 0.00007 0.00018 0.00014
N13 -0.00007 0.00063 -0.00024
N14 -0.00005 0.00019 0.00022
N15 -0.07317 2.32468 -0.11612
N16 0.00011 -0.00008 -0.00010
N17 -0.00013 -0.00037 0.00019
N18 -0.00003 0.00004 -0.00011
N19 0.00003 -0.00082 -0.00001
N20 -0.00005 0.00018 -0.00098
F1 0.00008 0.00027 -0.00015
F2 -0.00027 0.00045 0.00061
F3 0.00006 0.00006 -0.00004
F4 0.00010 0.00020 0.00001
F5 -0.00004 0.00014 -0.00021
F6 0.00013 0.00037 -0.00014
F7 -0.00009 -0.00024 -0.00011
F8 0.00022 0.00050 0.00023
F9 -0.00011 -0.00051 -0.00025
F10 0.00041 0.00010 -0.00063
F11 -0.00002 -0.00013 -0.00008
F12 -0.00018 0.00015 -0.00038
F13 0.00021 0.00016 0.00000
F14 -0.00021 -0.00020 -0.00047
F15 -0.00007 -0.00034 -0.00002
F16 -0.00006 -0.00017 0.00007
F17 -0.00036 0.00014 -0.00056
F18 -0.00101 -0.00144 0.00048
F19 -0.00007 -0.00005 0.00006
F20 0.00017 0.00084 -0.00029
Si1 -0.00006 -0.00099 0.00047
Si2 -0.00012 -0.00167 -0.00097
Si3 0.00066 0.00109 0.00070
S1 0.00057 -0.00063 -0.00101
S2 -0.00027 0.00000 0.00020
Ge1 0.00095 0.00109 0.00120
Ge2 -0.00026 0.00028 -0.00019
Ge3 0.00091 0.00076 0.00095
Se1 0.00053 0.00474 0.00127
Se2 -0.00003 0.00133 -0.00009

N9 moved by 0.00308 -0.01468 -0.00002; energy -53987.578934
C1 -0.00020 0.00015 0.00038
C2 0.00000 -0.00034 0.00007
C3 0.00004 -0.00003 0.00015
C4 -0.00037 0.00044 -0.00028
C5 0.00118 0.00093 -0.00025
C6 -0.00028 -0.00121 -0.00117
C7 0.00087 0.00017 -0.00010
C8 -0.00072 -0.00237 0.00074
C9 -0.00006 -0.00008 -0.00020
C10 0.00073 -0.00008 0.00152
N1 -0.00060 -0.00012 0.00004
N2 -0.00089 -0.00091 -0.00109
N3 0.00020 0.00019 -0.00015
N4 -0.00008 -0.00004 0.00001
N5 -0.00154 0.00008 0.00060
N6 -0.00013 -0.00006 0.00001
N7 0.00008 -0.00038 -0.00030
N8 0.00015 0.00022 -0.00006
N9 -0.07507 2.10567 -0.09981
N10 -0.00005 -0.00020 -0.00016
N11 0.00128 0.00017 -0.00008
N12 0.00006 0.00017 0.00014
N13 -0.00007 0.00067 -0.00024
N14 -0.00004 0.00018 0.00022
N15 0.07561 -2.09458 0.10076
N16 0.00016 0.00002 0.00000
N17 -0.00013 -0.00037 0.00020
N18 -0.00013 0.00001 0.00007
N19 0.00003 -0.00086 0.00000
N20 -0.00006 0.00017 -0.00084
F1 0.00005 0.00023 -0.00005
F2 0.00008 -0.00066 -0.00006
F3 0.00007 0.00007 0.00001
F4 0.00015 -0.00025 -0.00020
F5 -0.00005 -0.00049 -0.00008
F6 0.00013 0.00027 -0.00007
F7 -0.00010 -0.00022 -0.00005
F8 0.00025 0.00007 0.00022
F9 0.00004 -0.00028 -0.00020
F10 0.00034 0.00058 -0.00009
F11 0.00000 -0.00011 0.00000
F12 -0.00033 -0.00047 -0.00031
F13 0.00022 0.00014 0.00011
F14 -0.00003 0.00014 0.00032
F15 -0.00005 -0.00030 0.00003
F16 -0.00005 -0.00018 0.00011
F17 -0.00030 0.00007 -0.00025
F18 0.00138 0.00087 -0.00082
F19 -0.00010 -0.00001 0.00014
F20 0.00041 -0.00065 0.00052
Si1 -0.00003 -0.00071 -0.00005
Si2 -0.00061 0.00148 0.00042
Si3 0.00064 0.00098 0.00044
S1 0.00001 0.00028 0.00004
S2 -0.00029 -0.00018 0.00040
Ge1 -0.00058 -0.00034 -0.00004
Ge2 -0.00028 0.00023 -0.00038
Ge3 -0.00009 -0.00093 -0.00008
Se1 -0.00029 -0.00602 -0.00072
Se2 -0.00050 -0.00116 0.00048

N9 moved by -0.00025 -0.00010 0.01500; energy -53987.594664
C1 -0.00016 0.00011 0.00044
C2 -0.00002 -0.00034 0.00006
C3 0.00002 -0.00003 0.00016
C4 -0.00034 0.00040 -0.00018
C5 -0.00029 0.00112 0.00062
C6 -0.00135 0.00000 -0.00169
C7 0.00087 0.00013 -0.00012
C8 -0.00017 0.00030 0.00134
C9 -0.00006 -0.00010 -0.00020
C10 0.00071 -0.00010 0.00172
N1 -0.00056 -0.00011 0.00001
N2 -0.00090 -0.00091 -0.00127
N3 0.00020 0.00019 -0.00014
N4 -0.00007 -0.00004 0.00001
N5 -0.00260 -0.00010 0.00140
N6 -0.00013 -0.00006 0.00001
N7 0.00008 -0.00022 -0.00019
N8 0.00015 0.00022 -0.00005
N9 -0.00351 0.13764 -0.01584
N10 -0.00005 -0.00020 -0.00016
N11 0.00167 0.00042 -0.00039
N12 0.00007 0.00018 0.00014
N13 -0.00007 0.00065 -0.00023
N14 -0.00005 0.00019 0.00022
N15 0.00391 -0.13941 0.00913
N16 0.00015 -0.00006 -0.00019
N17 -0.00014 -0.00037 0.00020
N18 -0.00004 0.00007 -0.00005
N19 0.00003 -0.00084 -0.00002
N20 -0.00006 0.00020 -0.00098
F1 0.00006 0.00025 -0.00009
F2 0.00022 -0.00059 0.00155
F3 0.00005 0.00007 -0.00003
F4 0.00003 -0.00006 0.00007
F5 0.00020 -0.00007 -0.00040
F6 0.00013 0.00031 -0.00010
F7 -0.00009 -0.00022 -0.00009
F8 0.00026 0.00042 0.00040
F9 -0.00013 -0.00030 -0.00024
F10 0.00027 0.00049 -0.00031
F11 0.00000 -0.00008 -0.00002
F12 -0.00121 -0.00176 -0.00040
F13 0.00023 0.00016 0.00006
F14 -0.00038 0.00054 -0.00070
F15 -0.00007 -0.00032 0.00000
F16 -0.00006 -0.00015 0.00008
F17 -0.00032 0.00012 -0.00039
F18 0.00034 0.00009 -0.00025
F19 -0.00008 -0.00003 0.00009
F20 0.00004 0.00038 0.00122
Si1 -0.00007 -0.00086 0.00015
Si2 -0.00006 -0.00065 -0.00161
Si3 0.00067 0.00104 0.00062
S1 0.00092 0.00009 0.00026
S2 -0.00028 -0.00004 0.00032
Ge1 0.00125 -0.00062 0.00094
Ge2 -0.00030 0.00016 -0.00029
Ge3 0.00060 0.00068 0.00301
Se1 0.00066 0.00194 0.00259
Se2 -0.00013 0.00014 -0.00024

N9 moved by 0.00025 0.00010 -0.01500; energy -53987.594697
C1 -0.00021 0.00017 0.00038
C2 -0.00001 -0.00038 0.00011
C3 0.00011 -0.00004 0.00020
C4 -0.00035 0.00044 -0.00026
C5 0.00033 -0.00113 -0.00056
C6 0.00072 -0.00016 0.00134
C7 0.00087 0.00016 -0.00008
C8 -0.00011 0.00193 0.00028
C9 -0.00013 -0.00010 -0.00016
C10 0.00073 -0.00009 0.00156
N1 0.00015 0.00014 -0.00017
N2 -0.00089 -0.00092 -0.00113
N3 0.00019 0.00019 -0.00014
N4 -0.00008 -0.00004 0.00001
N5 -0.00043 -0.00080 0.00037
N6 -0.00013 -0.00006 0.00001
N7 -0.00061 0.00006 0.00025
N8 0.00015 0.00022 -0.00006
N9 0.00256 -0.10551 0.01046
N10 -0.00006 -0.00020 -0.00016
N11 0.00146 0.00062 -0.00100
N12 0.00007 0.00017 0.00014
N13 -0.00008 0.00065 -0.00024
N14 -0.00004 0.00019 0.00022
N15 -0.00317 0.10781 -0.00497
N16 0.00011 0.00001 0.00009
N17 -0.00013 -0.00036 0.00019
N18 -0.00012 -0.00002 0.00001
N19 0.00003 -0.00084 0.00000
N20 -0.00004 0.00016 -0.00084
F1 0.00007 0.00025 -0.00011
F2 -0.00041 0.00036 -0.00098
F3 0.00007 0.00007 0.00000
F4 0.00023 0.00001 -0.00026
F5 -0.00026 -0.00021 0.00013
F6 0.00013 0.00032 -0.00012
F7 -0.00010 -0.00024 -0.00007
F8 0.00021 0.00016 0.00005
F9 0.00006 -0.00048 -0.00021
F10 0.00048 0.00019 -0.00041
F11 -0.00002 -0.00016 -0.00007
F12 0.00069 0.00144 -0.00030
F13 0.00021 0.00014 0.00005
F14 0.00014 -0.00058 0.00054
F15 -0.00005 -0.00031 0.00001
F16 -0.00006 -0.00020 0.00009
F17 -0.00034 0.00009 -0.00043
F18 0.00005 -0.00065 -0.00008
F19 -0.00009 -0.00003 0.00010
F20 0.00053 -0.00019 -0.00093
Si1 -0.00002 -0.00084 0.00027
Si2 -0.00065 0.00045 0.00106
Si3 0.00063 0.00102 0.00052
S1 -0.00037 -0.00040 -0.00124
S2 -0.00028 -0.00014 0.00027
Ge1 -0.00086 0.00135 0.00018
Ge2 -0.00024 0.00034 -0.00028
Ge3 0.00016 -0.00099 -0.00216
Se1 -0.00041 -0.00308 -0.00216
Se2 -0.00035 0.00006 0.00065

N10 moved by 0.01500 -0.00001 0.00000; energy -53987.590992
C1 -0.00018 0.00016 0.00042
C2 -0.00005 -0.00032 0.00006
C3 0.00003 -0.00004 0.00018
C4 -0.00026 0.00030 -0.00011
C5 0.00001 -0.00001 0.00003
C6 -0.00032 -0.00002 -0.00022
C7 0.00090 0.00016 -0.00013
C8 -0.00012 0.00118 0.00086
C9 -0.00006 -0.00009 -0.00018
C10 0.00093 0.00003 0.00222
N1 -0.00020 0.00001 -0.00008
N2 0.00010 0.00081 -0.00321
N3 0.00021 0.00019 -0.00021
N4 -0.00014 0.00012 0.00016
N5 -0.00150 -0.00046 0.00088
N6 0.00156 -0.00092 -0.00062
N7 -0.00026 -0.00008 0.00003
N8 0.00034 0.00049 -0.00032
N9 -0.00005 0.00119 -0.00023
N10 -0.50712 -0.84085 -0.35588
N11 0.00156 0.00052 -0.00071
N12 0.50339 0.83992 0.35822
N13 -0.00007 0.00065 -0.00026
N14 -0.00023 0.00046 0.00030
N15 -0.00010 -0.00102 -0.00035
N16 0.00004 0.00003 -0.00059
N17 -0.00016 -0.00037 0.00022
N18 0.00005 0.00007 -0.00015
N19 0.00002 -0.00083 0.00002
N20 -0.00016 0.00019 -0.00144
F1 -0.00003 -0.00008 -0.00016
F2 -0.00011 -0.00010 0.00028
F3 0.00061 0.00112 -0.00019
F4 0.00012 -0.00004 -0.00008
F5 -0.00003 -0.00015 -0.00013
F6 0.00070 -0.00045 0.00062
F7 -0.00001 0.00001 -0.00026
F8 0.00024 0.00028 0.00023
F9 0.00000 -0.00039 -0.00038
F10 0.00037 0.00025 -0.00039
F11 -0.00001 -0.00013 -0.00012
F12 -0.00025 -0.00014 -0.00033
F13 -0.00013 -0.00017 -0.00025
F14 -0.00005 -0.00005 -0.00015
F15 0.00009 0.00018 -0.00008
F16 0.00005 -0.00028 -0.00020
F17 -0.00037 -0.00012 -0.00043
F18 0.00018 -0.00029 -0.00017
F19 -0.00074 0.00082 0.00030
F20 0.00029 0.00009 0.00010
Si1 0.00032 0.00072 0.00044
Si2 -0.00035 -0.00008 -0.00029
Si3 0.00102 -0.00206 0.00111
S1 0.00028 -0.00025 -0.00061
S2 -0.00029 -0.00007 0.00026
Ge1 0.00006 0.00047 0.00081
Ge2 -0.00038 0.00003 0.00025
Ge3 0.00043 -0.00013 0.00039
Se1 0.00011 -0.00057 0.00026
Se2 -0.00025 0.00011 0.00020

N10 moved by -0.01500 0.00001 0.00000; energy -53987.591037
C1 -0.00018 0.00012 0.00040
C2 0.00003 -0.00039 0.00011
C3 0.00011 -0.00003 0.00018
C4 -0.00044 0.00055 -0.00034
C5 0.00004 0.00002 0.00003
C6 -0.00033 -0.00009 -0.00024
C7 0.00085 0.00014 -0.00007
C8 -0.00014 0.00110 0.00079
C9 -0.00012 -0.00010 -0.00018
C10 0.00050 -0.00022 0.00100
N1 -0.00020 0.00001 -0.00008
N2 -0.00190 -0.00263 0.00082
N3 0.00019 0.00019 -0.00008
N4 -0.00002 -0.00020 -0.00014
N5 -0.00150 -0.00046 0.00089
N6 -0.00175 0.00077 0.00062
N7 -0.00026 -0.00008 0.00003
N8 -0.00002 -0.00005 0.00019
N9 -0.00005 0.00119 -0.00023
N10 0.49825 0.87543 0.37054
N11 0.00157 0.00053 -0.00071
N12 -0.49464 -0.87457 -0.37285
N13 -0.00008 0.00065 -0.00022
N14 0.00014 -0.00010 0.00014
N15 -0.00010 -0.00102 -0.00034
N16 0.00022 -0.00009 0.00048
N17 -0.00010 -0.00036 0.00017
N18 -0.00020 -0.00001 0.00012
N19 0.00003 -0.00085 -0.00004
N20 0.00005 0.00016 -0.00034
F1 0.00020 0.00060 -0.00006
F2 -0.00010 -0.00010 0.00026
F3 -0.00052 -0.00096 0.00015
F4 0.00013 -0.00001 -0.00011
F5 -0.00004 -0.00014 -0.00015
F6 -0.00042 0.00108 -0.00081
F7 -0.00019 -0.00048 0.00007
F8 0.00023 0.00030 0.00022
F9 -0.00008 -0.00039 -0.00008
F10 0.00038 0.00043 -0.00033
F11 -0.00001 -0.00012 0.00003
F12 -0.00025 -0.00014 -0.00036
F13 0.00059 0.00047 0.00038
F14 -0.00019 0.00000 0.00000
F15 -0.00023 -0.00082 0.00009
F16 -0.00017 -0.00007 0.00036
F17 -0.00029 0.00032 -0.00039
F18 0.00017 -0.00029 -0.00015
F19 0.00053 -0.00090 -0.00011
F20 0.00028 0.00011 0.00010
Si1 -0.00048 -0.00243 -0.00001
Si2 -0.00035 -0.00016 -0.00024
Si3 0.00044 0.00416 0.00006
S1 0.00029 -0.00010 -0.00038
S2 -0.00026 -0.00010 0.00034
Ge1 0.00032 0.00028 0.00034
Ge2 -0.00015 0.00048 -0.00079
Ge3 0.00043 -0.00015 0.00044
Se1 0.00010 -0.00057 0.00030
Se2 -0.00025 0.00011 0.00020

N10 moved by -0.00308 0.01468 0.00002; energy -53987.586718
C1 -0.00009 0.00013 0.00045
C2 -0.00005 -0.00031 0.00003
C3 0.00013 -0.00003 0.00018
C4 -0.00048 0.00045 -0.00038
C5 0.00001 -0.00006 0.00003
C6 -0.00033 -0.00002 -0.00022
C7 0.00083 0.00014 -0.00008
C8 -0.00026 0.00120 0.00089
C9 -0.00015 -0.00010 -0.00017
C10 0.00077 -0.00022 0.00117
N1 -0.00020 0.00001 -0.00008
N2 -0.00005 -0.00066 -0.00129
N3 0.00022 0.00018 -0.00021
N4 -0.00030 -0.00003 -0.00002
N5 -0.00150 -0.00046 0.00089
N6 -0.00081 0.00025 0.00097
N7 -0.00026 -0.00008 0.00003
N8 0.00094 0.00019 -0.00033
N9 -0.00004 0.00119 -0.00024
N10 -0.70325 -1.23745 -0.51735
N11 0.00157 0.00052 -0.00071
N12 0.70246 1.23397 0.51785
N13 -0.00008 0.00067 -0.00024
N14 0.00008 0.00014 0.00028
N15 -0.00010 -0.00102 -0.00035
N16 -0.00004 -0.00039 -0.00009
N17 -0.00014 -0.00037 0.00022
N18 0.00002 0.00020 0.00030
N19 0.00003 -0.00085 0.00000
N20 -0.00008 0.00016 -0.00063
F1 0.00064 0.00036 -0.00049
F2 -0.00011 -0.00009 0.00031
F3 -0.00083 -0.00026 0.00010
F4 0.00012 -0.00004 -0.00005
F5 -0.00003 -0.00015 -0.00011
F6 0.00017 0.00087 -0.00027
F7 -0.00029 -0.00003 -0.00055
F8 0.00024 0.00029 0.00025
F9 -0.00008 -0.00047 -0.00023
F10 0.00031 0.00024 -0.00027
F11 -0.00012 -0.00019 -0.00011
F12 -0.00025 -0.00012 -0.00028
F13 0.00063 -0.00013 0.00026
F14 -0.00013 -0.00005 -0.00006
F15 -0.00006 -0.00034 -0.00010
F16 -0.00011 -0.00020 -0.00045
F17 -0.00022 0.00011 -0.00040
F18 0.00020 -0.00028 -0.00018
F19 0.00092 0.00103 0.00021
F20 0.00029 0.00010 0.00013
Si1 -0.00167 -0.00052 -0.00019
Si2 -0.00034 -0.00010 -0.00039
Si3 0.00115 0.00277 0.00057
S1 0.00037 -0.00021 -0.00053
S2 -0.00024 -0.00007 0.00028
Ge1 0.00037 0.00057 0.00043
Ge2 -0.00004 0.00021 0.00046
Ge3 0.00044 -0.00016 0.00031
Se1 0.00012 -0.00059 0.00023
Se2 -0.00026 0.00011 0.00020

N10 moved by 0.00308 -0.01468 -0.00002; energy -53987.586482
C1 -0.00028 0.00015 0.00037
C2 0.00002 -0.00040 0.00014
C3 0.00001 -0.00004 0.00019
C4 -0.00022 0.00040 -0.00007
C5 0.00003 0.00008 0.00003
C6 -0.00032 -0.00008 -0.00025
C7 0.00091 0.00015 -0.00011
C8 0.00001 0.00108 0.00076
C9 -0.00004 -0.00009 -0.00019
C10 0.00066 0.00002 0.00205
N1 -0.00020 0.00002 -0.00008
N2 -0.00177 -0.00117 -0.00106
N3 0.00018 0.00020 -0.00007
N4 0.00015 -0.00005 0.00005
N5 -0.00150 -0.00046 0.00089
N6 0.00056 -0.00040 -0.00097
N7 -0.00026 -0.00008 0.00003
N8 -0.00064 0.00026 0.00021
N9 -0.00005 0.00119 -0.00023
N10 0.77339 1.30091 0.56209
N11 0.00156 0.00053 -0.00071
N12 -0.77268 -1.29753 -0.56266
N13 -0.00007 0.00063 -0.00023
N14 -0.00018 0.00024 0.00016
N15 -0.00010 -0.00102 -0.00034
N16 0.00032 0.00034 -0.00002
N17 -0.00012 -0.00036 0.00017
N18 -0.00019 -0.00015 -0.00034
N19 0.00003 -0.00082 -0.00001
N20 -0.00003 0.00019 -0.00116
F1 -0.00049 0.00012 0.00028
F2 -0.00009 -0.00010 0.00023
F3 0.00093 0.00043 -0.00013
F4 0.00013 0.00000 -0.00013
F5 -0.00004 -0.00015 -0.00017
F6 0.00013 -0.00032 0.00010
F7 0.00009 -0.00041 0.00037
F8 0.00023 0.00029 0.00020
F9 0.00001 -0.00031 -0.00024
F10 0.00044 0.00044 -0.00046
F11 0.00010 -0.00005 0.00001
F12 -0.00025 -0.00016 -0.00042
F13 -0.00022 0.00042 -0.00017
F14 -0.00010 -0.00001 -0.00009
F15 -0.00005 -0.00028 0.00010
F16 0.00000 -0.00015 0.00060
F17 -0.00045 0.00007 -0.00042
F18 0.00015 -0.00031 -0.00014
F19 -0.00110 -0.00105 -0.00001
F20 0.00028 0.00010 0.00008
Si1 0.00160 -0.00105 0.00067
Si2 -0.00036 -0.00014 -0.00013
Si3 0.00025 -0.00075 0.00059
S1 0.00019 -0.00014 -0.00046
S2 -0.00031 -0.00010 0.00031
Ge1 0.00000 0.00018 0.00074
Ge2 -0.00050 0.00026 -0.00099
Ge3 0.00042 -0.00012 0.00052
Se1 0.00009 -0.00055 0.00034
Se2 -0.00023 0.00012 0.00019

N10 moved by -0.00025 -0.00010 0.01500; energy -53987.592819
C1 0.00002 0.00011 0.00044
C2 0.00006 -0.00027 0.00012
C3 0.00026 -0.00002 0.00017
C4 -0.00066 0.00085 -0.00093
C5 0.00006 0.00007 0.00002
C6 -0.00036 -0.00004 -0.00020
C7 0.00076 0.00012 -0.00001
C8 -0.00010 0.00103 0.00069
C9 -0.00024 -0.00011 -0.00016
C10 0.00060 -0.00033 -0.00172
N1 -0.00020 0.00001 -0.00008
N2 -0.00342 -0.00277 0.00293
N3 0.00017 0.00018 -0.00011
N4 -0.00018 -0.00011 0.00009
N5 -0.00150 -0.00046 0.00089
N6 -0.00055 0.00017 0.00050
N7 -0.00027 -0.00008 0.00003
N8 0.00013 0.00023 -0.00038
N9 -0.00004 0.00119 -0.00024
N10 -0.34770 -0.60018 -0.27449
N11 0.00157 0.00052 -0.00071
N12 0.34995 0.60136 0.26748
N13 -0.00008 0.00063 -0.00022
N14 0.00004 0.00022 0.00018
N15 -0.00010 -0.00102 -0.00035
N16 -0.00081 -0.00062 0.00206
N17 -0.00008 -0.00032 0.00018
N18 -0.00019 0.00019 0.00129
N19 0.00002 -0.00081 -0.00001
N20 -0.00018 -0.00012 0.00126
F1 0.00082 0.00032 -0.00061
F2 -0.00010 -0.00010 0.00030
F3 -0.00021 0.00040 -0.00025
F4 0.00012 -0.00004 -0.00008
F5 -0.00004 -0.00015 -0.00012
F6 0.00088 -0.00051 0.00038
F7 -0.00023 0.00008 -0.00018
F8 0.00023 0.00030 0.00022
F9 -0.00008 -0.00029 -0.00052
F10 0.00039 0.00034 -0.00046
F11 -0.00012 0.00000 -0.00018
F12 -0.00026 -0.00013 -0.00027
F13 0.00011 0.00005 -0.00018
F14 -0.00016 0.00005 -0.00010
F15 -0.00006 -0.00010 -0.00005
F16 -0.00016 0.00031 -0.00022
F17 -0.00030 0.00004 -0.00069
F18 0.00019 -0.00029 -0.00014
F19 -0.00021 0.00021 -0.00031
F20 0.00028 0.00012 0.00012
Si1 -0.00072 0.00008 0.00132
Si2 -0.00034 -0.00013 -0.00031
Si3 0.00245 0.00141 0.00140
S1 0.00019 -0.00017 -0.00055
S2 -0.00019 -0.00009 0.00033
Ge1 0.00022 0.00009 0.00093
Ge2 0.00004 -0.00085 0.00071
Ge3 0.00046 -0.00013 0.00031
Se1 0.00009 -0.00052 0.00028
Se2 -0.00025 0.00011 0.00019

N10 moved by 0.00025 0.00010 -0.01500; energy -53987.592916
C1 -0.00040 0.00017 0.00038
C2 -0.00008 -0.00044 0.00005
C3 -0.00012 -0.00005 0.00019
C4 -0.00003 -0.00002 0.00051
C5 -0.00003 -0.00006 0.00004
C6 -0.00028 -0.00006 -0.00026
C7 0.00098 0.00018 -0.00019
C8 -0.00017 0.00125 0.00097
C9 0.00006 -0.00008 -0.00021
C10 0.00082 0.00013 0.00514
N1 -0.00021 0.00001 -0.00009
N2 0.00176 0.00106 -0.00543
N3 0.00023 0.00020 -0.00018
N4 0.00003 0.00003 -0.00007
N5 -0.00149 -0.00045 0.00088
N6 0.00031 -0.00030 -0.00047
N7 -0.00025 -0.00008 0.00002
N8 0.00019 0.00021 0.00026
N9 -0.00005 0.00118 -0.00023
N10 0.35065 0.60479 0.25586
N11 0.00156 0.00052 -0.00070
N12 -0.35297 -0.60606 -0.24892
N13 -0.00007 0.00069 -0.00025
N14 -0.00014 0.00016 0.00027
N15 -0.00010 -0.00101 -0.00034
N16 0.00103 0.00054 -0.00206
N17 -0.00018 -0.00041 0.00021
N18 0.00001 -0.00014 -0.00125
N19 0.00003 -0.00088 0.00000
N20 0.00007 0.00049 -0.00315
F1 -0.00069 0.00018 0.00041
F2 -0.00010 -0.00009 0.00025
F3 0.00030 -0.00026 0.00023
F4 0.00013 0.00000 -0.00011
F5 -0.00003 -0.00014 -0.00017
F6 -0.00059 0.00113 -0.00057
F7 0.00003 -0.00055 0.00000
F8 0.00024 0.00028 0.00022
F9 0.00001 -0.00050 0.00006
F10 0.00036 0.00033 -0.00027
F11 0.00009 -0.00025 0.00010
F12 -0.00025 -0.00015 -0.00043
F13 0.00034 0.00024 0.00031
F14 -0.00008 -0.00011 -0.00006
F15 -0.00007 -0.00053 0.00009
F16 0.00005 -0.00067 0.00037
F17 -0.00037 0.00016 -0.00013
F18 0.00017 -0.00029 -0.00019
F19 -0.00001 -0.00032 0.00052
F20 0.00029 0.00008 0.00008
Si1 0.00061 -0.00176 -0.00090
Si2 -0.00037 -0.00011 -0.00021
Si3 -0.00107 0.00068 -0.00040
S1 0.00038 -0.00018 -0.00044
S2 -0.00037 -0.00008 0.00025
Ge1 0.00015 0.00066 0.00023
Ge2 -0.00057 0.00139 -0.00127
Ge3 0.00040 -0.00014 0.00052
Se1 0.00011 -0.00063 0.00028
Se2 -0.00024 0.00012 0.00020

N11 moved by 0.01500 -0.00001 0.00000; energy -53987.582805
C1 0.00012 0.00006 0.00019
C2 0.00004 -0.00022 0.00001
C3 0.00019 0.00004 0.00026
C4 -0.00044 0.00039 -0.00028
C5 0.00043 0.00015 -0.00012
C6 -0.00068 -0.00025 -0.00011
C7 0.00074 0.00012 -0.00002
C8 -0.00009 0.00077 0.00120
C9 -0.00018 -0.00012 -0.00016
C10 0.00074 -0.00008 0.00150
N1 0.00017 0.00021 -0.00013
N2 -0.00089 -0.00092 -0.00107
N3 0.00020 0.00019 -0.00015
N4 -0.00007 -0.00004 0.00001
N5 1.61518 0.31306 -1.04479
N6 -0.00012 -0.00006 0.00001
N7 -0.00058 -0.00006 0.00005
N8 0.00015 0.00022 -0.00005
N9 0.00027 0.00155 -0.00013
N10 -0.00006 -0.00020 -0.00016
N11 -1.61844 -0.31636 1.04503
N12 0.00007 0.00017 0.00014
N13 -0.00005 0.00065 -0.00025
N14 -0.00005 0.00019 0.00022
N15 0.00038 -0.00138 -0.00026
N16 0.00013 -0.00003 -0.00006
N17 -0.00013 -0.00037 0.00020
N18 -0.00008 0.00003 -0.00002
N19 0.00000 -0.00082 0.00001
N20 -0.00003 0.00015 -0.00078
F1 0.00006 0.00025 -0.00007
F2 0.00035 0.00267 -0.00006
F3 0.00007 0.00006 0.00002
F4 -0.00027 0.00001 -0.00027
F5 -0.00030 -0.00050 0.00019
F6 0.00013 0.00031 -0.00008
F7 -0.00011 -0.00023 -0.00006
F8 -0.00103 0.00010 -0.00039
F9 -0.00002 -0.00036 -0.00018
F10 0.00038 0.00039 -0.00029
F11 -0.00008 -0.00009 -0.00002
F12 -0.00058 0.00020 0.00003
F13 0.00022 0.00016 0.00009
F14 -0.00013 0.00003 -0.00007
F15 -0.00005 -0.00031 0.00003
F16 -0.00008 -0.00015 0.00011
F17 -0.00033 0.00010 -0.00036
F18 0.00014 -0.00015 -0.00030
F19 -0.00010 -0.00002 0.00013
F20 0.00044 0.00093 -0.00069
Si1 -0.00004 -0.00084 0.00007
Si2 0.00370 -0.00034 0.00084
Si3 0.00062 0.00100 0.00042
S1 0.00022 -0.00005 -0.00041
S2 -0.00047 0.00038 0.00063
Ge1 0.00015 0.00017 0.00045
Ge2 -0.00019 0.00017 -0.00039
Ge3 0.00099 -0.00021 -0.00013
Se1 -0.00006 -0.00045 0.00031
Se2 -0.00056 -0.00026 0.00016

N11 moved by -0.01500 0.00001 0.00000; energy -53987.583334
C1 -0.00051 0.00021 0.00065
C2 -0.00007 -0.00050 0.00016
C3 -0.00007 -0.00011 0.00010
C4 -0.00026 0.00045 -0.00015
C5 -0.00038 -0.00012 0.00018
C6 0.00003 0.00014 -0.00036
C7 0.00099 0.00019 -0.00019
C8 -0.00020 0.00147 0.00049
C9 0.00001 -0.00007 -0.00020
C10 0.00069 -0.00012 0.00182
N1 -0.00058 -0.00020 -0.00003
N2 -0.00090 -0.00091 -0.00135
N3 0.00020 0.00020 -0.00014
N4 -0.00008 -0.00004 0.00001
N5 -1.50287 -0.28233 0.94044
N6 -0.00013 -0.00006 0.00001
N7 0.00006 -0.00009 0.00001
N8 0.00016 0.00022 -0.00006
N9 -0.00038 0.00082 -0.00036
N10 -0.00005 -0.00020 -0.00016
N11 1.50640 0.28590 -0.94033
N12 0.00007 0.00018 0.00014
N13 -0.00010 0.00066 -0.00023
N14 -0.00004 0.00018 0.00022
N15 -0.00060 -0.00064 -0.00045
N16 0.00014 -0.00002 -0.00005
N17 -0.00013 -0.00036 0.00019
N18 -0.00008 0.00002 -0.00002
N19 0.00005 -0.00086 -0.00003
N20 -0.00008 0.00021 -0.00106
F1 0.00008 0.00026 -0.00014
F2 -0.00057 -0.00291 0.00058
F3 0.00005 0.00007 -0.00005
F4 0.00053 -0.00005 0.00007
F5 0.00024 0.00022 -0.00046
F6 0.00013 0.00032 -0.00013
F7 -0.00008 -0.00024 -0.00011
F8 0.00146 0.00049 0.00083
F9 -0.00005 -0.00042 -0.00028
F10 0.00038 0.00030 -0.00044
F11 0.00006 -0.00015 -0.00007
F12 0.00008 -0.00046 -0.00070
F13 0.00021 0.00015 0.00002
F14 -0.00010 -0.00009 -0.00008
F15 -0.00007 -0.00033 -0.00003
F16 -0.00004 -0.00020 0.00006
F17 -0.00034 0.00011 -0.00045
F18 0.00023 -0.00042 -0.00005
F19 -0.00008 -0.00004 0.00005
F20 0.00005 -0.00071 0.00089
Si1 -0.00005 -0.00086 0.00037
Si2 -0.00439 0.00002 -0.00125
Si3 0.00068 0.00107 0.00076
S1 0.00035 -0.00030 -0.00058
S2 -0.00008 -0.00060 -0.00006
Ge1 0.00022 0.00058 0.00071
Ge2 -0.00035 0.00034 -0.00017
Ge3 -0.00015 -0.00009 0.00092
Se1 0.00027 -0.00068 0.00026
Se2 0.00008 0.00047 0.00025

N11 moved by -0.00308 0.01468 0.00002; energy -53987.594699
C1 0.00014 0.00053 -0.00019
C2 0.00010 -0.00054 0.00015
C3 -0.00002 -0.00006 0.00011
C4 -0.00047 0.00019 -0.00015
C5 -0.00006 -0.00015 0.00006
C6 -0.00017 0.00012 -0.00022
C7 0.00059 0.00046 -0.00038
C8 -0.00008 0.00108 0.00058
C9 0.00009 -0.00015 -0.00028
C10 0.00072 -0.00009 0.00167
N1 -0.00016 -0.00037 -0.00025
N2 -0.00090 -0.00093 -0.00123
N3 0.00018 0.00019 -0.00014
N4 -0.00008 -0.00004 0.00001
N5 -0.04412 -0.00612 0.02901
N6 -0.00013 -0.00006 0.00001
N7 -0.00026 0.00003 0.00016
N8 0.00015 0.00022 -0.00006
N9 0.00008 0.00149 -0.00035
N10 -0.00006 -0.00020 -0.00016
N11 0.04217 -0.00321 -0.02826
N12 0.00006 0.00017 0.00014
N13 -0.00009 0.00065 -0.00024
N14 -0.00004 0.00018 0.00022
N15 -0.00029 -0.00139 -0.00037
N16 0.00013 -0.00002 -0.00005
N17 -0.00012 -0.00036 0.00019
N18 -0.00008 0.00002 -0.00002
N19 0.00005 -0.00084 0.00005
N20 -0.00003 0.00018 -0.00091
F1 0.00008 0.00025 -0.00013
F2 0.00415 0.00557 -0.00059
F3 0.00006 0.00007 -0.00004
F4 0.00064 0.00002 -0.00030
F5 0.00004 -0.00062 -0.00024
F6 0.00013 0.00031 -0.00013
F7 -0.00010 -0.00026 -0.00010
F8 0.00173 0.00106 -0.00185
F9 -0.00004 -0.00039 -0.00026
F10 0.00036 0.00031 -0.00039
F11 -0.00001 -0.00023 -0.00014
F12 0.00000 -0.00056 -0.00031
F13 0.00022 0.00015 0.00003
F14 -0.00012 -0.00002 -0.00009
F15 -0.00006 -0.00032 -0.00001
F16 -0.00006 -0.00023 0.00006
F17 -0.00033 0.00010 -0.00043
F18 0.00016 -0.00029 -0.00007
F19 -0.00009 -0.00003 0.00007
F20 0.00089 -0.00074 0.00047
Si1 -0.00005 -0.00084 0.00031
Si2 -0.00478 0.00023 0.00128
Si3 0.00065 0.00104 0.00067
S1 0.00026 -0.00015 -0.00047
S2 -0.00049 0.00208 0.00269
Ge1 0.00023 0.00036 0.00060
Ge2 -0.00020 0.00051 -0.00015
Ge3 -0.00026 0.00104 0.00053
Se1 0.00015 -0.00065 0.00027
Se2 -0.00046 0.00124 -0.00042

N11 moved by 0.00308 -0.01468 -0.00002; energy -53987.594700
C1 -0.00051 -0.00023 0.00099
C2 -0.00011 -0.00019 0.00003
C3 0.00017 -0.00002 0.00025
C4 -0.00023 0.00065 -0.00028
C5 0.00009 0.00016 0.00002
C6 -0.00046 -0.00022 -0.00025
C7 0.00114 -0.00016 0.00018
C8 -0.00018 0.00120 0.00107
C9 -0.00028 -0.00004 -0.00009
C10 0.00071 -0.00010 0.00162
N1 -0.00024 0.00041 0.00009
N2 -0.00089 -0.00090 -0.00119
N3 0.00021 0.00020 -0.00014
N4 -0.00007 -0.00004 0.00002
N5 0.01554 0.00130 -0.01104
N6 -0.00013 -0.00006 0.00001
N7 -0.00026 -0.00019 -0.00010
N8 0.00015 0.00022 -0.00005
N9 -0.00017 0.00087 -0.00011
N10 -0.00005 -0.00020 -0.00016
N11 -0.01326 0.00831 0.01056
N12 0.00006 0.00017 0.00014
N13 -0.00006 0.00065 -0.00024
N14 -0.00005 0.00019 0.00022
N15 0.00008 -0.00063 -0.00032
N16 0.00014 -0.00003 -0.00005
N17 -0.00015 -0.00037 0.00020
N18 -0.00008 0.00002 -0.00003
N19 0.00001 -0.00084 -0.00006
N20 -0.00008 0.00018 -0.00090
F1 0.00006 0.00025 -0.00008
F2 -0.00456 -0.00595 0.00118
F3 0.00007 0.00006 0.00001
F4 -0.00039 -0.00004 0.00012
F5 -0.00010 0.00032 -0.00007
F6 0.00013 0.00033 -0.00008
F7 -0.00009 -0.00021 -0.00007
F8 -0.00126 -0.00042 0.00229
F9 -0.00002 -0.00039 -0.00020
F10 0.00040 0.00037 -0.00034
F11 -0.00002 -0.00002 0.00005
F12 -0.00049 0.00027 -0.00039
F13 0.00022 0.00016 0.00008
F14 -0.00012 -0.00004 -0.00006
F15 -0.00006 -0.00032 0.00002
F16 -0.00006 -0.00013 0.00011
F17 -0.00034 0.00010 -0.00039
F18 0.00019 -0.00030 -0.00025
F19 -0.00010 -0.00002 0.00012
F20 -0.00027 0.00099 -0.00029
Si1 -0.00004 -0.00087 0.00013
Si2 0.00403 -0.00070 -0.00181
Si3 0.00065 0.00103 0.00049
S1 0.00031 -0.00020 -0.00052
S2 -0.00005 -0.00217 -0.00201
Ge1 0.00014 0.00039 0.00056
Ge2 -0.00033 0.00000 -0.00040
Ge3 0.00109 -0.00133 0.00031
Se1 0.00006 -0.00050 0.00030
Se2 -0.00003 -0.00097 0.00079

N11 moved by -0.00025 -0.00010 0.01500; energy -53987.589740
C1 0.00000 0.00031 0.00037
C2 -0.00007 -0.00047 -0.00003
C3 -0.00024 -0.00013 0.00006
C4 -0.00030 0.00022 -0.00017
C5 0.00004 0.00018 0.00007
C6 -0.00035 -0.00015 -0.00024
C7 0.00073 0.00030 -0.00040
C8 -0.00093 0.00045 0.00146
C9 0.00011 -0.00014 -0.00027
C10 0.00067 -0.00014 0.00193
N1 -0.00050 -0.00027 0.00001
N2 -0.00090 -0.00090 -0.00145
N3 0.00020 0.00019 -0.00015
N4 -0.00007 -0.00004 0.00001
N5 -0.99156 -0.18832 0.64839
N6 -0.00013 -0.00006 0.00001
N7 -0.00005 0.00009 -0.00001
N8 0.00015 0.00022 -0.00006
N9 0.00028 0.00062 0.00007
N10 -0.00005 -0.00020 -0.00016
N11 0.99290 0.18983 -0.65300
N12 0.00006 0.00017 0.00014
N13 -0.00006 0.00071 -0.00027
N14 -0.00005 0.00018 0.00022
N15 -0.00009 -0.00036 -0.00016
N16 0.00014 -0.00002 -0.00006
N17 -0.00014 -0.00037 0.00020
N18 -0.00009 0.00002 -0.00002
N19 0.00001 -0.00086 0.00000
N20 -0.00011 0.00028 -0.00117
F1 0.00008 0.00025 -0.00013
F2 0.00007 0.00053 -0.00108
F3 0.00005 0.00008 -0.00006
F4 0.00008 0.00008 -0.00049
F5 0.00034 -0.00043 -0.00018
F6 0.00013 0.00031 -0.00013
F7 -0.00009 -0.00022 -0.00010
F8 -0.00203 -0.00222 0.00286
F9 -0.00003 -0.00038 -0.00028
F10 0.00038 0.00032 -0.00038
F11 -0.00005 -0.00007 -0.00004
F12 0.00016 -0.00016 -0.00014
F13 0.00021 0.00015 0.00003
F14 -0.00009 -0.00005 -0.00003
F15 -0.00007 -0.00033 -0.00003
F16 -0.00006 -0.00014 0.00009
F17 -0.00034 0.00011 -0.00044
F18 0.00066 0.00018 -0.00061
F19 -0.00008 -0.00004 0.00004
F20 -0.00005 0.00080 -0.00083
Si1 -0.00005 -0.00084 0.00033
Si2 0.00057 -0.00071 0.00339
Si3 0.00069 0.00107 0.00080
S1 0.00044 -0.00015 -0.00060
S2 -0.00045 0.00111 0.00137
Ge1 0.00009 0.00038 0.00057
Ge2 -0.00024 0.00008 -0.00032
Ge3 -0.00038 0.00024 0.00015
Se1 0.00023 -0.00055 0.00030
Se2 0.00026 -0.00070 0.00063

N11 moved by 0.00025 0.00010 -0.01500; energy -53987.589744
C1 -0.00040 -0.00004 0.00047
C2 0.00004 -0.00025 0.00019
C3 0.00037 0.00005 0.00031
C4 -0.00038 0.00063 -0.00025
C5 -0.00001 -0.00017 -0.00001
C6 -0.00028 0.00005 -0.00023
C7 0.00103 0.00000 0.00021
C8 0.00068 0.00185 0.00017
C9 -0.00029 -0.00005 -0.00009
C10 0.00075 -0.00006 0.00139
N1 0.00009 0.00031 -0.00016
N2 -0.00088 -0.00093 -0.00099
N3 0.00019 0.00019 -0.00013
N4 -0.00007 -0.00004 0.00001
N5 1.04482 0.19796 -0.64933
N6 -0.00012 -0.00006 0.00001
N7 -0.00047 -0.00026 0.00007
N8 0.00015 0.00022 -0.00005
N9 -0.00039 0.00178 -0.00054
N10 -0.00006 -0.00020 -0.00016
N11 -1.04593 -0.19920 0.65416
N12 0.00007 0.00018 0.00014
N13 -0.00009 0.00059 -0.00021
N14 -0.00005 0.00019 0.00022
N15 -0.00013 -0.00169 -0.00053
N16 0.00013 -0.00003 -0.00005
N17 -0.00013 -0.00036 0.00019
N18 -0.00008 0.00004 -0.00002
N19 0.00004 -0.00082 -0.00001
N20 0.00000 0.00008 -0.00067
F1 0.00006 0.00026 -0.00007
F2 -0.00024 -0.00066 0.00166
F3 0.00007 0.00006 0.00003
F4 0.00017 -0.00012 0.00031
F5 -0.00040 0.00016 -0.00010
F6 0.00013 0.00033 -0.00008
F7 -0.00009 -0.00025 -0.00007
F8 0.00246 0.00273 -0.00230
F9 -0.00004 -0.00041 -0.00018
F10 0.00038 0.00036 -0.00034
F11 0.00003 -0.00017 -0.00005
F12 -0.00067 -0.00014 -0.00056
F13 0.00022 0.00016 0.00008
F14 -0.00015 -0.00001 -0.00012
F15 -0.00005 -0.00031 0.00004
F16 -0.00005 -0.00021 0.00008
F17 -0.00033 0.00010 -0.00038
F18 -0.00031 -0.00077 0.00030
F19 -0.00010 -0.00002 0.00014
F20 0.00069 -0.00061 0.00106
Si1 -0.00004 -0.00087 0.00012
Si2 -0.00141 0.00039 -0.00394
Si3 0.00061 0.00100 0.00038
S1 0.00013 -0.00020 -0.00039
S2 -0.00009 -0.00131 -0.00082
Ge1 0.00029 0.00037 0.00060
Ge2 -0.00030 0.00042 -0.00024
Ge3 0.00125 -0.00052 0.00071
Se1 -0.00003 -0.00059 0.00027
Se2 -0.00076 0.00090 -0.00022

N12 moved by 0.01500 -0.00001 0.00000; energy -53987.591023
C1 -0.00022 0.00013 0.00041
C2 0.00002 -0.00040 0.00007
C3 0.00008 -0.00004 0.00018
C4 -0.00039 0.00043 -0.00024
C5 0.00004 0.00004 0.00003
C6 -0.00033 -0.00010 -0.00024
C7 0.00086 0.00014 -0.00007
C8 -0.00009 0.00108 0.00077
C9 -0.00010 -0.00010 -0.00018
C10 0.00075 0.00009 0.00153
N1 -0.00020 0.00001 -0.00008
N2 -0.00073 -0.00144 -0.00144
N3 0.00020 0.00017 -0.00007
N4 0.00021 -0.00044 -0.00038
N5 -0.00150 -0.00046 0.00089
N6 0.00140 0.00005 0.00048
N7 -0.00026 -0.00008 0.00003
N8 0.00247 0.00015 0.00113
N9 -0.00005 0.00119 -0.00023
N10 0.49464 0.87389 0.37269
N11 0.00157 0.00052 -0.00071
N12 -0.50017 -0.87358 -0.37291
N13 -0.00008 0.00067 -0.00023
N14 0.00026 -0.00027 0.00010
N15 -0.00010 -0.00102 -0.00034
N16 0.00041 0.00013 -0.00018
N17 -0.00009 -0.00036 0.00014
N18 -0.00019 -0.00007 -0.00074
N19 0.00003 -0.00087 -0.00004
N20 0.00001 0.00020 -0.00086
F1 0.00048 0.00094 -0.00038
F2 -0.00010 -0.00009 0.00027
F3 0.00013 -0.00061 -0.00006
F4 0.00013 0.00000 -0.00010
F5 -0.00004 -0.00014 -0.00015
F6 -0.00004 0.00082 -0.00034
F7 -0.00002 -0.00053 0.00005
F8 0.00023 0.00030 0.00023
F9 -0.00004 -0.00038 0.00000
F10 0.00041 0.00045 -0.00033
F11 -0.00001 -0.00016 0.00005
F12 -0.00025 -0.00014 -0.00035
F13 0.00076 0.00049 0.00041
F14 -0.00016 -0.00001 0.00000
F15 -0.00020 -0.00070 -0.00004
F16 0.00004 -0.00007 0.00026
F17 -0.00031 0.00038 -0.00044
F18 0.00015 -0.00030 -0.00014
F19 0.00068 0.00019 -0.00010
F20 0.00028 0.00011 0.00010
Si1 -0.00021 -0.00295 0.00031
Si2 -0.00036 -0.00016 -0.00027
Si3 -0.00017 0.00276 0.00122
S1 0.00024 -0.00010 -0.00043
S2 -0.00028 -0.00009 0.00032
Ge1 0.00025 0.00028 0.00028
Ge2 -0.00029 0.00068 -0.00079
Ge3 0.00044 -0.00016 0.00044
Se1 0.00010 -0.00057 0.00031
Se2 -0.00025 0.00012 0.00020

N12 moved by -0.01500 0.00001 0.00000; energy -53987.590977
C1 -0.00015 0.00015 0.00041
C2 -0.00004 -0.00032 0.00010
C3 0.00006 -0.00004 0.00018
C4 -0.00031 0.00042 -0.00021
C5 0.00000 -0.00003 0.00003
C6 -0.00031 -0.00001 -0.00022
C7 0.00088 0.00016 -0.00012
C8 -0.00017 0.00120 0.00088
C9 -0.00009 -0.00009 -0.00018
C10 0.00068 -0.00028 0.00171
N1 -0.00020 0.00001 -0.00008
N2 -0.00108 -0.00042 -0.00092
N3 0.00020 0.00021 -0.00022
N4 -0.00038 0.00034 0.00039
N5 -0.00150 -0.00046 0.00089
N6 -0.00167 -0.00017 -0.00052
N7 -0.00026 -0.00008 0.00003
N8 -0.00225 0.00028 -0.00131
N9 -0.00005 0.00119 -0.00023
N10 -0.50339 -0.83931 -0.35814
N11 0.00156 0.00052 -0.00071
N12 0.50906 0.83901 0.35845
N13 -0.00007 0.00064 -0.00025
N14 -0.00033 0.00063 0.00034
N15 -0.00010 -0.00102 -0.00035
N16 -0.00015 -0.00019 0.00008
N17 -0.00017 -0.00037 0.00025
N18 0.00003 0.00013 0.00071
N19 0.00002 -0.00081 0.00002
N20 -0.00012 0.00016 -0.00093
F1 -0.00032 -0.00044 0.00016
F2 -0.00010 -0.00010 0.00027
F3 -0.00005 0.00074 0.00003
F4 0.00012 -0.00004 -0.00008
F5 -0.00003 -0.00016 -0.00013
F6 0.00031 -0.00016 0.00013
F7 -0.00017 0.00007 -0.00023
F8 0.00023 0.00028 0.00022
F9 -0.00003 -0.00041 -0.00045
F10 0.00034 0.00023 -0.00039
F11 -0.00002 -0.00009 -0.00014
F12 -0.00025 -0.00014 -0.00034
F13 -0.00029 -0.00020 -0.00028
F14 -0.00007 -0.00004 -0.00015
F15 0.00008 0.00007 0.00004
F16 -0.00017 -0.00028 -0.00010
F17 -0.00035 -0.00017 -0.00037
F18 0.00020 -0.00029 -0.00018
F19 -0.00087 -0.00026 0.00030
F20 0.00028 0.00010 0.00010
Si1 0.00003 0.00122 0.00012
Si2 -0.00035 -0.00009 -0.00026
Si3 0.00154 -0.00065 -0.00007
S1 0.00033 -0.00025 -0.00056
S2 -0.00027 -0.00008 0.00027
Ge1 0.00013 0.00047 0.00087
Ge2 -0.00024 -0.00017 0.00025
Ge3 0.00042 -0.00012 0.00040
Se1 0.00011 -0.00058 0.00025
Se2 -0.00025 0.00010 0.00020

N12 moved by -0.00308 0.01468 0.00002; energy -53987.586500
C1 -0.00030 0.00016 0.00037
C2 -0.00001 -0.00037 0.00015
C3 0.00002 -0.00005 0.00019
C4 -0.00022 0.00035 -0.00007
C5 0.00002 0.00006 0.00003
C6 -0.00032 -0.00009 -0.00025
C7 0.00090 0.00014 -0.00011
C8 -0.00001 0.00110 0.00078
C9 -0.00004 -0.00010 -0.00019
C10 0.00088 0.00011 0.00205
N1 -0.00021 0.00001 -0.00009
N2 -0.00063 -0.00062 -0.00212
N3 0.00013 0.00017 -0.00008
N4 -0.00042 0.00042 0.00046
N5 -0.00149 -0.00046 0.00088
N6 -0.00063 0.00008 -0.00068
N7 -0.00025 -0.00008 0.00002
N8 -0.00122 -0.00010 0.00018
N9 -0.00005 0.00118 -0.00023
N10 0.77333 1.29762 0.56278
N11 0.00156 0.00052 -0.00071
N12 -0.77127 -1.29798 -0.56204
N13 -0.00007 0.00062 -0.00023
N14 -0.00024 0.00038 0.00022
N15 -0.00010 -0.00101 -0.00034
N16 0.00039 0.00022 -0.00001
N17 -0.00011 -0.00036 0.00007
N18 -0.00018 -0.00026 -0.00038
N19 0.00003 -0.00081 -0.00002
N20 -0.00006 0.00023 -0.00127
F1 -0.00027 0.00025 0.00032
F2 -0.00010 -0.00009 0.00023
F3 0.00111 0.00011 -0.00004
F4 0.00014 0.00000 -0.00014
F5 -0.00004 -0.00014 -0.00017
F6 -0.00030 0.00029 -0.00032
F7 0.00003 -0.00027 0.00059
F8 0.00023 0.00030 0.00019
F9 0.00004 -0.00041 -0.00016
F10 0.00041 0.00041 -0.00039
F11 0.00012 0.00002 0.00005
F12 -0.00025 -0.00016 -0.00042
F13 -0.00014 0.00053 -0.00001
F14 -0.00009 -0.00005 -0.00009
F15 0.00017 -0.00050 0.00000
F16 0.00004 0.00010 0.00041
F17 -0.00042 0.00013 -0.00030
F18 0.00015 -0.00031 -0.00015
F19 0.00031 0.00048 -0.00005
F20 0.00028 0.00010 0.00007
Si1 0.00128 -0.00136 -0.00015
Si2 -0.00036 -0.00015 -0.00012
Si3 -0.00147 0.00021 0.00122
S1 0.00018 -0.00014 -0.00047
S2 -0.00032 -0.00011 0.00031
Ge1 0.00004 0.00031 0.00061
Ge2 -0.00042 0.00000 -0.00145
Ge3 0.00041 -0.00013 0.00050
Se1 0.00009 -0.00057 0.00033
Se2 -0.00023 0.00012 0.00019

N12 moved by 0.00308 -0.01468 -0.00002; energy -53987.586735
C1 -0.00008 0.00012 0.00045
C2 -0.00001 -0.00034 0.00002
C3 0.00013 -0.00003 0.00017
C4 -0.00048 0.00050 -0.00038
C5 0.00002 -0.00004 0.00003
C6 -0.00032 -0.00001 -0.00021
C7 0.00084 0.00015 -0.00009
C8 -0.00025 0.00117 0.00087
C9 -0.00014 -0.00010 -0.00017
C10 0.00055 -0.00030 0.00119
N1 -0.00020 0.00001 -0.00008
N2 -0.00118 -0.00120 -0.00026
N3 0.00026 0.00021 -0.00020
N4 0.00029 -0.00053 -0.00046
N5 -0.00150 -0.00046 0.00089
N6 0.00039 -0.00021 0.00069
N7 -0.00026 -0.00008 0.00003
N8 0.00152 0.00054 -0.00030
N9 -0.00004 0.00119 -0.00024
N10 -0.70308 -1.23415 -0.51804
N11 0.00157 0.00052 -0.00071
N12 0.70098 1.23458 0.51730
N13 -0.00008 0.00069 -0.00025
N14 0.00015 -0.00001 0.00022
N15 -0.00010 -0.00102 -0.00035
N16 -0.00012 -0.00026 -0.00010
N17 -0.00016 -0.00036 0.00032
N18 0.00001 0.00031 0.00033
N19 0.00003 -0.00087 0.00001
N20 -0.00005 0.00012 -0.00052
F1 0.00042 0.00024 -0.00053
F2 -0.00010 -0.00010 0.00031
F3 -0.00098 0.00007 0.00000
F4 0.00011 -0.00004 -0.00005
F5 -0.00003 -0.00015 -0.00011
F6 0.00059 0.00029 0.00013
F7 -0.00022 -0.00017 -0.00076
F8 0.00024 0.00028 0.00025
F9 -0.00010 -0.00038 -0.00031
F10 0.00035 0.00027 -0.00034
F11 -0.00014 -0.00025 -0.00014
F12 -0.00026 -0.00012 -0.00028
F13 0.00057 -0.00026 0.00012
F14 -0.00014 0.00000 -0.00006
F15 -0.00029 -0.00013 0.00001
F16 -0.00015 -0.00043 -0.00026
F17 -0.00025 0.00007 -0.00053
F18 0.00021 -0.00027 -0.00017
F19 -0.00050 -0.00054 0.00024
F20 0.00028 0.00010 0.00013
Si1 -0.00137 -0.00024 0.00061
Si2 -0.00034 -0.00009 -0.00040
Si3 0.00280 0.00177 -0.00004
S1 0.00038 -0.00021 -0.00051
S2 -0.00023 -0.00007 0.00027
Ge1 0.00033 0.00043 0.00056
Ge2 -0.00011 0.00046 0.00091
Ge3 0.00044 -0.00015 0.00032
Se1 0.00011 -0.00058 0.00023
Se2 -0.00026 0.00011 0.00020

N12 moved by -0.00025 -0.00010 0.01500; energy -53987.592937
C1 -0.00031 0.00013 0.00040
C2 -0.00005 -0.00042 0.00005
C3 -0.00007 -0.00005 0.00018
C4 -0.00015 0.00016 0.00030
C5 -0.00002 -0.00004 0.00004
C6 -0.00028 -0.00008 -0.00027
C7 0.00096 0.00018 -0.00018
C8 -0.00014 0.00123 0.00094
C9 0.00001 -0.00008 -0.00020
C10 0.00062 -0.00010 0.00381
N1 -0.00020 0.00001 -0.00008
N2 -0.00002 -0.00040 -0.00316
N3 0.00020 0.00014 -0.00023
N4 -0.00032 0.00033 0.00008
N5 -0.00149 -0.00045 0.00088
N6 -0.00038 0.00020 -0.00001
N7 -0.00025 -0.00008 0.00002
N8 0.00179 0.00010 0.00142
N9 -0.00005 0.00119 -0.00023
N10 0.35310 0.60590 0.24888
N11 0.00156 0.00052 -0.00070
N12 -0.35313 -0.60535 -0.25304
N13 -0.00008 0.00066 -0.00026
N14 -0.00017 0.00028 0.00032
N15 -0.00010 -0.00102 -0.00034
N16 -0.00004 -0.00014 0.00036
N17 -0.00018 -0.00045 0.00011
N18 -0.00042 0.00010 0.00118
N19 0.00003 -0.00086 -0.00001
N20 0.00008 0.00044 -0.00229
F1 -0.00112 0.00008 0.00073
F2 -0.00010 -0.00010 0.00023
F3 0.00056 -0.00033 0.00034
F4 0.00013 -0.00001 -0.00012
F5 -0.00004 -0.00014 -0.00018
F6 -0.00027 0.00102 0.00005
F7 0.00000 -0.00044 -0.00004
F8 0.00023 0.00027 0.00020
F9 0.00003 -0.00049 0.00009
F10 0.00039 0.00040 -0.00030
F11 0.00000 -0.00024 -0.00002
F12 -0.00025 -0.00016 -0.00044
F13 0.00036 0.00025 0.00048
F14 -0.00007 -0.00013 -0.00007
F15 -0.00003 -0.00058 0.00007
F16 -0.00036 -0.00072 0.00153
F17 -0.00039 0.00021 -0.00007
F18 0.00016 -0.00030 -0.00019
F19 0.00027 0.00018 0.00032
F20 0.00029 0.00009 0.00007
Si1 0.00108 -0.00244 -0.00112
Si2 -0.00036 -0.00009 -0.00014
Si3 -0.00106 0.00108 0.00003
S1 0.00030 -0.00019 -0.00051
S2 -0.00032 -0.00008 0.00027
Ge1 0.00011 0.00062 0.00018
Ge2 -0.00027 0.00085 -0.00039
Ge3 0.00040 -0.00014 0.00055
Se1 0.00011 -0.00061 0.00028
Se2 -0.00025 0.00011 0.00021

N12 moved by 0.00025 0.00010 -0.01500; energy -53987.592841
C1 -0.00006 0.00015 0.00042
C2 0.00002 -0.00029 0.00012
C3 0.00021 -0.00003 0.00018
C4 -0.00054 0.00068 -0.00073
C5 0.00006 0.00005 0.00002
C6 -0.00036 -0.00002 -0.00019
C7 0.00078 0.00012 -0.00002
C8 -0.00012 0.00105 0.00072
C9 -0.00020 -0.00011 -0.00016
C10 0.00080 -0.00010 -0.00047
N1 -0.00020 0.00001 -0.00008
N2 -0.00174 -0.00140 0.00074
N3 0.00020 0.00024 -0.00006
N4 0.00017 -0.00042 -0.00005
N5 -0.00150 -0.00046 0.00089
N6 0.00012 -0.00033 0.00006
N7 -0.00027 -0.00008 0.00003
N8 -0.00151 0.00035 -0.00158
N9 -0.00004 0.00119 -0.00024
N10 -0.35006 -0.60128 -0.26753
N11 0.00157 0.00052 -0.00071
N12 0.35015 0.60069 0.27172
N13 -0.00007 0.00064 -0.00022
N14 0.00007 0.00010 0.00012
N15 -0.00010 -0.00102 -0.00035
N16 0.00030 0.00008 -0.00045
N17 -0.00009 -0.00028 0.00028
N18 0.00024 -0.00005 -0.00115
N19 0.00002 -0.00082 0.00000
N20 -0.00018 -0.00008 0.00045
F1 0.00124 0.00041 -0.00094
F2 -0.00011 -0.00009 0.00032
F3 -0.00045 0.00046 -0.00037
F4 0.00012 -0.00004 -0.00007
F5 -0.00003 -0.00015 -0.00010
F6 0.00053 -0.00037 -0.00025
F7 -0.00020 -0.00001 -0.00015
F8 0.00024 0.00031 0.00025
F9 -0.00010 -0.00030 -0.00054
F10 0.00036 0.00027 -0.00042
F11 -0.00002 -0.00001 -0.00007
F12 -0.00025 -0.00012 -0.00025
F13 0.00009 0.00004 -0.00036
F14 -0.00016 0.00007 -0.00008
F15 -0.00009 -0.00005 -0.00006
F16 0.00027 0.00038 -0.00145
F17 -0.00027 -0.00001 -0.00073
F18 0.00020 -0.00028 -0.00014
F19 -0.00047 -0.00026 -0.00012
F20 0.00028 0.00012 0.00013
Si1 -0.00118 0.00075 0.00153
Si2 -0.00035 -0.00015 -0.00039
Si3 0.00239 0.00097 0.00108
S1 0.00027 -0.00016 -0.00048
S2 -0.00023 -0.00009 0.00032
Ge1 0.00027 0.00014 0.00097
Ge2 -0.00027 -0.00033 -0.00016
Ge3 0.00046 -0.00014 0.00028
Se1 0.00010 -0.00053 0.00028
Se2 -0.00025 0.00011 0.00019

N13 moved by 0.01500 -0.00001 0.00000; energy -53987.594670
C1 -0.00024 -0.00010 0.00047
C2 -0.00001 -0.00033 -0.00004
C3 0.00024 -0.00009 0.00012
C4 -0.00032 0.00044 -0.00008
C5 0.00003 0.00002 0.00003
C6 -0.00033 -0.00006 -0.00023
C7 0.00108 0.00030 -0.00006
C8 -0.00012 0.00113 0.00081
C9 -0.00006 -0.00008 -0.00012
C10 0.00073 -0.00011 0.00165
N1 -0.00020 0.00001 -0.00008
N2 -0.00087 -0.00092 -0.00119
N3 0.00084 0.00049 -0.00035
N4 -0.00001 -0.00018 0.00002
N5 -0.00152 -0.00046 0.00089
N6 -0.00013 -0.00001 0.00006
N7 -0.00026 -0.00008 0.00003
N8 0.00034 0.00028 0.00036
N9 -0.00004 0.00119 -0.00023
N10 -0.00005 -0.00020 -0.00016
N11 0.00159 0.00051 -0.00069
N12 0.00005 0.00018 0.00014
N13 -0.01480 0.03922 -0.01435
N14 -0.00010 0.00032 0.00025
N15 -0.00010 -0.00102 -0.00035
N16 0.00014 -0.00002 -0.00005
N17 -0.00009 -0.00048 0.00028
N18 -0.00008 0.00002 -0.00002
N19 0.00230 -0.03989 0.01216
N20 -0.00008 0.00026 -0.00086
F1 0.00007 0.00026 -0.00010
F2 -0.00007 0.00002 0.00043
F3 0.00007 0.00006 0.00000
F4 0.00176 -0.00048 -0.00129
F5 -0.00004 -0.00014 -0.00013
F6 0.00013 0.00033 -0.00010
F7 -0.00003 -0.00025 0.00001
F8 0.00459 -0.00107 0.00356
F9 -0.00003 -0.00039 -0.00020
F10 0.00037 0.00034 -0.00035
F11 0.00452 0.00296 0.00119
F12 -0.00025 -0.00013 -0.00032
F13 0.00023 0.00016 0.00008
F14 -0.00012 -0.00003 -0.00007
F15 -0.00008 -0.00032 0.00001
F16 0.00187 -0.00126 -0.00163
F17 -0.00033 0.00010 -0.00039
F18 0.00017 -0.00030 -0.00015
F19 -0.00009 -0.00003 0.00011
F20 0.00069 -0.00008 0.00026
Si1 -0.00007 -0.00087 0.00016
Si2 -0.00104 -0.00029 -0.00056
Si3 0.00064 0.00104 0.00055
S1 0.00028 -0.00017 -0.00049
S2 -0.00050 -0.00008 0.00019
Ge1 0.00019 0.00038 0.00053
Ge2 -0.00113 0.00054 -0.00059
Ge3 0.00043 -0.00016 0.00038
Se1 0.00010 -0.00057 0.00028
Se2 -0.00025 0.00012 0.00020

N13 moved by -0.01500 0.00001 0.00000; energy -53987.594661
C1 -0.00014 0.00038 0.00035
C2 0.00000 -0.00038 0.00022
C3 -0.00008 0.00001 0.00024
C4 -0.00038 0.00041 -0.00036
C5 0.00002 0.00000 0.00003
C6 -0.00032 -0.00005 -0.00024
C7 0.00066 -0.00001 -0.00014
C8 -0.00014 0.00115 0.00084
C9 -0.00013 -0.00012 -0.00024
C10 0.00070 -0.00008 0.00170
N1 -0.00020 0.00001 -0.00008
N2 -0.00092 -0.00091 -0.00126
N3 -0.00048 -0.00013 0.00008
N4 -0.00015 0.00010 0.00001
N5 -0.00148 -0.00046 0.00088
N6 -0.00012 -0.00011 -0.00004
N7 -0.00026 -0.00008 0.00003
N8 -0.00003 0.00016 -0.00046
N9 -0.00005 0.00119 -0.00024
N10 -0.00006 -0.00020 -0.00016
N11 0.00154 0.00053 -0.00072
N12 0.00007 0.00017 0.00014
N13 0.01688 -0.06725 0.02261
N14 0.00002 0.00005 0.00018
N15 -0.00010 -0.00102 -0.00034
N16 0.00014 -0.00002 -0.00005
N17 -0.00016 -0.00025 0.00012
N18 -0.00008 0.00002 -0.00002
N19 -0.00453 0.06726 -0.02083
N20 -0.00003 0.00008 -0.00098
F1 0.00006 0.00025 -0.00011
F2 -0.00012 -0.00022 0.00010
F3 0.00006 0.00008 -0.00003
F4 -0.00142 0.00042 0.00102
F5 -0.00003 -0.00015 -0.00015
F6 0.00013 0.00031 -0.00012
F7 -0.00016 -0.00020 -0.00017
F8 -0.00430 0.00175 -0.00329
F9 -0.00003 -0.00039 -0.00025
F10 0.00038 0.00034 -0.00037
F11 -0.00434 -0.00301 -0.00123
F12 -0.00026 -0.00015 -0.00038
F13 0.00021 0.00014 0.00003
F14 -0.00012 -0.00003 -0.00009
F15 -0.00004 -0.00032 0.00000
F16 -0.00203 0.00097 0.00187
F17 -0.00034 0.00010 -0.00042
F18 0.00018 -0.00029 -0.00017
F19 -0.00010 -0.00002 0.00008
F20 -0.00014 0.00030 -0.00006
Si1 -0.00001 -0.00083 0.00027
Si2 0.00034 0.00002 0.00006
Si3 0.00066 0.00103 0.00063
S1 0.00029 -0.00018 -0.00050
S2 -0.00005 -0.00008 0.00041
Ge1 0.00018 0.00037 0.00062
Ge2 0.00057 -0.00007 0.00002
Ge3 0.00042 -0.00012 0.00046
Se1 0.00010 -0.00057 0.00029
Se2 -0.00024 0.00011 0.00020

N13 moved by -0.00308 0.01468 0.00002; energy -53987.580323
C1 -0.00035 0.00055 0.00019
C2 -0.00007 -0.00050 0.00037
C3 0.00034 -0.00003 0.00020
C4 -0.00018 0.00031 0.00011
C5 0.00003 0.00000 0.00003
C6 -0.00033 -0.00005 -0.00022
C7 0.00078 0.00006 -0.00036
C8 -0.00010 0.00115 0.00079
C9 -0.00039 -0.00022 -0.00023
C10 0.00067 -0.00023 0.00277
N1 -0.00019 0.00002 -0.00007
N2 -0.00097 -0.00082 -0.00198
N3 -0.00005 0.00036 -0.00047
N4 -0.00032 0.00036 0.00014
N5 -0.00148 -0.00046 0.00085
N6 -0.00029 -0.00021 -0.00002
N7 -0.00028 -0.00007 0.00004
N8 0.00059 0.00054 0.00027
N9 -0.00004 0.00117 -0.00024
N10 -0.00006 -0.00018 -0.00019
N11 0.00156 0.00053 -0.00065
N12 0.00008 0.00014 0.00015
N13 0.05705 -1.92824 0.56522
N14 0.00023 0.00014 -0.00033
N15 -0.00010 -0.00100 -0.00035
N16 0.00014 -0.00002 -0.00005
N17 -0.00047 -0.00051 0.00041
N18 -0.00008 0.00002 -0.00002
N19 -0.05497 1.92410 -0.56600
N20 0.00006 0.00014 -0.00148
F1 0.00004 0.00020 -0.00002
F2 0.00005 0.00023 0.00016
F3 0.00002 0.00014 -0.00008
F4 0.00052 0.00108 -0.00062
F5 -0.00005 -0.00012 -0.00015
F6 0.00012 0.00031 -0.00007
F7 -0.00009 -0.00016 -0.00034
F8 -0.00094 0.00172 -0.00081
F9 -0.00003 -0.00040 -0.00021
F10 0.00037 0.00033 -0.00035
F11 0.00059 0.00034 -0.00057
F12 -0.00027 -0.00012 -0.00044
F13 0.00019 0.00011 0.00005
F14 -0.00012 -0.00003 -0.00007
F15 -0.00009 -0.00039 -0.00004
F16 -0.00145 0.00105 0.00102
F17 -0.00033 0.00007 -0.00037
F18 0.00015 -0.00031 -0.00014
F19 -0.00009 -0.00004 0.00001
F20 0.00008 0.00054 0.00023
Si1 0.00004 -0.00072 0.00006
Si2 -0.00104 -0.00285 -0.00029
Si3 0.00083 0.00105 0.00101
S1 0.00027 -0.00018 -0.00049
S2 -0.00021 0.00114 0.00113
Ge1 0.00020 0.00039 0.00053
Ge2 0.00018 0.00022 0.00097
Ge3 0.00045 -0.00013 0.00052
Se1 0.00010 -0.00058 0.00028
Se2 -0.00026 0.00012 0.00019

N13 moved by 0.00308 -0.01468 -0.00002; energy -53987.579349
C1 -0.00005 -0.00027 0.00066
C2 0.00005 -0.00022 -0.00021
C3 -0.00020 -0.00005 0.00016
C4 -0.00051 0.00054 -0.00052
C5 0.00002 0.00002 0.00003
C6 -0.00031 -0.00006 -0.00024
C7 0.00098 0.00024 0.00016
C8 -0.00016 0.00112 0.00087
C9 0.00020 0.00002 -0.00013
C10 0.00075 0.00004 0.00060
N1 -0.00021 0.00001 -0.00010
N2 -0.00081 -0.00101 -0.00049
N3 0.00046 0.00004 0.00016
N4 0.00017 -0.00044 -0.00011
N5 -0.00152 -0.00045 0.00092
N6 0.00003 0.00009 0.00004
N7 -0.00025 -0.00009 0.00002
N8 -0.00028 -0.00010 -0.00038
N9 -0.00005 0.00121 -0.00023
N10 -0.00005 -0.00022 -0.00013
N11 0.00158 0.00052 -0.00076
N12 0.00005 0.00020 0.00013
N13 -0.05182 2.12597 -0.64103
N14 -0.00033 0.00023 0.00077
N15 -0.00010 -0.00104 -0.00034
N16 0.00013 -0.00003 -0.00005
N17 0.00019 -0.00023 -0.00001
N18 -0.00008 0.00003 -0.00002
N19 0.04970 -2.12221 0.64128
N20 -0.00017 0.00022 -0.00038
F1 0.00010 0.00031 -0.00018
F2 -0.00024 -0.00042 0.00037
F3 0.00011 -0.00001 0.00005
F4 -0.00022 -0.00113 0.00041
F5 -0.00002 -0.00017 -0.00014
F6 0.00014 0.00033 -0.00014
F7 -0.00009 -0.00031 0.00017
F8 0.00138 -0.00111 0.00124
F9 -0.00003 -0.00038 -0.00024
F10 0.00039 0.00035 -0.00038
F11 -0.00060 -0.00057 0.00048
F12 -0.00024 -0.00017 -0.00027
F13 0.00024 0.00019 0.00006
F14 -0.00012 -0.00003 -0.00009
F15 -0.00003 -0.00025 0.00005
F16 0.00133 -0.00140 -0.00082
F17 -0.00033 0.00013 -0.00045
F18 0.00020 -0.00027 -0.00018
F19 -0.00009 -0.00002 0.00017
F20 0.00049 -0.00032 -0.00003
Si1 -0.00013 -0.00099 0.00037
Si2 0.00028 0.00255 -0.00020
Si3 0.00048 0.00103 0.00019
S1 0.00029 -0.00017 -0.00050
S2 -0.00034 -0.00125 -0.00052
Ge1 0.00017 0.00035 0.00063
Ge2 -0.00077 0.00030 -0.00152
Ge3 0.00041 -0.00014 0.00033
Se1 0.00011 -0.00056 0.00029
Se2 -0.00024 0.00011 0.00020

N13 moved by -0.00025 -0.00010 0.01500; energy -53987.593364
C1 0.00015 0.00015 0.00023
C2 -0.00015 -0.00023 0.00002
C3 -0.00006 -0.00004 0.00018
C4 -0.00012 0.00027 -0.00016
C5 -0.00001 0.00003 0.00004
C6 -0.00030 -0.00006 -0.00025
C7 0.00063 0.00022 -0.00022
C8 -0.00013 0.00115 0.00083
C9 0.00012 -0.00006 -0.00013
C10 0.00092 -0.00015 -0.00052
N1 -0.00021 0.00000 -0.00010
N2 -0.00084 -0.00095 0.00023
N3 0.00025 0.00008 -0.00001
N4 -0.00027 0.00019 0.00005
N5 -0.00150 -0.00042 0.00085
N6 -0.00018 0.00004 0.00018
N7 -0.00024 -0.00007 0.00001
N8 0.00068 0.00036 0.00073
N9 -0.00005 0.00118 -0.00023
N10 -0.00008 -0.00022 -0.00015
N11 0.00155 0.00051 -0.00074
N12 0.00008 0.00020 0.00013
N13 -0.01847 0.62246 -0.18223
N14 0.00016 0.00000 0.00012
N15 -0.00010 -0.00101 -0.00036
N16 0.00013 -0.00003 -0.00005
N17 -0.00018 -0.00026 0.00010
N18 -0.00008 0.00003 -0.00002
N19 0.01678 -0.62355 0.17736
N20 -0.00029 0.00090 0.00019
F1 0.00007 0.00027 -0.00016
F2 -0.00018 -0.00005 0.00042
F3 0.00011 0.00006 0.00012
F4 -0.00152 0.00049 0.00106
F5 -0.00004 -0.00013 -0.00013
F6 0.00014 0.00029 -0.00014
F7 -0.00022 -0.00011 0.00023
F8 0.00341 -0.00101 0.00171
F9 -0.00003 -0.00038 -0.00023
F10 0.00039 0.00035 -0.00038
F11 0.00108 0.00030 -0.00013
F12 -0.00023 -0.00008 -0.00032
F13 0.00021 0.00016 0.00000
F14 -0.00012 -0.00003 -0.00008
F15 0.00008 -0.00013 0.00008
F16 -0.00215 0.00058 0.00194
F17 -0.00035 0.00013 -0.00046
F18 0.00018 -0.00029 -0.00016
F19 -0.00013 0.00006 0.00024
F20 0.00034 -0.00002 0.00021
Si1 -0.00003 -0.00087 0.00041
Si2 -0.00011 -0.00010 -0.00050
Si3 0.00042 0.00064 -0.00018
S1 0.00028 -0.00018 -0.00050
S2 -0.00044 -0.00042 0.00043
Ge1 0.00017 0.00036 0.00061
Ge2 0.00023 0.00013 -0.00104
Ge3 0.00043 -0.00023 0.00034
Se1 0.00010 -0.00057 0.00028
Se2 -0.00023 0.00011 0.00020

N13 moved by 0.00025 0.00010 -0.01500; energy -53987.593278
C1 -0.00051 0.00014 0.00056
C2 0.00012 -0.00048 0.00016
C3 0.00021 -0.00004 0.00018
C4 -0.00057 0.00057 -0.00025
C5 0.00005 -0.00001 0.00002
C6 -0.00034 -0.00004 -0.00022
C7 0.00110 0.00008 0.00000
C8 -0.00013 0.00113 0.00082
C9 -0.00031 -0.00013 -0.00024
C10 0.00051 -0.00005 0.00381
N1 -0.00019 0.00003 -0.00007
N2 -0.00095 -0.00087 -0.00265
N3 0.00015 0.00030 -0.00028
N4 0.00011 -0.00027 -0.00001
N5 -0.00149 -0.00049 0.00091
N6 -0.00009 -0.00016 -0.00016
N7 -0.00028 -0.00009 0.00004
N8 -0.00034 0.00009 -0.00080
N9 -0.00005 0.00119 -0.00024
N10 -0.00004 -0.00019 -0.00018
N11 0.00158 0.00053 -0.00067
N12 0.00005 0.00016 0.00016
N13 0.01824 -0.62387 0.20032
N14 -0.00024 0.00036 0.00031
N15 -0.00010 -0.00102 -0.00034
N16 0.00014 -0.00002 -0.00005
N17 -0.00009 -0.00047 0.00029
N18 -0.00008 0.00002 -0.00002
N19 -0.01655 0.62453 -0.19596
N20 0.00018 -0.00053 -0.00201
F1 0.00006 0.00024 -0.00003
F2 -0.00002 -0.00013 0.00014
F3 0.00000 0.00009 -0.00015
F4 0.00184 -0.00053 -0.00129
F5 -0.00003 -0.00016 -0.00015
F6 0.00013 0.00034 -0.00007
F7 0.00002 -0.00034 -0.00040
F8 -0.00299 0.00165 -0.00126
F9 -0.00004 -0.00040 -0.00022
F10 0.00037 0.00033 -0.00035
F11 -0.00113 -0.00055 0.00000
F12 -0.00027 -0.00020 -0.00038
F13 0.00023 0.00015 0.00012
F14 -0.00012 -0.00003 -0.00007
F15 -0.00020 -0.00051 -0.00006
F16 0.00191 -0.00084 -0.00173
F17 -0.00032 0.00008 -0.00036
F18 0.00018 -0.00029 -0.00016
F19 -0.00004 -0.00012 -0.00005
F20 0.00024 0.00023 -0.00001
Si1 -0.00006 -0.00084 0.00002
Si2 -0.00061 -0.00019 -0.00004
Si3 0.00089 0.00142 0.00134
S1 0.00028 -0.00017 -0.00049
S2 -0.00012 0.00021 0.00016
Ge1 0.00020 0.00039 0.00054
Ge2 -0.00074 0.00034 0.00053
Ge3 0.00042 -0.00005 0.00049
Se1 0.00011 -0.00058 0.00028
Se2 -0.00026 0.00011 0.00019

N14 moved by 0.01500 -0.00001 0.00000; energy -53987.588790
C1 -0.00075 0.00067 -0.00010
C2 -0.00006 0.00001 0.00127
C3 -0.00013 -0.00006 0.00025
C4 0.00050 0.00033 0.00012
C5 0.00004 0.00001 0.00003
C6 -0.00033 -0.00007 -0.00022
C7 0.00105 0.00007 -0.00006
C8 -0.00010 0.00112 0.00080
C9 0.00022 -0.00013 -0.00018
C10 0.00234 -0.00159 0.00363
N1 -0.00020 0.00002 -0.00008
N2 0.00043 -0.00369 -0.00237
N3 0.00047 0.00046 -0.00041
N4 0.79003 -0.94710 -0.42602
N5 -0.00149 -0.00046 0.00088
N6 -0.00027 -0.00032 -0.00049
N7 -0.00027 -0.00008 0.00003
N8 0.00023 0.00062 0.00035
N9 -0.00005 0.00119 -0.00024
N10 -0.00024 -0.00011 -0.00007
N11 0.00156 0.00053 -0.00071
N12 0.00036 0.00003 0.00002
N13 -0.00014 0.00093 -0.00004
N14 -0.79594 0.94853 0.42603
N15 -0.00010 -0.00102 -0.00034
N16 0.00015 -0.00001 -0.00005
N17 0.00086 -0.00052 0.00037
N18 -0.00010 0.00002 -0.00002
N19 0.00021 -0.00100 -0.00087
N20 -0.00052 0.00064 -0.00127
F1 0.00000 0.00045 0.00004
F2 -0.00009 -0.00009 0.00024
F3 0.00009 -0.00028 0.00015
F4 0.00014 0.00001 -0.00017
F5 -0.00004 -0.00014 -0.00014
F6 0.00004 0.00043 -0.00015
F7 0.00166 0.00170 0.00041
F8 0.00021 0.00036 0.00020
F9 -0.00002 -0.00038 -0.00006
F10 0.00040 0.00038 -0.00034
F11 0.00014 0.00009 0.00012
F12 -0.00025 -0.00014 -0.00034
F13 -0.00008 0.00047 -0.00014
F14 -0.00011 -0.00004 -0.00005
F15 -0.00040 -0.00063 0.00018
F16 -0.00002 -0.00015 0.00028
F17 -0.00039 0.00014 -0.00040
F18 0.00015 -0.00030 -0.00015
F19 -0.00010 -0.00038 0.00036
F20 0.00028 0.00015 0.00009
Si1 0.00053 -0.00137 0.00016
Si2 -0.00037 -0.00029 -0.00012
Si3 0.00110 0.00263 -0.00007
S1 0.00027 -0.00016 -0.00048
S2 -0.00055 -0.00025 0.00039
Ge1 0.00016 0.00036 0.00039
Ge2 -0.00081 -0.00097 -0.00153
Ge3 0.00044 -0.00014 0.00041
Se1 0.00010 -0.00057 0.00029
Se2 -0.00025 0.00011 0.00020

N14 moved by -0.01500 0.00001 0.00000; energy -53987.588714
C1 0.00038 -0.00039 0.00093
C2 0.00005 -0.00073 -0.00110
C3 0.00027 -0.00002 0.00011
C4 -0.00122 0.00052 -0.00060
C5 0.00001 0.00000 0.00003
C6 -0.00032 -0.00004 -0.00024
C7 0.00069 0.00023 -0.00013
C8 -0.00015 0.00116 0.00085
C9 -0.00040 -0.00007 -0.00018
C10 -0.00084 0.00131 -0.00043
N1 -0.00020 0.00001 -0.00008
N2 -0.00223 0.00184 -0.00001
N3 -0.00008 -0.00007 0.00011
N4 -0.80576 1.01099 0.45496
N5 -0.00150 -0.00045 0.00089
N6 0.00002 0.00024 0.00052
N7 -0.00026 -0.00008 0.00003
N8 0.00007 -0.00018 -0.00046
N9 -0.00005 0.00120 -0.00023
N10 0.00013 -0.00030 -0.00025
N11 0.00157 0.00052 -0.00071
N12 -0.00022 0.00031 0.00026
N13 -0.00002 0.00038 -0.00044
N14 0.81137 -1.01195 -0.45448
N15 -0.00010 -0.00102 -0.00035
N16 0.00012 -0.00004 -0.00006
N17 -0.00108 -0.00020 0.00001
N18 -0.00007 0.00003 -0.00002
N19 -0.00014 -0.00069 0.00085
N20 0.00041 -0.00028 -0.00049
F1 0.00014 0.00005 -0.00023
F2 -0.00011 -0.00011 0.00030
F3 0.00003 0.00043 -0.00019
F4 0.00011 -0.00006 -0.00002
F5 -0.00003 -0.00015 -0.00014
F6 0.00021 0.00021 -0.00006
F7 -0.00191 -0.00233 -0.00064
F8 0.00025 0.00022 0.00025
F9 -0.00005 -0.00041 -0.00040
F10 0.00036 0.00030 -0.00038
F11 -0.00017 -0.00034 -0.00023
F12 -0.00025 -0.00014 -0.00035
F13 0.00050 -0.00017 0.00027
F14 -0.00012 -0.00002 -0.00010
F15 0.00029 0.00002 -0.00018
F16 -0.00008 -0.00022 -0.00012
F17 -0.00028 0.00006 -0.00041
F18 0.00020 -0.00029 -0.00017
F19 -0.00007 0.00032 -0.00017
F20 0.00029 0.00006 0.00012
Si1 -0.00062 -0.00033 0.00023
Si2 -0.00033 0.00005 -0.00040
Si3 0.00020 -0.00060 0.00129
S1 0.00030 -0.00019 -0.00050
S2 0.00000 0.00008 0.00021
Ge1 0.00021 0.00038 0.00077
Ge2 0.00021 0.00156 0.00109
Ge3 0.00042 -0.00014 0.00043
Se1 0.00010 -0.00057 0.00028
Se2 -0.00024 0.00011 0.00020

N14 moved by -0.00308 0.01468 0.00002; energy -53987.582578
C1 -0.00017 0.00010 0.00053
C2 0.00023 -0.00028 0.00042
C3 0.00006 -0.00005 0.00017
C4 -0.00049 0.00050 0.00018
C5 0.00003 0.00001 0.00003
C6 -0.00033 -0.00006 -0.00022
C7 0.00090 0.00017 -0.00012
C8 -0.00012 0.00113 0.00081
C9 -0.00015 -0.00009 -0.00024
C10 -0.00123 0.00229 -0.00018
N1 -0.00020 0.00001 -0.00008
N2 -0.00376 0.00108 -0.00096
N3 0.00006 0.00015 -0.00018
N4 -1.17883 1.42766 0.65291
N5 -0.00150 -0.00046 0.00089
N6 0.00036 0.00059 0.00021
N7 -0.00026 -0.00008 0.00003
N8 0.00015 0.00035 -0.00012
N9 -0.00005 0.00119 -0.00023
N10 0.00026 -0.00021 -0.00014
N11 0.00157 0.00052 -0.00071
N12 -0.00044 0.00030 0.00025
N13 0.00007 0.00059 -0.00045
N14 1.18089 -1.43509 -0.65173
N15 -0.00010 -0.00102 -0.00035
N16 0.00012 -0.00004 -0.00006
N17 0.00018 -0.00023 -0.00009
N18 -0.00007 0.00003 -0.00002
N19 -0.00018 -0.00027 -0.00023
N20 0.00045 -0.00033 -0.00105
F1 0.00004 0.00015 -0.00045
F2 -0.00011 -0.00009 0.00032
F3 -0.00002 0.00002 -0.00015
F4 0.00010 -0.00001 -0.00005
F5 -0.00003 -0.00014 -0.00012
F6 0.00023 0.00027 -0.00010
F7 0.00111 0.00188 0.00047
F8 0.00027 0.00026 0.00027
F9 -0.00005 -0.00042 -0.00020
F10 0.00036 0.00032 -0.00033
F11 -0.00007 -0.00021 0.00000
F12 -0.00025 -0.00013 -0.00030
F13 0.00082 0.00001 0.00025
F14 -0.00012 -0.00003 -0.00007
F15 -0.00005 -0.00097 -0.00003
F16 -0.00009 -0.00017 0.00002
F17 -0.00025 0.00011 -0.00041
F18 0.00017 -0.00029 -0.00015
F19 -0.00029 0.00015 -0.00004
F20 0.00030 0.00008 0.00013
Si1 -0.00080 -0.00066 0.00075
Si2 -0.00036 -0.00008 -0.00043
Si3 0.00103 0.00177 0.00093
S1 0.00028 -0.00018 -0.00048
S2 -0.00026 -0.00012 0.00031
Ge1 0.00021 0.00041 0.00054
Ge2 0.00012 0.00027 -0.00071
Ge3 0.00044 -0.00016 0.00035
Se1 0.00010 -0.00057 0.00028
Se2 -0.00025 0.00011 0.00020

N14 moved by 0.00308 -0.01468 -0.00002; energy -53987.583166
C1 -0.00022 0.00020 0.00027
C2 -0.00025 -0.00043 -0.00022
C3 0.00007 -0.00002 0.00020
C4 -0.00018 0.00036 -0.00064
C5 0.00002 0.00000 0.00003
C6 -0.00031 -0.00005 -0.00024
C7 0.00085 0.00012 -0.00007
C8 -0.00013 0.00114 0.00084
C9 -0.00002 -0.00010 -0.00012
C10 0.00277 -0.00255 0.00344
N1 -0.00020 0.00002 -0.00008
N2 0.00205 -0.00300 -0.00144
N3 0.00034 0.00025 -0.00012
N4 1.06808 -1.32945 -0.58596
N5 -0.00149 -0.00046 0.00088
N6 -0.00063 -0.00073 -0.00020
N7 -0.00026 -0.00008 0.00003
N8 0.00016 0.00010 0.00000
N9 -0.00005 0.00119 -0.00023
N10 -0.00037 -0.00019 -0.00018
N11 0.00156 0.00053 -0.00071
N12 0.00057 0.00004 0.00003
N13 -0.00022 0.00074 -0.00002
N14 -1.07057 1.33741 0.58528
N15 -0.00010 -0.00102 -0.00034
N16 0.00015 -0.00001 -0.00005
N17 -0.00043 -0.00053 0.00050
N18 -0.00010 0.00002 -0.00002
N19 0.00023 -0.00142 0.00019
N20 -0.00058 0.00069 -0.00075
F1 0.00010 0.00036 0.00026
F2 -0.00010 -0.00010 0.00023
F3 0.00014 0.00010 0.00012
F4 0.00015 -0.00002 -0.00014
F5 -0.00003 -0.00015 -0.00015
F6 0.00003 0.00038 -0.00011
F7 -0.00134 -0.00239 -0.00063
F8 0.00020 0.00032 0.00018
F9 -0.00002 -0.00037 -0.00024
F10 0.00039 0.00036 -0.00039
F11 0.00005 -0.00003 -0.00008
F12 -0.00025 -0.00016 -0.00039
F13 -0.00038 0.00031 -0.00012
F14 -0.00012 -0.00003 -0.00008
F15 -0.00011 0.00029 0.00005
F16 -0.00002 -0.00018 0.00016
F17 -0.00042 0.00010 -0.00040
F18 0.00018 -0.00029 -0.00017
F19 0.00011 -0.00023 0.00024
F20 0.00028 0.00013 0.00007
Si1 0.00070 -0.00106 -0.00034
Si2 -0.00034 -0.00017 -0.00009
Si3 0.00033 0.00038 0.00027
S1 0.00029 -0.00017 -0.00051
S2 -0.00031 -0.00006 0.00029
Ge1 0.00016 0.00034 0.00060
Ge2 -0.00066 0.00021 0.00008
Ge3 0.00042 -0.00012 0.00048
Se1 0.00010 -0.00057 0.00029
Se2 -0.00024 0.00011 0.00020

N14 moved by -0.00025 -0.00010 0.01500; energy -53987.592924
C1 -0.00063 0.00066 -0.00020
C2 -0.00024 0.00046 0.00183
C3 -0.00021 -0.00008 0.00022
C4 0.00022 0.00041 0.00069
C5 0.00002 0.00002 0.00003
C6 -0.00031 -0.00005 -0.00024
C7 0.00124 0.00019 -0.00036
C8 -0.00012 0.00111 0.00082
C9 0.00023 -0.00012 -0.00026
C10 0.00045 -0.00101 0.00695
N1 -0.00019 0.00002 -0.00009
N2 0.00130 -0.00243 -0.00394
N3 0.00017 -0.00009 0.00017
N4 -0.44975 0.55108 0.23770
N5 -0.00150 -0.00046 0.00089
N6 0.00010 0.00004 0.00008
N7 -0.00027 -0.00008 0.00003
N8 -0.00001 0.00019 -0.00006
N9 -0.00005 0.00119 -0.00024
N10 0.00003 -0.00012 -0.00020
N11 0.00157 0.00053 -0.00071
N12 -0.00006 0.00014 0.00024
N13 -0.00004 0.00010 -0.00033
N14 0.44857 -0.54891 -0.24100
N15 -0.00010 -0.00102 -0.00035
N16 0.00012 -0.00003 -0.00006
N17 -0.00020 -0.00029 -0.00009
N18 -0.00008 0.00003 -0.00002
N19 -0.00037 -0.00134 0.00193
N20 0.00025 0.00038 -0.00308
F1 -0.00019 0.00012 -0.00021
F2 -0.00009 -0.00011 0.00022
F3 0.00018 0.00011 0.00020
F4 0.00012 -0.00002 -0.00016
F5 -0.00003 -0.00015 -0.00015
F6 0.00009 0.00009 -0.00020
F7 0.00003 0.00026 -0.00050
F8 0.00023 0.00031 0.00015
F9 0.00001 -0.00033 -0.00024
F10 0.00043 0.00037 -0.00042
F11 -0.00003 -0.00003 -0.00021
F12 -0.00026 -0.00015 -0.00038
F13 -0.00007 0.00006 -0.00043
F14 -0.00011 -0.00001 -0.00009
F15 0.00029 -0.00007 0.00023
F16 -0.00028 0.00026 -0.00026
F17 -0.00047 0.00012 -0.00058
F18 0.00018 -0.00029 -0.00016
F19 0.00007 0.00002 0.00077
F20 0.00027 0.00012 0.00006
Si1 0.00074 -0.00028 0.00121
Si2 -0.00035 -0.00015 -0.00004
Si3 -0.00092 0.00073 -0.00116
S1 0.00028 -0.00016 -0.00051
S2 -0.00055 -0.00025 0.00035
Ge1 0.00012 0.00026 0.00067
Ge2 -0.00011 -0.00074 0.00057
Ge3 0.00043 -0.00012 0.00046
Se1 0.00010 -0.00056 0.00029
Se2 -0.00024 0.00011 0.00019

N14 moved by 0.00025 0.00010 -0.01500; energy -53987.592824
C1 0.00025 -0.00039 0.00102
C2 0.00024 -0.00121 -0.00171
C3 0.00036 0.00000 0.00015
C4 -0.00090 0.00041 -0.00116
C5 0.00002 0.00000 0.00003
C6 -0.00033 -0.00006 -0.00023
C7 0.00049 0.00011 0.00018
C8 -0.00014 0.00117 0.00084
C9 -0.00042 -0.00008 -0.00009
C10 0.00098 0.00081 -0.00366
N1 -0.00020 0.00001 -0.00008
N2 -0.00311 0.00059 0.00148
N3 0.00021 0.00047 -0.00045
N4 0.44602 -0.54626 -0.25610
N5 -0.00150 -0.00046 0.00089
N6 -0.00036 -0.00017 -0.00007
N7 -0.00026 -0.00008 0.00003
N8 0.00031 0.00025 -0.00004
N9 -0.00004 0.00119 -0.00023
N10 -0.00014 -0.00028 -0.00012
N11 0.00157 0.00052 -0.00071
N12 0.00020 0.00019 0.00004
N13 -0.00012 0.00121 -0.00014
N14 -0.44509 0.54439 0.26007
N15 -0.00010 -0.00102 -0.00035
N16 0.00015 -0.00002 -0.00005
N17 -0.00008 -0.00043 0.00046
N18 -0.00009 0.00002 -0.00002
N19 0.00045 -0.00031 -0.00204
N20 -0.00036 -0.00003 0.00122
F1 0.00032 0.00040 0.00001
F2 -0.00011 -0.00009 0.00031
F3 -0.00005 0.00001 -0.00024
F4 0.00013 -0.00002 -0.00002
F5 -0.00004 -0.00014 -0.00013
F6 0.00016 0.00055 -0.00001
F7 -0.00020 -0.00070 0.00034
F8 0.00024 0.00027 0.00030
F9 -0.00007 -0.00045 -0.00021
F10 0.00033 0.00032 -0.00031
F11 0.00001 -0.00021 0.00013
F12 -0.00025 -0.00013 -0.00032
F13 0.00049 0.00026 0.00054
F14 -0.00012 -0.00005 -0.00006
F15 -0.00040 -0.00056 -0.00023
F16 0.00016 -0.00060 0.00043
F17 -0.00020 0.00008 -0.00024
F18 0.00018 -0.00030 -0.00016
F19 -0.00020 -0.00011 -0.00054
F20 0.00029 0.00009 0.00014
Si1 -0.00080 -0.00144 -0.00076
Si2 -0.00036 -0.00010 -0.00048
Si3 0.00213 0.00143 0.00238
S1 0.00029 -0.00019 -0.00048
S2 0.00000 0.00007 0.00025
Ge1 0.00025 0.00048 0.00049
Ge2 -0.00045 0.00120 -0.00117
Ge3 0.00043 -0.00016 0.00037
Se1 0.00011 -0.00058 0.00028
Se2 -0.00025 0.00012 0.00020

N15 moved by 0.01500 -0.00001 0.00000; energy -53987.594709
C1 -0.00017 0.00013 0.00041
C2 -0.00001 -0.00036 0.00009
C3 0.00006 -0.00003 0.00018
C4 -0.00034 0.00041 -0.00020
C5 -0.00005 0.00024 0.00132
C6 0.00135 0.00020 -0.00035
C7 0.00085 0.00015 -0.00010
C8 0.00097 0.00060 0.00126
C9 -0.00008 -0.00009 -0.00019
C10 0.00071 -0.00010 0.00167
N1 -0.00059 -0.00051 -0.00024
N2 -0.00090 -0.00092 -0.00124
N3 0.00020 0.00019 -0.00014
N4 -0.00007 -0.00004 0.00001
N5 0.00066 -0.00010 -0.00046
N6 -0.00013 -0.00006 0.00001
N7 0.00029 -0.00028 -0.00051
N8 0.00016 0.00022 -0.00006
N9 0.00159 -0.05999 0.00215
N10 -0.00006 -0.00021 -0.00016
N11 0.00205 0.00043 -0.00067
N12 0.00007 0.00018 0.00015
N13 -0.00008 0.00066 -0.00024
N14 -0.00005 0.00018 0.00022
N15 -0.00940 0.05739 -0.00082
N16 0.00012 -0.00003 -0.00003
N17 -0.00013 -0.00036 0.00019
N18 -0.00007 0.00003 -0.00004
N19 0.00003 -0.00084 -0.00001
N20 -0.00005 0.00018 -0.00093
F1 0.00007 0.00026 -0.00011
F2 0.00003 0.00000 -0.00010
F3 0.00005 0.00008 -0.00002
F4 0.00023 -0.00002 -0.00012
F5 -0.00051 -0.00045 -0.00028
F6 0.00014 0.00031 -0.00013
F7 -0.00009 -0.00023 -0.00009
F8 0.00026 0.00026 0.00016
F9 -0.00007 -0.00045 -0.00028
F10 0.00042 0.00021 -0.00051
F11 -0.00001 -0.00012 -0.00005
F12 -0.00018 -0.00035 -0.00003
F13 0.00023 0.00015 0.00005
F14 -0.00002 0.00001 -0.00049
F15 -0.00007 -0.00034 0.00000
F16 -0.00006 -0.00017 0.00008
F17 -0.00032 0.00008 -0.00042
F18 0.00082 -0.00014 -0.00075
F19 -0.00008 -0.00004 0.00009
F20 0.00049 0.00008 0.00011
Si1 -0.00008 -0.00086 0.00031
Si2 -0.00088 -0.00004 0.00008
Si3 0.00067 0.00106 0.00061
S1 0.00068 -0.00061 -0.00019
S2 -0.00029 -0.00007 0.00027
Ge1 0.00046 0.00085 0.00049
Ge2 -0.00027 0.00025 -0.00026
Ge3 0.00096 0.00087 0.00042
Se1 -0.00042 -0.00061 -0.00008
Se2 0.00096 0.00278 -0.00010

N15 moved by -0.01500 0.00001 0.00000; energy -53987.594697
C1 -0.00021 0.00015 0.00041
C2 0.00000 -0.00035 0.00008
C3 0.00008 -0.00004 0.00019
C4 -0.00035 0.00043 -0.00024
C5 0.00007 -0.00018 -0.00129
C6 -0.00202 -0.00033 -0.00010
C7 0.00089 0.00015 -0.00010
C8 -0.00127 0.00164 0.00036
C9 -0.00010 -0.00010 -0.00017
C10 0.00072 -0.00009 0.00161
N1 0.00017 0.00054 0.00009
N2 -0.00089 -0.00091 -0.00118
N3 0.00020 0.00019 -0.00014
N4 -0.00007 -0.00004 0.00001
N5 -0.00374 -0.00082 0.00230
N6 -0.00013 -0.00006 0.00001
N7 -0.00078 0.00010 0.00055
N8 0.00015 0.00022 -0.00005
N9 -0.00472 0.09264 -0.00413
N10 -0.00005 -0.00020 -0.00016
N11 0.00107 0.00060 -0.00072
N12 0.00006 0.00017 0.00014
N13 -0.00007 0.00065 -0.00024
N14 -0.00005 0.00019 0.00022
N15 0.01226 -0.08987 0.00168
N16 0.00015 -0.00002 -0.00008
N17 -0.00013 -0.00037 0.00019
N18 -0.00009 0.00002 0.00001
N19 0.00003 -0.00084 -0.00001
N20 -0.00006 0.00018 -0.00089
F1 0.00006 0.00025 -0.00009
F2 -0.00024 -0.00020 0.00063
F3 0.00007 0.00007 -0.00001
F4 0.00002 -0.00003 -0.00007
F5 0.00044 0.00014 0.00000
F6 0.00013 0.00031 -0.00009
F7 -0.00010 -0.00023 -0.00007
F8 0.00021 0.00031 0.00029
F9 0.00000 -0.00033 -0.00016
F10 0.00033 0.00047 -0.00022
F11 -0.00001 -0.00012 -0.00004
F12 -0.00031 0.00008 -0.00066
F13 0.00021 0.00015 0.00008
F14 -0.00022 -0.00007 0.00036
F15 -0.00005 -0.00031 0.00001
F16 -0.00006 -0.00018 0.00009
F17 -0.00035 0.00013 -0.00040
F18 -0.00036 -0.00041 0.00037
F19 -0.00009 -0.00002 0.00010
F20 0.00009 0.00012 0.00010
Si1 -0.00002 -0.00085 0.00012
Si2 0.00017 -0.00017 -0.00060
Si3 0.00063 0.00101 0.00055
S1 -0.00013 0.00028 -0.00080
S2 -0.00027 -0.00010 0.00032
Ge1 -0.00010 -0.00009 0.00062
Ge2 -0.00027 0.00025 -0.00031
Ge3 -0.00016 -0.00115 0.00038
Se1 0.00066 -0.00048 0.00064
Se2 -0.00137 -0.00246 0.00049

N15 moved by -0.00308 0.01468 0.00002; energy -53987.578980
C1 -0.00021 0.00014 0.00038
C2 0.00001 -0.00033 0.00009
C3 0.00006 -0.00004 0.00015
C4 -0.00040 0.00046 -0.00037
C5 0.00008 0.00083 0.00018
C6 -0.00097 -0.00039 0.00003
C7 0.00087 0.00016 -0.00010
C8 -0.00136 -0.00175 0.00026
C9 -0.00006 -0.00009 -0.00020
C10 0.00076 -0.00006 0.00128
N1 -0.00045 0.00071 0.00050
N2 -0.00087 -0.00090 -0.00087
N3 0.00020 0.00019 -0.00015
N4 -0.00007 -0.00004 0.00001
N5 -0.00254 0.00012 0.00117
N6 -0.00013 -0.00006 0.00001
N7 -0.00043 0.00137 0.00113
N8 0.00015 0.00022 -0.00006
N9 -0.07310 2.09535 -0.10203
N10 -0.00006 -0.00021 -0.00016
N11 0.00109 0.00008 -0.00007
N12 0.00007 0.00018 0.00015
N13 -0.00007 0.00068 -0.00023
N14 -0.00004 0.00018 0.00022
N15 0.07463 -2.09977 0.09951
N16 0.00012 -0.00001 -0.00008
N17 -0.00014 -0.00037 0.00020
N18 -0.00008 0.00005 0.00010
N19 0.00003 -0.00086 -0.00001
N20 -0.00006 0.00016 -0.00067
F1 0.00003 0.00021 0.00001
F2 -0.00010 -0.00059 -0.00020
F3 0.00007 0.00009 0.00009
F4 0.00009 -0.00035 -0.00009
F5 0.00042 -0.00102 -0.00012
F6 0.00014 0.00024 -0.00005
F7 -0.00012 -0.00021 0.00000
F8 0.00032 0.00008 0.00036
F9 0.00002 -0.00028 0.00002
F10 0.00023 0.00030 -0.00007
F11 0.00001 -0.00008 0.00006
F12 0.00013 -0.00019 -0.00081
F13 0.00023 0.00013 0.00017
F14 0.00002 0.00029 0.00024
F15 -0.00005 -0.00030 0.00010
F16 -0.00005 -0.00018 0.00014
F17 -0.00029 0.00002 -0.00019
F18 0.00143 0.00105 -0.00073
F19 -0.00010 0.00001 0.00021
F20 0.00039 -0.00061 0.00073
Si1 -0.00003 -0.00061 -0.00024
Si2 -0.00066 0.00187 -0.00053
Si3 0.00060 0.00091 0.00011
S1 -0.00005 0.00083 -0.00002
S2 -0.00029 -0.00017 0.00042
Ge1 -0.00011 0.00004 -0.00068
Ge2 -0.00029 0.00018 -0.00054
Ge3 -0.00153 0.00094 0.00086
Se1 0.00109 0.00111 0.00032
Se2 0.00144 0.00033 0.00001

N15 moved by 0.00308 -0.01468 -0.00002; energy -53987.577877
C1 -0.00017 0.00014 0.00044
C2 -0.00003 -0.00039 0.00008
C3 0.00008 -0.00004 0.00021
C4 -0.00030 0.00038 -0.00007
C5 -0.00006 -0.00081 -0.00011
C6 0.00034 0.00030 -0.00052
C7 0.00087 0.00014 -0.00010
C8 0.00107 0.00392 0.00140
C9 -0.00011 -0.00010 -0.00016
C10 0.00067 -0.00013 0.00200
N1 0.00002 -0.00065 -0.00064
N2 -0.00092 -0.00093 -0.00153
N3 0.00019 0.00019 -0.00014
N4 -0.00007 -0.00004 0.00001
N5 -0.00043 -0.00103 0.00058
N6 -0.00013 -0.00006 0.00001
N7 -0.00009 -0.00147 -0.00103
N8 0.00015 0.00022 -0.00005
N9 0.07026 -2.32504 0.11611
N10 -0.00005 -0.00021 -0.00016
N11 0.00202 0.00096 -0.00134
N12 0.00007 0.00018 0.00014
N13 -0.00008 0.00063 -0.00024
N14 -0.00005 0.00019 0.00022
N15 -0.07206 2.32973 -0.11485
N16 0.00014 -0.00004 -0.00002
N17 -0.00013 -0.00036 0.00019
N18 -0.00009 0.00000 -0.00013
N19 0.00003 -0.00082 -0.00001
N20 -0.00004 0.00019 -0.00114
F1 0.00010 0.00029 -0.00020
F2 -0.00011 0.00040 0.00074
F3 0.00004 0.00006 -0.00012
F4 0.00016 0.00031 -0.00010
F5 -0.00049 0.00071 -0.00017
F6 0.00013 0.00038 -0.00016
F7 -0.00007 -0.00025 -0.00016
F8 0.00015 0.00050 0.00009
F9 -0.00009 -0.00051 -0.00047
F10 0.00052 0.00039 -0.00065
F11 -0.00003 -0.00016 -0.00015
F12 -0.00064 -0.00012 0.00010
F13 0.00022 0.00018 -0.00005
F14 -0.00026 -0.00032 -0.00040
F15 -0.00008 -0.00035 -0.00009
F16 -0.00007 -0.00017 0.00003
F17 -0.00037 0.00019 -0.00062
F18 -0.00104 -0.00160 0.00039
F19 -0.00006 -0.00007 -0.00002
F20 0.00018 0.00081 -0.00054
Si1 -0.00007 -0.00110 0.00066
Si2 -0.00005 -0.00209 0.00001
Si3 0.00071 0.00116 0.00104
S1 0.00060 -0.00116 -0.00094
S2 -0.00027 -0.00001 0.00017
Ge1 0.00050 0.00067 0.00182
Ge2 -0.00025 0.00033 -0.00003
Ge3 0.00240 -0.00108 0.00001
Se1 -0.00089 -0.00221 0.00028
Se2 -0.00195 -0.00020 0.00038

N15 moved by -0.00025 -0.00010 0.01500; energy -53987.594702
C1 -0.00021 0.00016 0.00039
C2 -0.00002 -0.00039 0.00010
C3 0.00010 -0.00005 0.00020
C4 -0.00033 0.00042 -0.00019
C5 0.00013 -0.00009 0.00020
C6 0.00032 0.00030 0.00062
C7 0.00087 0.00015 -0.00010
C8 0.00010 0.00046 0.00156
C9 -0.00011 -0.00011 -0.00018
C10 0.00070 -0.00010 0.00176
N1 0.00036 0.00084 0.00011
N2 -0.00090 -0.00091 -0.00131
N3 0.00019 0.00019 -0.00014
N4 -0.00008 -0.00004 0.00001
N5 -0.00274 -0.00059 0.00147
N6 -0.00013 -0.00006 0.00001
N7 -0.00123 0.00147 0.00123
N8 0.00016 0.00022 -0.00006
N9 0.00289 -0.10697 0.00439
N10 -0.00006 -0.00021 -0.00017
N11 0.00165 0.00052 -0.00051
N12 0.00007 0.00019 0.00015
N13 -0.00008 0.00066 -0.00025
N14 -0.00004 0.00018 0.00022
N15 -0.00110 0.10627 -0.00911
N16 0.00009 -0.00008 -0.00011
N17 -0.00013 -0.00036 0.00019
N18 -0.00003 0.00006 0.00001
N19 0.00003 -0.00084 0.00000
N20 -0.00004 0.00017 -0.00097
F1 0.00007 0.00024 -0.00013
F2 -0.00028 0.00036 -0.00023
F3 0.00004 0.00010 -0.00006
F4 0.00020 0.00020 -0.00027
F5 -0.00008 -0.00015 0.00021
F6 0.00014 0.00026 -0.00015
F7 -0.00009 -0.00025 -0.00012
F8 0.00012 0.00029 0.00000
F9 0.00002 -0.00039 -0.00025
F10 0.00040 0.00021 -0.00038
F11 -0.00004 -0.00017 -0.00012
F12 0.00004 0.00056 0.00006
F13 0.00021 0.00013 0.00004
F14 -0.00041 -0.00064 0.00160
F15 -0.00007 -0.00033 -0.00002
F16 -0.00007 -0.00018 0.00006
F17 -0.00034 0.00006 -0.00043
F18 -0.00044 -0.00025 -0.00004
F19 -0.00007 -0.00004 0.00007
F20 0.00019 0.00017 -0.00018
Si1 -0.00003 -0.00071 0.00033
Si2 -0.00012 -0.00082 0.00120
Si3 0.00068 0.00103 0.00072
S1 0.00104 -0.00063 0.00006
S2 -0.00029 -0.00011 0.00017
Ge1 -0.00049 0.00090 -0.00015
Ge2 -0.00023 0.00036 -0.00016
Ge3 0.00040 -0.00043 -0.00139
Se1 -0.00019 -0.00056 -0.00042
Se2 -0.00074 -0.00057 0.00043

N15 moved by 0.00025 0.00010 -0.01500; energy -53987.594687
C1 -0.00018 0.00012 0.00042
C2 0.00000 -0.00033 0.00008
C3 0.00004 -0.00003 0.00016
C4 -0.00037 0.00043 -0.00026
C5 -0.00011 0.00009 -0.00013
C6 -0.00096 -0.00041 -0.00106
C7 0.00087 0.00014 -0.00009
C8 -0.00040 0.00176 0.00006
C9 -0.00006 -0.00008 -0.00018
C10 0.00073 -0.00008 0.00151
N1 -0.00077 -0.00077 -0.00027
N2 -0.00088 -0.00091 -0.00109
N3 0.00020 0.00019 -0.00014
N4 -0.00007 -0.00004 0.00001
N5 -0.00028 -0.00031 0.00029
N6 -0.00013 -0.00006 0.00001
N7 0.00069 -0.00157 -0.00115
N8 0.00015 0.00022 -0.00006
N9 -0.00388 0.13893 -0.00972
N10 -0.00006 -0.00020 -0.00016
N11 0.00147 0.00051 -0.00087
N12 0.00007 0.00017 0.00014
N13 -0.00007 0.00066 -0.00023
N14 -0.00005 0.00019 0.00022
N15 0.00189 -0.13796 0.01332
N16 0.00017 0.00002 0.00001
N17 -0.00014 -0.00037 0.00020
N18 -0.00013 0.00000 -0.00004
N19 0.00003 -0.00084 -0.00001
N20 -0.00007 0.00018 -0.00083
F1 0.00006 0.00027 -0.00006
F2 0.00006 -0.00055 0.00077
F3 0.00007 0.00006 0.00003
F4 0.00005 -0.00025 0.00007
F5 0.00002 -0.00016 -0.00050
F6 0.00013 0.00036 -0.00006
F7 -0.00010 -0.00022 -0.00005
F8 0.00035 0.00029 0.00045
F9 -0.00009 -0.00039 -0.00019
F10 0.00034 0.00048 -0.00034
F11 0.00002 -0.00006 0.00004
F12 -0.00053 -0.00085 -0.00078
F13 0.00024 0.00018 0.00009
F14 0.00020 0.00065 -0.00184
F15 -0.00006 -0.00032 0.00004
F16 -0.00005 -0.00016 0.00012
F17 -0.00032 0.00015 -0.00039
F18 0.00084 -0.00031 -0.00030
F19 -0.00008 -0.00003 0.00013
F20 0.00038 0.00001 0.00041
Si1 -0.00007 -0.00099 0.00008
Si2 -0.00059 0.00063 -0.00171
Si3 0.00063 0.00104 0.00042
S1 -0.00052 0.00031 -0.00106
S2 -0.00027 -0.00007 0.00042
Ge1 0.00090 -0.00020 0.00128
Ge2 -0.00031 0.00015 -0.00042
Ge3 0.00039 0.00018 0.00222
Se1 0.00040 -0.00055 0.00096
Se2 0.00025 0.00075 -0.00003

N16 moved by 0.01500 -0.00001 0.00000; energy -53987.586133
C1 -0.00019 0.00014 0.00041
C2 -0.00001 -0.00035 0.00008
C3 0.00007 -0.00004 0.00018
C4 -0.00035 0.00041 -0.00021
C5 -0.00008 -0.00006 0.00006
C6 -0.00014 0.00011 0.00021
C7 0.00087 0.00015 -0.00010
C8 0.00120 0.00184 0.00006
C9 -0.00009 -0.00010 -0.00018
C10 0.00070 -0.00010 0.00167
N1 -0.00020 0.00001 -0.00008
N2 -0.00094 -0.00082 -0.00125
N3 0.00020 0.00019 -0.00015
N4 -0.00009 -0.00003 0.00002
N5 -0.00149 -0.00046 0.00088
N6 -0.00010 -0.00008 0.00003
N7 -0.00026 -0.00008 0.00003
N8 0.00013 0.00024 -0.00006
N9 -0.00005 0.00117 -0.00021
N10 -0.00015 -0.00040 -0.00108
N11 0.00156 0.00052 -0.00070
N12 0.00034 0.00049 -0.00002
N13 -0.00007 0.00065 -0.00024
N14 -0.00003 0.00017 0.00021
N15 -0.00011 -0.00103 -0.00039
N16 -1.14426 -0.97845 -0.42306
N17 -0.00013 -0.00036 0.00020
N18 1.13989 0.98100 0.42582
N19 0.00003 -0.00084 0.00000
N20 -0.00004 0.00018 -0.00093
F1 0.00107 0.00070 0.00044
F2 -0.00009 -0.00010 0.00027
F3 -0.00024 0.00043 -0.00027
F4 0.00013 -0.00002 -0.00009
F5 -0.00013 -0.00013 -0.00018
F6 0.00274 -0.00081 -0.00089
F7 -0.00010 -0.00022 -0.00010
F8 0.00024 0.00029 0.00023
F9 -0.00002 -0.00009 -0.00044
F10 0.00048 -0.00064 -0.00042
F11 -0.00002 -0.00013 -0.00005
F12 -0.00029 -0.00015 -0.00029
F13 0.00050 0.00017 0.00012
F14 0.00157 -0.00221 -0.00063
F15 -0.00008 -0.00011 0.00003
F16 -0.00006 -0.00017 0.00005
F17 0.00011 0.00033 -0.00049
F18 -0.00054 -0.00091 0.00042
F19 -0.00033 0.00019 0.00030
F20 0.00028 0.00011 0.00010
Si1 -0.00286 -0.00115 -0.00004
Si2 -0.00036 -0.00012 -0.00027
Si3 0.00114 0.00012 0.00059
S1 0.00216 -0.00011 -0.00038
S2 -0.00028 -0.00009 0.00029
Ge1 -0.00124 0.00045 0.00093
Ge2 -0.00026 0.00023 -0.00022
Ge3 0.00052 -0.00007 0.00036
Se1 0.00008 0.00005 -0.00079
Se2 -0.00030 0.00007 0.00023

N16 moved by -0.01500 0.00001 0.00000; energy -53987.585837
C1 -0.00019 0.00014 0.00041
C2 -0.00001 -0.00036 0.00009
C3 0.00007 -0.00004 0.00018
C4 -0.00035 0.00043 -0.00022
C5 0.00013 0.00008 0.00000
C6 -0.00051 -0.00023 -0.00068
C7 0.00087 0.00015 -0.00010
C8 -0.00147 0.00044 0.00161
C9 -0.00010 -0.00010 -0.00018
C10 0.00073 -0.00009 0.00163
N1 -0.00020 0.00001 -0.00008
N2 -0.00085 -0.00101 -0.00117
N3 0.00020 0.00019 -0.00014
N4 -0.00006 -0.00005 0.00000
N5 -0.00150 -0.00046 0.00089
N6 -0.00015 -0.00004 -0.00001
N7 -0.00026 -0.00008 0.00003
N8 0.00017 0.00019 -0.00005
N9 -0.00004 0.00122 -0.00026
N10 0.00004 0.00000 0.00077
N11 0.00157 0.00053 -0.00071
N12 -0.00022 -0.00014 0.00030
N13 -0.00007 0.00065 -0.00024
N14 -0.00006 0.00020 0.00023
N15 -0.00009 -0.00101 -0.00031
N16 1.20288 1.06865 0.46202
N17 -0.00013 -0.00037 0.00019
N18 -1.19864 -1.07126 -0.46490
N19 0.00003 -0.00084 -0.00001
N20 -0.00007 0.00018 -0.00089
F1 -0.00095 -0.00018 -0.00064
F2 -0.00011 -0.00010 0.00027
F3 0.00037 -0.00031 0.00025
F4 0.00013 -0.00002 -0.00010
F5 0.00006 -0.00016 -0.00011
F6 -0.00238 0.00148 0.00067
F7 -0.00009 -0.00025 -0.00006
F8 0.00023 0.00029 0.00022
F9 -0.00006 -0.00070 -0.00001
F10 0.00028 0.00131 -0.00028
F11 -0.00001 -0.00012 -0.00004
F12 -0.00022 -0.00014 -0.00041
F13 -0.00004 0.00015 0.00000
F14 -0.00184 0.00225 0.00050
F15 -0.00004 -0.00053 -0.00002
F16 -0.00006 -0.00019 0.00012
F17 -0.00079 -0.00011 -0.00033
F18 0.00088 0.00031 -0.00074
F19 0.00015 -0.00025 -0.00011
F20 0.00028 0.00010 0.00010
Si1 0.00278 -0.00071 0.00042
Si2 -0.00034 -0.00012 -0.00025
Si3 0.00017 0.00197 0.00056
S1 -0.00154 -0.00019 -0.00060
S2 -0.00028 -0.00009 0.00030
Ge1 0.00173 0.00029 0.00020
Ge2 -0.00028 0.00028 -0.00034
Ge3 0.00033 -0.00022 0.00048
Se1 0.00014 -0.00117 0.00131
Se2 -0.00020 0.00015 0.00017

N16 moved by -0.00308 0.01468 0.00002; energy -53987.590975
C1 -0.00018 0.00014 0.00041
C2 -0.00001 -0.00036 0.00008
C3 0.00007 -0.00004 0.00018
C4 -0.00035 0.00042 -0.00022
C5 -0.00007 -0.00026 0.00007
C6 -0.00037 -0.00020 -0.00029
C7 0.00087 0.00015 -0.00010
C8 -0.00022 0.00188 0.00081
C9 -0.00009 -0.00010 -0.00018
C10 0.00072 -0.00010 0.00164
N1 -0.00020 0.00001 -0.00008
N2 -0.00087 -0.00091 -0.00117
N3 0.00020 0.00019 -0.00014
N4 -0.00008 -0.00003 0.00002
N5 -0.00150 -0.00046 0.00088
N6 -0.00009 -0.00006 0.00003
N7 -0.00026 -0.00008 0.00003
N8 0.00013 0.00022 -0.00007
N9 -0.00004 0.00115 -0.00028
N10 0.00002 -0.00051 -0.00054
N11 0.00156 0.00053 -0.00070
N12 0.00016 0.00038 0.00008
N13 -0.00007 0.00065 -0.00024
N14 -0.00004 0.00017 0.00022
N15 -0.00010 -0.00100 -0.00039
N16 -0.74170 -0.67535 -0.28620
N17 -0.00013 -0.00036 0.00020
N18 0.74318 0.67131 0.28529
N19 0.00003 -0.00084 -0.00001
N20 -0.00006 0.00018 -0.00091
F1 0.00015 0.00092 0.00030
F2 -0.00010 -0.00010 0.00026
F3 0.00008 -0.00010 0.00012
F4 0.00013 -0.00002 -0.00010
F5 -0.00014 -0.00001 -0.00021
F6 0.00005 0.00226 0.00102
F7 -0.00010 -0.00023 -0.00010
F8 0.00023 0.00029 0.00022
F9 -0.00021 -0.00073 -0.00013
F10 0.00033 0.00009 -0.00019
F11 -0.00002 -0.00012 -0.00005
F12 -0.00030 -0.00011 -0.00033
F13 0.00069 0.00046 0.00015
F14 -0.00130 0.00264 0.00113
F15 -0.00009 -0.00035 0.00002
F16 -0.00006 -0.00017 0.00006
F17 -0.00032 0.00060 -0.00058
F18 0.00001 -0.00056 0.00007
F19 -0.00012 -0.00003 0.00016
F20 0.00028 0.00011 0.00010
Si1 -0.00182 -0.00382 -0.00041
Si2 -0.00036 -0.00012 -0.00025
Si3 0.00066 0.00116 0.00045
S1 0.00011 -0.00036 -0.00027
S2 -0.00028 -0.00009 0.00029
Ge1 0.00149 0.00181 0.00033
Ge2 -0.00025 0.00024 -0.00024
Ge3 0.00062 -0.00038 0.00048
Se1 0.00048 -0.00005 -0.00098
Se2 -0.00035 0.00008 0.00023

N16 moved by 0.00308 -0.01468 -0.00002; energy -53987.591019
C1 -0.00020 0.00014 0.00041
C2 -0.00001 -0.00036 0.00009
C3 0.00007 -0.00004 0.00018
C4 -0.00034 0.00042 -0.00021
C5 0.00010 0.00026 0.00001
C6 -0.00028 0.00009 -0.00017
C7 0.00087 0.00015 -0.00010
C8 0.00000 0.00045 0.00084
C9 -0.00008 -0.00010 -0.00018
C10 0.00071 -0.00009 0.00165
N1 -0.00020 0.00002 -0.00009
N2 -0.00092 -0.00091 -0.00125
N3 0.00020 0.00019 -0.00014
N4 -0.00006 -0.00005 0.00001
N5 -0.00149 -0.00046 0.00089
N6 -0.00017 -0.00006 -0.00001
N7 -0.00026 -0.00008 0.00003
N8 0.00018 0.00022 -0.00004
N9 -0.00005 0.00123 -0.00019
N10 -0.00014 0.00010 0.00022
N11 0.00156 0.00052 -0.00071
N12 -0.00002 -0.00003 0.00022
N13 -0.00007 0.00066 -0.00024
N14 -0.00005 0.00020 0.00022
N15 -0.00010 -0.00103 -0.00031
N16 0.77923 0.67446 0.29793
N17 -0.00013 -0.00037 0.00019
N18 -0.78065 -0.67052 -0.29720
N19 0.00003 -0.00084 -0.00001
N20 -0.00005 0.00018 -0.00092
F1 0.00002 -0.00042 -0.00049
F2 -0.00011 -0.00009 0.00028
F3 0.00003 0.00027 -0.00016
F4 0.00012 -0.00002 -0.00010
F5 0.00008 -0.00029 -0.00006
F6 0.00031 -0.00173 -0.00129
F7 -0.00009 -0.00024 -0.00007
F8 0.00024 0.00029 0.00023
F9 0.00014 -0.00005 -0.00032
F10 0.00042 0.00056 -0.00054
F11 0.00000 -0.00012 -0.00004
F12 -0.00020 -0.00017 -0.00037
F13 -0.00025 -0.00016 -0.00003
F14 0.00105 -0.00258 -0.00122
F15 -0.00003 -0.00029 0.00000
F16 -0.00006 -0.00018 0.00011
F17 -0.00032 -0.00040 -0.00023
F18 0.00031 -0.00004 -0.00040
F19 -0.00006 -0.00002 0.00004
F20 0.00029 0.00010 0.00010
Si1 0.00164 0.00224 0.00084
Si2 -0.00034 -0.00012 -0.00027
Si3 0.00066 0.00088 0.00071
S1 0.00042 -0.00003 -0.00073
S2 -0.00028 -0.00009 0.00030
Ge1 -0.00114 -0.00104 0.00083
Ge2 -0.00028 0.00027 -0.00032
Ge3 0.00021 0.00012 0.00034
Se1 -0.00026 -0.00108 0.00153
Se2 -0.00014 0.00014 0.00016

N16 moved by -0.00025 -0.00010 0.01500; energy -53987.593585
C1 -0.00019 0.00013 0.00042
C2 -0.00001 -0.00035 0.00007
C3 0.00006 -0.00004 0.00018
C4 -0.00034 0.00042 -0.00021
C5 0.00004 0.00015 -0.00003
C6 -0.00028 -0.00035 -0.00003
C7 0.00088 0.00015 -0.00010
C8 -0.00189 0.00028 0.00184
C9 -0.00009 -0.00009 -0.00018
C10 0.00071 -0.00010 0.00165
N1 -0.00020 0.00001 -0.00008
N2 -0.00092 -0.00086 -0.00117
N3 0.00020 0.00019 -0.00014
N4 -0.00008 -0.00004 0.00001
N5 -0.00150 -0.00046 0.00088
N6 -0.00011 -0.00007 0.00000
N7 -0.00026 -0.00008 0.00002
N8 0.00014 0.00022 -0.00004
N9 0.00000 0.00115 -0.00037
N10 -0.00057 -0.00034 0.00185
N11 0.00156 0.00052 -0.00071
N12 -0.00007 0.00018 0.00054
N13 -0.00007 0.00065 -0.00024
N14 -0.00004 0.00018 0.00022
N15 -0.00007 -0.00104 -0.00041
N16 -0.41834 -0.37032 -0.17227
N17 -0.00013 -0.00037 0.00019
N18 0.42026 0.36990 0.16811
N19 0.00003 -0.00084 -0.00001
N20 -0.00006 0.00018 -0.00092
F1 -0.00045 0.00001 0.00032
F2 -0.00010 -0.00011 0.00024
F3 -0.00018 0.00028 -0.00006
F4 0.00013 -0.00002 -0.00011
F5 0.00002 -0.00020 -0.00022
F6 -0.00021 0.00111 0.00070
F7 -0.00009 -0.00022 -0.00011
F8 0.00023 0.00029 0.00021
F9 -0.00007 -0.00031 -0.00022
F10 0.00034 0.00022 -0.00034
F11 -0.00001 -0.00012 -0.00006
F12 -0.00026 -0.00015 -0.00037
F13 0.00039 0.00015 0.00030
F14 -0.00022 0.00081 -0.00013
F15 -0.00011 -0.00030 0.00005
F16 -0.00006 -0.00016 0.00006
F17 -0.00002 0.00040 -0.00004
F18 0.00176 0.00108 0.00047
F19 -0.00027 0.00002 0.00029
F20 0.00028 0.00010 0.00009
Si1 -0.00066 -0.00132 -0.00190
Si2 -0.00035 -0.00010 -0.00020
Si3 0.00111 0.00078 0.00026
S1 0.00070 -0.00016 -0.00085
S2 -0.00028 -0.00009 0.00030
Ge1 0.00019 0.00017 0.00072
Ge2 -0.00028 0.00021 -0.00022
Ge3 0.00037 -0.00016 0.00063
Se1 -0.00029 -0.00117 0.00094
Se2 -0.00025 -0.00002 0.00014

N16 moved by 0.00025 0.00010 -0.01500; energy -53987.593676
C1 -0.00018 0.00015 0.00040
C2 -0.00001 -0.00036 0.00010
C3 0.00008 -0.00004 0.00019
C4 -0.00035 0.00043 -0.00023
C5 -0.00002 -0.00018 0.00009
C6 -0.00034 0.00026 -0.00042
C7 0.00086 0.00015 -0.00010
C8 0.00163 0.00206 -0.00013
C9 -0.00010 -0.00010 -0.00018
C10 0.00072 -0.00009 0.00165
N1 -0.00019 0.00001 -0.00008
N2 -0.00086 -0.00097 -0.00124
N3 0.00020 0.00019 -0.00015
N4 -0.00007 -0.00005 0.00002
N5 -0.00150 -0.00046 0.00089
N6 -0.00014 -0.00005 0.00001
N7 -0.00027 -0.00008 0.00004
N8 0.00016 0.00022 -0.00007
N9 -0.00009 0.00123 -0.00010
N10 0.00049 -0.00005 -0.00229
N11 0.00157 0.00053 -0.00070
N12 0.00020 0.00016 -0.00027
N13 -0.00007 0.00065 -0.00024
N14 -0.00005 0.00019 0.00022
N15 -0.00013 -0.00099 -0.00029
N16 0.41257 0.36494 0.15402
N17 -0.00013 -0.00037 0.00020
N18 -0.41448 -0.36450 -0.15002
N19 0.00003 -0.00084 -0.00001
N20 -0.00005 0.00017 -0.00091
F1 0.00062 0.00053 -0.00050
F2 -0.00010 -0.00008 0.00030
F3 0.00031 -0.00015 0.00004
F4 0.00012 -0.00002 -0.00008
F5 -0.00009 -0.00009 -0.00006
F6 0.00053 -0.00048 -0.00091
F7 -0.00010 -0.00025 -0.00006
F8 0.00024 0.00030 0.00024
F9 0.00000 -0.00047 -0.00023
F10 0.00042 0.00043 -0.00039
F11 -0.00001 -0.00013 -0.00003
F12 -0.00025 -0.00013 -0.00033
F13 0.00006 0.00016 -0.00019
F14 0.00001 -0.00090 -0.00003
F15 0.00000 -0.00033 -0.00003
F16 -0.00006 -0.00019 0.00011
F17 -0.00063 -0.00019 -0.00078
F18 -0.00139 -0.00164 -0.00076
F19 0.00009 -0.00006 -0.00009
F20 0.00028 0.00011 0.00011
Si1 0.00047 -0.00044 0.00232
Si2 -0.00035 -0.00014 -0.00032
Si3 0.00018 0.00127 0.00089
S1 -0.00015 -0.00023 -0.00016
S2 -0.00028 -0.00009 0.00030
Ge1 0.00017 0.00063 0.00043
Ge2 -0.00026 0.00029 -0.00035
Ge3 0.00051 -0.00013 0.00021
Se1 0.00048 -0.00002 -0.00035
Se2 -0.00025 0.00024 0.00026

N17 moved by 0.01500 -0.00001 0.00000; energy -53987.590392
C1 -0.00028 0.00025 0.00026
C2 -0.00007 -0.00039 0.00030
C3 0.00048 -0.00019 0.00012
C4 -0.00019 0.00013 0.00020
C5 0.00001 -0.00002 0.00003
C6 -0.00031 -0.00004 -0.00024
C7 0.00088 0.00056 0.00004
C8 -0.00014 0.00115 0.00086
C9 -0.00017 -0.00038 -0.00032
C10 0.00109 0.00036 0.00210
N1 -0.00018 0.00002 -0.00008
N2 -0.00114 -0.00122 -0.00156
N3 0.57956 0.60998 -0.79873
N4 0.00152 -0.00040 0.00111
N5 -0.00149 -0.00047 0.00088
N6 0.00022 0.00026 -0.00032
N7 -0.00028 -0.00008 0.00004
N8 0.00057 -0.00159 -0.00049
N9 -0.00005 0.00119 -0.00024
N10 -0.00008 -0.00022 -0.00011
N11 0.00156 0.00054 -0.00071
N12 0.00010 0.00021 0.00010
N13 -0.00004 0.00033 -0.00029
N14 0.00091 0.00069 0.00019
N15 -0.00010 -0.00102 -0.00034
N16 0.00014 -0.00002 -0.00005
N17 -0.58489 -0.60904 0.79770
N18 -0.00009 0.00003 -0.00002
N19 0.00171 -0.00097 0.00076
N20 -0.00033 0.00069 -0.00122
F1 0.00001 0.00031 -0.00015
F2 0.00001 -0.00008 0.00004
F3 0.00003 -0.00020 0.00005
F4 -0.00005 0.00044 -0.00111
F5 -0.00003 -0.00015 -0.00017
F6 0.00011 0.00032 -0.00016
F7 0.00007 -0.00027 -0.00010
F8 0.00038 0.00059 -0.00002
F9 -0.00002 -0.00038 -0.00018
F10 0.00040 0.00036 -0.00038
F11 0.00004 0.00048 0.00023
F12 -0.00028 -0.00018 -0.00047
F13 0.00020 0.00017 -0.00005
F14 -0.00011 -0.00003 -0.00009
F15 -0.00031 -0.00104 0.00078
F16 0.00017 -0.00028 0.00038
F17 -0.00036 0.00013 -0.00047
F18 0.00018 -0.00029 -0.00017
F19 -0.00030 -0.00007 0.00015
F20 0.00021 0.00034 -0.00002
Si1 0.00006 -0.00094 0.00052
Si2 -0.00057 -0.00117 0.00108
Si3 0.00166 0.00223 0.00013
S1 0.00029 -0.00018 -0.00050
S2 -0.00041 -0.00002 0.00006
Ge1 0.00015 0.00035 0.00059
Ge2 -0.00071 -0.00024 -0.00094
Ge3 0.00043 -0.00008 0.00055
Se1 0.00010 -0.00058 0.00029
Se2 -0.00024 0.00011 0.00019

N17 moved by -0.01500 0.00001 0.00000; energy -53987.590381
C1 -0.00008 0.00003 0.00057
C2 0.00006 -0.00033 -0.00014
C3 -0.00036 0.00013 0.00026
C4 -0.00053 0.00072 -0.00065
C5 0.00003 0.00003 0.00003
C6 -0.00033 -0.00007 -0.00022
C7 0.00087 -0.00027 -0.00024
C8 -0.00011 0.00112 0.00079
C9 -0.00001 0.00020 -0.00004
C10 0.00035 -0.00056 0.00123
N1 -0.00022 0.00001 -0.00008
N2 -0.00065 -0.00062 -0.00087
N3 -0.58209 -0.58069 0.76053
N4 -0.00158 0.00034 -0.00102
N5 -0.00151 -0.00045 0.00089
N6 -0.00049 -0.00039 0.00036
N7 -0.00024 -0.00008 0.00002
N8 -0.00025 0.00206 0.00038
N9 -0.00004 0.00119 -0.00023
N10 -0.00003 -0.00019 -0.00021
N11 0.00157 0.00051 -0.00070
N12 0.00003 0.00014 0.00019
N13 -0.00011 0.00099 -0.00019
N14 -0.00103 -0.00035 0.00027
N15 -0.00010 -0.00101 -0.00035
N16 0.00013 -0.00003 -0.00006
N17 0.58760 0.57933 -0.75947
N18 -0.00008 0.00002 -0.00002
N19 -0.00174 -0.00070 -0.00081
N20 0.00023 -0.00032 -0.00061
F1 0.00013 0.00020 -0.00005
F2 -0.00021 -0.00012 0.00050
F3 0.00009 0.00033 -0.00008
F4 0.00030 -0.00047 0.00090
F5 -0.00004 -0.00014 -0.00011
F6 0.00015 0.00031 -0.00005
F7 -0.00025 -0.00022 -0.00008
F8 0.00009 -0.00001 0.00048
F9 -0.00004 -0.00040 -0.00027
F10 0.00035 0.00032 -0.00034
F11 -0.00006 -0.00071 -0.00032
F12 -0.00022 -0.00010 -0.00023
F13 0.00024 0.00013 0.00017
F14 -0.00013 -0.00003 -0.00006
F15 0.00016 0.00039 -0.00077
F16 -0.00027 -0.00009 -0.00021
F17 -0.00030 0.00007 -0.00035
F18 0.00017 -0.00030 -0.00015
F19 0.00012 0.00001 0.00004
F20 0.00036 -0.00013 0.00022
Si1 -0.00016 -0.00076 -0.00009
Si2 -0.00017 0.00090 -0.00159
Si3 -0.00033 -0.00015 0.00106
S1 0.00027 -0.00017 -0.00048
S2 -0.00014 -0.00015 0.00054
Ge1 0.00022 0.00039 0.00056
Ge2 0.00012 0.00076 0.00040
Ge3 0.00043 -0.00020 0.00028
Se1 0.00010 -0.00056 0.00028
Se2 -0.00025 0.00011 0.00021

N17 moved by -0.00308 0.01468 0.00002; energy -53987.592013
C1 -0.00018 0.00019 0.00026
C2 0.00020 -0.00057 0.00008
C3 0.00028 0.00025 0.00075
C4 -0.00116 0.00083 -0.00099
C5 0.00002 0.00000 0.00003
C6 -0.00032 -0.00005 -0.00023
C7 0.00074 0.00029 0.00003
C8 -0.00013 0.00115 0.00083
C9 -0.00017 -0.00008 0.00022
C10 0.00085 0.00102 0.00307
N1 -0.00019 0.00002 -0.00008
N2 -0.00104 -0.00138 -0.00130
N3 0.47024 0.46709 -0.62699
N4 -0.00037 -0.00016 -0.00072
N5 -0.00150 -0.00046 0.00088
N6 -0.00007 -0.00021 -0.00010
N7 -0.00028 -0.00008 0.00004
N8 -0.00112 0.00257 0.00114
N9 -0.00005 0.00119 -0.00024
N10 -0.00006 -0.00021 -0.00013
N11 0.00156 0.00053 -0.00071
N12 0.00007 0.00017 0.00007
N13 -0.00019 0.00057 -0.00013
N14 -0.00039 0.00021 0.00029
N15 -0.00010 -0.00102 -0.00035
N16 0.00014 -0.00002 -0.00005
N17 -0.46867 -0.47358 0.62535
N18 -0.00008 0.00002 -0.00002
N19 -0.00022 -0.00058 -0.00052
N20 0.00150 0.00289 -0.00084
F1 0.00000 0.00027 0.00003
F2 -0.00013 -0.00005 0.00024
F3 0.00003 0.00007 -0.00013
F4 -0.00004 0.00019 -0.00018
F5 -0.00003 -0.00014 -0.00014
F6 0.00010 0.00036 -0.00008
F7 -0.00009 -0.00038 -0.00012
F8 0.00014 0.00047 0.00023
F9 -0.00003 -0.00041 -0.00023
F10 0.00037 0.00033 -0.00035
F11 -0.00003 -0.00064 0.00013
F12 -0.00025 -0.00015 -0.00036
F13 0.00019 0.00015 0.00009
F14 -0.00012 -0.00003 -0.00007
F15 -0.00019 -0.00057 -0.00039
F16 -0.00023 -0.00062 0.00013
F17 -0.00034 0.00008 -0.00036
F18 0.00018 -0.00029 -0.00016
F19 -0.00003 -0.00014 -0.00001
F20 0.00025 0.00017 0.00011
Si1 0.00011 -0.00086 -0.00002
Si2 -0.00009 -0.00060 -0.00016
Si3 0.00063 0.00143 0.00128
S1 0.00028 -0.00018 -0.00049
S2 -0.00040 -0.00015 0.00041
Ge1 0.00019 0.00040 0.00056
Ge2 -0.00003 0.00132 -0.00054
Ge3 0.00043 -0.00013 0.00043
Se1 0.00010 -0.00058 0.00028
Se2 -0.00025 0.00011 0.00020

N17 moved by 0.00308 -0.01468 -0.00002; energy -53987.591947
C1 -0.00022 0.00009 0.00057
C2 -0.00022 -0.00015 0.00009
C3 -0.00013 -0.00034 -0.00041
C4 0.00045 0.00001 0.00052
C5 0.00002 0.00002 0.00003
C6 -0.00032 -0.00006 -0.00023
C7 0.00101 0.00000 -0.00022
C8 -0.00013 0.00113 0.00082
C9 -0.00001 -0.00014 -0.00061
C10 0.00055 -0.00132 0.00020
N1 -0.00021 0.00001 -0.00008
N2 -0.00073 -0.00041 -0.00113
N3 -0.45270 -0.47859 0.61048
N4 0.00022 0.00007 0.00075
N5 -0.00150 -0.00045 0.00089
N6 -0.00019 0.00007 0.00012
N7 -0.00025 -0.00008 0.00002
N8 0.00136 -0.00197 -0.00120
N9 -0.00005 0.00119 -0.00023
N10 -0.00005 -0.00019 -0.00020
N11 0.00157 0.00052 -0.00070
N12 0.00006 0.00018 0.00021
N13 0.00004 0.00075 -0.00035
N14 0.00032 0.00018 0.00014
N15 -0.00010 -0.00102 -0.00035
N16 0.00013 -0.00003 -0.00005
N17 0.45139 0.48480 -0.60869
N18 -0.00008 0.00003 -0.00002
N19 0.00025 -0.00112 0.00049
N20 -0.00166 -0.00264 -0.00096
F1 0.00014 0.00024 -0.00023
F2 -0.00008 -0.00014 0.00031
F3 0.00009 0.00008 0.00009
F4 0.00030 -0.00023 0.00001
F5 -0.00004 -0.00015 -0.00014
F6 0.00016 0.00028 -0.00014
F7 -0.00010 -0.00009 -0.00004
F8 0.00032 0.00011 0.00024
F9 -0.00003 -0.00038 -0.00023
F10 0.00038 0.00035 -0.00037
F11 0.00001 0.00037 -0.00022
F12 -0.00025 -0.00013 -0.00033
F13 0.00025 0.00016 0.00002
F14 -0.00012 -0.00003 -0.00008
F15 0.00007 -0.00006 0.00039
F16 0.00011 0.00024 0.00003
F17 -0.00033 0.00012 -0.00046
F18 0.00018 -0.00029 -0.00016
F19 -0.00014 0.00009 0.00019
F20 0.00032 0.00002 0.00010
Si1 -0.00020 -0.00084 0.00044
Si2 -0.00062 0.00037 -0.00041
Si3 0.00066 0.00059 -0.00007
S1 0.00028 -0.00017 -0.00050
S2 -0.00015 -0.00003 0.00019
Ge1 0.00018 0.00035 0.00059
Ge2 -0.00051 -0.00075 -0.00002
Ge3 0.00043 -0.00015 0.00040
Se1 0.00010 -0.00057 0.00029
Se2 -0.00024 0.00011 0.00020

N17 moved by -0.00025 -0.00010 0.01500; energy -53987.586749
C1 -0.00062 0.00014 0.00030
C2 0.00018 -0.00063 0.00025
C3 0.00006 0.00092 0.00098
C4 -0.00117 0.00121 -0.00186
C5 0.00003 0.00002 0.00003
C6 -0.00033 -0.00006 -0.00022
C7 0.00075 0.00021 0.00025
C8 -0.00011 0.00114 0.00080
C9 0.00033 -0.00011 -0.00009
C10 0.00044 -0.00096 0.00355
N1 -0.00020 0.00001 -0.00008
N2 -0.00099 -0.00097 -0.00206
N3 -0.76116 -0.77897 1.04195
N4 0.00144 0.00013 0.00149
N5 -0.00151 -0.00045 0.00089
N6 -0.00056 -0.00044 0.00050
N7 -0.00026 -0.00007 0.00003
N8 -0.00041 0.00230 0.00020
N9 -0.00004 0.00119 -0.00023
N10 -0.00003 -0.00016 -0.00017
N11 0.00157 0.00052 -0.00070
N12 0.00000 0.00003 0.00006
N13 0.00001 0.00090 -0.00033
N14 0.00013 -0.00009 -0.00006
N15 -0.00010 -0.00101 -0.00035
N16 0.00014 -0.00002 -0.00005
N17 0.76017 0.77595 -1.04579
N18 -0.00009 0.00002 -0.00002
N19 0.00018 -0.00143 0.00047
N20 0.00114 0.00154 -0.00061
F1 0.00008 0.00023 -0.00010
F2 -0.00002 -0.00003 0.00035
F3 0.00000 0.00005 -0.00012
F4 0.00036 0.00029 -0.00016
F5 -0.00004 -0.00014 -0.00013
F6 0.00012 0.00034 -0.00008
F7 -0.00005 -0.00032 -0.00013
F8 0.00045 0.00023 0.00063
F9 -0.00003 -0.00040 -0.00020
F10 0.00037 0.00034 -0.00034
F11 0.00013 -0.00042 -0.00006
F12 -0.00026 -0.00012 -0.00031
F13 0.00021 0.00014 0.00009
F14 -0.00012 -0.00003 -0.00007
F15 0.00002 -0.00079 0.00048
F16 0.00015 -0.00110 -0.00015
F17 -0.00032 0.00008 -0.00036
F18 0.00016 -0.00030 -0.00015
F19 -0.00009 -0.00010 -0.00001
F20 0.00038 0.00013 0.00016
Si1 -0.00003 -0.00083 0.00002
Si2 -0.00110 -0.00048 -0.00089
Si3 0.00097 0.00155 0.00123
S1 0.00028 -0.00017 -0.00049
S2 -0.00007 -0.00021 0.00056
Ge1 0.00020 0.00040 0.00051
Ge2 -0.00101 0.00149 -0.00024
Ge3 0.00044 -0.00016 0.00037
Se1 0.00010 -0.00057 0.00028
Se2 -0.00025 0.00012 0.00020

N17 moved by 0.00025 0.00010 -0.01500; energy -53987.586504
C1 0.00025 0.00014 0.00052
C2 -0.00019 -0.00008 -0.00009
C3 0.00006 -0.00098 -0.00061
C4 0.00050 -0.00038 0.00145
C5 0.00001 0.00000 0.00003
C6 -0.00031 -0.00005 -0.00024
C7 0.00097 0.00006 -0.00044
C8 -0.00014 0.00114 0.00085
C9 -0.00049 -0.00007 -0.00026
C10 0.00100 0.00079 -0.00036
N1 -0.00019 0.00002 -0.00008
N2 -0.00080 -0.00085 -0.00027
N3 0.82702 0.84679 -1.08853
N4 -0.00157 -0.00021 -0.00144
N5 -0.00149 -0.00046 0.00089
N6 0.00028 0.00032 -0.00047
N7 -0.00026 -0.00009 0.00003
N8 0.00072 -0.00184 -0.00033
N9 -0.00005 0.00120 -0.00024
N10 -0.00008 -0.00023 -0.00015
N11 0.00156 0.00053 -0.00072
N12 0.00012 0.00031 0.00023
N13 -0.00015 0.00042 -0.00015
N14 -0.00020 0.00046 0.00049
N15 -0.00010 -0.00102 -0.00034
N16 0.00013 -0.00003 -0.00005
N17 -0.82592 -0.84413 1.09245
N18 -0.00008 0.00003 -0.00002
N19 -0.00016 -0.00026 -0.00050
N20 -0.00130 -0.00120 -0.00119
F1 0.00006 0.00028 -0.00011
F2 -0.00018 -0.00018 0.00019
F3 0.00013 0.00008 0.00010
F4 -0.00011 -0.00036 0.00000
F5 -0.00003 -0.00015 -0.00015
F6 0.00014 0.00030 -0.00014
F7 -0.00014 -0.00013 -0.00003
F8 0.00001 0.00034 -0.00018
F9 -0.00003 -0.00038 -0.00026
F10 0.00039 0.00035 -0.00038
F11 -0.00016 0.00017 -0.00004
F12 -0.00025 -0.00016 -0.00038
F13 0.00022 0.00016 0.00003
F14 -0.00012 -0.00002 -0.00009
F15 -0.00012 0.00016 -0.00044
F16 -0.00027 0.00079 0.00032
F17 -0.00034 0.00012 -0.00045
F18 0.00019 -0.00029 -0.00017
F19 -0.00009 0.00006 0.00021
F20 0.00019 0.00007 0.00005
Si1 -0.00007 -0.00087 0.00041
Si2 0.00041 0.00029 0.00034
Si3 0.00031 0.00046 -0.00008
S1 0.00029 -0.00017 -0.00050
S2 -0.00048 0.00003 0.00004
Ge1 0.00017 0.00035 0.00064
Ge2 0.00050 -0.00102 -0.00030
Ge3 0.00042 -0.00012 0.00047
Se1 0.00011 -0.00057 0.00029
Se2 -0.00024 0.00011 0.00020

N18 moved by 0.01500 -0.00001 0.00000; energy -53987.585839
C1 -0.00018 0.00015 0.00040
C2 0.00000 -0.00037 0.00010
C3 0.00008 -0.00004 0.00019
C4 -0.00036 0.00044 -0.00025
C5 0.00022 0.00043 -0.00015
C6 -0.00049 -0.00019 -0.00057
C7 0.00086 0.00015 -0.00009
C8 -0.00093 -0.00033 0.00108
C9 -0.00010 -0.00010 -0.00018
C10 0.00073 -0.00008 0.00155
N1 -0.00020 0.00002 -0.00008
N2 -0.00090 -0.00099 -0.00115
N3 0.00020 0.00019 -0.00014
N4 -0.00006 -0.00005 0.00001
N5 -0.00150 -0.00046 0.00089
N6 -0.00014 -0.00005 -0.00002
N7 -0.00027 -0.00008 0.00003
N8 0.00015 0.00020 -0.00003
N9 -0.00004 0.00124 -0.00019
N10 0.00007 -0.00007 -0.00025
N11 0.00157 0.00053 -0.00071
N12 -0.00005 0.00006 -0.00020
N13 -0.00007 0.00065 -0.00024
N14 -0.00006 0.00019 0.00023
N15 -0.00009 -0.00101 -0.00029
N16 1.19870 1.06924 0.46387
N17 -0.00013 -0.00037 0.00019
N18 -1.20275 -1.07050 -0.46437
N19 0.00003 -0.00084 -0.00001
N20 -0.00006 0.00017 -0.00084
F1 -0.00081 0.00072 0.00058
F2 -0.00011 -0.00009 0.00030
F3 0.00017 -0.00009 0.00003
F4 0.00012 -0.00002 -0.00008
F5 -0.00009 -0.00010 -0.00018
F6 0.00228 0.00155 0.00098
F7 -0.00009 -0.00025 -0.00004
F8 0.00024 0.00029 0.00025
F9 0.00004 -0.00057 -0.00015
F10 0.00107 0.00079 -0.00005
F11 -0.00001 -0.00012 -0.00002
F12 -0.00023 -0.00014 -0.00038
F13 -0.00001 0.00057 0.00022
F14 -0.00119 0.00137 0.00019
F15 -0.00005 -0.00045 -0.00005
F16 -0.00005 -0.00020 0.00013
F17 -0.00070 0.00064 -0.00051
F18 0.00099 0.00040 -0.00024
F19 -0.00002 -0.00017 -0.00004
F20 0.00029 0.00010 0.00012
Si1 0.00273 -0.00338 -0.00099
Si2 -0.00035 -0.00012 -0.00034
Si3 0.00052 0.00162 0.00072
S1 0.00081 0.00016 -0.00061
S2 -0.00028 -0.00009 0.00030
Ge1 0.00066 -0.00036 0.00032
Ge2 -0.00028 0.00029 -0.00040
Ge3 0.00045 -0.00019 0.00042
Se1 -0.00009 -0.00040 0.00054
Se2 -0.00022 0.00015 0.00016

N18 moved by -0.01500 0.00001 0.00000; energy -53987.586133
C1 -0.00019 0.00013 0.00042
C2 -0.00002 -0.00035 0.00007
C3 0.00005 -0.00004 0.00018
C4 -0.00034 0.00041 -0.00018
C5 -0.00017 -0.00042 0.00022
C6 -0.00015 0.00007 0.00010
C7 0.00089 0.00015 -0.00010
C8 0.00064 0.00260 0.00058
C9 -0.00008 -0.00009 -0.00018
C10 0.00070 -0.00010 0.00174
N1 -0.00020 0.00001 -0.00008
N2 -0.00089 -0.00084 -0.00126
N3 0.00020 0.00019 -0.00014
N4 -0.00009 -0.00003 0.00002
N5 -0.00149 -0.00046 0.00088
N6 -0.00011 -0.00007 0.00004
N7 -0.00026 -0.00008 0.00003
N8 0.00015 0.00024 -0.00008
N9 -0.00006 0.00114 -0.00028
N10 -0.00018 -0.00034 -0.00006
N11 0.00156 0.00052 -0.00070
N12 0.00018 0.00030 0.00047
N13 -0.00007 0.00065 -0.00024
N14 -0.00003 0.00017 0.00021
N15 -0.00011 -0.00103 -0.00040
N16 -1.13983 -0.97902 -0.42491
N17 -0.00013 -0.00036 0.00020
N18 1.14415 0.98030 0.42531
N19 0.00003 -0.00084 -0.00001
N20 -0.00005 0.00019 -0.00098
F1 0.00096 -0.00018 -0.00076
F2 -0.00010 -0.00010 0.00024
F3 -0.00006 0.00022 -0.00006
F4 0.00013 -0.00002 -0.00011
F5 0.00002 -0.00019 -0.00011
F6 -0.00215 -0.00089 -0.00120
F7 -0.00010 -0.00022 -0.00012
F8 0.00023 0.00029 0.00020
F9 -0.00012 -0.00023 -0.00030
F10 -0.00029 -0.00015 -0.00063
F11 -0.00002 -0.00012 -0.00007
F12 -0.00028 -0.00014 -0.00031
F13 0.00048 -0.00024 -0.00010
F14 0.00093 -0.00140 -0.00033
F15 -0.00007 -0.00019 0.00006
F16 -0.00006 -0.00015 0.00004
F17 0.00003 -0.00041 -0.00031
F18 -0.00064 -0.00098 -0.00008
F19 -0.00016 0.00012 0.00023
F20 0.00028 0.00010 0.00008
Si1 -0.00294 0.00151 0.00135
Si2 -0.00036 -0.00012 -0.00018
Si3 0.00078 0.00046 0.00044
S1 -0.00025 -0.00050 -0.00037
S2 -0.00028 -0.00008 0.00029
Ge1 -0.00021 0.00116 0.00080
Ge2 -0.00026 0.00022 -0.00017
Ge3 0.00041 -0.00010 0.00042
Se1 0.00030 -0.00072 -0.00003
Se2 -0.00028 0.00007 0.00023

N18 moved by -0.00308 0.01468 0.00002; energy -53987.591026
C1 -0.00019 0.00014 0.00041
C2 -0.00001 -0.00036 0.00009
C3 0.00007 -0.00004 0.00018
C4 -0.00035 0.00043 -0.00022
C5 0.00027 0.00044 0.00007
C6 -0.00053 -0.00023 -0.00023
C7 0.00087 0.00015 -0.00010
C8 -0.00013 0.00059 0.00061
C9 -0.00009 -0.00010 -0.00018
C10 0.00072 -0.00009 0.00161
N1 -0.00020 0.00002 -0.00009
N2 -0.00090 -0.00091 -0.00117
N3 0.00020 0.00019 -0.00014
N4 -0.00007 -0.00004 0.00001
N5 -0.00150 -0.00046 0.00089
N6 -0.00016 -0.00006 0.00000
N7 -0.00026 -0.00008 0.00003
N8 0.00018 0.00022 -0.00004
N9 -0.00005 0.00120 -0.00020
N10 -0.00005 -0.00004 0.00003
N11 0.00157 0.00052 -0.00072
N12 -0.00001 -0.00011 0.00028
N13 -0.00007 0.00065 -0.00024
N14 -0.00005 0.00019 0.00022
N15 -0.00010 -0.00100 -0.00033
N16 0.78268 0.67093 0.29717
N17 -0.00013 -0.00037 0.00019
N18 -0.78104 -0.67383 -0.29679
N19 0.00003 -0.00084 -0.00001
N20 -0.00006 0.00017 -0.00089
F1 0.00109 0.00023 0.00073
F2 -0.00011 -0.00010 0.00028
F3 0.00017 0.00021 -0.00001
F4 0.00012 -0.00002 -0.00009
F5 0.00008 -0.00027 0.00001
F6 -0.00105 -0.00170 -0.00090
F7 -0.00009 -0.00023 -0.00006
F8 0.00023 0.00029 0.00023
F9 0.00006 -0.00034 -0.00047
F10 -0.00037 0.00133 -0.00100
F11 -0.00001 -0.00011 -0.00004
F12 -0.00017 -0.00019 -0.00038
F13 0.00016 -0.00041 -0.00014
F14 0.00039 -0.00056 -0.00033
F15 -0.00004 -0.00032 0.00002
F16 -0.00006 -0.00017 0.00010
F17 0.00040 -0.00003 -0.00020
F18 0.00053 0.00005 -0.00019
F19 -0.00011 -0.00005 0.00011
F20 0.00028 0.00010 0.00010
Si1 -0.00088 0.00308 0.00065
Si2 -0.00034 -0.00012 -0.00027
Si3 0.00059 0.00096 0.00049
S1 -0.00055 0.00040 -0.00010
S2 -0.00028 -0.00009 0.00030
Ge1 -0.00081 0.00005 0.00114
Ge2 -0.00028 0.00024 -0.00031
Ge3 0.00006 0.00024 0.00017
Se1 0.00049 0.00011 -0.00050
Se2 -0.00013 0.00015 0.00021

N18 moved by 0.00308 -0.01468 -0.00002; energy -53987.590983
C1 -0.00020 0.00014 0.00041
C2 -0.00001 -0.00036 0.00008
C3 0.00007 -0.00004 0.00018
C4 -0.00035 0.00042 -0.00021
C5 -0.00023 -0.00042 0.00000
C6 -0.00012 0.00012 -0.00023
C7 0.00087 0.00015 -0.00010
C8 -0.00010 0.00172 0.00102
C9 -0.00008 -0.00010 -0.00018
C10 0.00071 -0.00010 0.00168
N1 -0.00020 0.00001 -0.00008
N2 -0.00089 -0.00092 -0.00125
N3 0.00020 0.00019 -0.00014
N4 -0.00008 -0.00004 0.00002
N5 -0.00149 -0.00046 0.00087
N6 -0.00010 -0.00005 0.00002
N7 -0.00025 -0.00007 0.00002
N8 0.00013 0.00022 -0.00007
N9 -0.00004 0.00118 -0.00027
N10 -0.00007 -0.00037 -0.00035
N11 0.00155 0.00052 -0.00070
N12 0.00015 0.00047 0.00001
N13 -0.00008 0.00066 -0.00024
N14 -0.00004 0.00018 0.00021
N15 -0.00010 -0.00103 -0.00037
N16 -0.74509 -0.67173 -0.28538
N17 -0.00013 -0.00036 0.00020
N18 0.74359 0.67472 0.28486
N19 0.00003 -0.00085 0.00000
N20 -0.00005 0.00018 -0.00094
F1 -0.00092 0.00030 -0.00092
F2 -0.00010 -0.00009 0.00027
F3 -0.00007 -0.00003 -0.00005
F4 0.00013 -0.00002 -0.00010
F5 -0.00014 -0.00003 -0.00029
F6 0.00140 0.00226 0.00068
F7 -0.00010 -0.00024 -0.00010
F8 0.00024 0.00029 0.00022
F9 -0.00013 -0.00044 0.00002
F10 0.00116 -0.00071 0.00030
F11 -0.00001 -0.00013 -0.00005
F12 -0.00033 -0.00009 -0.00031
F13 0.00029 0.00071 0.00026
F14 -0.00059 0.00047 0.00017
F15 -0.00008 -0.00032 -0.00001
F16 -0.00006 -0.00017 0.00007
F17 -0.00106 0.00023 -0.00061
F18 -0.00020 -0.00064 -0.00013
F19 -0.00006 0.00000 0.00009
F20 0.00029 0.00010 0.00010
Si1 0.00062 -0.00475 -0.00024
Si2 -0.00036 -0.00012 -0.00025
Si3 0.00074 0.00106 0.00067
S1 0.00107 -0.00077 -0.00088
S2 -0.00028 -0.00008 0.00029
Ge1 0.00114 0.00069 0.00002
Ge2 -0.00026 0.00026 -0.00025
Ge3 0.00078 -0.00051 0.00066
Se1 -0.00028 -0.00123 0.00105
Se2 -0.00036 0.00007 0.00018

N18 moved by -0.00025 -0.00010 0.01500; energy -53987.593648
C1 -0.00018 0.00015 0.00040
C2 -0.00001 -0.00037 0.00010
C3 0.00008 -0.00004 0.00019
C4 -0.00035 0.00042 -0.00023
C5 -0.00028 -0.00044 -0.00002
C6 0.00004 0.00071 -0.00013
C7 0.00086 0.00015 -0.00010
C8 0.00079 0.00208 0.00035
C9 -0.00010 -0.00010 -0.00018
C10 0.00072 -0.00009 0.00165
N1 -0.00019 0.00000 -0.00008
N2 -0.00087 -0.00093 -0.00126
N3 0.00020 0.00019 -0.00015
N4 -0.00007 -0.00005 0.00001
N5 -0.00149 -0.00046 0.00088
N6 -0.00011 -0.00007 -0.00003
N7 -0.00027 -0.00009 0.00005
N8 0.00012 0.00023 -0.00007
N9 -0.00003 0.00110 -0.00027
N10 -0.00018 0.00009 0.00107
N11 0.00156 0.00053 -0.00071
N12 -0.00065 -0.00033 0.00127
N13 -0.00007 0.00065 -0.00024
N14 -0.00005 0.00019 0.00022
N15 -0.00013 -0.00091 -0.00032
N16 0.41553 0.36475 0.14998
N17 -0.00013 -0.00036 0.00019
N18 -0.41488 -0.36407 -0.15773
N19 0.00003 -0.00084 -0.00001
N20 -0.00005 0.00017 -0.00091
F1 0.00198 0.00197 0.00086
F2 -0.00010 -0.00007 0.00029
F3 0.00011 0.00006 -0.00006
F4 0.00013 -0.00002 -0.00008
F5 -0.00019 0.00002 -0.00021
F6 0.00050 -0.00001 -0.00080
F7 -0.00010 -0.00024 -0.00008
F8 0.00024 0.00030 0.00024
F9 0.00004 -0.00040 -0.00025
F10 0.00066 0.00041 -0.00022
F11 -0.00001 -0.00013 -0.00003
F12 -0.00034 -0.00004 -0.00023
F13 0.00039 0.00016 -0.00021
F14 -0.00009 -0.00019 0.00007
F15 -0.00003 -0.00026 -0.00003
F16 -0.00006 -0.00019 0.00010
F17 -0.00070 -0.00018 -0.00098
F18 -0.00048 -0.00090 0.00002
F19 0.00005 0.00008 -0.00006
F20 0.00029 0.00011 0.00010
Si1 -0.00103 -0.00107 0.00308
Si2 -0.00036 -0.00017 -0.00032
Si3 0.00041 0.00089 0.00090
S1 -0.00026 0.00005 -0.00021
S2 -0.00028 -0.00009 0.00029
Ge1 -0.00036 0.00044 0.00063
Ge2 -0.00026 0.00030 -0.00034
Ge3 0.00092 -0.00052 0.00041
Se1 -0.00062 -0.00278 0.00299
Se2 -0.00025 0.00021 0.00018

N18 moved by 0.00025 0.00010 -0.01500; energy -53987.593559
C1 -0.00019 0.00013 0.00042
C2 -0.00001 -0.00035 0.00007
C3 0.00006 -0.00004 0.00018
C4 -0.00034 0.00042 -0.00021
C5 0.00029 0.00040 0.00008
C6 -0.00065 -0.00076 -0.00032
C7 0.00088 0.00015 -0.00010
C8 -0.00102 0.00028 0.00132
C9 -0.00009 -0.00009 -0.00018
C10 0.00071 -0.00010 0.00164
N1 -0.00021 0.00002 -0.00009
N2 -0.00092 -0.00090 -0.00115
N3 0.00020 0.00020 -0.00014
N4 -0.00007 -0.00003 0.00002
N5 -0.00150 -0.00045 0.00089
N6 -0.00014 -0.00005 0.00004
N7 -0.00025 -0.00007 0.00001
N8 0.00018 0.00021 -0.00004
N9 -0.00006 0.00128 -0.00020
N10 0.00009 -0.00049 -0.00147
N11 0.00157 0.00052 -0.00071
N12 0.00081 0.00069 -0.00104
N13 -0.00007 0.00065 -0.00024
N14 -0.00004 0.00018 0.00022
N15 -0.00008 -0.00113 -0.00037
N16 -0.42114 -0.37008 -0.16818
N17 -0.00013 -0.00037 0.00020
N18 0.42059 0.36955 0.17579
N19 0.00003 -0.00084 -0.00001
N20 -0.00006 0.00018 -0.00091
F1 -0.00186 -0.00149 -0.00105
F2 -0.00010 -0.00012 0.00025
F3 0.00001 0.00008 0.00003
F4 0.00013 -0.00003 -0.00011
F5 0.00011 -0.00031 -0.00007
F6 -0.00016 0.00067 0.00061
F7 -0.00009 -0.00022 -0.00009
F8 0.00023 0.00028 0.00021
F9 -0.00012 -0.00038 -0.00021
F10 0.00010 0.00026 -0.00051
F11 -0.00001 -0.00011 -0.00006
F12 -0.00017 -0.00024 -0.00046
F13 0.00006 0.00016 0.00033
F14 -0.00013 0.00012 -0.00022
F15 -0.00008 -0.00037 0.00004
F16 -0.00006 -0.00016 0.00007
F17 0.00006 0.00041 0.00016
F18 0.00080 0.00029 -0.00034
F19 -0.00023 -0.00012 0.00026
F20 0.00028 0.00009 0.00010
Si1 0.00079 -0.00075 -0.00272
Si2 -0.00035 -0.00007 -0.00020
Si3 0.00088 0.00115 0.00025
S1 0.00083 -0.00042 -0.00079
S2 -0.00027 -0.00009 0.00030
Ge1 0.00072 0.00032 0.00056
Ge2 -0.00028 0.00021 -0.00023
Ge3 -0.00004 0.00022 0.00043
Se1 0.00081 0.00154 -0.00232
Se2 -0.00024 0.00001 0.00022

N19 moved by 0.01500 -0.00001 0.00000; energy -53987.594714
C1 -0.00022 0.00114 0.00060
C2 0.00024 -0.00021 0.00048
C3 -0.00011 -0.00001 0.00025
C4 -0.00021 0.00046 -0.00054
C5 0.00002 0.00000 0.00003
C6 -0.00032 -0.00005 -0.00024
C7 0.00059 -0.00036 -0.00040
C8 -0.00014 0.00114 0.00084
C9 -0.00036 -0.00026 -0.00035
C10 0.00067 -0.00007 0.00169
N1 -0.00020 0.00002 -0.00008
N2 -0.00090 -0.00090 -0.00123
N3 0.00313 -0.00052 0.00034
N4 -0.00020 0.00045 -0.00017
N5 -0.00148 -0.00046 0.00089
N6 -0.00011 -0.00009 0.00003
N7 -0.00027 -0.00008 0.00003
N8 0.00031 0.00040 0.00026
N9 -0.00005 0.00119 -0.00024
N10 -0.00006 -0.00020 -0.00017
N11 0.00154 0.00054 -0.00072
N12 0.00007 0.00017 0.00015
N13 0.00449 -0.06763 0.02068
N14 0.00014 0.00002 -0.00020
N15 -0.00010 -0.00102 -0.00035
N16 0.00013 -0.00002 -0.00005
N17 0.00165 -0.00026 0.00042
N18 -0.00008 0.00002 -0.00002
N19 -0.00981 0.06770 -0.01988
N20 -0.00004 0.00015 -0.00099
F1 0.00006 0.00025 -0.00011
F2 -0.00022 -0.00016 0.00011
F3 0.00006 0.00007 -0.00002
F4 0.00042 0.00010 -0.00068
F5 -0.00003 -0.00015 -0.00014
F6 0.00013 0.00031 -0.00011
F7 -0.00020 -0.00020 -0.00018
F8 -0.00078 0.00025 -0.00049
F9 -0.00003 -0.00039 -0.00024
F10 0.00038 0.00034 -0.00037
F11 -0.00122 -0.00078 -0.00060
F12 -0.00025 -0.00014 -0.00033
F13 0.00021 0.00014 0.00003
F14 -0.00012 -0.00003 -0.00008
F15 -0.00004 -0.00031 0.00001
F16 -0.00062 0.00025 0.00024
F17 -0.00034 0.00010 -0.00042
F18 0.00018 -0.00029 -0.00017
F19 -0.00010 -0.00002 0.00009
F20 -0.00006 0.00017 0.00010
Si1 -0.00002 -0.00083 0.00026
Si2 0.00137 0.00014 -0.00004
Si3 0.00065 0.00103 0.00058
S1 0.00029 -0.00017 -0.00050
S2 0.00023 -0.00038 0.00022
Ge1 0.00018 0.00037 0.00060
Ge2 0.00128 -0.00028 0.00029
Ge3 0.00042 -0.00013 0.00041
Se1 0.00011 -0.00057 0.00029
Se2 -0.00024 0.00011 0.00020

N19 moved by -0.01500 0.00001 0.00000; energy -53987.594725
C1 -0.00018 -0.00086 0.00022
C2 -0.00026 -0.00050 -0.00029
C3 0.00024 -0.00006 0.00012
C4 -0.00047 0.00038 0.00009
C5 0.00002 0.00001 0.00003
C6 -0.00032 -0.00006 -0.00023
C7 0.00117 0.00063 0.00020
C8 -0.00012 0.00114 0.00081
C9 0.00018 0.00007 -0.00001
C10 0.00076 -0.00013 0.00163
N1 -0.00021 0.00001 -0.00009
N2 -0.00089 -0.00093 -0.00120
N3 -0.00283 0.00089 -0.00058
N4 0.00005 -0.00052 0.00021
N5 -0.00151 -0.00045 0.00088
N6 -0.00015 -0.00003 -0.00001
N7 -0.00025 -0.00007 0.00003
N8 0.00001 0.00005 -0.00036
N9 -0.00004 0.00118 -0.00023
N10 -0.00006 -0.00021 -0.00016
N11 0.00158 0.00051 -0.00069
N12 0.00007 0.00018 0.00014
N13 -0.00234 0.03976 -0.01246
N14 -0.00021 0.00036 0.00061
N15 -0.00010 -0.00101 -0.00035
N16 0.00013 -0.00003 -0.00005
N17 -0.00180 -0.00050 0.00002
N18 -0.00008 0.00003 -0.00002
N19 0.00748 -0.04022 0.01112
N20 -0.00007 0.00019 -0.00084
F1 0.00007 0.00026 -0.00009
F2 0.00001 -0.00002 0.00043
F3 0.00005 0.00007 -0.00001
F4 -0.00012 -0.00012 0.00043
F5 -0.00004 -0.00014 -0.00014
F6 0.00013 0.00032 -0.00010
F7 0.00001 -0.00026 0.00002
F8 0.00125 0.00036 0.00093
F9 -0.00004 -0.00040 -0.00021
F10 0.00037 0.00034 -0.00035
F11 0.00121 0.00056 0.00051
F12 -0.00025 -0.00014 -0.00037
F13 0.00023 0.00017 0.00009
F14 -0.00012 -0.00003 -0.00007
F15 -0.00009 -0.00033 0.00001
F16 0.00049 -0.00056 -0.00007
F17 -0.00033 0.00011 -0.00040
F18 0.00017 -0.00029 -0.00016
F19 -0.00007 -0.00004 0.00010
F20 0.00063 0.00005 0.00010
Si1 -0.00007 -0.00088 0.00017
Si2 -0.00208 -0.00043 -0.00045
Si3 0.00066 0.00105 0.00059
S1 0.00028 -0.00017 -0.00049
S2 -0.00078 0.00024 0.00038
Ge1 0.00019 0.00038 0.00055
Ge2 -0.00183 0.00075 -0.00083
Ge3 0.00043 -0.00014 0.00042
Se1 0.00010 -0.00057 0.00028
Se2 -0.00025 0.00011 0.00019

N19 moved by -0.00308 0.01468 0.00002; energy -53987.579360
C1 -0.00045 0.00072 0.00097
C2 0.00012 -0.00038 0.00030
C3 -0.00006 -0.00020 0.00016
C4 -0.00006 0.00016 -0.00053
C5 0.00002 0.00002 0.00003
C6 -0.00032 -0.00006 -0.00024
C7 0.00112 0.00017 0.00046
C8 -0.00015 0.00112 0.00085
C9 -0.00005 -0.00016 -0.00020
C10 0.00081 0.00018 0.00039
N1 -0.00020 0.00001 -0.00010
N2 -0.00083 -0.00111 -0.00035
N3 -0.00019 0.00022 -0.00005
N4 0.00033 -0.00038 -0.00044
N5 -0.00152 -0.00045 0.00093
N6 0.00007 0.00005 0.00008
N7 -0.00025 -0.00009 0.00002
N8 -0.00008 0.00007 0.00000
N9 -0.00005 0.00121 -0.00023
N10 -0.00004 -0.00021 -0.00013
N11 0.00159 0.00052 -0.00073
N12 0.00004 0.00020 0.00013
N13 -0.04963 2.12209 -0.64154
N14 -0.00023 0.00076 -0.00019
N15 -0.00010 -0.00103 -0.00035
N16 0.00013 -0.00003 -0.00005
N17 -0.00061 -0.00016 -0.00041
N18 -0.00008 0.00003 -0.00002
N19 0.05103 -2.12440 0.64046
N20 -0.00021 0.00032 -0.00021
F1 0.00009 0.00032 -0.00016
F2 -0.00019 -0.00035 0.00044
F3 0.00011 -0.00003 0.00006
F4 -0.00075 -0.00075 0.00089
F5 -0.00002 -0.00016 -0.00013
F6 0.00014 0.00034 -0.00013
F7 -0.00006 -0.00044 0.00005
F8 -0.00057 -0.00048 -0.00014
F9 -0.00003 -0.00039 -0.00022
F10 0.00038 0.00035 -0.00037
F11 0.00100 0.00004 0.00069
F12 -0.00024 -0.00014 -0.00027
F13 0.00025 0.00020 0.00008
F14 -0.00012 -0.00003 -0.00008
F15 -0.00004 -0.00029 0.00006
F16 0.00006 -0.00083 0.00052
F17 -0.00033 0.00013 -0.00043
F18 0.00019 -0.00028 -0.00018
F19 -0.00009 -0.00003 0.00019
F20 0.00046 -0.00027 0.00003
Si1 -0.00013 -0.00101 0.00030
Si2 -0.00037 0.00201 -0.00076
Si3 0.00047 0.00112 0.00016
S1 0.00029 -0.00017 -0.00049
S2 -0.00046 0.00108 0.00082
Ge1 0.00018 0.00036 0.00059
Ge2 -0.00060 0.00119 -0.00133
Ge3 0.00042 -0.00016 0.00031
Se1 0.00010 -0.00056 0.00029
Se2 -0.00024 0.00011 0.00020

N19 moved by 0.00308 -0.01468 -0.00002; energy -53987.580340
C1 0.00004 -0.00047 -0.00013
C2 -0.00013 -0.00035 -0.00015
C3 0.00020 0.00013 0.00021
C4 -0.00064 0.00066 0.00013
C5 0.00003 -0.00001 0.00003
C6 -0.00033 -0.00004 -0.00023
C7 0.00065 0.00012 -0.00066
C8 -0.00011 0.00115 0.00080
C9 -0.00015 -0.00004 -0.00016
C10 0.00062 -0.00037 0.00298
N1 -0.00019 0.00002 -0.00006
N2 -0.00096 -0.00072 -0.00211
N3 0.00058 0.00019 -0.00025
N4 -0.00048 0.00030 0.00047
N5 -0.00148 -0.00046 0.00085
N6 -0.00032 -0.00018 -0.00006
N7 -0.00028 -0.00007 0.00004
N8 0.00037 0.00036 -0.00012
N9 -0.00004 0.00118 -0.00024
N10 -0.00006 -0.00019 -0.00019
N11 0.00154 0.00053 -0.00069
N12 0.00009 0.00015 0.00016
N13 0.05481 -1.92427 0.56572
N14 0.00014 -0.00039 0.00063
N15 -0.00010 -0.00100 -0.00035
N16 0.00014 -0.00002 -0.00005
N17 0.00036 -0.00059 0.00082
N18 -0.00008 0.00002 -0.00002
N19 -0.05631 1.92629 -0.56514
N20 0.00009 0.00003 -0.00167
F1 0.00004 0.00019 -0.00004
F2 -0.00001 0.00016 0.00010
F3 0.00001 0.00016 -0.00009
F4 0.00102 0.00071 -0.00108
F5 -0.00004 -0.00013 -0.00015
F6 0.00012 0.00030 -0.00008
F7 -0.00012 -0.00003 -0.00023
F8 0.00106 0.00107 0.00060
F9 -0.00004 -0.00040 -0.00023
F10 0.00037 0.00033 -0.00035
F11 -0.00102 -0.00027 -0.00077
F12 -0.00027 -0.00014 -0.00043
F13 0.00019 0.00011 0.00003
F14 -0.00012 -0.00003 -0.00007
F15 -0.00008 -0.00035 -0.00006
F16 -0.00014 0.00046 -0.00037
F17 -0.00034 0.00007 -0.00038
F18 0.00016 -0.00031 -0.00015
F19 -0.00009 -0.00003 0.00000
F20 0.00011 0.00049 0.00017
Si1 0.00004 -0.00070 0.00011
Si2 -0.00038 -0.00228 0.00025
Si3 0.00084 0.00097 0.00102
S1 0.00028 -0.00018 -0.00049
S2 -0.00008 -0.00120 -0.00021
Ge1 0.00019 0.00039 0.00056
Ge2 0.00002 -0.00068 0.00078
Ge3 0.00044 -0.00011 0.00052
Se1 0.00010 -0.00058 0.00028
Se2 -0.00026 0.00011 0.00020

N19 moved by -0.00025 -0.00010 0.01500; energy -53987.593254
C1 -0.00084 0.00039 0.00137
C2 0.00022 -0.00084 0.00021
C3 0.00034 -0.00008 0.00017
C4 -0.00050 0.00006 -0.00008
C5 0.00005 -0.00002 0.00002
C6 -0.00034 -0.00004 -0.00022
C7 0.00141 -0.00008 0.00039
C8 -0.00012 0.00114 0.00081
C9 -0.00058 -0.00027 -0.00026
C10 0.00050 0.00001 0.00364
N1 -0.00017 0.00003 -0.00008
N2 -0.00093 -0.00097 -0.00262
N3 -0.00008 0.00014 -0.00030
N4 0.00024 -0.00118 0.00082
N5 -0.00151 -0.00050 0.00090
N6 -0.00018 -0.00014 0.00015
N7 -0.00031 -0.00009 0.00004
N8 0.00066 0.00061 0.00068
N9 -0.00005 0.00119 -0.00025
N10 -0.00002 -0.00019 -0.00017
N11 0.00159 0.00058 -0.00070
N12 0.00004 0.00015 0.00014
N13 0.01640 -0.62475 0.19569
N14 -0.00092 -0.00023 0.00224
N15 -0.00010 -0.00102 -0.00034
N16 0.00014 -0.00002 -0.00005
N17 0.00063 -0.00073 0.00069
N18 -0.00009 0.00002 -0.00002
N19 -0.01539 0.62401 -0.20330
N20 0.00012 -0.00023 -0.00194
F1 0.00008 0.00026 -0.00005
F2 -0.00009 -0.00005 0.00007
F3 0.00001 0.00006 -0.00014
F4 -0.00004 -0.00005 0.00009
F5 -0.00004 -0.00015 -0.00017
F6 0.00013 0.00036 -0.00008
F7 0.00001 -0.00039 -0.00043
F8 -0.00002 0.00070 0.00025
F9 -0.00004 -0.00041 -0.00021
F10 0.00037 0.00033 -0.00034
F11 -0.00051 -0.00019 -0.00005
F12 -0.00025 -0.00022 -0.00054
F13 0.00025 0.00017 0.00015
F14 -0.00012 -0.00003 -0.00007
F15 -0.00022 -0.00054 -0.00006
F16 0.00040 -0.00006 -0.00030
F17 -0.00031 0.00008 -0.00036
F18 0.00017 -0.00030 -0.00015
F19 -0.00003 -0.00014 -0.00004
F20 0.00029 0.00041 -0.00002
Si1 -0.00011 -0.00090 -0.00001
Si2 -0.00059 -0.00095 0.00046
Si3 0.00087 0.00155 0.00132
S1 0.00028 -0.00018 -0.00049
S2 -0.00027 0.00322 0.00150
Ge1 0.00020 0.00040 0.00051
Ge2 -0.00086 0.00057 0.00043
Ge3 0.00044 -0.00001 0.00059
Se1 0.00010 -0.00059 0.00027
Se2 -0.00026 0.00011 0.00017

N19 moved by 0.00025 0.00010 -0.01500; energy -53987.593347
C1 0.00051 -0.00009 -0.00064
C2 -0.00025 0.00015 -0.00001
C3 -0.00018 0.00001 0.00020
C4 -0.00018 0.00080 -0.00034
C5 0.00000 0.00004 0.00004
C6 -0.00030 -0.00007 -0.00024
C7 0.00029 0.00039 -0.00063
C8 -0.00014 0.00114 0.00084
C9 0.00039 0.00008 -0.00010
C10 0.00093 -0.00021 -0.00033
N1 -0.00022 0.00000 -0.00009
N2 -0.00085 -0.00085 0.00020
N3 0.00049 0.00025 0.00000
N4 -0.00040 0.00105 -0.00073
N5 -0.00148 -0.00041 0.00087
N6 -0.00008 0.00002 -0.00012
N7 -0.00022 -0.00007 0.00002
N8 -0.00033 -0.00015 -0.00075
N9 -0.00005 0.00120 -0.00022
N10 -0.00009 -0.00021 -0.00015
N11 0.00154 0.00046 -0.00072
N12 0.00009 0.00020 0.00015
N13 -0.01678 0.62338 -0.17762
N14 0.00080 0.00057 -0.00171
N15 -0.00010 -0.00102 -0.00036
N16 0.00013 -0.00003 -0.00005
N17 -0.00089 -0.00001 -0.00030
N18 -0.00008 0.00003 -0.00002
N19 0.01562 -0.62285 0.18471
N20 -0.00022 0.00058 0.00013
F1 0.00006 0.00024 -0.00015
F2 -0.00011 -0.00014 0.00047
F3 0.00012 0.00008 0.00012
F4 0.00032 0.00003 -0.00030
F5 -0.00003 -0.00014 -0.00011
F6 0.00013 0.00028 -0.00014
F7 -0.00020 -0.00007 0.00026
F8 0.00051 -0.00011 0.00021
F9 -0.00003 -0.00038 -0.00025
F10 0.00039 0.00035 -0.00038
F11 0.00047 -0.00006 -0.00006
F12 -0.00026 -0.00006 -0.00015
F13 0.00019 0.00013 -0.00004
F14 -0.00012 -0.00003 -0.00009
F15 0.00010 -0.00010 0.00007
F16 -0.00055 -0.00026 0.00047
F17 -0.00035 0.00012 -0.00046
F18 0.00018 -0.00029 -0.00017
F19 -0.00015 0.00008 0.00023
F20 0.00027 -0.00020 0.00023
Si1 0.00002 -0.00080 0.00044
Si2 -0.00012 0.00068 -0.00101
Si3 0.00043 0.00051 -0.00016
S1 0.00029 -0.00017 -0.00050
S2 -0.00027 -0.00357 -0.00099
Ge1 0.00017 0.00035 0.00064
Ge2 0.00034 -0.00009 -0.00096
Ge3 0.00042 -0.00027 0.00024
Se1 0.00010 -0.00056 0.00029
Se2 -0.00023 0.00011 0.00022

N20 moved by 0.01500 -0.00001 0.00000; energy -53987.592633
C1 0.00544 0.00398 -0.00340
C2 0.04177 -0.01924 0.04791
C3 0.00733 0.00066 -0.00225
C4 0.20156 -0.05714 0.13917
C5 0.00003 -0.00008 0.00003
C6 -0.00033 0.00000 -0.00023
C7 -0.01688 -0.00011 0.00593
C8 -0.00021 0.00120 0.00090
C9 -0.00435 0.00006 -0.00054
C10 0.07485 -0.00733 -0.02070
N1 -0.00015 0.00006 -0.00010
N2 -0.02274 -0.00201 -0.02998
N3 0.00043 -0.00030 -0.00090
N4 -0.00004 0.00003 -0.00009
N5 -0.00151 -0.00050 0.00091
N6 -0.00038 0.00025 0.00008
N7 -0.00037 -0.00009 -0.00002
N8 0.00033 0.00031 -0.00037
N9 -0.00005 0.00119 -0.00024
N10 -0.00016 -0.00025 -0.00030
N11 0.00159 0.00056 -0.00076
N12 0.00013 0.00018 0.00028
N13 -0.00010 0.00077 -0.00048
N14 -0.00051 0.00061 0.00053
N15 -0.00010 -0.00103 -0.00033
N16 0.00015 -0.00002 -0.00006
N17 -0.00042 0.00119 0.00142
N18 -0.00008 0.00002 -0.00001
N19 0.00004 -0.00099 0.00016
N20 -0.28614 0.07929 -0.14654
F1 0.00002 0.00014 0.00018
F2 0.00001 -0.00022 -0.00015
F3 -0.00031 0.00063 -0.00345
F4 0.00014 -0.00020 -0.00062
F5 -0.00002 -0.00017 -0.00018
F6 0.00012 0.00038 0.00001
F7 0.00761 -0.00165 0.00363
F8 0.00026 0.00040 -0.00038
F9 -0.00006 -0.00048 -0.00038
F10 0.00034 0.00029 -0.00036
F11 0.00851 -0.00427 -0.00263
F12 -0.00030 -0.00025 -0.00051
F13 0.00022 0.00008 0.00022
F14 -0.00013 -0.00004 -0.00010
F15 -0.00037 -0.00301 -0.00070
F16 0.00278 0.00217 -0.00032
F17 -0.00031 0.00002 -0.00028
F18 0.00022 -0.00028 -0.00019
F19 0.00013 -0.00049 -0.00005
F20 0.00028 0.00028 -0.00032
Si1 0.00000 -0.00066 -0.00044
Si2 -0.00057 0.00006 0.00190
Si3 -0.00377 0.00942 0.00929
S1 0.00031 -0.00022 -0.00048
S2 0.00145 -0.00168 0.00182
Ge1 0.00024 0.00047 0.00072
Ge2 -0.01621 -0.00146 0.00272
Ge3 0.00043 0.00001 0.00059
Se1 0.00012 -0.00061 0.00027
Se2 -0.00028 0.00010 0.00018

N20 moved by -0.01500 0.00001 0.00000; energy -53987.592620
C1 -0.00605 -0.00370 0.00419
C2 -0.04352 0.01893 -0.04941
C3 -0.00738 -0.00071 0.00256
C4 -0.20757 0.06293 -0.15236
C5 -0.00001 0.00008 0.00004
C6 -0.00030 -0.00010 -0.00025
C7 0.01917 0.00055 -0.00609
C8 -0.00008 0.00110 0.00080
C9 0.00432 -0.00020 0.00013
C10 -0.06971 0.00758 0.01306
N1 -0.00025 -0.00003 -0.00006
N2 0.02082 0.00015 0.02720
N3 -0.00003 0.00069 0.00060
N4 -0.00011 -0.00011 0.00010
N5 -0.00149 -0.00041 0.00086
N6 0.00011 -0.00036 -0.00006
N7 -0.00015 -0.00007 0.00008
N8 -0.00002 0.00012 0.00025
N9 -0.00004 0.00119 -0.00022
N10 0.00006 -0.00015 -0.00004
N11 0.00154 0.00049 -0.00065
N12 0.00000 0.00017 0.00002
N13 -0.00005 0.00054 0.00000
N14 0.00042 -0.00025 -0.00007
N15 -0.00010 -0.00101 -0.00036
N16 0.00012 -0.00003 -0.00005
N17 0.00014 -0.00192 -0.00103
N18 -0.00008 0.00003 -0.00003
N19 0.00002 -0.00069 -0.00017
N20 0.28897 -0.08482 0.17023
F1 0.00012 0.00036 -0.00040
F2 -0.00021 0.00002 0.00067
F3 0.00040 -0.00048 0.00334
F4 0.00012 0.00016 0.00043
F5 -0.00004 -0.00013 -0.00012
F6 0.00014 0.00025 -0.00024
F7 -0.00767 0.00115 -0.00352
F8 0.00021 0.00017 0.00082
F9 -0.00002 -0.00030 -0.00013
F10 0.00042 0.00040 -0.00039
F11 -0.00845 0.00386 0.00250
F12 -0.00021 -0.00004 -0.00023
F13 0.00021 0.00022 -0.00013
F14 -0.00011 -0.00002 -0.00007
F15 0.00016 0.00227 0.00062
F16 -0.00294 -0.00264 0.00057
F17 -0.00036 0.00018 -0.00056
F18 0.00015 -0.00030 -0.00015
F19 -0.00029 0.00040 0.00014
F20 0.00029 -0.00008 0.00051
Si1 -0.00009 -0.00103 0.00094
Si2 -0.00013 -0.00029 -0.00239
Si3 0.00525 -0.00717 -0.00748
S1 0.00027 -0.00014 -0.00052
S2 -0.00210 0.00157 -0.00129
Ge1 0.00012 0.00027 0.00053
Ge2 0.01573 0.00209 -0.00357
Ge3 0.00042 -0.00028 0.00031
Se1 0.00010 -0.00054 0.00030
Se2 -0.00021 0.00011 0.00022

N20 moved by -0.00308 0.01468 0.00002; energy -53987.593590
C1 -0.00338 -0.00370 -0.00030
C2 -0.02224 -0.00647 -0.00913
C3 -0.01180 0.00212 0.00280
C4 -0.09974 0.09251 -0.11211
C5 -0.00034 -0.00015 0.00008
C6 -0.00003 0.00005 -0.00051
C7 0.00056 0.00693 -0.03478
C8 -0.00052 0.00145 0.00142
C9 0.00773 -0.00138 -0.00041
C10 -0.02043 0.05600 -0.05471
N1 -0.00028 -0.00003 -0.00008
N2 0.01216 -0.01823 -0.01323
N3 0.00012 0.00004 -0.00072
N4 -0.00001 -0.00004 -0.00018
N5 -0.00147 -0.00038 0.00085
N6 0.00014 -0.00071 0.00005
N7 -0.00010 -0.00005 -0.00005
N8 0.00026 0.00005 0.00025
N9 -0.00005 0.00120 -0.00021
N10 -0.00001 -0.00020 -0.00044
N11 0.00153 0.00051 -0.00060
N12 0.00007 0.00023 0.00037
N13 0.00002 0.00060 0.00050
N14 0.00050 -0.00032 0.00038
N15 -0.00010 -0.00103 -0.00035
N16 0.00013 -0.00002 -0.00005
N17 0.00044 0.00224 0.00136
N18 -0.00009 0.00002 -0.00003
N19 0.00001 -0.00067 -0.00043
N20 0.14015 -0.13370 0.22711
F1 0.00020 0.00025 -0.00051
F2 -0.00014 0.00000 0.00040
F3 0.00050 0.00081 0.00070
F4 0.00014 0.00038 0.00020
F5 -0.00001 -0.00015 -0.00033
F6 0.00013 0.00027 -0.00044
F7 -0.00410 -0.00125 0.00051
F8 0.00023 0.00015 0.00075
F9 -0.00009 -0.00034 -0.00107
F10 0.00051 0.00037 -0.00077
F11 -0.00777 0.00233 0.00311
F12 -0.00021 -0.00018 -0.00085
F13 0.00016 0.00009 -0.00027
F14 -0.00007 -0.00002 -0.00039
F15 -0.00139 -0.00221 -0.00204
F16 0.00472 0.00044 0.00092
F17 -0.00044 0.00022 -0.00094
F18 0.00042 -0.00021 -0.00040
F19 0.00012 -0.00066 -0.00073
F20 0.00033 -0.00017 0.00037
Si1 -0.00009 -0.00084 0.00178
Si2 -0.00037 -0.00041 -0.00175
Si3 0.00044 -0.00268 0.00498
S1 0.00050 -0.00034 -0.00073
S2 -0.00148 -0.00124 -0.00600
Ge1 0.00001 0.00023 0.00207
Ge2 0.00428 0.00903 -0.00731
Ge3 0.00024 -0.00016 0.00128
Se1 0.00013 -0.00062 0.00031
Se2 -0.00011 0.00005 0.00025

N20 moved by 0.00308 -0.01468 -0.00002; energy -53987.593584
C1 0.00290 0.00389 0.00118
C2 0.02192 0.00533 0.00904
C3 0.01177 -0.00220 -0.00243
C4 0.09574 -0.09275 0.10651
C5 0.00036 0.00015 -0.00002
C6 -0.00060 -0.00015 0.00003
C7 0.00132 -0.00673 0.03390
C8 0.00023 0.00084 0.00027
C9 -0.00779 0.00120 0.00003
C10 0.02296 -0.05584 0.04763
N1 -0.00012 0.00006 -0.00009
N2 -0.01401 0.01712 0.00997
N3 0.00028 0.00034 0.00038
N4 -0.00014 -0.00003 0.00020
N5 -0.00152 -0.00054 0.00091
N6 -0.00041 0.00061 -0.00003
N7 -0.00041 -0.00011 0.00010
N8 0.00005 0.00038 -0.00036
N9 -0.00004 0.00118 -0.00026
N10 -0.00009 -0.00021 0.00010
N11 0.00159 0.00054 -0.00081
N12 0.00006 0.00013 -0.00007
N13 -0.00017 0.00071 -0.00101
N14 -0.00059 0.00068 0.00010
N15 -0.00010 -0.00100 -0.00034
N16 0.00013 -0.00003 -0.00006
N17 -0.00067 -0.00286 -0.00088
N18 -0.00007 0.00003 -0.00001
N19 0.00005 -0.00102 0.00044
N20 -0.13806 0.13455 -0.21207
F1 -0.00006 0.00025 0.00030
F2 -0.00006 -0.00019 0.00011
F3 -0.00045 -0.00065 -0.00085
F4 0.00011 -0.00042 -0.00041
F5 -0.00006 -0.00015 0.00004
F6 0.00013 0.00036 0.00022
F7 0.00389 0.00082 -0.00054
F8 0.00023 0.00043 -0.00033
F9 0.00001 -0.00045 0.00057
F10 0.00025 0.00031 0.00003
F11 0.00792 -0.00268 -0.00324
F12 -0.00030 -0.00011 0.00011
F13 0.00028 0.00021 0.00038
F14 -0.00016 -0.00004 0.00022
F15 0.00114 0.00146 0.00198
F16 -0.00494 -0.00087 -0.00066
F17 -0.00024 -0.00001 0.00010
F18 -0.00005 -0.00037 0.00006
F19 -0.00025 0.00056 0.00080
F20 0.00024 0.00037 -0.00019
Si1 0.00000 -0.00085 -0.00130
Si2 -0.00033 0.00018 0.00131
Si3 0.00118 0.00498 -0.00301
S1 0.00007 -0.00002 -0.00027
S2 0.00094 0.00117 0.00648
Ge1 0.00035 0.00051 -0.00083
Ge2 -0.00470 -0.00853 0.00651
Ge3 0.00060 -0.00010 -0.00039
Se1 0.00007 -0.00053 0.00026
Se2 -0.00037 0.00017 0.00014

N20 moved by -0.00025 -0.00010 0.01500; energy -53987.583042
C1 0.01202 -0.00344 0.00098
C2 0.03001 -0.00653 0.00961
C3 0.02269 0.00201 -0.00006
C4 0.17960 -0.09413 0.25220
C5 0.00251 0.00183 -0.00036
C6 -0.00239 -0.00123 0.00176
C7 0.01347 -0.02677 0.06117
C8 0.00325 -0.00145 -0.00402
C9 -0.01468 -0.00059 0.00094
C10 -0.07455 -0.04336 1.11423
N1 -0.00016 -0.00003 0.00009
N2 -0.01908 0.00080 0.16631
N3 0.00092 0.00072 -0.00025
N4 -0.00013 0.00007 0.00155
N5 -0.00172 -0.00072 0.00097
N6 0.00066 -0.00002 -0.00037
N7 -0.00072 -0.00012 0.00038
N8 -0.00060 0.00075 0.00016
N9 0.00003 0.00113 -0.00030
N10 -0.00060 -0.00003 0.00207
N11 0.00170 0.00055 -0.00095
N12 0.00009 -0.00022 -0.00125
N13 -0.00001 0.00009 0.00087
N14 -0.00041 -0.00007 -0.00198
N15 -0.00012 -0.00078 -0.00041
N16 0.00011 -0.00002 -0.00006
N17 -0.00045 -0.00046 0.00043
N18 -0.00001 0.00007 -0.00002
N19 -0.00004 -0.00011 -0.00105
N20 -0.13656 0.19066 -1.58365
F1 -0.00061 0.00105 0.00178
F2 -0.00034 0.00026 0.00248
F3 0.00586 -0.00258 0.01309
F4 -0.00017 -0.00084 0.00053
F5 -0.00033 0.00010 0.00165
F6 0.00006 0.00048 0.00188
F7 0.00915 -0.00121 -0.01601
F8 0.00043 0.00134 0.00106
F9 0.00058 -0.00027 0.00654
F10 -0.00045 0.00044 0.00266
F11 -0.00264 0.00565 -0.00532
F12 -0.00035 0.00102 0.00501
F13 0.00035 0.00107 0.00180
F14 -0.00041 -0.00009 0.00233
F15 0.01003 0.01088 0.00722
F16 -0.00177 0.00505 -0.00932
F17 0.00030 -0.00033 0.00307
F18 -0.00192 -0.00102 0.00179
F19 -0.00312 0.00639 0.01525
F20 0.00020 0.00111 0.00141
Si1 0.00050 -0.00258 -0.00887
Si2 -0.00021 -0.00164 -0.00508
Si3 -0.02830 -0.02676 -0.07566
S1 -0.00153 0.00130 0.00115
S2 0.00518 -0.00574 0.00829
Ge1 0.00119 0.00094 -0.01101
Ge2 -0.00709 -0.01177 0.04091
Ge3 0.00183 -0.00142 -0.00782
Se1 -0.00022 0.00005 0.00020
Se2 -0.00103 0.00056 0.00002

N20 moved by 0.00025 0.00010 -0.01500; energy -53987.583576
C1 -0.01256 0.00384 0.00009
C2 -0.03087 0.00591 -0.00863
C3 -0.02329 -0.00203 0.00031
C4 -0.19836 0.10379 -0.26836
C5 -0.00243 -0.00179 0.00041
C6 0.00172 0.00111 -0.00220
C7 -0.01105 0.02857 -0.06372
C8 -0.00346 0.00369 0.00561
C9 0.01502 0.00036 -0.00129
C10 0.06057 0.03774 -0.99718
N1 -0.00025 0.00005 -0.00025
N2 0.01683 -0.00322 -0.16348
N3 -0.00053 -0.00031 -0.00001
N4 -0.00003 -0.00014 -0.00148
N5 -0.00127 -0.00020 0.00080
N6 -0.00093 -0.00008 0.00042
N7 0.00020 -0.00004 -0.00032
N8 0.00092 -0.00030 -0.00030
N9 -0.00012 0.00125 -0.00017
N10 0.00050 -0.00034 -0.00234
N11 0.00142 0.00050 -0.00045
N12 0.00002 0.00053 0.00150
N13 -0.00014 0.00120 -0.00133
N14 0.00036 0.00040 0.00234
N15 -0.00008 -0.00125 -0.00028
N16 0.00016 -0.00003 -0.00005
N17 0.00017 -0.00036 -0.00008
N18 -0.00016 -0.00002 -0.00002
N19 0.00010 -0.00157 0.00101
N20 0.17111 -0.19472 1.48098
F1 0.00074 -0.00053 -0.00196
F2 0.00013 -0.00045 -0.00189
F3 -0.00559 0.00264 -0.01285
F4 0.00041 0.00079 -0.00069
F5 0.00025 -0.00039 -0.00190
F6 0.00019 0.00016 -0.00207
F7 -0.00955 0.00077 0.01560
F8 0.00005 -0.00074 -0.00058
F9 -0.00064 -0.00052 -0.00690
F10 0.00119 0.00025 -0.00334
F11 0.00253 -0.00584 0.00525
F12 -0.00016 -0.00128 -0.00562
F13 0.00009 -0.00075 -0.00167
F14 0.00017 0.00003 -0.00244
F15 -0.00988 -0.01123 -0.00706
F16 0.00174 -0.00532 0.00939
F17 -0.00096 0.00053 -0.00384
F18 0.00224 0.00043 -0.00208
F19 0.00285 -0.00632 -0.01475
F20 0.00037 -0.00089 -0.00117
Si1 -0.00058 0.00083 0.00919
Si2 -0.00050 0.00137 0.00440
Si3 0.02905 0.02834 0.07551
S1 0.00207 -0.00163 -0.00213
S2 -0.00568 0.00563 -0.00800
Ge1 -0.00081 -0.00018 0.01200
Ge2 0.00672 0.01218 -0.04121
Ge3 -0.00094 0.00112 0.00852
Se1 0.00042 -0.00118 0.00036
Se2 0.00053 -0.00033 0.00038

F1 moved by 0.01500 -0.00001 0.00000; energy -53987.592168
C1 -0.00028 0.00008 0.00051
C2 -0.00008 -0.00030 -0.00007
C3 -0.00008 -0.00003 0.00016
C4 -0.00016 0.00032 0.00017
C5 -0.00010 -0.00002 0.00005
C6 0.00000 0.00001 -0.00035
C7 0.00103 0.00015 -0.00014
C8 -0.00030 0.00078 0.00095
C9 0.00002 -0.00009 -0.00022
C10 0.00063 -0.00021 0.00265
N1 -0.00019 0.00002 -0.00009
N2 -0.00114 -0.00101 -0.00186
N3 0.00023 0.00027 -0.00011
N4 0.00010 -0.00007 0.00008
N5 -0.00148 -0.00045 0.00088
N6 0.00040 -0.00170 0.00166
N7 -0.00025 -0.00008 0.00002
N8 -0.00013 0.00033 0.00038
N9 -0.00005 0.00121 -0.00024
N10 -0.00017 0.00036 0.00061
N11 0.00155 0.00053 -0.00070
N12 0.00047 -0.00009 -0.00105
N13 -0.00007 0.00062 -0.00024
N14 -0.00012 0.00014 -0.00004
N15 -0.00009 -0.00105 -0.00034
N16 0.00115 0.00025 -0.00058
N17 -0.00019 -0.00045 0.00020
N18 -0.00098 0.00087 0.00191
N19 0.00002 -0.00082 0.00000
N20 -0.00010 0.00030 -0.00159
F1 -0.34590 -0.02276 0.25516
F2 -0.00005 -0.00015 -0.00001
F3 -0.00018 -0.00024 0.00048
F4 0.00016 0.00004 -0.00031
F5 -0.00006 -0.00015 -0.00036
F6 0.00810 -0.00837 -0.01633
F7 0.00001 -0.00014 -0.00027
F8 0.00018 0.00026 -0.00001
F9 0.00172 -0.00143 0.00198
F10 0.00175 0.00109 -0.00096
F11 0.00001 -0.00008 -0.00023
F12 -0.00029 -0.00025 -0.00078
F13 0.02985 0.01094 -0.01325
F14 0.00013 0.00018 -0.00002
F15 0.00090 -0.00279 -0.00049
F16 -0.00007 -0.00003 -0.00009
F17 -0.00637 0.00045 -0.00429
F18 0.00020 -0.00019 -0.00019
F19 -0.00192 -0.00026 0.00092
F20 0.00026 0.00011 -0.00009
Si1 0.31164 0.01991 -0.22489
Si2 -0.00035 -0.00009 0.00068
Si3 0.00213 0.00512 -0.00013
S1 0.00034 -0.00010 -0.00044
S2 -0.00028 -0.00005 0.00029
Ge1 -0.00142 -0.00032 -0.00098
Ge2 -0.00040 -0.00007 0.00033
Ge3 0.00052 -0.00007 0.00124
Se1 0.00002 -0.00047 0.00026
Se2 -0.00025 0.00008 0.00020

F1 moved by -0.01500 0.00001 0.00000; energy -53987.592075
C1 -0.00009 0.00020 0.00031
C2 0.00005 -0.00042 0.00024
C3 0.00021 -0.00005 0.00021
C4 -0.00053 0.00053 -0.00060
C5 0.00014 0.00004 0.00001
C6 -0.00064 -0.00012 -0.00012
C7 0.00071 0.00014 -0.00006
C8 0.00004 0.00148 0.00071
C9 -0.00021 -0.00010 -0.00014
C10 0.00080 0.00003 0.00065
N1 -0.00021 0.00000 -0.00007
N2 -0.00065 -0.00082 -0.00056
N3 0.00016 0.00011 -0.00017
N4 -0.00026 -0.00001 -0.00005
N5 -0.00152 -0.00047 0.00089
N6 -0.00060 0.00156 -0.00164
N7 -0.00028 -0.00008 0.00004
N8 0.00041 0.00012 -0.00049
N9 -0.00004 0.00118 -0.00023
N10 0.00006 -0.00075 -0.00091
N11 0.00158 0.00052 -0.00072
N12 -0.00033 0.00044 0.00130
N13 -0.00008 0.00068 -0.00024
N14 0.00003 0.00023 0.00048
N15 -0.00011 -0.00099 -0.00035
N16 -0.00087 -0.00030 0.00046
N17 -0.00007 -0.00028 0.00019
N18 0.00079 -0.00081 -0.00192
N19 0.00004 -0.00086 -0.00002
N20 -0.00001 0.00006 -0.00024
F1 0.36414 0.02539 -0.27646
F2 -0.00015 -0.00005 0.00055
F3 0.00030 0.00036 -0.00050
F4 0.00009 -0.00008 0.00012
F5 -0.00001 -0.00015 0.00008
F6 -0.00781 0.00917 0.01643
F7 -0.00020 -0.00032 0.00010
F8 0.00029 0.00032 0.00046
F9 -0.00178 0.00061 -0.00239
F10 -0.00099 -0.00040 0.00025
F11 -0.00003 -0.00016 0.00014
F12 -0.00022 -0.00003 0.00009
F13 -0.03049 -0.01111 0.01382
F14 -0.00036 -0.00024 -0.00013
F15 -0.00101 0.00209 0.00048
F16 -0.00005 -0.00032 0.00026
F17 0.00595 -0.00014 0.00318
F18 0.00015 -0.00039 -0.00013
F19 0.00171 0.00028 -0.00070
F20 0.00031 0.00010 0.00029
Si1 -0.32914 -0.02354 0.24592
Si2 -0.00036 -0.00015 -0.00120
Si3 -0.00074 -0.00301 0.00126
S1 0.00022 -0.00025 -0.00054
S2 -0.00027 -0.00013 0.00031
Ge1 0.00181 0.00108 0.00208
Ge2 -0.00014 0.00058 -0.00089
Ge3 0.00034 -0.00021 -0.00040
Se1 0.00019 -0.00067 0.00031
Se2 -0.00025 0.00014 0.00020

F1 moved by -0.00308 0.01468 0.00002; energy -53987.594343
C1 -0.00011 0.00014 0.00041
C2 0.00002 -0.00030 0.00013
C3 0.00015 -0.00004 0.00018
C4 -0.00047 0.00048 -0.00054
C5 -0.00010 0.00013 0.00012
C6 -0.00033 0.00033 -0.00015
C7 0.00083 0.00013 -0.00006
C8 -0.00010 0.00094 0.00059
C9 -0.00015 -0.00010 -0.00017
C10 0.00089 -0.00008 0.00026
N1 -0.00019 0.00002 -0.00009
N2 -0.00098 0.00020 0.00071
N3 0.00013 0.00016 -0.00010
N4 -0.00033 0.00011 0.00000
N5 -0.00150 -0.00046 0.00089
N6 -0.00248 0.00244 -0.00353
N7 -0.00027 -0.00009 0.00003
N8 0.00127 0.00006 -0.00020
N9 -0.00005 0.00121 -0.00023
N10 -0.00036 -0.00026 -0.00025
N11 0.00157 0.00052 -0.00071
N12 0.00066 0.00037 0.00024
N13 -0.00007 0.00060 -0.00023
N14 0.00016 0.00013 0.00014
N15 -0.00010 -0.00105 -0.00037
N16 0.00036 0.00068 -0.00019
N17 -0.00006 -0.00032 0.00017
N18 0.00055 -0.00009 0.00130
N19 0.00002 -0.00078 0.00000
N20 -0.00015 0.00013 -0.00001
F1 0.04832 -0.04988 -0.03162
F2 -0.00010 -0.00010 0.00028
F3 -0.00100 0.00225 -0.00045
F4 0.00013 -0.00004 -0.00009
F5 0.00005 -0.00028 -0.00002
F6 -0.02248 0.00517 0.02272
F7 -0.00011 0.00009 -0.00005
F8 0.00023 0.00029 0.00022
F9 -0.00133 0.00092 -0.00299
F10 0.00028 -0.00048 -0.00078
F11 0.00003 0.00003 -0.00013
F12 -0.00025 -0.00017 -0.00030
F13 0.00969 -0.00831 -0.00187
F14 -0.00011 0.00032 -0.00044
F15 -0.00127 0.00191 0.00116
F16 -0.00009 0.00007 -0.00009
F17 0.00771 -0.00440 -0.01677
F18 0.00040 -0.00020 -0.00019
F19 -0.00161 0.00909 0.00258
F20 0.00028 0.00011 0.00011
Si1 -0.04299 0.04739 0.02961
Si2 -0.00035 -0.00011 -0.00027
Si3 0.00513 -0.00714 -0.00335
S1 0.00033 -0.00044 -0.00069
S2 -0.00025 -0.00010 0.00032
Ge1 0.00064 -0.00052 0.00405
Ge2 -0.00036 -0.00048 -0.00004
Ge3 0.00038 0.00016 0.00034
Se1 0.00013 -0.00039 0.00023
Se2 -0.00019 0.00004 0.00019

F1 moved by 0.00308 -0.01468 -0.00002; energy -53987.594331
C1 -0.00026 0.00014 0.00041
C2 -0.00004 -0.00041 0.00004
C3 -0.00001 -0.00004 0.00019
C4 -0.00022 0.00036 0.00011
C5 0.00014 -0.00011 -0.00006
C6 -0.00031 -0.00044 -0.00032
C7 0.00092 0.00016 -0.00013
C8 -0.00016 0.00133 0.00106
C9 -0.00003 -0.00009 -0.00019
C10 0.00054 -0.00011 0.00306
N1 -0.00021 0.00001 -0.00008
N2 -0.00080 -0.00203 -0.00315
N3 0.00026 0.00023 -0.00018
N4 0.00018 -0.00019 0.00002
N5 -0.00150 -0.00046 0.00089
N6 0.00217 -0.00251 0.00344
N7 -0.00025 -0.00007 0.00003
N8 -0.00095 0.00037 0.00009
N9 -0.00005 0.00118 -0.00023
N10 0.00025 -0.00014 -0.00006
N11 0.00156 0.00053 -0.00071
N12 -0.00053 -0.00003 0.00004
N13 -0.00008 0.00070 -0.00025
N14 -0.00026 0.00024 0.00030
N15 -0.00010 -0.00099 -0.00033
N16 -0.00009 -0.00073 0.00008
N17 -0.00020 -0.00041 0.00022
N18 -0.00070 0.00014 -0.00132
N19 0.00003 -0.00090 -0.00002
N20 0.00004 0.00022 -0.00184
F1 -0.05102 0.05087 0.03365
F2 -0.00010 -0.00009 0.00026
F3 0.00114 -0.00213 0.00043
F4 0.00013 0.00000 -0.00010
F5 -0.00011 -0.00001 -0.00026
F6 0.02226 -0.00438 -0.02241
F7 -0.00008 -0.00055 -0.00011
F8 0.00023 0.00028 0.00023
F9 0.00130 -0.00173 0.00258
F10 0.00049 0.00117 0.00005
F11 -0.00005 -0.00027 0.00004
F12 -0.00026 -0.00011 -0.00041
F13 -0.00910 0.00872 0.00188
F14 -0.00012 -0.00037 0.00029
F15 0.00120 -0.00259 -0.00117
F16 -0.00003 -0.00042 0.00026
F17 -0.00834 0.00474 0.01597
F18 -0.00005 -0.00038 -0.00014
F19 0.00140 -0.00946 -0.00242
F20 0.00029 0.00009 0.00009
Si1 0.04600 -0.04963 -0.03175
Si2 -0.00035 -0.00013 -0.00024
Si3 -0.00388 0.00924 0.00454
S1 0.00023 0.00009 -0.00029
S2 -0.00031 -0.00008 0.00027
Ge1 -0.00028 0.00124 -0.00290
Ge2 -0.00018 0.00099 -0.00051
Ge3 0.00048 -0.00043 0.00051
Se1 0.00008 -0.00074 0.00034
Se2 -0.00030 0.00019 0.00021

F1 moved by -0.00025 -0.00010 0.01500; energy -53987.592556
C1 0.00008 0.00044 -0.00007
C2 0.00018 -0.00055 0.00078
C3 0.00058 -0.00008 0.00029
C4 -0.00085 0.00071 -0.00149
C5 0.00062 -0.00025 -0.00023
C6 -0.00096 -0.00006 0.00021
C7 0.00031 0.00015 0.00002
C8 0.00002 0.00209 0.00058
C9 -0.00048 -0.00013 -0.00003
C10 0.00096 0.00019 -0.00094
N1 -0.00023 -0.00003 -0.00003
N2 -0.00087 -0.00105 -0.00005
N3 0.00025 0.00009 -0.00022
N4 -0.00048 0.00011 -0.00004
N5 -0.00157 -0.00049 0.00090
N6 0.00233 -0.00381 0.00341
N7 -0.00033 -0.00007 0.00009
N8 -0.00079 0.00094 -0.00014
N9 -0.00002 0.00115 -0.00023
N10 -0.00010 -0.00061 -0.00068
N11 0.00160 0.00051 -0.00073
N12 -0.00021 0.00054 0.00099
N13 -0.00007 0.00073 -0.00031
N14 0.00009 -0.00014 0.00011
N15 -0.00012 -0.00092 -0.00038
N16 0.00065 0.00049 0.00038
N17 -0.00018 -0.00025 0.00020
N18 0.00062 0.00101 0.00091
N19 0.00002 -0.00090 0.00004
N20 0.00023 -0.00018 0.00097
F1 0.28109 0.02453 -0.29386
F2 -0.00027 0.00011 0.00140
F3 -0.00013 0.00063 -0.00165
F4 -0.00003 -0.00025 0.00078
F5 -0.00008 -0.00004 0.00050
F6 -0.01737 0.00879 0.00394
F7 -0.00038 -0.00036 0.00057
F8 0.00046 0.00041 0.00116
F9 0.00052 -0.00143 -0.00195
F10 -0.00111 -0.00053 -0.00012
F11 -0.00010 -0.00029 0.00067
F12 -0.00022 0.00032 0.00139
F13 0.00074 0.00119 -0.00991
F14 -0.00035 -0.00036 -0.00003
F15 -0.00066 0.00214 -0.00062
F16 0.00003 -0.00071 0.00064
F17 -0.01805 -0.01289 0.02740
F18 -0.00005 -0.00056 0.00005
F19 0.00051 0.00182 -0.00228
F20 0.00038 0.00008 0.00087
Si1 -0.24730 -0.02005 0.26936
Si2 -0.00038 -0.00023 -0.00401
Si3 0.00074 -0.00347 0.00504
S1 0.00029 -0.00035 -0.00033
S2 -0.00031 -0.00025 0.00030
Ge1 0.00022 0.00234 0.00118
Ge2 0.00024 0.00118 -0.00258
Ge3 0.00066 -0.00076 -0.00247
Se1 0.00004 -0.00089 0.00004
Se2 -0.00038 0.00026 0.00018

F1 moved by 0.00025 0.00010 -0.01500; energy -53987.592614
C1 -0.00046 -0.00016 0.00089
C2 -0.00021 -0.00016 -0.00062
C3 -0.00044 0.00000 0.00007
C4 0.00016 0.00014 0.00105
C5 -0.00058 0.00026 0.00029
C6 0.00032 -0.00004 -0.00068
C7 0.00144 0.00015 -0.00021
C8 -0.00028 0.00020 0.00109
C9 0.00030 -0.00006 -0.00033
C10 0.00047 -0.00038 0.00422
N1 -0.00017 0.00005 -0.00013
N2 -0.00092 -0.00077 -0.00234
N3 0.00014 0.00029 -0.00007
N4 0.00034 -0.00019 0.00006
N5 -0.00142 -0.00042 0.00087
N6 -0.00267 0.00383 -0.00349
N7 -0.00020 -0.00009 -0.00003
N8 0.00112 -0.00051 0.00000
N9 -0.00007 0.00124 -0.00024
N10 -0.00001 0.00022 0.00037
N11 0.00153 0.00054 -0.00068
N12 0.00035 -0.00021 -0.00072
N13 -0.00008 0.00057 -0.00017
N14 -0.00018 0.00052 0.00033
N15 -0.00009 -0.00112 -0.00031
N16 -0.00039 -0.00054 -0.00048
N17 -0.00009 -0.00049 0.00019
N18 -0.00076 -0.00093 -0.00094
N19 0.00003 -0.00078 -0.00006
N20 -0.00035 0.00054 -0.00279
F1 -0.26257 -0.02252 0.28301
F2 0.00008 -0.00031 -0.00087
F3 0.00025 -0.00050 0.00164
F4 0.00028 0.00021 -0.00097
F5 0.00001 -0.00025 -0.00078
F6 0.01735 -0.00799 -0.00425
F7 0.00020 -0.00010 -0.00073
F8 0.00000 0.00017 -0.00072
F9 -0.00058 0.00066 0.00146
F10 0.00186 0.00122 -0.00062
F11 0.00008 0.00005 -0.00076
F12 -0.00029 -0.00061 -0.00209
F13 0.00005 -0.00078 0.00982
F14 0.00011 0.00030 -0.00013
F15 0.00057 -0.00280 0.00065
F16 -0.00015 0.00036 -0.00047
F17 0.01679 0.01256 -0.02723
F18 0.00041 -0.00003 -0.00037
F19 -0.00072 -0.00183 0.00253
F20 0.00019 0.00013 -0.00067
Si1 0.22935 0.01691 -0.25887
Si2 -0.00032 -0.00001 0.00351
Si3 0.00059 0.00555 -0.00399
S1 0.00027 0.00000 -0.00066
S2 -0.00025 0.00007 0.00030
Ge1 0.00014 -0.00161 0.00003
Ge2 -0.00078 -0.00068 0.00202
Ge3 0.00020 0.00048 0.00332
Se1 0.00016 -0.00026 0.00052
Se2 -0.00011 -0.00003 0.00022

F2 moved by 0.01500 -0.00001 0.00000; energy -53987.593615
C1 0.00026 0.00050 0.00036
C2 0.00003 -0.00032 0.00008
C3 0.00007 -0.00017 0.00017
C4 -0.00048 0.00031 0.00001
C5 -0.00001 -0.00017 0.00012
C6 -0.00038 0.00026 -0.00026
C7 0.00040 0.00005 -0.00017
C8 -0.00042 0.00118 0.00127
C9 -0.00009 -0.00015 -0.00020
C10 0.00065 -0.00015 0.00217
N1 -0.00049 0.00062 0.00017
N2 -0.00093 -0.00094 -0.00170
N3 0.00004 0.00017 -0.00021
N4 -0.00009 -0.00004 0.00001
N5 -0.00107 -0.00156 0.00057
N6 -0.00012 -0.00005 0.00001
N7 0.00005 -0.00070 -0.00042
N8 0.00015 0.00021 -0.00006
N9 -0.00004 0.00102 0.00008
N10 -0.00006 -0.00021 -0.00016
N11 0.00202 0.00510 -0.00052
N12 0.00007 0.00018 0.00015
N13 -0.00005 0.00080 -0.00032
N14 -0.00003 0.00018 0.00023
N15 0.00004 -0.00098 -0.00051
N16 0.00014 -0.00002 -0.00005
N17 -0.00002 -0.00037 0.00027
N18 -0.00009 0.00002 -0.00002
N19 -0.00009 -0.00096 0.00000
N20 0.00006 0.00016 -0.00115
F1 0.00012 0.00026 -0.00028
F2 -0.15558 0.08041 0.18212
F3 0.00003 0.00010 -0.00022
F4 0.00732 0.00163 -0.02350
F5 0.00103 -0.00074 0.00026
F6 0.00013 0.00029 -0.00024
F7 -0.00011 -0.00031 -0.00024
F8 -0.00764 0.00761 0.01456
F9 -0.00004 -0.00037 -0.00050
F10 0.00040 0.00036 -0.00049
F11 -0.00058 -0.00047 -0.00047
F12 0.00814 0.00260 0.00562
F13 0.00019 0.00014 -0.00009
F14 -0.00008 -0.00002 -0.00014
F15 -0.00007 -0.00033 -0.00016
F16 -0.00018 -0.00017 0.00005
F17 -0.00038 0.00015 -0.00061
F18 0.00032 -0.00017 -0.00032
F19 -0.00004 -0.00007 -0.00011
F20 0.00811 -0.01814 -0.01351
Si1 -0.00005 -0.00086 0.00086
Si2 0.13952 -0.07643 -0.16199
Si3 0.00070 0.00111 0.00141
S1 0.00041 -0.00019 -0.00061
S2 -0.00040 -0.00011 0.00008
Ge1 0.00010 0.00030 0.00103
Ge2 0.00047 0.00041 -0.00008
Ge3 -0.00140 -0.00066 -0.00347
Se1 0.00043 -0.00063 0.00063
Se2 -0.00034 0.00033 0.00049

F2 moved by -0.01500 0.00001 0.00000; energy -53987.593616
C1 -0.00063 -0.00022 0.00045
C2 -0.00006 -0.00040 0.00010
C3 0.00007 0.00009 0.00020
C4 -0.00021 0.00053 -0.00044
C5 0.00005 0.00018 -0.00006
C6 -0.00026 -0.00037 -0.00021
C7 0.00133 0.00024 -0.00002
C8 0.00016 0.00110 0.00039
C9 -0.00010 -0.00004 -0.00016
C10 0.00077 -0.00004 0.00114
N1 0.00008 -0.00059 -0.00033
N2 -0.00086 -0.00089 -0.00073
N3 0.00036 0.00021 -0.00008
N4 -0.00006 -0.00004 0.00001
N5 -0.00192 0.00064 0.00120
N6 -0.00013 -0.00007 0.00001
N7 -0.00056 0.00055 0.00048
N8 0.00016 0.00023 -0.00005
N9 -0.00005 0.00137 -0.00054
N10 -0.00005 -0.00019 -0.00015
N11 0.00110 -0.00399 -0.00090
N12 0.00006 0.00016 0.00014
N13 -0.00010 0.00050 -0.00017
N14 -0.00006 0.00019 0.00021
N15 -0.00024 -0.00105 -0.00018
N16 0.00013 -0.00003 -0.00006
N17 -0.00024 -0.00036 0.00012
N18 -0.00008 0.00003 -0.00002
N19 0.00015 -0.00072 -0.00002
N20 -0.00016 0.00020 -0.00068
F1 0.00002 0.00025 0.00007
F2 0.15579 -0.08390 -0.18845
F3 0.00010 0.00003 0.00019
F4 -0.00709 -0.00178 0.02383
F5 -0.00109 0.00045 -0.00055
F6 0.00012 0.00035 0.00002
F7 -0.00008 -0.00016 0.00008
F8 0.00808 -0.00713 -0.01433
F9 -0.00002 -0.00042 0.00004
F10 0.00036 0.00033 -0.00024
F11 0.00056 0.00021 0.00037
F12 -0.00889 -0.00294 -0.00644
F13 0.00024 0.00017 0.00020
F14 -0.00015 -0.00004 -0.00001
F15 -0.00005 -0.00031 0.00017
F16 0.00007 -0.00018 0.00011
F17 -0.00029 0.00005 -0.00020
F18 0.00003 -0.00041 0.00000
F19 -0.00014 0.00001 0.00029
F20 -0.00759 0.01880 0.01398
Si1 -0.00004 -0.00084 -0.00042
Si2 -0.14025 0.07923 0.16789
Si3 0.00060 0.00096 -0.00023
S1 0.00015 -0.00015 -0.00038
S2 -0.00015 -0.00006 0.00051
Ge1 0.00026 0.00044 0.00014
Ge2 -0.00101 0.00012 -0.00046
Ge3 0.00220 0.00039 0.00433
Se1 -0.00021 -0.00051 -0.00006
Se2 -0.00015 -0.00011 -0.00009

F2 moved by -0.00308 0.01468 0.00002; energy -53987.593546
C1 -0.00039 -0.00021 0.00083
C2 0.00002 0.00013 -0.00021
C3 -0.00018 0.00002 0.00009
C4 -0.00051 0.00051 -0.00055
C5 0.00039 0.00078 -0.00004
C6 -0.00057 -0.00082 0.00000
C7 0.00125 0.00025 0.00009
C8 -0.00039 -0.00002 0.00060
C9 0.00020 0.00010 -0.00023
C10 0.00081 -0.00007 0.00075
N1 -0.00136 0.00053 0.00053
N2 -0.00083 -0.00087 -0.00039
N3 0.00019 0.00012 -0.00019
N4 -0.00008 -0.00005 0.00002
N5 -0.00058 -0.00078 -0.00016
N6 -0.00014 -0.00005 0.00001
N7 0.00077 0.00417 0.00081
N8 0.00015 0.00020 -0.00005
N9 -0.00032 0.00173 -0.00076
N10 -0.00006 -0.00019 -0.00016
N11 0.00426 0.00599 -0.00008
N12 0.00007 0.00017 0.00013
N13 0.00004 0.00098 -0.00018
N14 -0.00004 0.00019 0.00021
N15 -0.00004 -0.00151 0.00013
N16 0.00013 -0.00002 -0.00007
N17 -0.00013 -0.00032 0.00025
N18 -0.00008 0.00003 0.00000
N19 -0.00001 -0.00108 0.00003
N20 -0.00019 0.00026 -0.00052
F1 0.00001 0.00024 0.00013
F2 0.11427 -0.14436 -0.19861
F3 0.00012 0.00003 0.00027
F4 0.00939 -0.00817 -0.00876
F5 -0.00023 -0.00056 0.00005
F6 0.00013 0.00034 0.00007
F7 -0.00014 -0.00003 0.00023
F8 0.00183 -0.00300 0.01552
F9 -0.00002 -0.00038 0.00014
F10 0.00029 0.00037 -0.00013
F11 0.00013 0.00039 0.00099
F12 -0.00009 -0.00170 -0.00038
F13 0.00025 0.00017 0.00026
F14 -0.00018 0.00007 0.00001
F15 -0.00003 -0.00026 0.00022
F16 0.00005 -0.00006 0.00039
F17 -0.00026 0.00003 -0.00011
F18 0.00046 0.00011 -0.00033
F19 -0.00015 0.00004 0.00038
F20 -0.02179 0.01595 0.01931
Si1 -0.00005 -0.00080 -0.00067
Si2 -0.10678 0.13163 0.17261
Si3 0.00054 0.00083 -0.00062
S1 0.00010 0.00013 -0.00024
S2 -0.00027 -0.00077 0.00076
Ge1 0.00032 0.00017 -0.00011
Ge2 -0.00071 -0.00114 -0.00198
Ge3 0.00038 0.00062 -0.00093
Se1 0.00008 0.00015 0.00040
Se2 0.00002 -0.00016 0.00019

F2 moved by 0.00308 -0.01468 -0.00002; energy -53987.593552
C1 0.00002 0.00050 -0.00002
C2 -0.00005 -0.00085 0.00038
C3 0.00033 -0.00010 0.00028
C4 -0.00018 0.00033 0.00011
C5 -0.00035 -0.00077 0.00011
C6 -0.00007 0.00072 -0.00047
C7 0.00049 0.00004 -0.00028
C8 0.00013 0.00230 0.00106
C9 -0.00039 -0.00029 -0.00013
C10 0.00062 -0.00012 0.00255
N1 0.00097 -0.00058 -0.00072
N2 -0.00096 -0.00097 -0.00203
N3 0.00020 0.00026 -0.00010
N4 -0.00007 -0.00004 0.00001
N5 -0.00240 -0.00014 0.00192
N6 -0.00012 -0.00007 0.00001
N7 -0.00131 -0.00456 -0.00081
N8 0.00016 0.00024 -0.00006
N9 0.00022 0.00066 0.00029
N10 -0.00005 -0.00021 -0.00017
N11 -0.00102 -0.00481 -0.00134
N12 0.00006 0.00018 0.00015
N13 -0.00019 0.00033 -0.00030
N14 -0.00005 0.00018 0.00023
N15 -0.00017 -0.00053 -0.00082
N16 0.00014 -0.00003 -0.00004
N17 -0.00013 -0.00041 0.00013
N18 -0.00009 0.00002 -0.00004
N19 0.00007 -0.00060 -0.00005
N20 0.00008 0.00009 -0.00131
F1 0.00013 0.00027 -0.00034
F2 -0.11085 0.14419 0.19175
F3 0.00001 0.00011 -0.00031
F4 -0.00897 0.00815 0.00831
F5 0.00017 0.00027 -0.00033
F6 0.00013 0.00030 -0.00028
F7 -0.00005 -0.00043 -0.00040
F8 -0.00129 0.00336 -0.01504
F9 -0.00005 -0.00040 -0.00060
F10 0.00047 0.00032 -0.00059
F11 -0.00016 -0.00065 -0.00109
F12 -0.00035 0.00145 -0.00026
F13 0.00018 0.00013 -0.00015
F14 -0.00006 -0.00013 -0.00017
F15 -0.00009 -0.00038 -0.00022
F16 -0.00016 -0.00029 -0.00023
F17 -0.00040 0.00017 -0.00071
F18 -0.00011 -0.00070 0.00001
F19 -0.00002 -0.00010 -0.00020
F20 0.02161 -0.01526 -0.01856
Si1 -0.00004 -0.00091 0.00111
Si2 0.10282 -0.13203 -0.16596
Si3 0.00076 0.00124 0.00179
S1 0.00046 -0.00048 -0.00075
S2 -0.00029 0.00059 -0.00018
Ge1 0.00004 0.00058 0.00128
Ge2 0.00018 0.00168 0.00143
Ge3 0.00047 -0.00093 0.00173
Se1 0.00013 -0.00129 0.00017
Se2 -0.00052 0.00039 0.00021

F2 moved by -0.00025 -0.00010 0.01500; energy -53987.591773
C1 -0.00051 -0.00060 0.00113
C2 0.00023 0.00068 -0.00010
C3 -0.00013 0.00012 -0.00001
C4 -0.00101 0.00072 -0.00128
C5 0.00029 0.00192 0.00028
C6 -0.00047 -0.00194 0.00029
C7 0.00146 -0.00003 0.00007
C8 0.00066 -0.00022 -0.00072
C9 0.00013 -0.00015 -0.00029
C10 0.00117 0.00017 -0.00218
N1 -0.00035 -0.00023 0.00005
N2 -0.00061 -0.00076 0.00241
N3 0.00045 0.00024 -0.00019
N4 -0.00002 -0.00006 0.00000
N5 -0.00110 0.00017 0.00153
N6 -0.00014 -0.00008 -0.00002
N7 -0.00015 0.00122 0.00012
N8 0.00012 0.00023 -0.00004
N9 0.00065 0.00168 0.00103
N10 -0.00005 -0.00016 -0.00013
N11 0.00120 -0.00060 -0.00209
N12 0.00007 0.00013 0.00010
N13 0.00009 0.00058 -0.00010
N14 -0.00008 0.00023 0.00017
N15 -0.00047 -0.00156 -0.00085
N16 0.00013 -0.00003 -0.00008
N17 -0.00037 -0.00045 0.00027
N18 -0.00005 0.00004 0.00000
N19 -0.00013 -0.00070 -0.00021
N20 -0.00046 0.00024 0.00126
F1 -0.00021 0.00021 0.00103
F2 0.19561 -0.16793 -0.40359
F3 0.00031 -0.00014 0.00134
F4 -0.02074 -0.00051 0.01721
F5 -0.00087 0.00026 0.00025
F6 0.00011 0.00049 0.00073
F7 -0.00033 0.00021 0.00094
F8 -0.00066 0.02005 0.02777
F9 0.00005 -0.00053 0.00152
F10 0.00006 0.00034 0.00051
F11 0.00012 0.00140 0.00181
F12 0.00317 0.00075 -0.00109
F13 0.00037 0.00026 0.00101
F14 -0.00027 -0.00013 0.00050
F15 0.00005 -0.00016 0.00107
F16 0.00002 0.00030 0.00094
F17 -0.00006 -0.00021 0.00088
F18 -0.00012 -0.00025 0.00017
F19 -0.00038 0.00025 0.00143
F20 -0.00429 0.00495 -0.00571
Si1 -0.00002 -0.00080 -0.00388
Si2 -0.17201 0.14343 0.36609
Si3 0.00016 0.00034 -0.00500
S1 -0.00034 0.00027 0.00014
S2 -0.00006 0.00006 0.00123
Ge1 0.00064 0.00087 -0.00240
Ge2 -0.00073 -0.00295 -0.00422
Ge3 0.00011 -0.00216 -0.00125
Se1 -0.00018 0.00051 -0.00008
Se2 -0.00004 0.00004 0.00023

F2 moved by 0.00025 0.00010 -0.01500; energy -53987.591885
C1 0.00014 0.00088 -0.00031
C2 -0.00026 -0.00140 0.00026
C3 0.00026 -0.00019 0.00037
C4 0.00031 0.00012 0.00086
C5 -0.00025 -0.00194 -0.00023
C6 -0.00017 0.00186 -0.00076
C7 0.00028 0.00033 -0.00026
C8 -0.00092 0.00252 0.00239
C9 -0.00031 -0.00004 -0.00007
C10 0.00026 -0.00036 0.00550
N1 -0.00007 0.00025 -0.00020
N2 -0.00118 -0.00107 -0.00485
N3 -0.00005 0.00014 -0.00010
N4 -0.00013 -0.00002 0.00002
N5 -0.00190 -0.00107 0.00025
N6 -0.00012 -0.00004 0.00004
N7 -0.00035 -0.00137 -0.00006
N8 0.00018 0.00020 -0.00007
N9 -0.00077 0.00071 -0.00153
N10 -0.00006 -0.00025 -0.00019
N11 0.00190 0.00158 0.00068
N12 0.00007 0.00022 0.00019
N13 -0.00024 0.00073 -0.00038
N14 -0.00001 0.00014 0.00027
N15 0.00028 -0.00045 0.00017
N16 0.00014 -0.00002 -0.00002
N17 0.00010 -0.00028 0.00012
N18 -0.00011 0.00001 -0.00004
N19 0.00018 -0.00098 0.00019
N20 0.00035 0.00012 -0.00310
F1 0.00035 0.00030 -0.00124
F2 -0.17934 0.15358 0.38035
F3 -0.00019 0.00028 -0.00139
F4 0.02039 0.00043 -0.01703
F5 0.00082 -0.00056 -0.00052
F6 0.00015 0.00015 -0.00095
F7 0.00014 -0.00067 -0.00111
F8 0.00118 -0.01879 -0.02646
F9 -0.00012 -0.00025 -0.00198
F10 0.00070 0.00034 -0.00124
F11 -0.00014 -0.00163 -0.00191
F12 -0.00366 -0.00101 0.00050
F13 0.00007 0.00005 -0.00090
F14 0.00003 0.00007 -0.00065
F15 -0.00017 -0.00048 -0.00106
F16 -0.00014 -0.00065 -0.00077
F17 -0.00060 0.00042 -0.00171
F18 0.00047 -0.00034 -0.00048
F19 0.00022 -0.00031 -0.00126
F20 0.00504 -0.00495 0.00564
Si1 -0.00008 -0.00091 0.00433
Si2 0.15523 -0.12994 -0.34380
Si3 0.00114 0.00173 0.00620
S1 0.00091 -0.00063 -0.00113
S2 -0.00049 -0.00024 -0.00064
Ge1 -0.00027 -0.00012 0.00357
Ge2 0.00020 0.00344 0.00366
Ge3 0.00076 0.00188 0.00203
Se1 0.00039 -0.00167 0.00064
Se2 -0.00046 0.00019 0.00017

F3 moved by 0.01500 -0.00001 0.00000; energy -53987.593628
C1 0.00032 0.00008 0.00052
C2 0.00036 -0.00035 0.00011
C3 0.00073 -0.00001 0.00014
C4 -0.00162 0.00096 -0.00256
C5 0.00012 0.00002 0.00007
C6 -0.00039 -0.00003 -0.00004
C7 0.00048 0.00004 0.00022
C8 -0.00028 0.00102 0.00058
C9 -0.00062 -0.00013 -0.00010
C10 0.00257 -0.00180 -0.00346
N1 -0.00020 0.00001 -0.00007
N2 0.00004 -0.00569 0.01928
N3 0.00022 0.00022 -0.00006
N4 -0.00014 -0.00007 -0.00006
N5 -0.00152 -0.00047 0.00089
N6 0.00012 0.00011 0.00005
N7 -0.00029 -0.00008 0.00005
N8 0.00012 0.00023 0.00016
N9 -0.00004 0.00119 -0.00025
N10 0.00051 -0.00098 -0.00042
N11 0.00157 0.00052 -0.00072
N12 0.00016 0.00126 0.00066
N13 -0.00007 0.00061 -0.00018
N14 -0.00001 0.00011 0.00034
N15 -0.00010 -0.00100 -0.00036
N16 -0.00017 -0.00007 -0.00030
N17 -0.00017 -0.00040 0.00013
N18 0.00003 0.00017 0.00003
N19 0.00003 -0.00079 -0.00006
N20 -0.00042 0.00057 0.00484
F1 -0.00017 -0.00089 -0.00031
F2 -0.00013 -0.00005 0.00052
F3 -0.15399 0.16905 -0.11873
F4 0.00010 -0.00008 0.00005
F5 -0.00005 -0.00013 0.00001
F6 0.00009 -0.00019 -0.00022
F7 0.00018 -0.00028 -0.00149
F8 0.00029 0.00036 0.00040
F9 -0.00108 0.00089 0.00098
F10 0.00049 0.00045 -0.00018
F11 -0.00009 0.00002 -0.00029
F12 -0.00025 -0.00002 0.00012
F13 0.00084 -0.00054 -0.00025
F14 -0.00017 0.00019 0.00028
F15 -0.00831 0.01142 -0.00513
F16 0.00027 0.00002 -0.00015
F17 -0.00035 -0.00037 -0.00075
F18 0.00004 -0.00028 0.00005
F19 0.01690 -0.02646 0.00490
F20 0.00029 0.00015 0.00027
Si1 -0.00053 0.00269 0.00155
Si2 -0.00036 -0.00022 -0.00099
Si3 0.14422 -0.14952 0.09998
S1 0.00089 -0.00019 -0.00105
S2 0.00000 -0.00013 0.00045
Ge1 0.00057 -0.00047 -0.00110
Ge2 -0.00125 0.00000 0.00146
Ge3 0.00053 -0.00027 -0.00023
Se1 0.00007 -0.00054 0.00023
Se2 -0.00032 0.00015 0.00020

F3 moved by -0.01500 0.00001 0.00000; energy -53987.593624
C1 -0.00068 0.00020 0.00031
C2 -0.00038 -0.00036 0.00006
C3 -0.00059 -0.00007 0.00023
C4 0.00092 -0.00011 0.00209
C5 -0.00008 -0.00001 -0.00001
C6 -0.00025 -0.00008 -0.00042
C7 0.00126 0.00025 -0.00042
C8 0.00002 0.00125 0.00107
C9 0.00043 -0.00007 -0.00026
C10 -0.00106 0.00162 0.00660
N1 -0.00020 0.00002 -0.00009
N2 -0.00172 0.00392 -0.02171
N3 0.00017 0.00016 -0.00023
N4 -0.00001 -0.00002 0.00009
N5 -0.00148 -0.00044 0.00088
N6 -0.00037 -0.00022 -0.00003
N7 -0.00023 -0.00008 0.00001
N8 0.00018 0.00020 -0.00028
N9 -0.00005 0.00119 -0.00022
N10 -0.00063 0.00057 0.00009
N11 0.00156 0.00053 -0.00069
N12 -0.00002 -0.00091 -0.00037
N13 -0.00008 0.00070 -0.00030
N14 -0.00008 0.00026 0.00011
N15 -0.00010 -0.00103 -0.00033
N16 0.00043 0.00002 0.00020
N17 -0.00010 -0.00033 0.00026
N18 -0.00019 -0.00012 -0.00007
N19 0.00003 -0.00089 0.00005
N20 0.00028 -0.00022 -0.00660
F1 0.00031 0.00140 0.00010
F2 -0.00007 -0.00014 0.00002
F3 0.15460 -0.17565 0.12310
F4 0.00016 0.00004 -0.00024
F5 -0.00002 -0.00016 -0.00029
F6 0.00017 0.00082 0.00001
F7 -0.00037 -0.00018 0.00131
F8 0.00018 0.00023 0.00006
F9 0.00099 -0.00170 -0.00148
F10 0.00026 0.00023 -0.00055
F11 0.00006 -0.00026 0.00020
F12 -0.00025 -0.00025 -0.00080
F13 -0.00041 0.00085 0.00036
F14 -0.00007 -0.00025 -0.00043
F15 0.00821 -0.01227 0.00528
F16 -0.00038 -0.00037 0.00032
F17 -0.00032 0.00058 -0.00006
F18 0.00032 -0.00030 -0.00037
F19 -0.01752 0.02720 -0.00476
F20 0.00028 0.00006 -0.00006
Si1 0.00045 -0.00440 -0.00113
Si2 -0.00034 -0.00003 0.00045
Si3 -0.14313 0.15771 -0.10313
S1 -0.00032 -0.00016 0.00007
S2 -0.00055 -0.00005 0.00014
Ge1 -0.00018 0.00120 0.00227
Ge2 0.00071 0.00051 -0.00200
Ge3 0.00033 -0.00001 0.00105
Se1 0.00014 -0.00060 0.00034
Se2 -0.00017 0.00007 0.00019

F3 moved by -0.00308 0.01468 0.00002; energy -53987.591822
C1 -0.00056 0.00010 0.00048
C2 -0.00021 -0.00039 -0.00016
C3 -0.00030 -0.00005 0.00018
C4 0.00023 -0.00013 0.00130
C5 -0.00012 -0.00040 0.00002
C6 -0.00004 -0.00024 -0.00035
C7 0.00112 0.00020 -0.00026
C8 -0.00066 0.00144 0.00135
C9 0.00019 -0.00007 -0.00026
C10 -0.00103 -0.00108 0.00751
N1 -0.00020 0.00002 -0.00009
N2 -0.00186 -0.00566 -0.01074
N3 0.00041 0.00024 -0.00023
N4 0.00021 0.00001 0.00010
N5 -0.00148 -0.00045 0.00088
N6 0.00052 0.00117 0.00073
N7 -0.00023 -0.00008 0.00001
N8 -0.00015 -0.00047 -0.00037
N9 -0.00005 0.00119 -0.00023
N10 0.00085 -0.00017 0.00024
N11 0.00156 0.00053 -0.00070
N12 -0.00061 -0.00017 -0.00036
N13 -0.00009 0.00074 -0.00028
N14 -0.00040 0.00009 0.00024
N15 -0.00010 -0.00102 -0.00032
N16 0.00056 -0.00012 0.00022
N17 -0.00038 -0.00042 0.00019
N18 -0.00026 0.00009 -0.00004
N19 0.00004 -0.00094 -0.00001
N20 0.00054 0.00096 -0.00455
F1 -0.00018 0.00261 0.00050
F2 -0.00006 -0.00014 0.00001
F3 0.20800 -0.36416 0.21938
F4 0.00016 0.00006 -0.00026
F5 -0.00003 -0.00011 -0.00031
F6 0.00016 0.00329 -0.00011
F7 -0.00010 -0.00099 0.00039
F8 0.00019 0.00025 0.00006
F9 0.00127 0.00185 0.00630
F10 0.00074 0.00099 0.00032
F11 -0.00003 -0.00041 0.00012
F12 -0.00026 -0.00023 -0.00078
F13 0.00050 0.00213 0.00098
F14 0.00005 -0.00062 0.00013
F15 -0.00201 0.02172 -0.01782
F16 -0.00012 -0.00065 0.00049
F17 -0.00048 0.00136 0.00004
F18 0.00027 -0.00025 -0.00040
F19 -0.02221 0.01497 -0.00538
F20 0.00027 0.00008 -0.00006
Si1 0.00021 -0.01022 -0.00215
Si2 -0.00036 -0.00010 0.00048
Si3 -0.18311 0.33062 -0.19416
S1 0.00011 0.00002 0.00061
S2 -0.00039 -0.00005 0.00022
Ge1 -0.00034 0.00238 -0.00340
Ge2 0.00013 0.00161 -0.00124
Ge3 0.00029 -0.00015 0.00107
Se1 0.00017 -0.00086 0.00023
Se2 -0.00030 0.00010 0.00026

F3 moved by 0.00308 -0.01468 -0.00002; energy -53987.591937
C1 0.00020 0.00018 0.00034
C2 0.00019 -0.00033 0.00033
C3 0.00045 -0.00003 0.00019
C4 -0.00094 0.00099 -0.00178
C5 0.00016 0.00041 0.00004
C6 -0.00060 0.00014 -0.00011
C7 0.00062 0.00009 0.00007
C8 0.00039 0.00085 0.00031
C9 -0.00038 -0.00013 -0.00010
C10 0.00254 0.00085 -0.00437
N1 -0.00019 0.00001 -0.00008
N2 0.00022 0.00367 0.00872
N3 -0.00001 0.00014 -0.00006
N4 -0.00035 -0.00009 -0.00007
N5 -0.00151 -0.00047 0.00089
N6 -0.00080 -0.00133 -0.00074
N7 -0.00029 -0.00009 0.00005
N8 0.00047 0.00091 0.00026
N9 -0.00004 0.00120 -0.00024
N10 -0.00095 -0.00023 -0.00056
N11 0.00157 0.00052 -0.00072
N12 0.00075 0.00052 0.00065
N13 -0.00006 0.00057 -0.00020
N14 0.00031 0.00028 0.00020
N15 -0.00010 -0.00102 -0.00037
N16 -0.00029 0.00007 -0.00033
N17 0.00012 -0.00031 0.00020
N18 0.00009 -0.00004 0.00001
N19 0.00002 -0.00074 -0.00001
N20 -0.00069 -0.00059 0.00285
F1 0.00031 -0.00212 -0.00070
F2 -0.00014 -0.00006 0.00053
F3 -0.19257 0.34380 -0.20086
F4 0.00009 -0.00011 0.00008
F5 -0.00003 -0.00018 0.00003
F6 0.00009 -0.00268 -0.00008
F7 -0.00010 0.00053 -0.00056
F8 0.00028 0.00033 0.00039
F9 -0.00131 -0.00259 -0.00670
F10 0.00001 -0.00032 -0.00104
F11 0.00001 0.00018 -0.00021
F12 -0.00025 -0.00005 0.00010
F13 -0.00007 -0.00184 -0.00086
F14 -0.00029 0.00056 -0.00029
F15 0.00193 -0.02170 0.01726
F16 0.00001 0.00031 -0.00032
F17 -0.00018 -0.00117 -0.00083
F18 0.00008 -0.00034 0.00008
F19 0.02140 -0.01475 0.00543
F20 0.00030 0.00013 0.00027
Si1 -0.00028 0.00859 0.00254
Si2 -0.00035 -0.00014 -0.00102
Si3 0.16949 -0.30881 0.17710
S1 0.00046 -0.00039 -0.00160
S2 -0.00016 -0.00013 0.00038
Ge1 0.00073 -0.00161 0.00458
Ge2 -0.00067 -0.00113 0.00070
Ge3 0.00057 -0.00013 -0.00025
Se1 0.00004 -0.00028 0.00033
Se2 -0.00020 0.00013 0.00014

F3 moved by -0.00025 -0.00010 0.01500; energy -53987.593425
C1 0.00090 0.00042 0.00006
C2 0.00074 -0.00044 0.00111
C3 0.00157 -0.00007 0.00025
C4 -0.00229 0.00189 -0.00614
C5 0.00107 0.00152 -0.00008
C6 -0.00121 -0.00081 0.00050
C7 -0.00034 -0.00009 0.00055
C8 0.00258 -0.00098 -0.00141
C9 -0.00124 -0.00020 0.00016
C10 0.00812 -0.00119 -0.01510
N1 -0.00022 -0.00002 -0.00004
N2 0.01651 -0.01224 0.03350
N3 0.00015 0.00027 0.00001
N4 0.00001 -0.00019 -0.00014
N5 -0.00158 -0.00051 0.00091
N6 -0.00030 0.00018 0.00075
N7 -0.00039 -0.00008 0.00012
N8 0.00059 0.00018 -0.00028
N9 -0.00002 0.00117 -0.00025
N10 -0.00024 -0.00010 -0.00041
N11 0.00160 0.00051 -0.00075
N12 0.00002 0.00013 0.00050
N13 -0.00006 0.00059 -0.00010
N14 0.00013 0.00008 0.00044
N15 -0.00010 -0.00091 -0.00039
N16 -0.00013 0.00006 -0.00010
N17 -0.00006 -0.00046 0.00008
N18 -0.00004 0.00005 -0.00006
N19 0.00002 -0.00077 -0.00014
N20 -0.00342 0.00022 0.01188
F1 0.00056 -0.00009 -0.00175
F2 -0.00031 0.00016 0.00164
F3 -0.11645 0.18429 -0.18161
F4 -0.00004 -0.00029 0.00083
F5 -0.00019 -0.00001 0.00053
F6 0.00010 -0.00118 -0.00081
F7 -0.00074 0.00020 0.00025
F8 0.00048 0.00055 0.00128
F9 0.00038 0.00411 0.00387
F10 0.00078 0.00098 0.00027
F11 -0.00016 0.00054 0.00050
F12 -0.00024 0.00043 0.00186
F13 -0.00009 -0.00017 -0.00123
F14 0.00006 0.00023 0.00069
F15 0.00299 -0.01333 -0.00222
F16 0.00009 0.00049 0.00006
F17 -0.00051 0.00017 -0.00117
F18 -0.00128 -0.00068 0.00094
F19 -0.00613 0.00540 -0.00970
F20 0.00037 0.00019 0.00102
Si1 -0.00017 0.00130 0.00467
Si2 -0.00037 -0.00049 -0.00457
Si3 0.09973 -0.16850 0.16584
S1 -0.00087 0.00134 -0.00007
S2 0.00006 -0.00039 0.00063
Ge1 -0.00079 -0.00170 -0.00375
Ge2 -0.00002 -0.00136 -0.00136
Ge3 0.00105 -0.00078 -0.00279
Se1 -0.00014 0.00007 0.00058
Se2 -0.00048 0.00034 0.00011

F3 moved by 0.00025 0.00010 -0.01500; energy -53987.593415
C1 -0.00128 -0.00014 0.00076
C2 -0.00077 -0.00028 -0.00093
C3 -0.00144 0.00000 0.00012
C4 0.00161 -0.00106 0.00573
C5 -0.00103 -0.00149 0.00014
C6 0.00056 0.00070 -0.00096
C7 0.00209 0.00038 -0.00075
C8 -0.00281 0.00323 0.00306
C9 0.00107 0.00000 -0.00052
C10 -0.00677 0.00102 0.01843
N1 -0.00018 0.00005 -0.00013
N2 -0.01894 0.01077 -0.03655
N3 0.00025 0.00011 -0.00029
N4 -0.00016 0.00011 0.00017
N5 -0.00141 -0.00040 0.00085
N6 0.00004 -0.00032 -0.00074
N7 -0.00013 -0.00008 -0.00007
N8 -0.00029 0.00025 0.00016
N9 -0.00007 0.00120 -0.00022
N10 0.00013 -0.00031 0.00008
N11 0.00152 0.00054 -0.00066
N12 0.00011 0.00023 -0.00020
N13 -0.00009 0.00072 -0.00037
N14 -0.00021 0.00029 0.00000
N15 -0.00010 -0.00112 -0.00030
N16 0.00039 -0.00011 0.00000
N17 -0.00020 -0.00027 0.00030
N18 -0.00012 0.00000 0.00003
N19 0.00004 -0.00092 0.00012
N20 0.00337 0.00012 -0.01379
F1 -0.00043 0.00058 0.00153
F2 0.00009 -0.00034 -0.00108
F3 0.12229 -0.19273 0.18369
F4 0.00029 0.00025 -0.00101
F5 0.00013 -0.00028 -0.00081
F6 0.00016 0.00178 0.00058
F7 0.00054 -0.00067 -0.00040
F8 -0.00001 0.00004 -0.00083
F9 -0.00046 -0.00479 -0.00432
F10 -0.00002 -0.00029 -0.00101
F11 0.00014 -0.00078 -0.00057
F12 -0.00026 -0.00070 -0.00255
F13 0.00054 0.00047 0.00133
F14 -0.00029 -0.00028 -0.00084
F15 -0.00312 0.01273 0.00244
F16 -0.00021 -0.00085 0.00012
F17 -0.00016 0.00004 0.00033
F18 0.00161 0.00010 -0.00126
F19 0.00622 -0.00574 0.00993
F20 0.00021 0.00001 -0.00082
Si1 0.00007 -0.00293 -0.00415
Si2 -0.00033 0.00025 0.00402
Si3 -0.10372 0.17896 -0.16644
S1 0.00142 -0.00167 -0.00089
S2 -0.00061 0.00022 -0.00004
Ge1 0.00114 0.00240 0.00492
Ge2 -0.00050 0.00188 0.00075
Ge3 -0.00019 0.00050 0.00361
Se1 0.00034 -0.00121 -0.00001
Se2 -0.00001 -0.00011 0.00028

F4 moved by 0.01500 -0.00001 0.00000; energy -53987.593215
C1 -0.00099 0.00059 0.00137
C2 0.00012 0.00028 -0.00056
C3 0.00040 -0.00056 0.00019
C4 -0.00058 0.00048 -0.00006
C5 0.00007 -0.00016 0.00002
C6 -0.00040 0.00023 -0.00024
C7 0.00158 -0.00007 0.00029
C8 -0.00034 0.00119 0.00112
C9 -0.00007 -0.00028 -0.00011
C10 0.00067 -0.00015 0.00201
N1 0.00011 0.00034 -0.00007
N2 -0.00092 -0.00092 -0.00158
N3 0.00060 0.00006 0.00068
N4 -0.00010 -0.00002 0.00003
N5 -0.00119 -0.00065 0.00073
N6 -0.00012 -0.00004 0.00005
N7 -0.00044 -0.00019 0.00009
N8 0.00014 0.00020 -0.00007
N9 -0.00017 0.00113 -0.00034
N10 -0.00006 -0.00022 -0.00017
N11 0.00115 0.00097 -0.00075
N12 0.00007 0.00019 0.00015
N13 0.00149 0.00137 -0.00186
N14 -0.00003 0.00016 0.00021
N15 0.00000 -0.00102 -0.00028
N16 0.00013 -0.00003 -0.00005
N17 -0.00030 -0.00058 0.00043
N18 -0.00008 0.00003 -0.00002
N19 0.00028 -0.00169 -0.00018
N20 -0.00004 0.00019 -0.00119
F1 0.00010 0.00026 -0.00025
F2 0.00710 0.01092 -0.02033
F3 0.00002 0.00011 -0.00019
F4 -0.20992 -0.21775 0.13200
F5 0.00051 -0.00047 0.00019
F6 0.00014 0.00028 -0.00022
F7 -0.00009 -0.00020 -0.00016
F8 0.01725 0.02640 -0.00034
F9 -0.00005 -0.00037 -0.00045
F10 0.00040 0.00037 -0.00046
F11 -0.00081 -0.00019 0.00026
F12 0.00026 0.00025 0.00398
F13 0.00020 0.00014 -0.00006
F14 -0.00010 0.00001 -0.00015
F15 -0.00007 -0.00033 -0.00012
F16 -0.00009 -0.00005 0.00025
F17 -0.00037 0.00015 -0.00058
F18 0.00028 -0.00020 -0.00026
F19 -0.00004 -0.00006 -0.00007
F20 -0.00889 -0.00822 0.00431
Si1 -0.00005 -0.00086 0.00076
Si2 0.19156 0.18962 -0.11708
Si3 0.00071 0.00108 0.00125
S1 0.00037 -0.00018 -0.00057
S2 0.00019 -0.00013 -0.00044
Ge1 0.00013 0.00024 0.00095
Ge2 0.00029 -0.00085 -0.00153
Ge3 0.00017 -0.00031 -0.00144
Se1 0.00020 -0.00062 0.00049
Se2 -0.00035 0.00016 0.00033

F4 moved by -0.01500 0.00001 0.00000; energy -53987.593227
C1 0.00063 -0.00032 -0.00056
C2 -0.00014 -0.00100 0.00074
C3 -0.00027 0.00049 0.00017
C4 -0.00012 0.00036 -0.00038
C5 -0.00003 0.00018 0.00004
C6 -0.00024 -0.00034 -0.00023
C7 0.00014 0.00036 -0.00049
C8 0.00008 0.00109 0.00053
C9 -0.00010 0.00009 -0.00025
C10 0.00076 -0.00004 0.00127
N1 -0.00052 -0.00032 -0.00009
N2 -0.00086 -0.00091 -0.00082
N3 -0.00021 0.00032 -0.00097
N4 -0.00004 -0.00006 -0.00001
N5 -0.00179 -0.00027 0.00103
N6 -0.00013 -0.00008 -0.00003
N7 -0.00007 0.00003 -0.00004
N8 0.00017 0.00024 -0.00004
N9 0.00007 0.00124 -0.00013
N10 -0.00005 -0.00019 -0.00015
N11 0.00196 0.00008 -0.00066
N12 0.00006 0.00016 0.00013
N13 -0.00169 -0.00006 0.00144
N14 -0.00006 0.00021 0.00023
N15 -0.00020 -0.00101 -0.00042
N16 0.00013 -0.00003 -0.00005
N17 0.00005 -0.00015 -0.00004
N18 -0.00008 0.00003 -0.00002
N19 -0.00026 0.00001 0.00019
N20 -0.00006 0.00016 -0.00062
F1 0.00003 0.00025 0.00006
F2 -0.00731 -0.01093 0.02042
F3 0.00010 0.00004 0.00016
F4 0.20690 0.20695 -0.12589
F5 -0.00058 0.00018 -0.00047
F6 0.00012 0.00035 0.00001
F7 -0.00010 -0.00026 -0.00001
F8 -0.01638 -0.02506 0.00083
F9 -0.00003 -0.00042 0.00000
F10 0.00035 0.00032 -0.00026
F11 0.00078 -0.00007 -0.00037
F12 -0.00075 -0.00052 -0.00470
F13 0.00024 0.00017 0.00019
F14 -0.00014 -0.00007 0.00000
F15 -0.00005 -0.00032 0.00014
F16 -0.00003 -0.00030 -0.00008
F17 -0.00029 0.00006 -0.00023
F18 0.00007 -0.00038 -0.00006
F19 -0.00013 0.00000 0.00027
F20 0.00938 0.00814 -0.00396
Si1 -0.00004 -0.00085 -0.00035
Si2 -0.18922 -0.17974 0.11046
Si3 0.00059 0.00099 -0.00010
S1 0.00019 -0.00017 -0.00042
S2 -0.00076 -0.00005 0.00104
Ge1 0.00024 0.00051 0.00019
Ge2 -0.00080 0.00137 0.00097
Ge3 0.00069 0.00002 0.00226
Se1 0.00000 -0.00052 0.00007
Se2 -0.00013 0.00007 0.00006

F4 moved by -0.00308 0.01468 0.00002; energy -53987.593003
C1 -0.00020 0.00044 0.00140
C2 0.00025 0.00042 -0.00073
C3 -0.00031 0.00043 -0.00017
C4 -0.00039 0.00026 0.00039
C5 0.00011 -0.00007 -0.00003
C6 -0.00037 -0.00001 -0.00025
C7 0.00091 -0.00011 0.00029
C8 -0.00046 0.00091 0.00112
C9 0.00049 0.00050 -0.00025
C10 0.00062 -0.00033 0.00233
N1 -0.00023 0.00016 -0.00003
N2 -0.00092 -0.00085 -0.00189
N3 -0.00067 -0.00012 -0.00106
N4 -0.00011 -0.00007 0.00002
N5 -0.00130 -0.00037 0.00065
N6 -0.00016 -0.00001 0.00002
N7 -0.00011 -0.00047 -0.00028
N8 0.00018 0.00013 -0.00003
N9 -0.00008 0.00142 -0.00025
N10 -0.00007 -0.00022 -0.00018
N11 0.00168 0.00046 -0.00060
N12 0.00008 0.00020 0.00016
N13 -0.00085 0.00151 0.00060
N14 -0.00002 0.00020 0.00023
N15 -0.00011 -0.00134 -0.00014
N16 0.00013 -0.00003 -0.00005
N17 0.00035 -0.00002 0.00047
N18 -0.00008 0.00003 -0.00002
N19 0.00008 -0.00138 -0.00001
N20 -0.00023 0.00054 -0.00164
F1 0.00012 0.00025 -0.00029
F2 -0.00007 -0.01026 0.00414
F3 0.00001 0.00014 -0.00024
F4 -0.17028 -0.27947 0.14347
F5 0.00013 -0.00046 -0.00019
F6 0.00014 0.00027 -0.00025
F7 0.00005 0.00021 0.00015
F8 0.01587 0.00303 -0.00095
F9 -0.00005 -0.00035 -0.00053
F10 0.00042 0.00035 -0.00049
F11 0.00105 0.00187 0.00264
F12 -0.00024 -0.00147 -0.00056
F13 0.00019 0.00013 -0.00011
F14 -0.00011 0.00004 -0.00019
F15 -0.00007 -0.00029 -0.00020
F16 0.00025 -0.00008 0.00035
F17 -0.00037 0.00015 -0.00061
F18 0.00041 -0.00009 -0.00035
F19 -0.00003 -0.00006 -0.00014
F20 0.00878 0.02714 -0.01854
Si1 -0.00005 -0.00082 0.00090
Si2 0.14657 0.25960 -0.12829
Si3 0.00074 0.00098 0.00154
S1 0.00036 -0.00014 -0.00054
S2 -0.00004 -0.00077 -0.00043
Ge1 0.00013 0.00015 0.00106
Ge2 -0.00218 -0.00245 -0.00232
Ge3 0.00016 0.00071 0.00032
Se1 0.00015 -0.00049 0.00039
Se2 -0.00018 0.00000 0.00019

F4 moved by 0.00308 -0.01468 -0.00002; energy -53987.593036
C1 -0.00019 -0.00017 -0.00060
C2 -0.00028 -0.00115 0.00091
C3 0.00046 -0.00053 0.00054
C4 -0.00030 0.00059 -0.00085
C5 -0.00007 0.00009 0.00009
C6 -0.00027 -0.00010 -0.00021
C7 0.00083 0.00039 -0.00048
C8 0.00021 0.00136 0.00053
C9 -0.00068 -0.00071 -0.00011
C10 0.00081 0.00015 0.00093
N1 -0.00017 -0.00014 -0.00014
N2 -0.00086 -0.00098 -0.00050
N3 0.00107 0.00051 0.00078
N4 -0.00004 -0.00001 0.00001
N5 -0.00169 -0.00054 0.00112
N6 -0.00009 -0.00011 0.00000
N7 -0.00041 0.00032 0.00034
N8 0.00012 0.00031 -0.00008
N9 -0.00001 0.00097 -0.00022
N10 -0.00004 -0.00018 -0.00014
N11 0.00146 0.00058 -0.00081
N12 0.00005 0.00015 0.00013
N13 0.00069 -0.00021 -0.00108
N14 -0.00007 0.00017 0.00022
N15 -0.00009 -0.00070 -0.00055
N16 0.00014 -0.00002 -0.00005
N17 -0.00061 -0.00072 -0.00009
N18 -0.00008 0.00003 -0.00003
N19 -0.00002 -0.00031 0.00000
N20 0.00012 -0.00019 -0.00016
F1 0.00002 0.00026 0.00009
F2 -0.00037 0.00987 -0.00331
F3 0.00012 0.00000 0.00022
F4 0.15964 0.27079 -0.13546
F5 -0.00020 0.00017 -0.00008
F6 0.00012 0.00037 0.00004
F7 -0.00024 -0.00068 -0.00031
F8 -0.01526 -0.00264 0.00139
F9 -0.00002 -0.00043 0.00008
F10 0.00033 0.00033 -0.00023
F11 -0.00108 -0.00212 -0.00272
F12 -0.00024 0.00120 -0.00007
F13 0.00025 0.00018 0.00022
F14 -0.00012 -0.00010 0.00004
F15 -0.00004 -0.00035 0.00022
F16 -0.00036 -0.00029 -0.00018
F17 -0.00029 0.00005 -0.00020
F18 -0.00006 -0.00049 0.00003
F19 -0.00015 0.00000 0.00033
F20 -0.00800 -0.02603 0.01807
Si1 -0.00004 -0.00089 -0.00048
Si2 -0.13651 -0.25165 0.11989
Si3 0.00056 0.00108 -0.00040
S1 0.00021 -0.00020 -0.00045
S2 -0.00052 0.00059 0.00103
Ge1 0.00024 0.00060 0.00008
Ge2 0.00166 0.00301 0.00177
Ge3 0.00070 -0.00102 0.00048
Se1 0.00005 -0.00064 0.00018
Se2 -0.00031 0.00022 0.00021

F4 moved by -0.00025 -0.00010 0.01500; energy -53987.593554
C1 -0.00050 -0.00035 0.00089
C2 0.00010 0.00004 -0.00014
C3 -0.00044 0.00009 0.00010
C4 -0.00020 0.00054 -0.00033
C5 0.00036 0.00089 0.00006
C6 -0.00065 -0.00067 0.00016
C7 0.00140 0.00005 -0.00009
C8 0.00051 0.00050 -0.00017
C9 0.00017 -0.00022 -0.00040
C10 0.00093 0.00004 -0.00003
N1 -0.00042 -0.00020 -0.00001
N2 -0.00073 -0.00077 0.00052
N3 0.00219 -0.00002 0.00182
N4 0.00002 -0.00005 0.00002
N5 -0.00144 -0.00025 0.00122
N6 -0.00016 -0.00013 -0.00001
N7 0.00007 -0.00008 -0.00007
N8 0.00017 0.00030 -0.00006
N9 0.00001 0.00131 -0.00007
N10 -0.00004 -0.00016 -0.00015
N11 0.00140 0.00027 -0.00111
N12 0.00006 0.00013 0.00012
N13 -0.00127 -0.00014 0.00096
N14 -0.00012 0.00021 0.00015
N15 -0.00012 -0.00101 -0.00052
N16 0.00014 -0.00003 -0.00007
N17 -0.00115 -0.00067 0.00009
N18 -0.00007 0.00003 0.00000
N19 -0.00055 0.00007 0.00020
N20 -0.00058 0.00038 -0.00030
F1 -0.00015 0.00021 0.00077
F2 -0.02351 -0.01378 0.01699
F3 0.00020 -0.00008 0.00091
F4 0.13152 0.17226 -0.16048
F5 -0.00004 -0.00011 0.00081
F6 0.00011 0.00045 0.00053
F7 -0.00009 0.00017 0.00050
F8 0.00920 0.00791 -0.00966
F9 0.00003 -0.00049 0.00109
F10 0.00013 0.00034 0.00033
F11 0.00109 0.00250 0.00160
F12 0.00223 0.00135 0.00642
F13 0.00033 0.00023 0.00079
F14 -0.00020 -0.00008 0.00040
F15 -0.00007 -0.00035 0.00077
F16 0.00011 0.00046 0.00040
F17 -0.00014 -0.00015 0.00056
F18 -0.00019 -0.00038 0.00019
F19 -0.00029 0.00013 0.00100
F20 -0.00276 -0.01445 -0.00293
Si1 0.00000 -0.00079 -0.00291
Si2 -0.11600 -0.15289 0.14764
Si3 0.00049 0.00080 -0.00312
S1 -0.00011 0.00013 -0.00009
S2 0.00022 0.00031 0.00104
Ge1 0.00050 0.00068 -0.00174
Ge2 -0.00194 -0.00242 -0.00150
Ge3 0.00062 -0.00206 -0.00369
Se1 0.00001 -0.00021 0.00018
Se2 -0.00034 0.00023 0.00042

F4 moved by 0.00025 0.00010 -0.01500; energy -53987.593556
C1 0.00013 0.00063 -0.00007
C2 -0.00012 -0.00076 0.00031
C3 0.00057 -0.00015 0.00026
C4 -0.00049 0.00031 -0.00010
C5 -0.00032 -0.00088 0.00000
C6 0.00001 0.00056 -0.00062
C7 0.00034 0.00025 -0.00010
C8 -0.00076 0.00177 0.00182
C9 -0.00035 0.00003 0.00003
C10 0.00050 -0.00022 0.00334
N1 0.00002 0.00023 -0.00015
N2 -0.00106 -0.00107 -0.00293
N3 -0.00172 0.00038 -0.00202
N4 -0.00017 -0.00003 0.00001
N5 -0.00155 -0.00067 0.00055
N6 -0.00010 0.00001 0.00003
N7 -0.00059 -0.00008 0.00013
N8 0.00014 0.00014 -0.00006
N9 -0.00010 0.00107 -0.00040
N10 -0.00007 -0.00025 -0.00017
N11 0.00173 0.00078 -0.00030
N12 0.00008 0.00022 0.00017
N13 0.00108 0.00143 -0.00141
N14 0.00003 0.00016 0.00029
N15 -0.00008 -0.00102 -0.00017
N16 0.00013 -0.00002 -0.00004
N17 0.00086 -0.00007 0.00030
N18 -0.00010 0.00002 -0.00004
N19 0.00058 -0.00174 -0.00019
N20 0.00047 -0.00002 -0.00153
F1 0.00029 0.00030 -0.00097
F2 0.02409 0.01391 -0.01696
F3 -0.00008 0.00022 -0.00094
F4 -0.13617 -0.17851 0.16040
F5 -0.00003 -0.00018 -0.00109
F6 0.00015 0.00018 -0.00074
F7 -0.00010 -0.00064 -0.00067
F8 -0.00891 -0.00754 0.01011
F9 -0.00010 -0.00030 -0.00154
F10 0.00063 0.00034 -0.00105
F11 -0.00110 -0.00271 -0.00167
F12 -0.00281 -0.00163 -0.00727
F13 0.00011 0.00008 -0.00067
F14 -0.00003 0.00002 -0.00055
F15 -0.00005 -0.00029 -0.00076
F16 -0.00022 -0.00080 -0.00023
F17 -0.00053 0.00035 -0.00138
F18 0.00054 -0.00021 -0.00051
F19 0.00012 -0.00019 -0.00081
F20 0.00333 0.01476 0.00331
Si1 -0.00009 -0.00091 0.00333
Si2 0.11971 0.15861 -0.14794
Si3 0.00081 0.00127 0.00427
S1 0.00067 -0.00048 -0.00089
S2 -0.00077 -0.00048 -0.00044
Ge1 -0.00013 0.00007 0.00289
Ge2 0.00139 0.00293 0.00096
Ge3 0.00023 0.00179 0.00452
Se1 0.00020 -0.00093 0.00039
Se2 -0.00016 -0.00001 -0.00003

F5 moved by 0.01500 -0.00001 0.00000; energy -53987.593409
C1 -0.00015 0.00009 0.00045
C2 -0.00005 -0.00038 0.00007
C3 0.00005 -0.00003 0.00019
C4 -0.00029 0.00037 -0.00004
C5 0.00081 -0.00180 -0.00223
C6 0.00432 0.00018 -0.00159
C7 0.00088 0.00014 -0.00010
C8 0.00320 0.00675 0.00029
C9 -0.00008 -0.00010 -0.00018
C10 0.00066 -0.00013 0.00208
N1 -0.00013 -0.00021 -0.00010
N2 -0.00092 -0.00093 -0.00162
N3 0.00020 0.00019 -0.00014
N4 -0.00007 -0.00004 0.00002
N5 -0.00120 -0.00026 0.00074
N6 -0.00012 -0.00006 0.00001
N7 -0.00049 0.00015 0.00007
N8 0.00015 0.00022 -0.00005
N9 0.00133 0.00149 0.00003
N10 -0.00005 -0.00020 -0.00016
N11 0.00130 0.00054 -0.00034
N12 0.00006 0.00017 0.00014
N13 -0.00008 0.00063 -0.00024
N14 -0.00005 0.00018 0.00022
N15 -0.00058 -0.00065 -0.00040
N16 0.00004 -0.00015 0.00000
N17 -0.00013 -0.00036 0.00019
N18 -0.00014 0.00012 -0.00017
N19 0.00004 -0.00083 -0.00001
N20 -0.00005 0.00021 -0.00120
F1 0.00005 0.00033 -0.00014
F2 0.00096 -0.00008 -0.00055
F3 0.00005 0.00006 -0.00017
F4 0.00066 0.00026 -0.00008
F5 -0.18429 0.17914 -0.07815
F6 0.00004 0.00045 0.00004
F7 -0.00007 -0.00025 -0.00016
F8 0.00038 0.00031 -0.00012
F9 0.00005 -0.00044 -0.00050
F10 0.00195 0.00058 -0.00152
F11 -0.00001 -0.00015 -0.00013
F12 0.00261 -0.00491 0.01171
F13 0.00024 0.00024 -0.00001
F14 0.00023 -0.00027 -0.00028
F15 -0.00008 -0.00034 -0.00012
F16 -0.00006 -0.00017 0.00003
F17 -0.00047 0.00029 -0.00052
F18 -0.00238 -0.00367 0.00184
F19 -0.00007 -0.00005 -0.00006
F20 0.00060 0.00023 0.00002
Si1 0.00013 -0.00146 0.00021
Si2 -0.00256 -0.00073 0.00070
Si3 0.00073 0.00114 0.00123
S1 0.00004 -0.00180 -0.00132
S2 -0.00029 0.00002 0.00014
Ge1 -0.00106 0.00076 0.00259
Ge2 -0.00028 0.00031 -0.00002
Ge3 0.17560 -0.16653 0.06714
Se1 0.00268 -0.00905 0.00061
Se2 -0.00379 0.00048 0.00168

F5 moved by -0.01500 0.00001 0.00000; energy -53987.593442
C1 -0.00023 0.00019 0.00037
C2 0.00003 -0.00033 0.00009
C3 0.00009 -0.00005 0.00018
C4 -0.00041 0.00047 -0.00039
C5 -0.00077 0.00177 0.00228
C6 -0.00492 -0.00016 0.00113
C7 0.00087 0.00016 -0.00010
C8 -0.00351 -0.00446 0.00138
C9 -0.00011 -0.00009 -0.00018
C10 0.00077 -0.00006 0.00122
N1 -0.00027 0.00024 -0.00007
N2 -0.00086 -0.00090 -0.00080
N3 0.00020 0.00019 -0.00015
N4 -0.00008 -0.00004 0.00001
N5 -0.00181 -0.00068 0.00102
N6 -0.00013 -0.00006 0.00001
N7 -0.00004 -0.00031 -0.00001
N8 0.00015 0.00022 -0.00006
N9 -0.00137 0.00091 -0.00048
N10 -0.00006 -0.00020 -0.00016
N11 0.00184 0.00051 -0.00107
N12 0.00007 0.00018 0.00014
N13 -0.00007 0.00067 -0.00023
N14 -0.00004 0.00019 0.00022
N15 0.00038 -0.00138 -0.00029
N16 0.00023 0.00011 -0.00010
N17 -0.00013 -0.00037 0.00020
N18 -0.00003 -0.00007 0.00013
N19 0.00002 -0.00085 0.00000
N20 -0.00006 0.00015 -0.00062
F1 0.00009 0.00018 -0.00006
F2 -0.00117 -0.00012 0.00111
F3 0.00008 0.00007 0.00015
F4 -0.00042 -0.00031 -0.00010
F5 0.17787 -0.16864 0.07341
F6 0.00022 0.00019 -0.00026
F7 -0.00012 -0.00021 0.00000
F8 0.00009 0.00028 0.00057
F9 -0.00012 -0.00035 0.00005
F10 -0.00119 0.00008 0.00078
F11 -0.00001 -0.00010 0.00004
F12 -0.00320 0.00457 -0.01220
F13 0.00020 0.00006 0.00012
F14 -0.00046 0.00021 0.00013
F15 -0.00004 -0.00030 0.00013
F16 -0.00005 -0.00018 0.00014
F17 -0.00019 -0.00009 -0.00029
F18 0.00274 0.00311 -0.00217
F19 -0.00011 -0.00001 0.00026
F20 -0.00004 -0.00002 0.00018
Si1 -0.00022 -0.00024 0.00022
Si2 0.00188 0.00048 -0.00124
Si3 0.00057 0.00093 -0.00006
S1 0.00053 0.00144 0.00033
S2 -0.00026 -0.00019 0.00045
Ge1 0.00144 0.00001 -0.00146
Ge2 -0.00025 0.00020 -0.00054
Ge3 -0.16862 0.15564 -0.06200
Se1 -0.00219 0.00762 -0.00007
Se2 0.00324 -0.00022 -0.00126

F5 moved by -0.00308 0.01468 0.00002; energy -53987.592756
C1 -0.00026 0.00015 0.00037
C2 0.00003 -0.00029 0.00006
C3 0.00004 -0.00005 0.00015
C4 -0.00042 0.00049 -0.00044
C5 0.00336 0.00394 -0.00185
C6 -0.00309 0.00229 0.00298
C7 0.00093 0.00016 -0.00013
C8 -0.00498 -0.00742 0.00103
C9 -0.00007 -0.00008 -0.00019
C10 0.00078 -0.00005 0.00116
N1 0.00014 0.00032 -0.00021
N2 -0.00086 -0.00089 -0.00074
N3 0.00020 0.00019 -0.00015
N4 -0.00007 -0.00004 0.00001
N5 -0.00116 0.00156 0.00200
N6 -0.00013 -0.00006 0.00001
N7 -0.00043 -0.00048 0.00012
N8 0.00015 0.00022 -0.00006
N9 0.00075 0.00167 -0.00020
N10 -0.00006 -0.00021 -0.00017
N11 0.00126 -0.00002 -0.00107
N12 0.00008 0.00018 0.00015
N13 -0.00007 0.00068 -0.00022
N14 -0.00004 0.00019 0.00022
N15 -0.00029 -0.00201 -0.00034
N16 0.00017 0.00015 -0.00012
N17 -0.00014 -0.00037 0.00020
N18 -0.00003 -0.00011 0.00017
N19 0.00002 -0.00086 -0.00001
N20 -0.00008 0.00017 -0.00061
F1 0.00007 0.00010 0.00001
F2 -0.00091 -0.00064 0.00083
F3 0.00008 0.00011 0.00015
F4 -0.00030 -0.00046 -0.00007
F5 0.19935 -0.23169 0.08429
F6 0.00022 -0.00003 -0.00030
F7 -0.00012 -0.00020 0.00002
F8 0.00012 0.00013 0.00063
F9 0.00001 -0.00002 0.00029
F10 -0.00056 -0.00010 0.00081
F11 0.00002 -0.00005 0.00010
F12 -0.00397 -0.00405 -0.00885
F13 0.00020 0.00000 0.00021
F14 -0.00019 0.00074 0.00045
F15 -0.00004 -0.00028 0.00016
F16 -0.00005 -0.00016 0.00015
F17 -0.00014 -0.00029 0.00001
F18 0.00210 0.00587 -0.00224
F19 -0.00011 0.00003 0.00029
F20 0.00023 -0.00033 0.00045
Si1 -0.00019 0.00032 -0.00017
Si2 0.00125 0.00157 -0.00143
Si3 0.00056 0.00082 -0.00018
S1 0.00023 0.00234 0.00140
S2 -0.00027 -0.00018 0.00068
Ge1 0.00039 -0.00186 -0.00264
Ge2 -0.00029 0.00010 -0.00063
Ge3 -0.18518 0.22073 -0.07643
Se1 -0.00255 0.00102 0.00002
Se2 -0.00562 0.00710 -0.00016

F5 moved by 0.00308 -0.01468 -0.00002; energy -53987.592679
C1 -0.00011 0.00013 0.00045
C2 -0.00005 -0.00042 0.00011
C3 0.00011 -0.00003 0.00021
C4 -0.00027 0.00036 0.00000
C5 -0.00339 -0.00391 0.00199
C6 0.00243 -0.00240 -0.00346
C7 0.00081 0.00014 -0.00006
C8 0.00461 0.00955 0.00065
C9 -0.00011 -0.00011 -0.00017
C10 0.00066 -0.00014 0.00213
N1 -0.00054 -0.00030 0.00004
N2 -0.00093 -0.00094 -0.00167
N3 0.00020 0.00019 -0.00014
N4 -0.00007 -0.00004 0.00002
N5 -0.00181 -0.00242 -0.00019
N6 -0.00012 -0.00006 0.00001
N7 -0.00010 0.00032 -0.00007
N8 0.00015 0.00022 -0.00005
N9 -0.00086 0.00071 -0.00027
N10 -0.00005 -0.00020 -0.00015
N11 0.00185 0.00107 -0.00033
N12 0.00005 0.00016 0.00013
N13 -0.00008 0.00062 -0.00025
N14 -0.00005 0.00018 0.00022
N15 0.00009 -0.00002 -0.00035
N16 0.00010 -0.00019 0.00001
N17 -0.00013 -0.00036 0.00019
N18 -0.00014 0.00016 -0.00021
N19 0.00004 -0.00082 0.00000
N20 -0.00003 0.00019 -0.00121
F1 0.00006 0.00040 -0.00021
F2 0.00070 0.00043 -0.00029
F3 0.00005 0.00003 -0.00018
F4 0.00055 0.00042 -0.00012
F5 -0.21524 0.24469 -0.09194
F6 0.00004 0.00066 0.00009
F7 -0.00007 -0.00027 -0.00018
F8 0.00034 0.00045 -0.00018
F9 -0.00007 -0.00076 -0.00075
F10 0.00133 0.00080 -0.00153
F11 -0.00004 -0.00020 -0.00019
F12 0.00341 0.00394 0.00821
F13 0.00024 0.00031 -0.00009
F14 -0.00005 -0.00079 -0.00061
F15 -0.00008 -0.00035 -0.00015
F16 -0.00007 -0.00019 0.00002
F17 -0.00053 0.00050 -0.00082
F18 -0.00170 -0.00627 0.00180
F19 -0.00006 -0.00008 -0.00010
F20 0.00034 0.00053 -0.00025
Si1 0.00010 -0.00203 0.00058
Si2 -0.00194 -0.00178 0.00091
Si3 0.00074 0.00125 0.00133
S1 0.00035 -0.00267 -0.00237
S2 -0.00028 0.00000 -0.00008
Ge1 -0.00003 0.00257 0.00378
Ge2 -0.00024 0.00041 0.00006
Ge3 0.20171 -0.23417 0.08449
Se1 0.00290 -0.00211 0.00056
Se2 0.00535 -0.00734 0.00061

F5 moved by -0.00025 -0.00010 0.01500; energy -53987.594309
C1 0.00002 0.00015 0.00020
C2 0.00012 -0.00039 0.00045
C3 0.00030 -0.00004 0.00019
C4 -0.00070 0.00065 -0.00111
C5 -0.00155 -0.00037 0.00117
C6 0.00033 -0.00169 -0.00159
C7 0.00058 0.00006 -0.00005
C8 0.00045 0.00190 0.00068
C9 -0.00027 -0.00012 -0.00013
C10 0.00103 0.00014 -0.00088
N1 -0.00023 0.00010 -0.00007
N2 -0.00075 -0.00090 0.00111
N3 0.00022 0.00019 -0.00016
N4 -0.00006 -0.00004 0.00000
N5 -0.00177 0.00078 0.00190
N6 -0.00012 -0.00006 0.00000
N7 -0.00027 -0.00008 -0.00010
N8 0.00012 0.00022 -0.00005
N9 0.00016 0.00116 -0.00050
N10 -0.00005 -0.00017 -0.00014
N11 0.00190 0.00051 -0.00074
N12 0.00006 0.00015 0.00011
N13 -0.00006 0.00065 -0.00022
N14 -0.00005 0.00020 0.00021
N15 -0.00023 -0.00103 0.00001
N16 0.00010 -0.00011 -0.00013
N17 -0.00016 -0.00037 0.00021
N18 -0.00012 0.00017 -0.00009
N19 0.00003 -0.00083 -0.00004
N20 -0.00008 -0.00002 0.00087
F1 -0.00016 0.00033 0.00054
F2 0.00029 0.00019 0.00068
F3 0.00021 -0.00007 0.00065
F4 0.00045 -0.00001 0.00086
F5 -0.07416 0.07255 -0.06378
F6 0.00003 0.00059 0.00063
F7 -0.00026 -0.00017 0.00045
F8 0.00045 0.00055 0.00078
F9 0.00010 -0.00034 0.00040
F10 0.00133 0.00143 -0.00021
F11 0.00005 0.00002 0.00039
F12 0.01868 -0.01335 0.01608
F13 0.00034 0.00036 0.00059
F14 -0.00032 0.00008 -0.00039
F15 0.00004 -0.00018 0.00052
F16 -0.00001 -0.00028 0.00044
F17 -0.00039 0.00025 0.00019
F18 0.00066 -0.00141 -0.00006
F19 -0.00026 0.00014 0.00077
F20 0.00052 0.00073 0.00047
Si1 0.00023 -0.00169 -0.00248
Si2 -0.00189 -0.00169 -0.00304
Si3 0.00034 0.00061 -0.00230
S1 0.00014 -0.00074 -0.00074
S2 -0.00027 0.00007 0.00048
Ge1 -0.00025 -0.00021 0.00087
Ge2 -0.00019 0.00021 -0.00169
Ge3 0.05762 -0.06208 0.05216
Se1 -0.00471 0.00131 -0.00101
Se2 0.00250 0.00201 -0.00338

F5 moved by 0.00025 0.00010 -0.01500; energy -53987.594309
C1 -0.00039 0.00013 0.00063
C2 -0.00014 -0.00033 -0.00028
C3 -0.00017 -0.00004 0.00017
C4 0.00000 0.00020 0.00068
C5 0.00159 0.00041 -0.00111
C6 -0.00101 0.00163 0.00116
C7 0.00117 0.00023 -0.00014
C8 -0.00074 0.00031 0.00095
C9 0.00009 -0.00007 -0.00024
C10 0.00040 -0.00033 0.00417
N1 -0.00016 -0.00007 -0.00010
N2 -0.00104 -0.00093 -0.00352
N3 0.00017 0.00019 -0.00013
N4 -0.00008 -0.00004 0.00002
N5 -0.00123 -0.00166 -0.00010
N6 -0.00014 -0.00006 0.00002
N7 -0.00025 -0.00008 0.00016
N8 0.00018 0.00022 -0.00006
N9 -0.00026 0.00122 0.00003
N10 -0.00006 -0.00023 -0.00019
N11 0.00123 0.00055 -0.00067
N12 0.00007 0.00020 0.00018
N13 -0.00008 0.00066 -0.00025
N14 -0.00005 0.00017 0.00023
N15 0.00003 -0.00101 -0.00070
N16 0.00017 0.00006 0.00003
N17 -0.00010 -0.00036 0.00018
N18 -0.00005 -0.00012 0.00005
N19 0.00003 -0.00085 0.00002
N20 -0.00003 0.00038 -0.00269
F1 0.00029 0.00018 -0.00074
F2 -0.00049 -0.00038 -0.00014
F3 -0.00008 0.00021 -0.00068
F4 -0.00020 -0.00003 -0.00104
F5 0.07337 -0.07247 0.06433
F6 0.00023 0.00004 -0.00085
F7 0.00007 -0.00029 -0.00062
F8 0.00002 0.00003 -0.00033
F9 -0.00017 -0.00044 -0.00085
F10 -0.00060 -0.00077 -0.00050
F11 -0.00007 -0.00026 -0.00048
F12 -0.01861 0.01275 -0.01618
F13 0.00009 -0.00005 -0.00047
F14 0.00009 -0.00014 0.00025
F15 -0.00016 -0.00046 -0.00051
F16 -0.00011 -0.00007 -0.00027
F17 -0.00027 -0.00006 -0.00100
F18 -0.00030 0.00086 -0.00027
F19 0.00008 -0.00020 -0.00058
F20 0.00005 -0.00052 -0.00027
Si1 -0.00032 0.00000 0.00292
Si2 0.00117 0.00144 0.00250
Si3 0.00096 0.00145 0.00345
S1 0.00042 0.00043 -0.00023
S2 -0.00028 -0.00024 0.00012
Ge1 0.00064 0.00096 0.00024
Ge2 -0.00034 0.00030 0.00112
Ge3 -0.05654 0.06160 -0.05278
Se1 0.00495 -0.00243 0.00157
Se2 -0.00301 -0.00176 0.00376

F6 moved by 0.01500 -0.00001 0.00000; energy -53987.594122
C1 -0.00021 0.00014 0.00041
C2 -0.00001 -0.00036 0.00009
C3 0.00005 -0.00004 0.00018
C4 -0.00031 0.00043 -0.00017
C5 0.00016 -0.00029 -0.00011
C6 -0.00011 0.00017 -0.00028
C7 0.00089 0.00015 -0.00010
C8 -0.00003 0.00174 0.00098
C9 -0.00008 -0.00010 -0.00018
C10 0.00071 -0.00011 0.00173
N1 -0.00019 0.00001 -0.00008
N2 -0.00100 -0.00105 -0.00136
N3 0.00021 0.00022 -0.00014
N4 0.00007 -0.00012 0.00005
N5 -0.00149 -0.00046 0.00089
N6 -0.00029 -0.00001 -0.00004
N7 -0.00026 -0.00008 0.00003
N8 0.00026 0.00013 0.00013
N9 -0.00005 0.00119 -0.00023
N10 0.00050 -0.00006 0.00057
N11 0.00156 0.00053 -0.00070
N12 -0.00011 -0.00032 -0.00027
N13 -0.00007 0.00064 -0.00024
N14 -0.00013 0.00027 0.00018
N15 -0.00010 -0.00101 -0.00034
N16 0.00265 0.00041 -0.00036
N17 -0.00015 -0.00040 0.00018
N18 0.00219 -0.00076 0.00036
N19 0.00003 -0.00083 -0.00001
N20 -0.00006 0.00017 -0.00098
F1 0.00808 -0.02112 -0.01770
F2 -0.00010 -0.00010 0.00025
F3 0.00002 0.00010 -0.00004
F4 0.00013 -0.00001 -0.00012
F5 -0.00012 -0.00007 -0.00024
F6 -0.08793 0.13119 0.04032
F7 -0.00005 -0.00023 -0.00003
F8 0.00023 0.00029 0.00020
F9 0.00087 -0.00045 0.00029
F10 0.00190 0.00255 -0.00152
F11 0.00002 -0.00010 -0.00004
F12 -0.00027 -0.00013 -0.00041
F13 -0.00481 0.01999 0.00962
F14 -0.00021 0.00029 -0.00011
F15 0.00031 -0.00069 -0.00011
F16 -0.00004 -0.00019 0.00017
F17 -0.00425 -0.01608 0.00273
F18 0.00002 -0.00039 -0.00017
F19 -0.00026 -0.00079 -0.00008
F20 0.00028 0.00010 0.00008
Si1 0.08331 -0.11500 -0.03470
Si2 -0.00035 -0.00013 -0.00017
Si3 0.00049 0.00248 0.00097
S1 0.00040 -0.00002 -0.00034
S2 -0.00028 -0.00009 0.00030
Ge1 -0.00183 -0.00106 0.00005
Ge2 -0.00037 0.00025 -0.00040
Ge3 0.00062 -0.00030 0.00046
Se1 -0.00019 -0.00069 0.00037
Se2 -0.00021 0.00020 0.00017

F6 moved by -0.01500 0.00001 0.00000; energy -53987.594107
C1 -0.00016 0.00014 0.00041
C2 -0.00002 -0.00036 0.00008
C3 0.00008 -0.00004 0.00018
C4 -0.00038 0.00042 -0.00027
C5 -0.00011 0.00031 0.00017
C6 -0.00053 -0.00027 -0.00018
C7 0.00086 0.00015 -0.00009
C8 -0.00023 0.00052 0.00067
C9 -0.00011 -0.00009 -0.00018
C10 0.00072 -0.00008 0.00156
N1 -0.00020 0.00001 -0.00008
N2 -0.00079 -0.00078 -0.00104
N3 0.00019 0.00017 -0.00014
N4 -0.00022 0.00004 -0.00002
N5 -0.00150 -0.00046 0.00089
N6 0.00004 -0.00011 0.00005
N7 -0.00026 -0.00008 0.00003
N8 0.00004 0.00031 -0.00025
N9 -0.00004 0.00120 -0.00024
N10 -0.00062 -0.00033 -0.00091
N11 0.00157 0.00052 -0.00071
N12 0.00024 0.00067 0.00055
N13 -0.00008 0.00066 -0.00024
N14 0.00004 0.00010 0.00026
N15 -0.00010 -0.00102 -0.00035
N16 -0.00247 -0.00040 0.00029
N17 -0.00012 -0.00033 0.00020
N18 -0.00225 0.00081 -0.00037
N19 0.00003 -0.00085 -0.00001
N20 -0.00004 0.00018 -0.00084
F1 -0.00782 0.02122 0.01703
F2 -0.00010 -0.00010 0.00030
F3 0.00010 0.00004 0.00001
F4 0.00012 -0.00003 -0.00007
F5 0.00006 -0.00022 -0.00004
F6 0.09033 -0.13011 -0.04015
F7 -0.00014 -0.00023 -0.00014
F8 0.00024 0.00029 0.00025
F9 -0.00095 -0.00033 -0.00076
F10 -0.00115 -0.00189 0.00080
F11 -0.00005 -0.00015 -0.00004
F12 -0.00023 -0.00016 -0.00028
F13 0.00531 -0.01967 -0.00955
F14 -0.00002 -0.00035 -0.00005
F15 -0.00043 0.00006 0.00012
F16 -0.00008 -0.00016 0.00000
F17 0.00339 0.01624 -0.00350
F18 0.00033 -0.00019 -0.00015
F19 0.00008 0.00074 0.00027
F20 0.00029 0.00010 0.00012
Si1 -0.08554 0.11323 0.03515
Si2 -0.00035 -0.00011 -0.00036
Si3 0.00081 -0.00044 0.00018
S1 0.00016 -0.00033 -0.00065
S2 -0.00027 -0.00009 0.00029
Ge1 0.00221 0.00179 0.00114
Ge2 -0.00017 0.00026 -0.00016
Ge3 0.00024 0.00002 0.00037
Se1 0.00040 -0.00044 0.00019
Se2 -0.00028 0.00002 0.00023

F6 moved by -0.00308 0.01468 0.00002; energy -53987.590874
C1 -0.00014 0.00019 0.00033
C2 -0.00001 -0.00034 0.00019
C3 0.00013 -0.00004 0.00020
C4 -0.00040 0.00042 -0.00037
C5 -0.00009 0.00114 0.00038
C6 -0.00023 0.00070 0.00014
C7 0.00081 0.00015 -0.00010
C8 0.00149 -0.00002 -0.00108
C9 -0.00014 -0.00010 -0.00016
C10 0.00073 -0.00009 0.00134
N1 -0.00018 0.00002 -0.00010
N2 -0.00100 -0.00007 -0.00097
N3 0.00019 0.00016 -0.00015
N4 -0.00019 -0.00004 0.00008
N5 -0.00150 -0.00045 0.00089
N6 -0.00026 -0.00035 0.00002
N7 -0.00029 -0.00009 0.00004
N8 0.00029 0.00052 -0.00021
N9 -0.00005 0.00124 -0.00024
N10 -0.00092 0.00022 -0.00114
N11 0.00156 0.00051 -0.00072
N12 0.00058 0.00037 0.00092
N13 -0.00007 0.00064 -0.00026
N14 0.00008 0.00013 0.00000
N15 -0.00010 -0.00109 -0.00040
N16 -0.00153 0.00166 0.00080
N17 -0.00013 -0.00032 0.00022
N18 0.00063 -0.00156 -0.00043
N19 0.00002 -0.00082 0.00003
N20 0.00001 0.00014 -0.00074
F1 -0.01013 0.00762 0.01148
F2 -0.00013 -0.00009 0.00044
F3 -0.00042 0.00295 -0.00147
F4 0.00010 -0.00007 0.00004
F5 0.00011 -0.00048 0.00015
F6 0.14002 -0.49622 -0.13866
F7 -0.00014 -0.00002 -0.00005
F8 0.00027 0.00030 0.00036
F9 -0.00051 0.00133 -0.00253
F10 0.00218 0.00071 -0.00214
F11 -0.00003 -0.00011 -0.00001
F12 -0.00021 -0.00016 -0.00005
F13 0.00492 0.01836 0.01214
F14 0.00050 0.00094 -0.00057
F15 0.00021 0.00150 0.00016
F16 -0.00008 -0.00012 -0.00004
F17 -0.01316 0.02832 -0.00758
F18 0.00025 -0.00025 0.00018
F19 -0.00144 0.00250 0.00095
F20 0.00030 0.00009 0.00022
Si1 -0.12196 0.44047 0.12148
Si2 -0.00035 -0.00008 -0.00083
Si3 0.00239 -0.00671 0.00114
S1 -0.00031 0.00022 0.00030
S2 -0.00028 -0.00011 0.00029
Ge1 -0.00138 -0.00465 0.00557
Ge2 -0.00016 -0.00004 -0.00032
Ge3 0.00033 0.00065 0.00009
Se1 -0.00006 0.00028 0.00059
Se2 -0.00006 0.00004 0.00012

F6 moved by 0.00308 -0.01468 -0.00002; energy -53987.590646
C1 -0.00023 0.00009 0.00049
C2 -0.00001 -0.00038 -0.00002
C3 0.00002 -0.00003 0.00017
C4 -0.00029 0.00043 -0.00006
C5 0.00014 -0.00110 -0.00032
C6 -0.00042 -0.00081 -0.00060
C7 0.00093 0.00014 -0.00010
C8 -0.00171 0.00230 0.00270
C9 -0.00005 -0.00010 -0.00020
C10 0.00070 -0.00010 0.00196
N1 -0.00021 0.00000 -0.00007
N2 -0.00079 -0.00176 -0.00145
N3 0.00021 0.00022 -0.00014
N4 0.00004 -0.00004 -0.00005
N5 -0.00149 -0.00046 0.00089
N6 0.00001 0.00023 -0.00001
N7 -0.00023 -0.00007 0.00002
N8 0.00001 -0.00008 0.00010
N9 -0.00005 0.00114 -0.00023
N10 0.00080 -0.00060 0.00080
N11 0.00157 0.00053 -0.00070
N12 -0.00046 -0.00004 -0.00063
N13 -0.00008 0.00066 -0.00022
N14 -0.00017 0.00024 0.00044
N15 -0.00011 -0.00095 -0.00030
N16 0.00177 -0.00168 -0.00088
N17 -0.00014 -0.00041 0.00017
N18 -0.00085 0.00159 0.00037
N19 0.00004 -0.00086 -0.00004
N20 -0.00012 0.00021 -0.00109
F1 0.01034 -0.00705 -0.01183
F2 -0.00007 -0.00011 0.00010
F3 0.00056 -0.00280 0.00142
F4 0.00015 0.00003 -0.00023
F5 -0.00018 0.00019 -0.00044
F6 -0.15249 0.53890 0.15364
F7 -0.00005 -0.00045 -0.00011
F8 0.00020 0.00028 0.00009
F9 0.00046 -0.00210 0.00207
F10 -0.00139 0.00002 0.00140
F11 0.00001 -0.00014 -0.00008
F12 -0.00030 -0.00012 -0.00064
F13 -0.00464 -0.01834 -0.01234
F14 -0.00073 -0.00099 0.00042
F15 -0.00033 -0.00212 -0.00016
F16 -0.00003 -0.00023 0.00021
F17 0.01292 -0.02901 0.00702
F18 0.00010 -0.00035 -0.00049
F19 0.00126 -0.00254 -0.00076
F20 0.00027 0.00012 -0.00002
Si1 0.13434 -0.48318 -0.13603
Si2 -0.00035 -0.00016 0.00030
Si3 -0.00109 0.00873 0.00006
S1 0.00087 -0.00055 -0.00126
S2 -0.00027 -0.00007 0.00030
Ge1 0.00170 0.00532 -0.00441
Ge2 -0.00038 0.00055 -0.00025
Ge3 0.00054 -0.00093 0.00075
Se1 0.00026 -0.00141 -0.00002
Se2 -0.00043 0.00019 0.00028

F6 moved by -0.00025 -0.00010 0.01500; energy -53987.594096
C1 0.00003 0.00036 0.00005
C2 0.00017 -0.00050 0.00064
C3 0.00048 -0.00007 0.00026
C4 -0.00077 0.00071 -0.00134
C5 0.00018 -0.00012 0.00001
C6 -0.00075 0.00046 0.00017
C7 0.00043 0.00013 0.00001
C8 0.00022 0.00185 0.00043
C9 -0.00041 -0.00013 -0.00006
C10 0.00103 0.00019 -0.00111
N1 -0.00022 -0.00001 -0.00005
N2 -0.00088 -0.00104 0.00072
N3 0.00024 0.00017 -0.00019
N4 -0.00003 -0.00007 0.00003
N5 -0.00155 -0.00048 0.00090
N6 0.00021 -0.00011 -0.00005
N7 -0.00031 -0.00008 0.00007
N8 -0.00021 0.00030 0.00006
N9 -0.00002 0.00116 -0.00022
N10 0.00064 -0.00024 0.00031
N11 0.00159 0.00051 -0.00073
N12 -0.00018 -0.00010 0.00029
N13 -0.00006 0.00069 -0.00027
N14 -0.00009 0.00018 0.00013
N15 -0.00012 -0.00097 -0.00039
N16 -0.00068 0.00098 0.00075
N17 -0.00018 -0.00035 0.00022
N18 0.00095 -0.00053 -0.00072
N19 0.00002 -0.00087 0.00002
N20 0.00007 -0.00014 0.00107
F1 -0.01618 0.02004 0.00407
F2 -0.00023 0.00005 0.00111
F3 -0.00005 0.00001 -0.00070
F4 0.00001 -0.00019 0.00054
F5 0.00012 -0.00031 0.00060
F6 0.04077 -0.13860 -0.09207
F7 -0.00030 -0.00026 0.00058
F8 0.00040 0.00039 0.00092
F9 0.00010 -0.00021 -0.00339
F10 -0.00135 -0.00194 -0.00065
F11 -0.00002 -0.00015 0.00050
F12 -0.00017 0.00014 0.00099
F13 0.00334 0.01936 -0.00314
F14 0.00013 -0.00025 -0.00045
F15 0.00019 0.00060 -0.00015
F16 0.00003 -0.00052 0.00060
F17 0.00766 -0.02024 -0.00625
F18 0.00015 -0.00045 -0.00009
F19 -0.00033 0.00078 -0.00045
F20 0.00035 0.00010 0.00067
Si1 -0.03484 0.11917 0.09641
Si2 -0.00038 -0.00023 -0.00303
Si3 0.00064 -0.00058 0.00154
S1 0.00050 0.00041 0.00012
S2 -0.00029 -0.00021 0.00033
Ge1 -0.00007 0.00107 0.00438
Ge2 -0.00003 0.00073 -0.00223
Ge3 0.00020 0.00002 -0.00210
Se1 0.00014 -0.00074 0.00008
Se2 -0.00028 0.00013 0.00023

F6 moved by 0.00025 0.00010 -0.01500; energy -53987.594111
C1 -0.00040 -0.00008 0.00077
C2 -0.00019 -0.00022 -0.00047
C3 -0.00034 -0.00001 0.00010
C4 0.00007 0.00014 0.00090
C5 -0.00014 0.00014 0.00005
C6 0.00011 -0.00056 -0.00064
C7 0.00131 0.00016 -0.00021
C8 -0.00047 0.00042 0.00122
C9 0.00022 -0.00006 -0.00030
C10 0.00040 -0.00038 0.00439
N1 -0.00018 0.00004 -0.00011
N2 -0.00091 -0.00079 -0.00312
N3 0.00016 0.00021 -0.00010
N4 -0.00012 -0.00001 0.00000
N5 -0.00144 -0.00043 0.00087
N6 -0.00047 -0.00001 0.00007
N7 -0.00021 -0.00008 -0.00001
N8 0.00052 0.00013 -0.00017
N9 -0.00007 0.00122 -0.00024
N10 -0.00077 -0.00015 -0.00065
N11 0.00154 0.00054 -0.00068
N12 0.00030 0.00045 -0.00001
N13 -0.00008 0.00061 -0.00021
N14 0.00000 0.00019 0.00031
N15 -0.00008 -0.00107 -0.00030
N16 0.00095 -0.00102 -0.00085
N17 -0.00008 -0.00039 0.00016
N18 -0.00113 0.00057 0.00066
N19 0.00003 -0.00081 -0.00004
N20 -0.00018 0.00049 -0.00288
F1 0.01672 -0.01986 -0.00430
F2 0.00003 -0.00025 -0.00057
F3 0.00018 0.00013 0.00067
F4 0.00024 0.00015 -0.00073
F5 -0.00018 0.00002 -0.00088
F6 -0.04091 0.14029 0.08968
F7 0.00011 -0.00020 -0.00074
F8 0.00007 0.00019 -0.00047
F9 -0.00017 -0.00056 0.00291
F10 0.00210 0.00260 -0.00009
F11 0.00000 -0.00009 -0.00059
F12 -0.00033 -0.00043 -0.00168
F13 -0.00301 -0.01922 0.00341
F14 -0.00036 0.00020 0.00029
F15 -0.00031 -0.00123 0.00016
F16 -0.00015 0.00017 -0.00043
F17 -0.00831 0.02044 0.00536
F18 0.00020 -0.00014 -0.00023
F19 0.00014 -0.00083 0.00064
F20 0.00021 0.00011 -0.00047
Si1 0.03487 -0.12144 -0.09383
Si2 -0.00032 -0.00002 0.00250
Si3 0.00067 0.00262 -0.00039
S1 0.00007 -0.00074 -0.00110
S2 -0.00027 0.00004 0.00026
Ge1 0.00043 -0.00035 -0.00318
Ge2 -0.00051 -0.00022 0.00166
Ge3 0.00065 -0.00029 0.00292
Se1 0.00007 -0.00040 0.00049
Se2 -0.00021 0.00009 0.00017

F7 moved by 0.01500 -0.00001 0.00000; energy -53987.593887
C1 0.00589 -0.00094 0.00079
C2 -0.00218 -0.00311 -0.00677
C3 0.00100 0.00033 -0.00029
C4 -0.00516 0.00358 -0.00949
C5 -0.00020 -0.00015 0.00006
C6 -0.00014 0.00005 -0.00041
C7 0.00040 0.00064 0.00012
C8 -0.00042 0.00136 0.00124
C9 -0.00107 -0.00054 -0.00013
C10 0.00189 0.00048 -0.00478
N1 -0.00020 0.00000 -0.00010
N2 0.00743 -0.00268 0.00228
N3 0.00010 0.00030 -0.00030
N4 -0.00049 0.00003 0.00007
N5 -0.00148 -0.00044 0.00088
N6 -0.00001 -0.00074 -0.00005
N7 -0.00021 -0.00007 0.00001
N8 0.00033 0.00244 -0.00008
N9 -0.00005 0.00120 -0.00023
N10 0.00004 -0.00038 -0.00029
N11 0.00155 0.00052 -0.00071
N12 0.00014 0.00032 0.00024
N13 -0.00001 0.00067 -0.00036
N14 0.00175 0.00183 0.00038
N15 -0.00010 -0.00104 -0.00034
N16 0.00013 -0.00003 -0.00005
N17 0.00003 -0.00033 0.00024
N18 -0.00008 0.00003 -0.00002
N19 -0.00008 -0.00083 0.00010
N20 0.00748 -0.00228 0.00841
F1 0.00018 0.00026 -0.00039
F2 -0.00012 -0.00014 0.00004
F3 0.00033 0.00013 -0.00064
F4 0.00013 0.00013 -0.00009
F5 -0.00001 -0.00017 -0.00030
F6 0.00017 0.00029 -0.00031
F7 -0.11929 0.06559 0.14825
F8 -0.00008 0.00018 0.00005
F9 -0.00008 -0.00040 -0.00087
F10 0.00045 0.00033 -0.00063
F11 -0.00596 0.00221 0.00565
F12 -0.00024 -0.00023 -0.00084
F13 0.00022 0.00010 -0.00009
F14 -0.00010 -0.00002 -0.00029
F15 0.00074 -0.00078 -0.00088
F16 0.01053 -0.01440 -0.00872
F17 -0.00038 0.00017 -0.00074
F18 0.00036 -0.00023 -0.00033
F19 0.00035 -0.00028 -0.00047
F20 0.00021 0.00006 0.00003
Si1 -0.00023 -0.00085 0.00117
Si2 0.00012 -0.00006 0.00008
Si3 -0.00207 0.00203 0.00387
S1 0.00043 -0.00030 -0.00063
S2 0.00134 0.00146 -0.00040
Ge1 0.00010 0.00031 0.00164
Ge2 0.09642 -0.05504 -0.13629
Ge3 0.00031 -0.00002 0.00117
Se1 0.00013 -0.00062 0.00029
Se2 -0.00017 0.00007 0.00021

F7 moved by -0.01500 0.00001 0.00000; energy -53987.593885
C1 -0.00630 0.00125 0.00000
C2 0.00207 0.00244 0.00669
C3 -0.00090 -0.00041 0.00066
C4 0.00450 -0.00278 0.00927
C5 0.00024 0.00017 0.00000
C6 -0.00050 -0.00016 -0.00005
C7 0.00135 -0.00034 -0.00034
C8 0.00017 0.00092 0.00041
C9 0.00092 0.00035 -0.00023
C10 -0.00066 -0.00068 0.00828
N1 -0.00020 0.00003 -0.00006
N2 -0.00955 0.00091 -0.00468
N3 0.00030 0.00009 0.00001
N4 0.00033 -0.00011 -0.00004
N5 -0.00151 -0.00048 0.00089
N6 -0.00025 0.00062 0.00007
N7 -0.00031 -0.00009 0.00005
N8 -0.00001 -0.00201 -0.00003
N9 -0.00004 0.00119 -0.00024
N10 -0.00015 -0.00002 -0.00003
N11 0.00158 0.00053 -0.00071
N12 -0.00001 0.00002 0.00004
N13 -0.00014 0.00064 -0.00012
N14 -0.00182 -0.00142 0.00006
N15 -0.00010 -0.00100 -0.00035
N16 0.00014 -0.00002 -0.00006
N17 -0.00029 -0.00041 0.00015
N18 -0.00008 0.00002 -0.00002
N19 0.00013 -0.00085 -0.00011
N20 -0.00781 0.00270 -0.01053
F1 -0.00004 0.00024 0.00019
F2 -0.00009 -0.00005 0.00051
F3 -0.00021 0.00000 0.00063
F4 0.00012 -0.00017 -0.00010
F5 -0.00006 -0.00012 0.00002
F6 0.00008 0.00035 0.00010
F7 0.12002 -0.06393 -0.14362
F8 0.00054 0.00041 0.00040
F9 0.00001 -0.00038 0.00043
F10 0.00031 0.00035 -0.00009
F11 0.00593 -0.00241 -0.00562
F12 -0.00026 -0.00005 0.00015
F13 0.00022 0.00021 0.00021
F14 -0.00014 -0.00004 0.00014
F15 -0.00086 0.00016 0.00091
F16 -0.01051 0.01365 0.00868
F17 -0.00029 0.00003 -0.00007
F18 -0.00001 -0.00036 0.00001
F19 -0.00053 0.00023 0.00067
F20 0.00036 0.00014 0.00018
Si1 0.00015 -0.00086 -0.00075
Si2 -0.00081 -0.00020 -0.00063
Si3 0.00337 0.00001 -0.00279
S1 0.00013 -0.00005 -0.00035
S2 -0.00191 -0.00164 0.00098
Ge1 0.00027 0.00044 -0.00050
Ge2 -0.09713 0.05359 0.13120
Ge3 0.00055 -0.00026 -0.00035
Se1 0.00008 -0.00052 0.00028
Se2 -0.00032 0.00015 0.00019

F7 moved by -0.00308 0.01468 0.00002; energy -53987.593949
C1 -0.00144 -0.00022 0.00131
C2 0.00439 -0.00335 -0.00413
C3 -0.00025 -0.00004 0.00023
C4 -0.00014 -0.00011 0.00140
C5 0.00010 0.00011 0.00002
C6 -0.00038 -0.00014 -0.00016
C7 0.00123 0.00050 -0.00029
C8 0.00003 0.00104 0.00063
C9 0.00011 -0.00022 -0.00030
C10 0.00098 0.00105 0.00439
N1 -0.00023 -0.00001 -0.00008
N2 -0.00402 -0.00180 -0.00273
N3 0.00028 -0.00003 0.00011
N4 -0.00014 -0.00055 -0.00026
N5 -0.00152 -0.00044 0.00089
N6 0.00014 -0.00062 -0.00062
N7 -0.00024 -0.00007 0.00002
N8 0.00159 0.00413 0.00034
N9 -0.00004 0.00118 -0.00023
N10 0.00017 0.00007 0.00018
N11 0.00157 0.00050 -0.00069
N12 -0.00024 0.00003 -0.00009
N13 -0.00011 0.00072 -0.00010
N14 0.00158 0.00243 0.00071
N15 -0.00010 -0.00099 -0.00036
N16 0.00015 -0.00002 -0.00004
N17 -0.00019 -0.00053 0.00009
N18 -0.00010 0.00002 -0.00003
N19 0.00008 -0.00104 -0.00019
N20 -0.00301 -0.00063 -0.00393
F1 0.00013 0.00059 -0.00016
F2 -0.00017 0.00009 0.00075
F3 -0.00004 -0.00072 0.00054
F4 0.00015 0.00040 0.00030
F5 -0.00006 -0.00011 -0.00005
F6 0.00012 0.00054 -0.00009
F7 0.08691 -0.09509 -0.14286
F8 0.00016 0.00048 0.00108
F9 0.00000 -0.00039 0.00029
F10 0.00036 0.00040 -0.00020
F11 0.00180 0.00172 0.01167
F12 -0.00022 0.00000 -0.00002
F13 0.00040 0.00046 0.00033
F14 -0.00012 -0.00006 0.00005
F15 -0.00148 -0.00024 0.00140
F16 -0.01870 0.01137 0.01136
F17 -0.00026 0.00018 -0.00027
F18 0.00007 -0.00033 -0.00007
F19 -0.00036 -0.00019 0.00058
F20 0.00036 0.00001 0.00063
Si1 -0.00040 -0.00181 -0.00016
Si2 -0.00034 -0.00100 -0.00283
Si3 0.00336 0.00312 -0.00237
S1 0.00020 -0.00011 -0.00041
S2 -0.00012 0.00023 0.00031
Ge1 0.00022 0.00043 -0.00014
Ge2 -0.07249 0.07975 0.12374
Ge3 0.00048 -0.00033 -0.00002
Se1 0.00009 -0.00054 0.00028
Se2 -0.00028 0.00014 0.00021

F7 moved by 0.00308 -0.01468 -0.00002; energy -53987.593954
C1 0.00098 0.00052 -0.00049
C2 -0.00442 0.00269 0.00431
C3 0.00038 -0.00004 0.00014
C4 -0.00048 0.00091 -0.00170
C5 -0.00005 -0.00009 0.00004
C6 -0.00026 0.00003 -0.00030
C7 0.00050 -0.00022 0.00010
C8 -0.00028 0.00123 0.00102
C9 -0.00029 0.00003 -0.00006
C10 0.00047 -0.00125 -0.00097
N1 -0.00017 0.00003 -0.00008
N2 0.00219 -0.00006 0.00023
N3 0.00012 0.00041 -0.00039
N4 -0.00001 0.00048 0.00029
N5 -0.00147 -0.00047 0.00088
N6 -0.00040 0.00051 0.00066
N7 -0.00029 -0.00009 0.00004
N8 -0.00135 -0.00382 -0.00045
N9 -0.00005 0.00120 -0.00024
N10 -0.00027 -0.00047 -0.00050
N11 0.00156 0.00055 -0.00072
N12 0.00037 0.00031 0.00038
N13 -0.00004 0.00059 -0.00037
N14 -0.00162 -0.00200 -0.00026
N15 -0.00010 -0.00104 -0.00033
N16 0.00012 -0.00003 -0.00007
N17 -0.00008 -0.00021 0.00030
N18 -0.00007 0.00002 -0.00001
N19 -0.00003 -0.00064 0.00017
N20 0.00287 0.00099 0.00200
F1 0.00001 -0.00008 -0.00004
F2 -0.00003 -0.00029 -0.00021
F3 0.00016 0.00084 -0.00056
F4 0.00010 -0.00044 -0.00049
F5 -0.00001 -0.00018 -0.00023
F6 0.00014 0.00010 -0.00012
F7 -0.08929 0.09434 0.14734
F8 0.00031 0.00010 -0.00063
F9 -0.00006 -0.00040 -0.00073
F10 0.00039 0.00028 -0.00052
F11 -0.00187 -0.00194 -0.01191
F12 -0.00028 -0.00028 -0.00067
F13 0.00004 -0.00016 -0.00021
F14 -0.00011 0.00000 -0.00020
F15 0.00132 -0.00039 -0.00136
F16 0.01915 -0.01206 -0.01149
F17 -0.00040 0.00002 -0.00054
F18 0.00028 -0.00025 -0.00025
F19 0.00018 0.00013 -0.00039
F20 0.00021 0.00020 -0.00043
Si1 0.00030 0.00010 0.00056
Si2 -0.00036 0.00075 0.00231
Si3 -0.00200 -0.00100 0.00352
S1 0.00036 -0.00024 -0.00057
S2 -0.00046 -0.00043 0.00030
Ge1 0.00015 0.00032 0.00127
Ge2 0.07373 -0.07858 -0.12869
Ge3 0.00038 0.00004 0.00084
Se1 0.00012 -0.00060 0.00028
Se2 -0.00022 0.00009 0.00019

F7 moved by -0.00025 -0.00010 0.01500; energy -53987.592547
C1 -0.00585 0.00200 -0.00145
C2 -0.00645 0.00555 0.00203
C3 -0.00149 -0.00068 0.00099
C4 0.00668 -0.00354 0.01404
C5 0.00067 0.00052 -0.00007
C6 -0.00088 -0.00038 0.00032
C7 0.00015 -0.00043 -0.00070
C8 0.00075 0.00047 -0.00050
C9 0.00150 0.00016 -0.00003
C10 0.00040 -0.00235 0.02991
N1 -0.00023 0.00000 -0.00004
N2 -0.00691 0.00066 -0.01811
N3 0.00022 0.00022 0.00007
N4 -0.00034 -0.00059 0.00025
N5 -0.00155 -0.00050 0.00090
N6 0.00042 0.00043 0.00020
N7 -0.00035 -0.00008 0.00008
N8 -0.00030 -0.00051 -0.00056
N9 -0.00002 0.00116 -0.00024
N10 -0.00022 -0.00071 -0.00026
N11 0.00158 0.00051 -0.00072
N12 0.00022 0.00090 0.00021
N13 0.00002 0.00041 0.00008
N14 0.00043 0.00080 -0.00020
N15 -0.00011 -0.00093 -0.00039
N16 0.00011 -0.00004 -0.00008
N17 -0.00014 -0.00041 0.00014
N18 -0.00004 0.00005 -0.00001
N19 -0.00007 -0.00072 -0.00035
N20 0.00340 0.00154 -0.01684
F1 -0.00012 0.00024 0.00056
F2 -0.00027 0.00020 0.00130
F3 -0.00136 0.00028 0.00030
F4 0.00005 0.00019 0.00048
F5 -0.00012 -0.00006 0.00040
F6 0.00019 0.00035 0.00056
F7 0.14142 -0.11313 -0.29348
F8 0.00004 0.00081 0.00122
F9 0.00000 -0.00043 0.00153
F10 0.00010 0.00030 0.00050
F11 0.00182 0.00924 0.01184
F12 -0.00023 0.00028 0.00131
F13 0.00047 0.00032 0.00076
F14 -0.00022 -0.00004 0.00060
F15 -0.00287 0.00000 0.00107
F16 -0.00580 0.00544 -0.00638
F17 -0.00008 -0.00017 0.00064
F18 -0.00038 -0.00049 0.00037
F19 -0.00027 0.00000 -0.00004
F20 0.00032 0.00027 0.00099
Si1 -0.00035 -0.00074 -0.00278
Si2 -0.00008 -0.00155 -0.00424
Si3 0.00831 0.00107 0.00106
S1 -0.00019 0.00018 -0.00003
S2 -0.00258 -0.00198 0.00088
Ge1 0.00060 0.00062 -0.00257
Ge2 -0.13028 0.09611 0.27609
Ge3 0.00080 -0.00063 -0.00207
Se1 0.00001 -0.00040 0.00023
Se2 -0.00046 0.00023 0.00017

F7 moved by 0.00025 0.00010 -0.01500; energy -53987.592458
C1 0.00542 -0.00169 0.00228
C2 0.00678 -0.00635 -0.00208
C3 0.00161 0.00060 -0.00063
C4 -0.00734 0.00444 -0.01449
C5 -0.00063 -0.00050 0.00013
C6 0.00023 0.00027 -0.00078
C7 0.00162 0.00073 0.00051
C8 -0.00100 0.00180 0.00214
C9 -0.00165 -0.00035 -0.00034
C10 0.00097 0.00216 -0.02644
N1 -0.00018 0.00003 -0.00013
N2 0.00503 -0.00251 0.01556
N3 0.00018 0.00017 -0.00036
N4 0.00020 0.00051 -0.00022
N5 -0.00143 -0.00042 0.00087
N6 -0.00068 -0.00057 -0.00018
N7 -0.00017 -0.00008 -0.00003
N8 0.00062 0.00100 0.00045
N9 -0.00007 0.00121 -0.00023
N10 0.00011 0.00029 -0.00006
N11 0.00154 0.00054 -0.00069
N12 -0.00008 -0.00055 0.00008
N13 -0.00017 0.00090 -0.00056
N14 -0.00054 -0.00046 0.00063
N15 -0.00009 -0.00110 -0.00031
N16 0.00016 -0.00001 -0.00003
N17 -0.00012 -0.00033 0.00025
N18 -0.00012 0.00000 -0.00003
N19 0.00013 -0.00096 0.00034
N20 -0.00351 -0.00118 0.01495
F1 0.00026 0.00027 -0.00076
F2 0.00006 -0.00038 -0.00076
F3 0.00145 -0.00013 -0.00032
F4 0.00020 -0.00024 -0.00068
F5 0.00005 -0.00023 -0.00068
F6 0.00007 0.00028 -0.00077
F7 -0.15378 0.12269 0.31148
F8 0.00044 -0.00023 -0.00077
F9 -0.00007 -0.00036 -0.00197
F10 0.00065 0.00038 -0.00122
F11 -0.00192 -0.00985 -0.01232
F12 -0.00027 -0.00056 -0.00200
F13 -0.00002 -0.00001 -0.00064
F14 -0.00001 -0.00002 -0.00074
F15 0.00269 -0.00061 -0.00102
F16 0.00566 -0.00580 0.00675
F17 -0.00059 0.00038 -0.00146
F18 0.00073 -0.00009 -0.00069
F19 0.00009 -0.00006 0.00022
F20 0.00025 -0.00006 -0.00080
Si1 0.00025 -0.00097 0.00321
Si2 -0.00062 0.00132 0.00372
Si3 -0.00684 0.00099 0.00013
S1 0.00075 -0.00053 -0.00095
S2 0.00203 0.00180 -0.00030
Ge1 -0.00022 0.00013 0.00371
Ge2 0.14173 -0.10528 -0.29443
Ge3 0.00006 0.00035 0.00288
Se1 0.00019 -0.00074 0.00033
Se2 -0.00004 -0.00001 0.00022

F8 moved by 0.01500 -0.00001 0.00000; energy -53987.592410
C1 0.00051 0.00000 0.00123
C2 -0.00009 0.00089 -0.00048
C3 -0.00042 -0.00017 0.00005
C4 -0.00104 0.00028 -0.00032
C5 0.00009 0.00026 0.00007
C6 -0.00041 -0.00021 -0.00013
C7 0.00045 -0.00015 0.00010
C8 -0.00005 0.00089 0.00065
C9 0.00023 -0.00004 -0.00027
C10 0.00074 -0.00012 0.00103
N1 -0.00032 0.00003 -0.00003
N2 -0.00083 -0.00088 -0.00060
N3 -0.00004 0.00018 -0.00031
N4 -0.00004 -0.00006 0.00000
N5 -0.00052 -0.00083 0.00157
N6 -0.00009 -0.00008 -0.00005
N7 -0.00008 -0.00007 -0.00010
N8 0.00010 0.00027 -0.00007
N9 -0.00003 0.00117 -0.00021
N10 -0.00005 -0.00020 -0.00016
N11 0.00030 0.00179 -0.00297
N12 0.00007 0.00017 0.00014
N13 0.00445 0.00039 0.00310
N14 -0.00006 0.00022 0.00021
N15 -0.00008 -0.00093 -0.00046
N16 0.00013 -0.00003 -0.00006
N17 0.00002 -0.00042 0.00042
N18 -0.00008 0.00003 -0.00001
N19 -0.00099 -0.00191 -0.00030
N20 -0.00003 0.00018 -0.00071
F1 0.00001 0.00024 0.00013
F2 -0.00787 -0.00006 -0.00061
F3 0.00011 0.00005 0.00023
F4 0.01677 0.01911 0.00924
F5 0.00011 -0.00023 0.00007
F6 0.00013 0.00034 0.00007
F7 -0.00040 -0.00037 -0.00029
F8 -0.31438 -0.11175 -0.22714
F9 -0.00002 -0.00042 0.00012
F10 0.00030 0.00034 -0.00018
F11 0.00136 -0.00294 -0.00619
F12 0.00036 0.00049 0.00100
F13 0.00026 0.00018 0.00026
F14 -0.00013 -0.00005 0.00007
F15 -0.00004 -0.00031 0.00020
F16 -0.00091 0.00054 0.00054
F17 -0.00028 0.00004 -0.00015
F18 0.00013 -0.00025 -0.00013
F19 -0.00013 0.00002 0.00035
F20 0.01888 -0.00375 0.02120
Si1 -0.00005 -0.00083 -0.00062
Si2 0.27869 0.09999 0.20215
Si3 0.00053 0.00093 -0.00044
S1 0.00020 -0.00009 -0.00040
S2 -0.00030 -0.00061 0.00034
Ge1 0.00025 0.00047 -0.00006
Ge2 0.00458 -0.00073 -0.00077
Ge3 0.00011 -0.00063 -0.00096
Se1 0.00012 -0.00048 0.00028
Se2 -0.00019 0.00018 0.00030

F8 moved by -0.01500 0.00001 0.00000; energy -53987.592333
C1 -0.00089 0.00028 -0.00042
C2 0.00007 -0.00163 0.00064
C3 0.00055 0.00010 0.00031
C4 0.00036 0.00056 -0.00012
C5 -0.00005 -0.00024 -0.00001
C6 -0.00023 0.00010 -0.00033
C7 0.00128 0.00044 -0.00028
C8 -0.00021 0.00138 0.00100
C9 -0.00041 -0.00015 -0.00009
C10 0.00069 -0.00007 0.00225
N1 -0.00009 -0.00001 -0.00013
N2 -0.00096 -0.00095 -0.00181
N3 0.00043 0.00020 0.00003
N4 -0.00010 -0.00002 0.00003
N5 -0.00246 -0.00008 0.00020
N6 -0.00017 -0.00004 0.00006
N7 -0.00044 -0.00008 0.00015
N8 0.00020 0.00016 -0.00004
N9 -0.00007 0.00121 -0.00026
N10 -0.00006 -0.00021 -0.00016
N11 0.00280 -0.00075 0.00155
N12 0.00006 0.00018 0.00015
N13 -0.00445 0.00090 -0.00345
N14 -0.00003 0.00015 0.00023
N15 -0.00013 -0.00111 -0.00023
N16 0.00013 -0.00003 -0.00005
N17 -0.00027 -0.00030 -0.00003
N18 -0.00009 0.00003 -0.00002
N19 0.00103 0.00018 0.00028
N20 -0.00008 0.00017 -0.00111
F1 0.00012 0.00027 -0.00033
F2 0.00786 0.00004 0.00151
F3 0.00001 0.00010 -0.00026
F4 -0.01685 -0.01974 -0.00968
F5 -0.00018 -0.00006 -0.00036
F6 0.00013 0.00029 -0.00027
F7 0.00021 -0.00009 0.00013
F8 0.32899 0.12117 0.24507
F9 -0.00005 -0.00037 -0.00057
F10 0.00045 0.00035 -0.00054
F11 -0.00142 0.00273 0.00618
F12 -0.00085 -0.00077 -0.00171
F13 0.00019 0.00013 -0.00014
F14 -0.00010 -0.00001 -0.00022
F15 -0.00008 -0.00034 -0.00019
F16 0.00078 -0.00089 -0.00036
F17 -0.00039 0.00017 -0.00066
F18 0.00023 -0.00033 -0.00019
F19 -0.00004 -0.00007 -0.00015
F20 -0.01875 0.00413 -0.02167
Si1 -0.00005 -0.00087 0.00104
Si2 -0.29306 -0.10881 -0.21986
Si3 0.00078 0.00114 0.00159
S1 0.00036 -0.00025 -0.00058
S2 -0.00025 0.00044 0.00025
Ge1 0.00012 0.00028 0.00120
Ge2 -0.00507 0.00128 0.00027
Ge3 0.00075 0.00034 0.00178
Se1 0.00008 -0.00065 0.00028
Se2 -0.00029 0.00004 0.00009

F8 moved by -0.00308 0.01468 0.00002; energy -53987.594303
C1 0.00007 0.00011 0.00235
C2 0.00035 0.00276 0.00024
C3 -0.00035 -0.00003 0.00003
C4 -0.00189 0.00068 -0.00089
C5 0.00014 0.00038 0.00005
C6 -0.00040 -0.00036 -0.00014
C7 0.00134 0.00004 0.00005
C8 -0.00021 0.00072 0.00076
C9 0.00068 -0.00019 -0.00025
C10 0.00091 -0.00004 0.00024
N1 -0.00033 -0.00011 -0.00008
N2 -0.00084 -0.00090 -0.00005
N3 -0.00004 0.00005 -0.00022
N4 -0.00015 -0.00002 0.00002
N5 -0.00064 -0.00012 0.00079
N6 -0.00015 0.00001 0.00005
N7 -0.00011 -0.00017 -0.00004
N8 0.00016 0.00012 -0.00005
N9 -0.00002 0.00142 -0.00011
N10 -0.00007 -0.00021 -0.00015
N11 0.00163 0.00096 -0.00267
N12 0.00007 0.00018 0.00013
N13 -0.00234 0.00183 -0.00221
N14 0.00003 0.00016 0.00024
N15 -0.00013 -0.00126 -0.00032
N16 0.00013 -0.00002 -0.00006
N17 0.00013 -0.00011 0.00010
N18 -0.00008 0.00003 -0.00001
N19 0.00019 -0.00141 0.00045
N20 0.00006 0.00006 0.00008
F1 0.00005 0.00025 -0.00003
F2 0.00873 -0.00167 0.01955
F3 0.00012 0.00004 0.00019
F4 0.02170 0.00412 0.00599
F5 -0.00005 -0.00029 0.00007
F6 0.00013 0.00032 -0.00004
F7 -0.00015 -0.00003 0.00047
F8 -0.04847 -0.07616 -0.05553
F9 -0.00002 -0.00039 -0.00007
F10 0.00034 0.00037 -0.00027
F11 -0.00234 0.00046 0.00441
F12 0.00008 -0.00022 0.00058
F13 0.00023 0.00017 0.00012
F14 -0.00014 0.00000 -0.00004
F15 0.00003 -0.00016 0.00012
F16 0.00033 -0.00067 0.00045
F17 -0.00031 0.00008 -0.00030
F18 0.00027 -0.00014 -0.00023
F19 -0.00014 0.00005 0.00030
F20 -0.01951 -0.00538 -0.01591
Si1 -0.00005 -0.00085 -0.00009
Si2 0.04182 0.07719 0.04677
Si3 0.00046 0.00068 -0.00036
S1 0.00022 -0.00006 -0.00040
S2 -0.00049 -0.00124 0.00028
Ge1 0.00023 0.00031 0.00030
Ge2 -0.00133 -0.00067 -0.00435
Ge3 0.00028 -0.00038 -0.00089
Se1 0.00009 -0.00032 0.00028
Se2 -0.00020 0.00005 0.00028

F8 moved by 0.00308 -0.01468 -0.00002; energy -53987.594306
C1 -0.00045 0.00021 -0.00149
C2 -0.00036 -0.00340 -0.00005
C3 0.00048 -0.00005 0.00033
C4 0.00117 0.00017 0.00044
C5 -0.00010 -0.00036 0.00001
C6 -0.00025 0.00026 -0.00032
C7 0.00041 0.00025 -0.00025
C8 -0.00005 0.00155 0.00089
C9 -0.00084 -0.00001 -0.00012
C10 0.00052 -0.00015 0.00303
N1 -0.00008 0.00014 -0.00008
N2 -0.00094 -0.00093 -0.00235
N3 0.00044 0.00033 -0.00006
N4 0.00000 -0.00006 0.00001
N5 -0.00234 -0.00079 0.00098
N6 -0.00010 -0.00013 -0.00003
N7 -0.00040 0.00001 0.00010
N8 0.00015 0.00032 -0.00006
N9 -0.00007 0.00096 -0.00036
N10 -0.00005 -0.00020 -0.00017
N11 0.00149 0.00008 0.00124
N12 0.00006 0.00017 0.00016
N13 0.00224 -0.00052 0.00177
N14 -0.00012 0.00021 0.00020
N15 -0.00007 -0.00077 -0.00037
N16 0.00013 -0.00003 -0.00005
N17 -0.00040 -0.00062 0.00029
N18 -0.00008 0.00003 -0.00002
N19 -0.00013 -0.00028 -0.00045
N20 -0.00016 0.00029 -0.00188
F1 0.00008 0.00025 -0.00016
F2 -0.00897 0.00165 -0.01918
F3 0.00000 0.00010 -0.00022
F4 -0.02176 -0.00411 -0.00618
F5 -0.00002 0.00000 -0.00035
F6 0.00013 0.00031 -0.00017
F7 -0.00005 -0.00043 -0.00063
F8 0.04777 0.07443 0.05446
F9 -0.00005 -0.00040 -0.00038
F10 0.00041 0.00031 -0.00045
F11 0.00228 -0.00073 -0.00447
F12 -0.00058 -0.00006 -0.00126
F13 0.00021 0.00014 0.00001
F14 -0.00009 -0.00006 -0.00011
F15 -0.00015 -0.00048 -0.00010
F16 -0.00045 0.00033 -0.00027
F17 -0.00036 0.00012 -0.00051
F18 0.00008 -0.00044 -0.00009
F19 -0.00003 -0.00011 -0.00010
F20 0.01990 0.00552 0.01597
Si1 -0.00005 -0.00086 0.00050
Si2 -0.04087 -0.07534 -0.04556
Si3 0.00084 0.00139 0.00149
S1 0.00034 -0.00029 -0.00058
S2 -0.00007 0.00106 0.00031
Ge1 0.00014 0.00043 0.00083
Ge2 0.00082 0.00117 0.00376
Ge3 0.00057 0.00009 0.00170
Se1 0.00012 -0.00082 0.00028
Se2 -0.00029 0.00017 0.00011

F8 moved by -0.00025 -0.00010 0.01500; energy -53987.592879
C1 0.00025 -0.00086 0.00279
C2 0.00045 0.00285 -0.00044
C3 -0.00059 0.00006 -0.00017
C4 -0.00160 0.00048 -0.00010
C5 0.00031 0.00086 0.00006
C6 -0.00060 -0.00075 0.00015
C7 0.00158 -0.00004 -0.00004
C8 0.00071 0.00062 -0.00039
C9 0.00039 -0.00007 -0.00043
C10 0.00096 -0.00017 -0.00060
N1 -0.00046 -0.00028 -0.00007
N2 -0.00067 -0.00065 0.00100
N3 0.00041 0.00001 -0.00039
N4 -0.00004 -0.00006 0.00002
N5 -0.00228 -0.00005 0.00139
N6 -0.00017 -0.00006 0.00001
N7 0.00005 0.00011 -0.00004
N8 0.00014 0.00018 -0.00005
N9 0.00007 0.00122 -0.00006
N10 -0.00005 -0.00017 -0.00016
N11 0.00100 -0.00172 0.00185
N12 0.00007 0.00014 0.00011
N13 0.00332 0.00032 0.00126
N14 -0.00007 0.00022 0.00015
N15 -0.00017 -0.00089 -0.00057
N16 0.00014 -0.00003 -0.00007
N17 -0.00039 -0.00042 0.00060
N18 -0.00006 0.00003 -0.00001
N19 -0.00067 -0.00136 0.00000
N20 -0.00066 0.00060 -0.00012
F1 -0.00016 0.00020 0.00083
F2 0.01423 0.01817 0.02716
F3 0.00023 -0.00007 0.00104
F4 -0.00076 -0.00160 -0.01013
F5 -0.00038 0.00020 0.00041
F6 0.00011 0.00045 0.00059
F7 -0.00026 0.00061 0.00092
F8 -0.22253 -0.09932 -0.25743
F9 0.00004 -0.00050 0.00121
F10 0.00012 0.00031 0.00037
F11 -0.00489 0.00445 0.00645
F12 0.00046 0.00090 0.00084
F13 0.00034 0.00023 0.00083
F14 -0.00021 -0.00011 0.00045
F15 -0.00002 -0.00022 0.00083
F16 0.00006 0.00106 0.00138
F17 -0.00012 -0.00017 0.00065
F18 -0.00031 -0.00050 0.00030
F19 -0.00032 0.00019 0.00113
F20 0.01840 -0.00160 0.00243
Si1 -0.00001 -0.00076 -0.00315
Si2 0.19455 0.08594 0.23059
Si3 0.00038 0.00049 -0.00367
S1 -0.00016 0.00010 -0.00007
S2 0.00012 -0.00005 0.00024
Ge1 0.00053 0.00079 -0.00195
Ge2 -0.00108 -0.00754 -0.00653
Ge3 0.00064 -0.00169 -0.00181
Se1 -0.00004 -0.00024 0.00009
Se2 -0.00028 0.00021 0.00028

F8 moved by 0.00025 0.00010 -0.01500; energy -53987.592836
C1 -0.00062 0.00113 -0.00194
C2 -0.00047 -0.00352 0.00061
C3 0.00072 -0.00013 0.00053
C4 0.00090 0.00037 -0.00032
C5 -0.00026 -0.00084 0.00000
C6 -0.00005 0.00065 -0.00061
C7 0.00017 0.00034 -0.00015
C8 -0.00096 0.00166 0.00204
C9 -0.00058 -0.00012 0.00007
C10 0.00047 -0.00003 0.00389
N1 0.00007 0.00031 -0.00010
N2 -0.00112 -0.00118 -0.00341
N3 -0.00002 0.00036 0.00010
N4 -0.00011 -0.00002 0.00000
N5 -0.00071 -0.00087 0.00037
N6 -0.00008 -0.00006 0.00001
N7 -0.00057 -0.00027 0.00009
N8 0.00016 0.00026 -0.00006
N9 -0.00016 0.00116 -0.00041
N10 -0.00006 -0.00023 -0.00016
N11 0.00218 0.00283 -0.00336
N12 0.00006 0.00020 0.00017
N13 -0.00339 0.00098 -0.00173
N14 -0.00002 0.00015 0.00029
N15 -0.00004 -0.00114 -0.00012
N16 0.00013 -0.00002 -0.00004
N17 0.00012 -0.00031 -0.00020
N18 -0.00010 0.00002 -0.00004
N19 0.00072 -0.00035 -0.00001
N20 0.00054 -0.00024 -0.00171
F1 0.00030 0.00031 -0.00103
F2 -0.01485 -0.01909 -0.02758
F3 -0.00010 0.00020 -0.00106
F4 0.00132 0.00178 0.01010
F5 0.00031 -0.00049 -0.00068
F6 0.00015 0.00019 -0.00080
F7 0.00007 -0.00106 -0.00108
F8 0.23717 0.10632 0.26542
F9 -0.00010 -0.00028 -0.00166
F10 0.00064 0.00037 -0.00109
F11 0.00467 -0.00461 -0.00642
F12 -0.00098 -0.00117 -0.00151
F13 0.00010 0.00008 -0.00072
F14 -0.00003 0.00005 -0.00060
F15 -0.00010 -0.00041 -0.00082
F16 -0.00017 -0.00139 -0.00117
F17 -0.00055 0.00037 -0.00146
F18 0.00066 -0.00009 -0.00062
F19 0.00013 -0.00024 -0.00093
F20 -0.01808 0.00184 -0.00209
Si1 -0.00008 -0.00094 0.00356
Si2 -0.20900 -0.09221 -0.23804
Si3 0.00091 0.00158 0.00481
S1 0.00072 -0.00044 -0.00092
S2 -0.00066 -0.00013 0.00033
Ge1 -0.00015 -0.00004 0.00309
Ge2 0.00056 0.00794 0.00590
Ge3 0.00023 0.00140 0.00262
Se1 0.00024 -0.00090 0.00048
Se2 -0.00021 0.00001 0.00012

F9 moved by 0.01500 -0.00001 0.00000; energy -53987.594384
C1 -0.00014 0.00016 0.00038
C2 0.00003 -0.00037 0.00015
C3 0.00015 -0.00004 0.00018
C4 -0.00045 0.00048 -0.00047
C5 -0.00133 0.00000 0.00038
C6 -0.00256 0.00104 -0.00286
C7 0.00081 0.00014 -0.00007
C8 -0.00464 0.00218 0.00155
C9 -0.00014 -0.00010 -0.00017
C10 0.00079 0.00001 0.00083
N1 -0.00021 0.00000 -0.00006
N2 -0.00099 -0.00067 -0.00020
N3 0.00019 0.00019 -0.00014
N4 -0.00011 -0.00003 -0.00001
N5 -0.00151 -0.00046 0.00087
N6 -0.00012 -0.00006 0.00003
N7 -0.00023 -0.00007 0.00000
N8 0.00015 0.00022 -0.00008
N9 0.00000 0.00111 -0.00033
N10 -0.00002 -0.00025 -0.00021
N11 0.00157 0.00051 -0.00070
N12 0.00006 0.00025 0.00022
N13 -0.00007 0.00066 -0.00023
N14 -0.00003 0.00017 0.00026
N15 -0.00014 -0.00096 -0.00029
N16 0.00015 -0.00020 -0.00009
N17 -0.00012 -0.00036 0.00019
N18 0.00000 0.00014 0.00007
N19 0.00003 -0.00084 -0.00001
N20 -0.00007 0.00012 -0.00031
F1 0.00181 -0.00071 0.00047
F2 -0.00012 -0.00008 0.00035
F3 -0.00098 0.00118 0.00039
F4 0.00012 -0.00004 -0.00004
F5 0.00005 -0.00009 0.00000
F6 0.00104 0.00002 0.00005
F7 -0.00014 -0.00021 -0.00005
F8 0.00026 0.00031 0.00029
F9 -0.05304 -0.01200 -0.08209
F10 0.00559 0.01454 0.01736
F11 -0.00001 -0.00010 0.00000
F12 -0.00023 -0.00007 -0.00016
F13 0.00524 0.00296 -0.00121
F14 0.00228 -0.00484 0.01187
F15 -0.00116 -0.00027 0.00079
F16 -0.00005 -0.00016 0.00010
F17 0.00737 -0.00419 -0.00062
F18 0.00343 0.00013 -0.00009
F19 0.00359 0.00196 0.00517
F20 0.00030 0.00010 0.00016
Si1 -0.00843 0.00079 -0.00222
Si2 -0.00037 -0.00013 -0.00054
Si3 0.00303 -0.00141 -0.00389
S1 0.00038 0.00410 -0.00711
S2 -0.00026 -0.00010 0.00031
Ge1 0.03758 -0.00313 0.06299
Ge2 -0.00025 0.00021 -0.00040
Ge3 0.00018 -0.00040 0.00024
Se1 0.00156 -0.00087 -0.00104
Se2 0.00023 -0.00044 -0.00005

F9 moved by -0.01500 0.00001 0.00000; energy -53987.594377
C1 -0.00024 0.00012 0.00044
C2 -0.00005 -0.00035 0.00002
C3 -0.00001 -0.00004 0.00018
C4 -0.00024 0.00036 0.00005
C5 0.00139 -0.00001 -0.00036
C6 0.00189 -0.00109 0.00242
C7 0.00094 0.00016 -0.00013
C8 0.00436 0.00015 0.00014
C9 -0.00003 -0.00009 -0.00020
C10 0.00063 -0.00020 0.00250
N1 -0.00020 0.00002 -0.00011
N2 -0.00080 -0.00116 -0.00226
N3 0.00021 0.00019 -0.00015
N4 -0.00003 -0.00006 0.00003
N5 -0.00147 -0.00045 0.00089
N6 -0.00014 -0.00006 -0.00001
N7 -0.00028 -0.00009 0.00005
N8 0.00015 0.00021 -0.00003
N9 -0.00009 0.00126 -0.00014
N10 -0.00009 -0.00016 -0.00011
N11 0.00155 0.00053 -0.00072
N12 0.00007 0.00010 0.00007
N13 -0.00008 0.00065 -0.00024
N14 -0.00007 0.00019 0.00018
N15 -0.00007 -0.00107 -0.00040
N16 0.00012 0.00015 -0.00002
N17 -0.00014 -0.00037 0.00020
N18 -0.00017 -0.00009 -0.00010
N19 0.00003 -0.00084 0.00000
N20 -0.00003 0.00024 -0.00154
F1 -0.00169 0.00125 -0.00068
F2 -0.00009 -0.00011 0.00018
F3 0.00111 -0.00104 -0.00041
F4 0.00013 0.00000 -0.00016
F5 -0.00012 -0.00021 -0.00028
F6 -0.00079 0.00064 -0.00025
F7 -0.00005 -0.00025 -0.00013
F8 0.00021 0.00028 0.00015
F9 0.05443 0.01081 0.08247
F10 -0.00489 -0.01363 -0.01784
F11 -0.00001 -0.00014 -0.00009
F12 -0.00027 -0.00021 -0.00055
F13 -0.00469 -0.00256 0.00126
F14 -0.00244 0.00469 -0.01178
F15 0.00105 -0.00038 -0.00078
F16 -0.00007 -0.00019 0.00007
F17 -0.00828 0.00457 -0.00014
F18 -0.00305 -0.00072 -0.00027
F19 -0.00388 -0.00209 -0.00515
F20 0.00027 0.00010 0.00003
Si1 0.00836 -0.00259 0.00265
Si2 -0.00033 -0.00011 0.00005
Si3 -0.00174 0.00355 0.00513
S1 0.00028 -0.00443 0.00603
S2 -0.00029 -0.00007 0.00028
Ge1 -0.03858 0.00382 -0.06293
Ge2 -0.00029 0.00030 -0.00015
Ge3 0.00067 0.00013 0.00061
Se1 -0.00134 -0.00027 0.00159
Se2 -0.00072 0.00065 0.00043

F9 moved by -0.00308 0.01468 0.00002; energy -53987.594478
C1 -0.00020 0.00011 0.00047
C2 -0.00002 -0.00034 0.00002
C3 0.00004 -0.00003 0.00017
C4 -0.00033 0.00041 -0.00016
C5 -0.00118 -0.00234 -0.00042
C6 0.00094 -0.00051 0.00374
C7 0.00091 0.00014 -0.00010
C8 -0.00423 0.01229 0.00829
C9 -0.00006 -0.00010 -0.00020
C10 0.00077 -0.00014 0.00171
N1 -0.00026 -0.00002 -0.00005
N2 -0.00064 -0.00116 -0.00091
N3 0.00019 0.00020 -0.00013
N4 -0.00008 0.00000 -0.00001
N5 -0.00150 -0.00047 0.00086
N6 -0.00017 -0.00001 0.00002
N7 -0.00019 -0.00004 0.00002
N8 0.00021 0.00015 -0.00007
N9 -0.00001 0.00109 -0.00013
N10 -0.00007 -0.00028 -0.00005
N11 0.00158 0.00053 -0.00069
N12 0.00008 0.00016 0.00004
N13 -0.00008 0.00065 -0.00023
N14 -0.00003 0.00016 0.00027
N15 -0.00015 -0.00092 -0.00036
N16 0.00043 -0.00027 0.00004
N17 -0.00012 -0.00038 0.00018
N18 -0.00027 0.00002 -0.00005
N19 0.00003 -0.00084 -0.00002
N20 -0.00014 0.00022 -0.00091
F1 -0.00132 0.00158 -0.00126
F2 -0.00008 -0.00008 0.00012
F3 0.00152 0.00230 0.00424
F4 0.00016 0.00003 -0.00020
F5 -0.00009 0.00020 -0.00012
F6 -0.00011 0.00208 0.00005
F7 -0.00010 -0.00023 -0.00013
F8 0.00021 0.00029 0.00010
F9 0.00008 -0.04136 0.03007
F10 0.01170 0.00464 0.01616
F11 -0.00001 -0.00010 -0.00012
F12 -0.00034 -0.00011 -0.00035
F13 0.00144 0.00046 -0.00101
F14 -0.00216 -0.00156 -0.00793
F15 0.00006 -0.00184 0.00022
F16 -0.00008 -0.00008 0.00000
F17 -0.00556 0.00236 0.00010
F18 0.00464 -0.00094 -0.00331
F19 0.00086 -0.00146 0.00034
F20 0.00027 0.00013 -0.00002
Si1 0.00272 -0.00466 0.00258
Si2 -0.00037 -0.00022 0.00023
Si3 -0.00150 0.00549 -0.00205
S1 0.00872 0.00341 -0.01603
S2 -0.00027 -0.00007 0.00028
Ge1 -0.01470 0.02511 -0.03289
Ge2 -0.00027 0.00013 -0.00003
Ge3 0.00015 -0.00078 0.00024
Se1 0.00055 -0.00322 -0.00154
Se2 -0.00152 0.00026 0.00088

F9 moved by 0.00308 -0.01468 -0.00002; energy -53987.594492
C1 -0.00018 0.00017 0.00036
C2 0.00000 -0.00037 0.00015
C3 0.00010 -0.00004 0.00019
C4 -0.00037 0.00043 -0.00027
C5 0.00123 0.00235 0.00045
C6 -0.00162 0.00045 -0.00418
C7 0.00084 0.00015 -0.00010
C8 0.00397 -0.01007 -0.00663
C9 -0.00011 -0.00010 -0.00017
C10 0.00066 -0.00005 0.00161
N1 -0.00014 0.00004 -0.00011
N2 -0.00115 -0.00067 -0.00153
N3 0.00020 0.00018 -0.00016
N4 -0.00007 -0.00008 0.00003
N5 -0.00148 -0.00045 0.00090
N6 -0.00009 -0.00011 0.00000
N7 -0.00032 -0.00011 0.00003
N8 0.00010 0.00028 -0.00004
N9 -0.00008 0.00129 -0.00034
N10 -0.00005 -0.00013 -0.00027
N11 0.00154 0.00052 -0.00072
N12 0.00005 0.00020 0.00025
N13 -0.00007 0.00066 -0.00025
N14 -0.00006 0.00021 0.00017
N15 -0.00005 -0.00111 -0.00033
N16 -0.00016 0.00022 -0.00014
N17 -0.00014 -0.00035 0.00020
N18 0.00010 0.00004 0.00001
N19 0.00003 -0.00084 0.00000
N20 0.00003 0.00013 -0.00093
F1 0.00140 -0.00104 0.00104
F2 -0.00013 -0.00011 0.00042
F3 -0.00144 -0.00224 -0.00439
F4 0.00010 -0.00007 0.00000
F5 0.00003 -0.00049 -0.00016
F6 0.00037 -0.00144 -0.00025
F7 -0.00009 -0.00023 -0.00004
F8 0.00026 0.00029 0.00034
F9 0.00056 0.04013 -0.02819
F10 -0.01077 -0.00404 -0.01676
F11 -0.00001 -0.00014 0.00003
F12 -0.00016 -0.00017 -0.00036
F13 -0.00099 -0.00016 0.00114
F14 0.00198 0.00154 0.00791
F15 -0.00019 0.00118 -0.00020
F16 -0.00004 -0.00026 0.00016
F17 0.00475 -0.00212 -0.00088
F18 -0.00432 0.00037 0.00301
F19 -0.00102 0.00140 -0.00014
F20 0.00030 0.00006 0.00021
Si1 -0.00275 0.00293 -0.00217
Si2 -0.00033 -0.00002 -0.00072
Si3 0.00283 -0.00339 0.00324
S1 -0.00827 -0.00379 0.01520
S2 -0.00029 -0.00010 0.00031
Ge1 0.01442 -0.02378 0.03139
Ge2 -0.00027 0.00037 -0.00052
Ge3 0.00070 0.00052 0.00060
Se1 -0.00033 0.00208 0.00209
Se2 0.00104 -0.00005 -0.00050

F9 moved by -0.00025 -0.00010 0.01500; energy -53987.591672
C1 0.00044 0.00061 -0.00033
C2 0.00047 -0.00058 0.00136
C3 0.00117 -0.00009 0.00035
C4 -0.00160 0.00130 -0.00349
C5 -0.00031 0.00047 0.00216
C6 0.00380 -0.00543 0.00058
C7 -0.00021 0.00006 0.00026
C8 0.00200 -0.00085 -0.00078
C9 -0.00094 -0.00018 0.00011
C10 0.00194 0.00078 -0.00789
N1 -0.00033 -0.00007 -0.00002
N2 0.00031 0.00017 0.00794
N3 0.00015 0.00017 -0.00016
N4 -0.00014 -0.00002 -0.00008
N5 -0.00161 -0.00052 0.00092
N6 -0.00020 -0.00007 0.00001
N7 -0.00038 -0.00003 0.00017
N8 0.00019 0.00024 -0.00012
N9 0.00000 0.00118 -0.00024
N10 -0.00020 -0.00023 -0.00045
N11 0.00161 0.00050 -0.00076
N12 0.00029 0.00029 0.00046
N13 -0.00005 0.00067 -0.00025
N14 0.00012 0.00024 0.00021
N15 -0.00016 -0.00078 -0.00037
N16 -0.00008 0.00004 -0.00005
N17 -0.00008 -0.00035 0.00022
N18 -0.00001 -0.00021 -0.00004
N19 0.00001 -0.00084 0.00001
N20 -0.00017 -0.00069 0.00577
F1 0.00221 -0.00211 -0.00177
F2 -0.00037 0.00022 0.00201
F3 0.00129 0.00683 0.00409
F4 -0.00010 -0.00038 0.00121
F5 -0.00031 0.00032 0.00048
F6 0.00064 -0.00193 -0.00325
F7 -0.00074 0.00015 0.00165
F8 0.00058 0.00052 0.00167
F9 -0.08568 0.01376 -0.42148
F10 0.01265 0.01459 0.00939
F11 0.00002 0.00011 0.00107
F12 -0.00013 0.00071 0.00240
F13 -0.00333 -0.00302 -0.00202
F14 0.00452 -0.00448 0.00161
F15 0.00151 0.00170 0.01313
F16 0.00004 -0.00043 0.00097
F17 -0.00061 0.00043 -0.00566
F18 -0.00258 -0.00055 0.00164
F19 0.00632 0.00290 0.00557
F20 0.00043 0.00010 0.00130
Si1 -0.00271 0.00580 0.01381
Si2 -0.00042 -0.00037 -0.00603
Si3 -0.00830 -0.01128 -0.01939
S1 -0.00659 -0.01252 0.01214
S2 -0.00022 -0.00039 0.00044
Ge1 0.07738 -0.00472 0.38532
Ge2 0.00033 0.00013 -0.00438
Ge3 0.00040 -0.00185 -0.00303
Se1 -0.00050 -0.00128 0.00105
Se2 -0.00171 0.00129 0.00055

F9 moved by 0.00025 0.00010 -0.01500; energy -53987.591834
C1 -0.00082 -0.00033 0.00116
C2 -0.00050 -0.00014 -0.00119
C3 -0.00104 0.00002 0.00002
C4 0.00092 -0.00046 0.00308
C5 0.00033 -0.00048 -0.00212
C6 -0.00433 0.00531 -0.00076
C7 0.00196 0.00024 -0.00046
C8 -0.00229 0.00321 0.00250
C9 0.00076 -0.00001 -0.00047
C10 -0.00052 -0.00097 0.01124
N1 -0.00007 0.00009 -0.00015
N2 -0.00212 -0.00202 -0.01040
N3 0.00025 0.00021 -0.00013
N4 0.00000 -0.00006 0.00011
N5 -0.00138 -0.00040 0.00085
N6 -0.00005 -0.00005 0.00000
N7 -0.00014 -0.00013 -0.00011
N8 0.00011 0.00020 0.00001
N9 -0.00009 0.00121 -0.00022
N10 0.00009 -0.00017 0.00013
N11 0.00151 0.00054 -0.00066
N12 -0.00016 0.00005 -0.00018
N13 -0.00010 0.00063 -0.00023
N14 -0.00021 0.00013 0.00023
N15 -0.00004 -0.00125 -0.00032
N16 0.00035 -0.00009 -0.00006
N17 -0.00018 -0.00038 0.00017
N18 -0.00016 0.00026 0.00000
N19 0.00004 -0.00084 -0.00003
N20 0.00007 0.00105 -0.00763
F1 -0.00211 0.00264 0.00160
F2 0.00017 -0.00041 -0.00147
F3 -0.00118 -0.00688 -0.00417
F4 0.00035 0.00034 -0.00141
F5 0.00024 -0.00061 -0.00076
F6 -0.00038 0.00255 0.00306
F7 0.00055 -0.00061 -0.00182
F8 -0.00012 0.00006 -0.00122
F9 0.07724 -0.01324 0.38984
F10 -0.01156 -0.01354 -0.01004
F11 -0.00004 -0.00035 -0.00116
F12 -0.00037 -0.00099 -0.00310
F13 0.00379 0.00333 0.00217
F14 -0.00458 0.00429 -0.00168
F15 -0.00164 -0.00235 -0.01373
F16 -0.00016 0.00008 -0.00080
F17 0.00002 -0.00028 0.00488
F18 0.00295 -0.00004 -0.00197
F19 -0.00672 -0.00301 -0.00545
F20 0.00014 0.00010 -0.00111
Si1 0.00261 -0.00743 -0.01354
Si2 -0.00028 0.00013 0.00553
Si3 0.00977 0.01356 0.02078
S1 0.00698 0.01170 -0.01310
S2 -0.00034 0.00022 0.00015
Ge1 -0.06895 0.00440 -0.35297
Ge2 -0.00087 0.00039 0.00383
Ge3 0.00045 0.00158 0.00388
Se1 0.00068 0.00011 -0.00047
Se2 0.00118 -0.00105 -0.00013

F10 moved by 0.01500 -0.00001 0.00000; energy -53987.593763
C1 -0.00027 0.00005 0.00055
C2 -0.00009 -0.00031 -0.00014
C3 -0.00010 -0.00003 0.00015
C4 -0.00019 0.00031 0.00023
C5 0.00046 -0.00324 -0.00321
C6 0.01450 0.01841 -0.00878
C7 0.00104 0.00016 -0.00015
C8 -0.00172 -0.00136 -0.00026
C9 0.00004 -0.00008 -0.00023
C10 0.00059 -0.00020 0.00277
N1 -0.00015 0.00006 0.00000
N2 -0.00082 -0.00088 -0.00206
N3 0.00018 0.00019 -0.00013
N4 -0.00010 -0.00002 -0.00001
N5 -0.00149 -0.00046 0.00090
N6 -0.00017 -0.00004 0.00003
N7 -0.00010 -0.00016 -0.00013
N8 0.00020 0.00019 -0.00008
N9 -0.00006 0.00123 -0.00034
N10 -0.00006 -0.00027 -0.00015
N11 0.00157 0.00051 -0.00071
N12 0.00010 0.00021 0.00015
N13 -0.00008 0.00064 -0.00023
N14 -0.00003 0.00017 0.00027
N15 -0.00006 -0.00115 -0.00032
N16 0.00024 -0.00005 -0.00009
N17 -0.00011 -0.00037 0.00018
N18 0.00059 -0.00061 0.00026
N19 0.00003 -0.00083 -0.00002
N20 -0.00010 0.00030 -0.00173
F1 0.00144 0.00044 -0.00157
F2 -0.00008 -0.00018 -0.00004
F3 0.00017 0.00047 0.00039
F4 0.00016 0.00003 -0.00034
F5 0.00154 -0.00078 0.00085
F6 0.00167 0.00249 -0.00181
F7 -0.00003 -0.00023 -0.00036
F8 0.00016 0.00024 -0.00004
F9 0.00525 0.01208 0.01194
F10 -0.13612 -0.13242 0.00844
F11 -0.00002 -0.00012 -0.00025
F12 0.00034 -0.00040 -0.00132
F13 0.00115 0.00008 -0.00405
F14 -0.00576 -0.01079 0.00181
F15 -0.00010 -0.00055 0.00043
F16 -0.00009 -0.00004 -0.00013
F17 0.00969 -0.00014 -0.00453
F18 0.00112 0.00057 -0.00041
F19 0.00078 -0.00037 0.00011
F20 0.00026 0.00008 -0.00011
Si1 -0.00906 -0.00428 0.01147
Si2 -0.00028 0.00000 0.00081
Si3 -0.00045 0.00096 -0.00051
S1 0.00111 0.00336 0.00047
S2 -0.00027 -0.00005 0.00029
Ge1 0.10694 0.11586 -0.00410
Ge2 -0.00034 0.00010 0.00050
Ge3 -0.00374 0.00110 -0.00114
Se1 0.00682 0.00010 -0.00291
Se2 0.00392 0.00004 -0.00063

F10 moved by -0.01500 0.00001 0.00000; energy -53987.593740
C1 -0.00011 0.00023 0.00027
C2 0.00006 -0.00041 0.00031
C3 0.00024 -0.00005 0.00022
C4 -0.00051 0.00054 -0.00067
C5 -0.00044 0.00325 0.00328
C6 -0.01558 -0.01884 0.00884
C7 0.00070 0.00014 -0.00005
C8 0.00147 0.00367 0.00196
C9 -0.00022 -0.00011 -0.00013
C10 0.00084 0.00002 0.00052
N1 -0.00025 -0.00003 -0.00016
N2 -0.00097 -0.00096 -0.00035
N3 0.00021 0.00019 -0.00016
N4 -0.00005 -0.00006 0.00004
N5 -0.00151 -0.00046 0.00087
N6 -0.00009 -0.00008 -0.00001
N7 -0.00042 0.00000 0.00019
N8 0.00010 0.00024 -0.00003
N9 -0.00003 0.00115 -0.00013
N10 -0.00005 -0.00014 -0.00017
N11 0.00156 0.00054 -0.00071
N12 0.00003 0.00014 0.00013
N13 -0.00007 0.00066 -0.00025
N14 -0.00007 0.00020 0.00017
N15 -0.00014 -0.00088 -0.00038
N16 0.00003 0.00000 -0.00001
N17 -0.00016 -0.00036 0.00020
N18 -0.00076 0.00067 -0.00031
N19 0.00003 -0.00085 0.00000
N20 -0.00001 0.00005 -0.00009
F1 -0.00130 0.00007 0.00134
F2 -0.00012 -0.00001 0.00059
F3 -0.00005 -0.00033 -0.00042
F4 0.00010 -0.00007 0.00015
F5 -0.00160 0.00049 -0.00112
F6 -0.00139 -0.00181 0.00156
F7 -0.00016 -0.00023 0.00019
F8 0.00030 0.00034 0.00049
F9 -0.00522 -0.01304 -0.01260
F10 0.13917 0.14004 -0.00956
F11 0.00000 -0.00012 0.00017
F12 -0.00085 0.00012 0.00064
F13 -0.00074 0.00021 0.00411
F14 0.00550 0.01099 -0.00201
F15 -0.00002 -0.00009 -0.00042
F16 -0.00002 -0.00030 0.00030
F17 -0.00999 0.00033 0.00354
F18 -0.00077 -0.00116 0.00008
F19 -0.00094 0.00031 0.00008
F20 0.00032 0.00012 0.00031
Si1 0.00892 0.00253 -0.01084
Si2 -0.00042 -0.00024 -0.00133
Si3 0.00174 0.00110 0.00165
S1 -0.00053 -0.00371 -0.00148
S2 -0.00028 -0.00013 0.00031
Ge1 -0.10859 -0.12188 0.00524
Ge2 -0.00020 0.00041 -0.00107
Ge3 0.00459 -0.00138 0.00197
Se1 -0.00681 -0.00119 0.00368
Se2 -0.00444 0.00018 0.00103

F10 moved by -0.00308 0.01468 0.00002; energy -53987.593358
C1 -0.00017 0.00012 0.00042
C2 -0.00001 -0.00034 0.00008
C3 0.00008 -0.00003 0.00018
C4 -0.00039 0.00044 -0.00031
C5 0.00016 -0.00448 -0.00146
C6 0.00578 0.00731 0.00195
C7 0.00087 0.00013 -0.00009
C8 -0.00063 0.00302 0.00408
C9 -0.00010 -0.00010 -0.00018
C10 0.00077 -0.00006 0.00126
N1 -0.00013 0.00006 -0.00010
N2 -0.00077 -0.00074 -0.00063
N3 0.00019 0.00019 -0.00013
N4 -0.00010 -0.00002 0.00000
N5 -0.00152 -0.00046 0.00089
N6 -0.00016 -0.00006 0.00002
N7 -0.00020 -0.00015 -0.00002
N8 0.00019 0.00021 -0.00008
N9 -0.00003 0.00095 -0.00007
N10 -0.00014 -0.00031 -0.00016
N11 0.00161 0.00050 -0.00073
N12 0.00016 0.00026 0.00021
N13 -0.00007 0.00064 -0.00023
N14 -0.00001 0.00017 0.00024
N15 -0.00024 -0.00106 -0.00049
N16 -0.00085 -0.00044 -0.00017
N17 -0.00012 -0.00037 0.00019
N18 0.00023 0.00130 0.00000
N19 0.00003 -0.00083 -0.00002
N20 -0.00010 0.00017 -0.00065
F1 0.00051 -0.00047 -0.00065
F2 -0.00009 -0.00005 0.00034
F3 0.00015 0.00067 0.00053
F4 0.00014 -0.00002 -0.00004
F5 -0.00012 -0.00042 0.00074
F6 0.00200 0.00067 -0.00196
F7 -0.00012 -0.00017 -0.00006
F8 0.00024 0.00033 0.00025
F9 0.01264 0.00434 0.01124
F10 -0.10048 -0.21404 -0.00204
F11 -0.00001 -0.00008 -0.00005
F12 -0.00095 -0.00051 0.00089
F13 0.00042 -0.00157 -0.00098
F14 -0.00106 0.03670 -0.00681
F15 -0.00005 -0.00036 0.00075
F16 -0.00007 -0.00010 0.00004
F17 -0.00006 -0.00256 0.00014
F18 0.00062 -0.00025 -0.00157
F19 0.00034 0.00007 0.00082
F20 0.00029 0.00019 0.00010
Si1 -0.00531 0.00437 0.00536
Si2 -0.00042 -0.00033 -0.00044
Si3 -0.00011 -0.00015 -0.00230
S1 0.00253 0.00041 -0.00212
S2 -0.00027 -0.00006 0.00032
Ge1 0.08301 0.16665 -0.00207
Ge2 -0.00025 0.00008 -0.00024
Ge3 0.00137 0.00151 -0.00138
Se1 0.00215 0.00053 -0.00265
Se2 -0.00136 -0.00141 -0.00017

F10 moved by 0.00308 -0.01468 -0.00002; energy -53987.593306
C1 -0.00020 0.00016 0.00040
C2 -0.00002 -0.00038 0.00009
C3 0.00006 -0.00004 0.00019
C4 -0.00031 0.00040 -0.00013
C5 -0.00009 0.00444 0.00146
C6 -0.00639 -0.00713 -0.00240
C7 0.00087 0.00016 -0.00010
C8 0.00032 -0.00080 -0.00244
C9 -0.00008 -0.00010 -0.00018
C10 0.00066 -0.00012 0.00203
N1 -0.00026 -0.00003 -0.00007
N2 -0.00102 -0.00108 -0.00179
N3 0.00021 0.00019 -0.00015
N4 -0.00005 -0.00007 0.00003
N5 -0.00147 -0.00045 0.00089
N6 -0.00010 -0.00006 -0.00001
N7 -0.00032 -0.00002 0.00008
N8 0.00011 0.00023 -0.00003
N9 -0.00006 0.00144 -0.00040
N10 0.00003 -0.00009 -0.00016
N11 0.00152 0.00054 -0.00069
N12 -0.00003 0.00009 0.00008
N13 -0.00008 0.00066 -0.00025
N14 -0.00008 0.00020 0.00020
N15 0.00003 -0.00098 -0.00021
N16 0.00110 0.00042 0.00005
N17 -0.00015 -0.00036 0.00020
N18 -0.00042 -0.00120 -0.00006
N19 0.00003 -0.00085 0.00000
N20 -0.00001 0.00019 -0.00117
F1 -0.00038 0.00096 0.00045
F2 -0.00011 -0.00014 0.00020
F3 -0.00002 -0.00053 -0.00056
F4 0.00011 -0.00003 -0.00015
F5 0.00005 0.00012 -0.00101
F6 -0.00171 -0.00005 0.00171
F7 -0.00007 -0.00029 -0.00010
F8 0.00022 0.00025 0.00020
F9 -0.01283 -0.00498 -0.01185
F10 0.10985 0.22556 0.00133
F11 -0.00002 -0.00016 -0.00004
F12 0.00043 0.00023 -0.00155
F13 -0.00001 0.00185 0.00113
F14 0.00103 -0.03828 0.00690
F15 -0.00006 -0.00027 -0.00074
F16 -0.00004 -0.00025 0.00013
F17 -0.00065 0.00274 -0.00093
F18 -0.00024 -0.00032 0.00125
F19 -0.00052 -0.00012 -0.00062
F20 0.00028 0.00002 0.00011
Si1 0.00526 -0.00592 -0.00496
Si2 -0.00028 0.00008 -0.00009
Si3 0.00141 0.00220 0.00344
S1 -0.00195 -0.00070 0.00115
S2 -0.00029 -0.00012 0.00027
Ge1 -0.09143 -0.17584 0.00322
Ge2 -0.00028 0.00042 -0.00033
Ge3 -0.00052 -0.00175 0.00225
Se1 -0.00186 -0.00160 0.00314
Se2 0.00086 0.00160 0.00055

F10 moved by -0.00025 -0.00010 0.01500; energy -53987.594422
C1 0.00012 0.00039 0.00001
C2 0.00022 -0.00050 0.00075
C3 0.00060 -0.00007 0.00027
C4 -0.00092 0.00082 -0.00174
C5 -0.00299 0.00083 0.00245
C6 -0.01358 -0.00796 -0.00076
C7 0.00032 0.00011 0.00007
C8 -0.00203 0.00519 0.00415
C9 -0.00050 -0.00014 -0.00004
C10 0.00124 0.00030 -0.00257
N1 -0.00033 -0.00006 0.00003
N2 -0.00064 -0.00072 0.00259
N3 0.00021 0.00018 -0.00017
N4 -0.00006 -0.00006 0.00002
N5 -0.00159 -0.00051 0.00090
N6 -0.00012 -0.00008 -0.00002
N7 -0.00021 0.00001 0.00001
N8 0.00011 0.00025 -0.00005
N9 0.00003 0.00093 -0.00018
N10 -0.00008 -0.00011 -0.00025
N11 0.00164 0.00052 -0.00072
N12 0.00010 0.00015 0.00021
N13 -0.00006 0.00067 -0.00025
N14 -0.00003 0.00022 0.00016
N15 -0.00025 -0.00075 -0.00037
N16 0.00007 0.00014 -0.00003
N17 -0.00015 -0.00036 0.00021
N18 0.00019 -0.00058 0.00012
N19 0.00002 -0.00085 0.00001
N20 -0.00004 -0.00023 0.00210
F1 -0.00056 -0.00029 0.00017
F2 -0.00023 0.00011 0.00115
F3 0.00024 0.00079 0.00062
F4 0.00003 -0.00017 0.00059
F5 -0.00123 0.00083 -0.00003
F6 -0.00106 -0.00176 -0.00038
F7 -0.00037 -0.00013 0.00078
F8 0.00042 0.00042 0.00096
F9 0.01723 0.01967 0.00952
F10 0.01235 0.00376 -0.04759
F11 0.00000 -0.00005 0.00055
F12 -0.00055 0.00030 0.00160
F13 -0.00344 -0.00061 0.00456
F14 -0.00009 -0.00309 -0.00772
F15 0.00035 0.00035 0.00117
F16 0.00002 -0.00042 0.00063
F17 -0.00434 0.00028 -0.00197
F18 0.00126 -0.00067 -0.00125
F19 0.00002 0.00077 0.00119
F20 0.00036 0.00015 0.00069
Si1 0.00825 0.00355 -0.00058
Si2 -0.00045 -0.00040 -0.00322
Si3 -0.00060 -0.00190 -0.00445
S1 0.00142 -0.00278 -0.00288
S2 -0.00026 -0.00023 0.00033
Ge1 -0.00896 -0.01168 0.03761
Ge2 -0.00001 0.00044 -0.00248
Ge3 0.00114 -0.00205 -0.00221
Se1 -0.00162 -0.00123 0.00306
Se2 -0.00057 -0.00164 0.00265

F10 moved by 0.00025 0.00010 -0.01500; energy -53987.594430
C1 -0.00049 -0.00011 0.00081
C2 -0.00025 -0.00022 -0.00058
C3 -0.00047 -0.00001 0.00009
C4 0.00023 0.00002 0.00131
C5 0.00302 -0.00087 -0.00241
C6 0.01276 0.00793 0.00026
C7 0.00143 0.00018 -0.00026
C8 0.00176 -0.00290 -0.00247
C9 0.00032 -0.00005 -0.00032
C10 0.00019 -0.00049 0.00587
N1 -0.00007 0.00009 -0.00019
N2 -0.00115 -0.00111 -0.00499
N3 0.00019 0.00020 -0.00012
N4 -0.00009 -0.00002 0.00001
N5 -0.00141 -0.00041 0.00087
N6 -0.00014 -0.00004 0.00003
N7 -0.00031 -0.00017 0.00004
N8 0.00019 0.00019 -0.00006
N9 -0.00012 0.00145 -0.00029
N10 -0.00003 -0.00030 -0.00007
N11 0.00149 0.00053 -0.00069
N12 0.00004 0.00020 0.00008
N13 -0.00009 0.00063 -0.00022
N14 -0.00006 0.00015 0.00028
N15 0.00004 -0.00128 -0.00033
N16 0.00020 -0.00019 -0.00008
N17 -0.00011 -0.00037 0.00017
N18 -0.00035 0.00063 -0.00016
N19 0.00004 -0.00083 -0.00003
N20 -0.00007 0.00059 -0.00392
F1 0.00071 0.00080 -0.00036
F2 0.00002 -0.00031 -0.00061
F3 -0.00012 -0.00065 -0.00065
F4 0.00022 0.00013 -0.00078
F5 0.00113 -0.00111 -0.00025
F6 0.00134 0.00242 0.00016
F7 0.00018 -0.00033 -0.00095
F8 0.00005 0.00016 -0.00052
F9 -0.01762 -0.02081 -0.01017
F10 -0.01205 -0.00456 0.04739
F11 -0.00002 -0.00019 -0.00063
F12 0.00004 -0.00058 -0.00228
F13 0.00398 0.00092 -0.00463
F14 -0.00014 0.00328 0.00748
F15 -0.00047 -0.00099 -0.00116
F16 -0.00014 0.00007 -0.00046
F17 0.00372 -0.00009 0.00119
F18 -0.00091 0.00008 0.00091
F19 -0.00019 -0.00083 -0.00100
F20 0.00021 0.00005 -0.00048
Si1 -0.00844 -0.00528 0.00098
Si2 -0.00026 0.00016 0.00270
Si3 0.00189 0.00397 0.00559
S1 -0.00083 0.00245 0.00189
S2 -0.00029 0.00006 0.00026
Ge1 0.01030 0.01395 -0.03663
Ge2 -0.00053 0.00007 0.00192
Ge3 -0.00029 0.00179 0.00302
Se1 0.00173 0.00013 -0.00238
Se2 0.00012 0.00181 -0.00220

F11 moved by 0.01500 -0.00001 0.00000; energy -53987.593021
C1 0.00469 -0.00115 0.00399
C2 0.00814 0.00770 0.00687
C3 0.00051 -0.00028 -0.00048
C4 -0.00907 0.00661 -0.00649
C5 -0.00001 0.00007 0.00004
C6 -0.00031 -0.00009 -0.00024
C7 0.00059 0.00062 -0.00072
C8 -0.00010 0.00114 0.00079
C9 -0.00090 -0.00030 0.00019
C10 -0.00005 -0.00074 0.00719
N1 -0.00023 -0.00002 -0.00009
N2 -0.00114 -0.00066 -0.00367
N3 0.00036 -0.00016 -0.00024
N4 -0.00020 -0.00003 0.00005
N5 -0.00148 -0.00043 0.00089
N6 0.00081 -0.00030 0.00008
N7 -0.00018 -0.00005 0.00001
N8 -0.00101 0.00136 -0.00144
N9 -0.00004 0.00118 -0.00022
N10 -0.00005 -0.00031 -0.00026
N11 0.00150 0.00052 -0.00075
N12 0.00007 0.00031 0.00015
N13 0.00427 0.00215 0.00092
N14 0.00011 0.00015 0.00020
N15 -0.00010 -0.00099 -0.00037
N16 0.00013 -0.00003 -0.00005
N17 -0.00008 -0.00038 0.00034
N18 -0.00008 0.00003 -0.00002
N19 -0.00117 -0.00009 -0.00050
N20 0.00837 -0.00598 -0.00335
F1 0.00009 0.00030 -0.00019
F2 -0.00067 -0.00007 0.00039
F3 -0.00001 0.00003 -0.00017
F4 -0.00066 0.00090 0.00100
F5 -0.00003 -0.00012 -0.00008
F6 0.00016 0.00031 -0.00012
F7 -0.00609 0.00036 0.00166
F8 0.00164 -0.00179 -0.00460
F9 -0.00004 -0.00040 -0.00020
F10 0.00037 0.00034 -0.00035
F11 -0.23642 -0.14439 -0.14609
F12 -0.00019 0.00005 -0.00007
F13 0.00027 0.00017 0.00007
F14 -0.00012 -0.00003 -0.00007
F15 -0.00017 -0.00034 0.00007
F16 0.01571 -0.00080 0.01245
F17 -0.00032 0.00011 -0.00042
F18 0.00016 -0.00031 -0.00015
F19 -0.00006 -0.00006 -0.00002
F20 -0.00056 0.00019 0.00137
Si1 -0.00020 -0.00090 0.00030
Si2 0.00555 -0.00102 -0.00324
Si3 0.00099 0.00145 0.00098
S1 0.00027 -0.00017 -0.00048
S2 0.00169 -0.00022 -0.00110
Ge1 0.00020 0.00039 0.00054
Ge2 0.20485 0.13698 0.13504
Ge3 0.00042 -0.00037 0.00015
Se1 0.00010 -0.00055 0.00028
Se2 -0.00022 0.00013 0.00023

F11 moved by -0.01500 0.00001 0.00000; energy -53987.593063
C1 -0.00507 0.00143 -0.00317
C2 -0.00803 -0.00804 -0.00670
C3 -0.00041 0.00019 0.00085
C4 0.00844 -0.00583 0.00611
C5 0.00005 -0.00005 0.00002
C6 -0.00034 -0.00002 -0.00023
C7 0.00116 -0.00033 0.00050
C8 -0.00016 0.00113 0.00086
C9 0.00075 0.00011 -0.00054
C10 0.00146 0.00057 -0.00399
N1 -0.00017 0.00005 -0.00007
N2 -0.00063 -0.00117 0.00131
N3 0.00002 0.00055 -0.00004
N4 0.00005 -0.00005 -0.00002
N5 -0.00152 -0.00048 0.00089
N6 -0.00106 0.00018 -0.00007
N7 -0.00035 -0.00011 0.00005
N8 0.00133 -0.00092 0.00132
N9 -0.00005 0.00120 -0.00025
N10 -0.00005 -0.00009 -0.00006
N11 0.00163 0.00053 -0.00067
N12 0.00006 0.00004 0.00013
N13 -0.00458 -0.00092 -0.00145
N14 -0.00020 0.00022 0.00024
N15 -0.00010 -0.00104 -0.00032
N16 0.00014 -0.00002 -0.00005
N17 -0.00018 -0.00035 0.00005
N18 -0.00009 0.00002 -0.00002
N19 0.00125 -0.00164 0.00051
N20 -0.00859 0.00649 0.00162
F1 0.00005 0.00021 -0.00001
F2 0.00047 -0.00013 0.00015
F3 0.00014 0.00010 0.00014
F4 0.00092 -0.00094 -0.00118
F5 -0.00003 -0.00018 -0.00020
F6 0.00010 0.00033 -0.00010
F7 0.00580 -0.00089 -0.00187
F8 -0.00114 0.00233 0.00495
F9 -0.00003 -0.00039 -0.00026
F10 0.00038 0.00034 -0.00038
F11 0.22806 0.13491 0.13628
F12 -0.00032 -0.00033 -0.00062
F13 0.00017 0.00014 0.00004
F14 -0.00011 -0.00002 -0.00009
F15 0.00006 -0.00029 -0.00006
F16 -0.01540 0.00040 -0.01183
F17 -0.00035 0.00009 -0.00040
F18 0.00019 -0.00028 -0.00018
F19 -0.00012 0.00000 0.00022
F20 0.00114 0.00003 -0.00115
Si1 0.00011 -0.00081 0.00013
Si2 -0.00626 0.00073 0.00262
Si3 0.00029 0.00061 0.00017
S1 0.00029 -0.00018 -0.00051
S2 -0.00224 0.00005 0.00168
Ge1 0.00017 0.00036 0.00061
Ge2 -0.19736 -0.12740 -0.12615
Ge3 0.00044 0.00009 0.00069
Se1 0.00011 -0.00059 0.00029
Se2 -0.00027 0.00010 0.00017

F11 moved by -0.00308 0.01468 0.00002; energy -53987.594158
C1 -0.00055 -0.00170 0.00252
C2 0.01131 -0.00127 0.00778
C3 0.00114 0.00135 -0.00130
C4 -0.00253 0.00384 -0.00460
C5 0.00001 0.00015 0.00005
C6 -0.00032 -0.00015 -0.00021
C7 0.00337 -0.00010 0.00007
C8 -0.00001 0.00109 0.00070
C9 -0.00112 0.00212 -0.00143
C10 0.00115 0.00117 -0.00530
N1 -0.00026 -0.00005 -0.00013
N2 -0.00064 -0.00128 0.00365
N3 -0.00061 0.00083 0.00020
N4 -0.00025 -0.00005 -0.00004
N5 -0.00158 -0.00038 0.00091
N6 0.00076 0.00004 -0.00036
N7 -0.00015 -0.00005 -0.00003
N8 -0.00012 0.00081 -0.00146
N9 -0.00004 0.00118 -0.00020
N10 -0.00006 -0.00025 -0.00002
N11 0.00161 0.00043 -0.00065
N12 0.00003 0.00027 0.00003
N13 0.00193 0.00140 -0.00002
N14 0.00013 0.00014 0.00031
N15 -0.00010 -0.00098 -0.00039
N16 0.00013 -0.00003 -0.00005
N17 0.00043 -0.00074 -0.00011
N18 -0.00008 0.00003 -0.00003
N19 -0.00038 -0.00099 0.00002
N20 -0.00586 0.00316 0.00520
F1 0.00010 0.00040 -0.00024
F2 -0.00032 0.00035 0.00173
F3 0.00021 -0.00019 0.00066
F4 0.00023 0.00175 0.00222
F5 -0.00006 -0.00008 -0.00002
F6 0.00015 0.00034 -0.00013
F7 0.00343 0.00193 0.00902
F8 -0.00281 0.00074 0.00557
F9 -0.00001 -0.00037 -0.00001
F10 0.00038 0.00038 -0.00030
F11 -0.09021 -0.10373 -0.07467
F12 -0.00014 0.00016 0.00017
F13 0.00027 0.00027 0.00007
F14 -0.00012 -0.00004 -0.00002
F15 0.00006 0.00025 0.00039
F16 -0.00875 -0.00876 -0.00659
F17 -0.00032 0.00016 -0.00040
F18 0.00011 -0.00033 -0.00010
F19 -0.00024 0.00021 0.00070
F20 0.00076 -0.00084 0.00151
Si1 -0.00019 -0.00120 0.00035
Si2 -0.00034 -0.00104 -0.00995
Si3 0.00042 0.00003 -0.00253
S1 0.00023 -0.00013 -0.00045
S2 0.00044 0.00032 -0.00059
Ge1 0.00019 0.00038 0.00029
Ge2 0.08894 0.09998 0.06783
Ge3 0.00045 -0.00056 -0.00014
Se1 0.00008 -0.00052 0.00028
Se2 -0.00024 0.00013 0.00024

F11 moved by 0.00308 -0.01468 -0.00002; energy -53987.594155
C1 0.00012 0.00198 -0.00170
C2 -0.01114 0.00057 -0.00764
C3 -0.00100 -0.00138 0.00163
C4 0.00189 -0.00301 0.00415
C5 0.00003 -0.00014 0.00001
C6 -0.00032 0.00005 -0.00025
C7 -0.00160 0.00039 -0.00025
C8 -0.00025 0.00118 0.00096
C9 0.00093 -0.00226 0.00103
C10 0.00027 -0.00134 0.00855
N1 -0.00014 0.00007 -0.00003
N2 -0.00114 -0.00056 -0.00604
N3 0.00104 -0.00049 -0.00049
N4 0.00010 -0.00003 0.00007
N5 -0.00141 -0.00053 0.00086
N6 -0.00103 -0.00017 0.00038
N7 -0.00037 -0.00011 0.00009
N8 0.00042 -0.00035 0.00136
N9 -0.00005 0.00120 -0.00027
N10 -0.00005 -0.00015 -0.00030
N11 0.00152 0.00062 -0.00077
N12 0.00010 0.00007 0.00026
N13 -0.00210 -0.00009 -0.00046
N14 -0.00022 0.00022 0.00013
N15 -0.00010 -0.00106 -0.00030
N16 0.00014 -0.00002 -0.00006
N17 -0.00071 0.00001 0.00051
N18 -0.00008 0.00002 -0.00001
N19 0.00044 -0.00070 -0.00004
N20 0.00559 -0.00274 -0.00694
F1 0.00003 0.00010 0.00004
F2 0.00012 -0.00054 -0.00119
F3 -0.00008 0.00033 -0.00070
F4 0.00002 -0.00183 -0.00246
F5 -0.00001 -0.00021 -0.00026
F6 0.00011 0.00030 -0.00008
F7 -0.00355 -0.00243 -0.00906
F8 0.00333 -0.00013 -0.00517
F9 -0.00005 -0.00042 -0.00045
F10 0.00038 0.00030 -0.00042
F11 0.08800 0.10428 0.07316
F12 -0.00037 -0.00044 -0.00087
F13 0.00017 0.00003 0.00004
F14 -0.00011 -0.00002 -0.00013
F15 -0.00018 -0.00089 -0.00038
F16 0.00857 0.00843 0.00676
F17 -0.00035 0.00005 -0.00041
F18 0.00025 -0.00026 -0.00022
F19 0.00007 -0.00027 -0.00051
F20 -0.00019 0.00106 -0.00131
Si1 0.00010 -0.00051 0.00009
Si2 -0.00039 0.00076 0.00951
Si3 0.00088 0.00204 0.00369
S1 0.00033 -0.00021 -0.00053
S2 -0.00101 -0.00049 0.00121
Ge1 0.00018 0.00037 0.00087
Ge2 -0.08732 -0.10038 -0.06706
Ge3 0.00041 0.00029 0.00098
Se1 0.00013 -0.00062 0.00029
Se2 -0.00025 0.00009 0.00015

F11 moved by -0.00025 -0.00010 0.01500; energy -53987.593753
C1 0.00210 0.00069 0.00043
C2 -0.00361 -0.00461 -0.00183
C3 -0.00119 -0.00069 0.00043
C4 0.00044 -0.00055 0.00338
C5 0.00038 0.00043 -0.00002
C6 -0.00065 -0.00033 0.00011
C7 0.00051 0.00083 -0.00056
C8 0.00050 0.00076 -0.00008
C9 0.00043 -0.00108 -0.00014
C10 0.00060 -0.00172 0.00737
N1 -0.00029 -0.00007 -0.00007
N2 -0.00111 0.00010 -0.00494
N3 -0.00005 0.00005 -0.00005
N4 -0.00024 -0.00020 0.00012
N5 -0.00162 -0.00042 0.00094
N6 -0.00075 0.00050 0.00053
N7 -0.00018 -0.00002 0.00001
N8 -0.00037 -0.00240 0.00271
N9 -0.00002 0.00116 -0.00021
N10 -0.00013 -0.00028 -0.00030
N11 0.00159 0.00043 -0.00070
N12 0.00016 0.00029 0.00017
N13 0.00104 0.00035 -0.00030
N14 0.00012 0.00027 0.00005
N15 -0.00011 -0.00091 -0.00043
N16 0.00013 -0.00003 -0.00007
N17 0.00014 -0.00013 0.00019
N18 -0.00006 0.00003 0.00000
N19 -0.00049 -0.00023 0.00000
N20 -0.00272 0.00298 -0.00626
F1 -0.00012 0.00012 0.00062
F2 -0.00050 0.00087 0.00211
F3 -0.00018 0.00019 0.00051
F4 0.00046 0.00271 0.00151
F5 -0.00012 -0.00002 0.00029
F6 0.00013 0.00035 0.00044
F7 0.00570 0.01315 0.01228
F8 -0.00584 0.00351 0.00656
F9 0.00001 -0.00046 0.00089
F10 0.00017 0.00029 0.00022
F11 -0.13946 -0.10409 -0.14071
F12 -0.00010 0.00047 0.00105
F13 0.00030 0.00016 0.00060
F14 -0.00018 -0.00006 0.00036
F15 -0.00059 -0.00024 0.00047
F16 0.01534 -0.00091 0.00330
F17 -0.00017 -0.00014 0.00041
F18 -0.00021 -0.00045 0.00021
F19 -0.00020 0.00011 0.00048
F20 0.00026 0.00048 0.00350
Si1 0.00000 -0.00054 -0.00234
Si2 0.00140 -0.00713 -0.01163
Si3 0.00210 0.00053 -0.00090
S1 -0.00004 0.00004 -0.00018
S2 -0.00014 0.00069 -0.00108
Ge1 0.00046 0.00063 -0.00146
Ge2 0.12669 0.09569 0.12307
Ge3 0.00067 -0.00088 -0.00152
Se1 0.00004 -0.00044 0.00023
Se2 -0.00035 0.00021 0.00023

F11 moved by 0.00025 0.00010 -0.01500; energy -53987.593761
C1 -0.00252 -0.00038 0.00034
C2 0.00347 0.00386 0.00186
C3 0.00132 0.00063 -0.00005
C4 -0.00107 0.00133 -0.00374
C5 -0.00033 -0.00042 0.00007
C6 0.00001 0.00023 -0.00058
C7 0.00123 -0.00053 0.00036
C8 -0.00076 0.00152 0.00174
C9 -0.00060 0.00089 -0.00021
C10 0.00083 0.00152 -0.00397
N1 -0.00011 0.00010 -0.00009
N2 -0.00069 -0.00193 0.00246
N3 0.00045 0.00034 -0.00023
N4 0.00010 0.00012 -0.00010
N5 -0.00137 -0.00049 0.00083
N6 0.00048 -0.00061 -0.00050
N7 -0.00034 -0.00014 0.00005
N8 0.00064 0.00274 -0.00271
N9 -0.00008 0.00123 -0.00026
N10 0.00002 -0.00013 -0.00002
N11 0.00154 0.00062 -0.00071
N12 -0.00003 0.00006 0.00012
N13 -0.00119 0.00098 -0.00016
N14 -0.00022 0.00011 0.00039
N15 -0.00010 -0.00112 -0.00026
N16 0.00014 -0.00002 -0.00004
N17 -0.00041 -0.00061 0.00019
N18 -0.00011 0.00002 -0.00004
N19 0.00056 -0.00146 -0.00002
N20 0.00263 -0.00264 0.00435
F1 0.00026 0.00038 -0.00082
F2 0.00031 -0.00108 -0.00159
F3 0.00030 -0.00005 -0.00055
F4 -0.00021 -0.00284 -0.00174
F5 0.00005 -0.00028 -0.00058
F6 0.00013 0.00028 -0.00066
F7 -0.00575 -0.01323 -0.01206
F8 0.00654 -0.00302 -0.00625
F9 -0.00008 -0.00032 -0.00135
F10 0.00059 0.00039 -0.00095
F11 0.13318 0.09940 0.13899
F12 -0.00041 -0.00075 -0.00175
F13 0.00013 0.00014 -0.00049
F14 -0.00005 0.00000 -0.00052
F15 0.00046 -0.00040 -0.00046
F16 -0.01522 0.00052 -0.00313
F17 -0.00050 0.00035 -0.00123
F18 0.00057 -0.00013 -0.00053
F19 0.00002 -0.00017 -0.00030
F20 0.00032 -0.00028 -0.00341
Si1 -0.00009 -0.00116 0.00278
Si2 -0.00217 0.00702 0.01128
Si3 -0.00078 0.00155 0.00210
S1 0.00061 -0.00039 -0.00081
S2 -0.00044 -0.00087 0.00170
Ge1 -0.00009 0.00011 0.00262
Ge2 -0.12137 -0.09088 -0.12226
Ge3 0.00019 0.00061 0.00236
Se1 0.00017 -0.00070 0.00034
Se2 -0.00014 0.00001 0.00017

F12 moved by 0.01500 -0.00001 0.00000; energy -53987.594523
C1 -0.00049 0.00005 0.00054
C2 -0.00002 -0.00025 -0.00003
C3 0.00007 -0.00001 0.00018
C4 -0.00034 0.00046 -0.00025
C5 0.00284 -0.00025 -0.00139
C6 0.00104 0.00252 -0.00122
C7 0.00126 0.00023 -0.00009
C8 0.00011 0.00323 0.00098
C9 -0.00008 -0.00011 -0.00017
C10 0.00071 -0.00010 0.00164
N1 0.00048 -0.00038 -0.00033
N2 -0.00089 -0.00090 -0.00120
N3 0.00024 0.00020 -0.00014
N4 -0.00007 -0.00004 0.00002
N5 -0.00102 -0.00057 0.00057
N6 -0.00013 -0.00006 0.00001
N7 -0.00087 0.00024 0.00023
N8 0.00015 0.00022 -0.00005
N9 0.00039 0.00137 -0.00119
N10 -0.00005 -0.00020 -0.00016
N11 0.00123 0.00071 -0.00030
N12 0.00006 0.00017 0.00014
N13 -0.00007 0.00064 -0.00022
N14 -0.00005 0.00019 0.00022
N15 -0.00004 -0.00061 -0.00005
N16 0.00010 -0.00008 -0.00006
N17 -0.00016 -0.00037 0.00019
N18 -0.00006 0.00012 -0.00010
N19 0.00003 -0.00083 -0.00001
N20 -0.00010 0.00021 -0.00099
F1 0.00004 0.00025 -0.00006
F2 0.00859 0.00186 0.00392
F3 0.00007 0.00006 0.00001
F4 0.00063 0.00008 0.00246
F5 0.00291 -0.00328 0.01841
F6 0.00011 0.00036 -0.00002
F7 -0.00008 -0.00020 -0.00006
F8 0.00084 0.00076 0.00097
F9 -0.00002 -0.00049 -0.00010
F10 0.00097 -0.00023 -0.00065
F11 0.00005 0.00001 0.00011
F12 -0.03471 -0.00567 -0.04197
F13 0.00024 0.00017 0.00008
F14 0.00009 -0.00010 0.00015
F15 -0.00006 -0.00032 0.00003
F16 -0.00004 -0.00013 0.00011
F17 -0.00036 0.00006 -0.00034
F18 -0.00111 -0.00102 0.00095
F19 -0.00010 -0.00002 0.00012
F20 0.00073 0.00211 0.00170
Si1 0.00002 -0.00093 0.00001
Si2 -0.00287 -0.00329 -0.00642
Si3 0.00065 0.00103 0.00050
S1 0.00021 -0.00073 -0.00056
S2 -0.00023 -0.00018 0.00037
Ge1 0.00000 0.00110 0.00049
Ge2 -0.00043 -0.00001 -0.00045
Ge3 0.02777 0.00672 0.02426
Se1 -0.00214 -0.00408 -0.00508
Se2 -0.00600 0.00035 0.00429

F12 moved by -0.01500 0.00001 0.00000; energy -53987.594536
C1 0.00012 0.00022 0.00028
C2 0.00001 -0.00046 0.00021
C3 0.00008 -0.00006 0.00018
C4 -0.00036 0.00038 -0.00020
C5 -0.00280 0.00026 0.00146
C6 -0.00169 -0.00258 0.00078
C7 0.00048 0.00006 -0.00010
C8 -0.00036 -0.00097 0.00069
C9 -0.00011 -0.00009 -0.00019
C10 0.00073 -0.00008 0.00160
N1 -0.00086 0.00040 0.00017
N2 -0.00089 -0.00093 -0.00117
N3 0.00016 0.00018 -0.00015
N4 -0.00008 -0.00004 0.00001
N5 -0.00198 -0.00035 0.00120
N6 -0.00012 -0.00006 0.00001
N7 0.00034 -0.00040 -0.00017
N8 0.00015 0.00022 -0.00006
N9 -0.00047 0.00103 0.00070
N10 -0.00005 -0.00020 -0.00016
N11 0.00190 0.00035 -0.00112
N12 0.00006 0.00017 0.00014
N13 -0.00008 0.00066 -0.00026
N14 -0.00004 0.00018 0.00022
N15 -0.00016 -0.00142 -0.00064
N16 0.00017 0.00003 -0.00005
N17 -0.00010 -0.00036 0.00020
N18 -0.00011 -0.00007 0.00006
N19 0.00003 -0.00085 -0.00001
N20 -0.00001 0.00014 -0.00079
F1 0.00010 0.00025 -0.00014
F2 -0.00845 -0.00197 -0.00322
F3 0.00007 0.00007 -0.00002
F4 -0.00038 -0.00012 -0.00260
F5 -0.00291 0.00309 -0.01895
F6 0.00015 0.00028 -0.00018
F7 -0.00011 -0.00027 -0.00009
F8 -0.00037 -0.00017 -0.00050
F9 -0.00005 -0.00030 -0.00033
F10 -0.00022 0.00092 -0.00007
F11 -0.00007 -0.00025 -0.00019
F12 0.03309 0.00448 0.03899
F13 0.00020 0.00014 0.00004
F14 -0.00032 0.00005 -0.00029
F15 -0.00005 -0.00031 -0.00001
F16 -0.00008 -0.00023 0.00007
F17 -0.00030 0.00014 -0.00047
F18 0.00146 0.00043 -0.00127
F19 -0.00009 -0.00003 0.00009
F20 -0.00017 -0.00185 -0.00147
Si1 -0.00011 -0.00077 0.00038
Si2 0.00219 0.00299 0.00580
Si3 0.00064 0.00103 0.00061
S1 0.00035 0.00039 -0.00042
S2 -0.00032 0.00001 0.00023
Ge1 0.00038 -0.00037 0.00063
Ge2 -0.00011 0.00051 -0.00014
Ge3 -0.02630 -0.00632 -0.02103
Se1 0.00238 0.00292 0.00557
Se2 0.00553 -0.00011 -0.00386

F12 moved by -0.00308 0.01468 0.00002; energy -53987.594392
C1 -0.00048 0.00012 0.00032
C2 0.00016 -0.00016 0.00009
C3 0.00014 -0.00004 0.00014
C4 -0.00058 0.00061 -0.00089
C5 0.00317 0.00158 0.00016
C6 -0.00098 0.00175 0.00083
C7 0.00101 0.00012 -0.00005
C8 -0.00079 -0.00139 0.00153
C9 -0.00011 -0.00007 -0.00018
C10 0.00094 0.00007 -0.00020
N1 -0.00013 0.00115 -0.00022
N2 -0.00077 -0.00087 0.00050
N3 0.00023 0.00020 -0.00015
N4 -0.00006 -0.00005 0.00001
N5 -0.00182 0.00029 0.00076
N6 -0.00013 -0.00006 0.00000
N7 -0.00035 -0.00068 0.00017
N8 0.00014 0.00022 -0.00005
N9 0.00095 0.00169 -0.00160
N10 -0.00005 -0.00018 -0.00015
N11 0.00196 0.00014 -0.00080
N12 0.00007 0.00016 0.00012
N13 -0.00007 0.00068 -0.00018
N14 -0.00005 0.00020 0.00021
N15 -0.00033 -0.00117 0.00029
N16 0.00014 0.00002 -0.00006
N17 -0.00017 -0.00038 0.00021
N18 -0.00009 -0.00005 0.00009
N19 0.00003 -0.00084 -0.00009
N20 -0.00015 0.00011 0.00026
F1 -0.00003 0.00020 0.00035
F2 0.00086 -0.00151 0.00042
F3 0.00018 0.00000 0.00055
F4 0.00040 -0.00131 0.00085
F5 -0.00529 -0.00450 -0.01685
F6 0.00015 0.00029 0.00016
F7 -0.00019 -0.00012 0.00033
F8 0.00073 0.00024 0.00110
F9 0.00003 -0.00033 0.00059
F10 -0.00001 0.00004 0.00013
F11 0.00016 0.00019 0.00053
F12 0.00187 -0.05306 -0.08304
F13 0.00027 0.00016 0.00045
F14 0.00026 0.00035 0.00073
F15 0.00001 -0.00022 0.00045
F16 -0.00001 -0.00014 0.00037
F17 -0.00018 -0.00013 0.00017
F18 0.00031 0.00082 -0.00037
F19 -0.00021 0.00011 0.00066
F20 0.00278 0.00229 0.00318
Si1 -0.00009 -0.00055 -0.00141
Si2 -0.00513 0.00187 -0.00576
Si3 0.00039 0.00066 -0.00180
S1 -0.00021 0.00089 0.00001
S2 -0.00019 -0.00026 0.00100
Ge1 0.00014 -0.00008 -0.00134
Ge2 -0.00046 -0.00029 -0.00156
Ge3 0.00281 0.05065 0.08873
Se1 -0.00056 -0.00252 0.00269
Se2 -0.00056 0.00312 0.00757

F12 moved by 0.00308 -0.01468 -0.00002; energy -53987.594401
C1 0.00010 0.00016 0.00050
C2 -0.00018 -0.00056 0.00008
C3 0.00001 -0.00004 0.00022
C4 -0.00012 0.00023 0.00044
C5 -0.00317 -0.00154 -0.00008
C6 0.00033 -0.00186 -0.00127
C7 0.00074 0.00017 -0.00014
C8 0.00052 0.00362 0.00013
C9 -0.00008 -0.00012 -0.00018
C10 0.00049 -0.00025 0.00346
N1 -0.00023 -0.00118 0.00007
N2 -0.00101 -0.00096 -0.00288
N3 0.00016 0.00018 -0.00013
N4 -0.00009 -0.00004 0.00002
N5 -0.00119 -0.00116 0.00100
N6 -0.00012 -0.00006 0.00002
N7 -0.00018 0.00052 -0.00011
N8 0.00016 0.00022 -0.00006
N9 -0.00102 0.00069 0.00110
N10 -0.00005 -0.00022 -0.00017
N11 0.00117 0.00091 -0.00062
N12 0.00006 0.00019 0.00016
N13 -0.00008 0.00062 -0.00030
N14 -0.00004 0.00017 0.00023
N15 0.00012 -0.00085 -0.00097
N16 0.00013 -0.00007 -0.00004
N17 -0.00010 -0.00035 0.00018
N18 -0.00008 0.00009 -0.00013
N19 0.00003 -0.00084 0.00007
N20 0.00004 0.00024 -0.00205
F1 0.00017 0.00031 -0.00055
F2 -0.00108 0.00129 0.00009
F3 -0.00005 0.00013 -0.00056
F4 -0.00015 0.00125 -0.00104
F5 0.00516 0.00412 0.01654
F6 0.00011 0.00035 -0.00037
F7 0.00000 -0.00034 -0.00048
F8 -0.00025 0.00033 -0.00065
F9 -0.00010 -0.00045 -0.00104
F10 0.00075 0.00065 -0.00084
F11 -0.00018 -0.00044 -0.00061
F12 -0.00198 0.05143 0.08222
F13 0.00017 0.00015 -0.00033
F14 -0.00050 -0.00041 -0.00089
F15 -0.00013 -0.00041 -0.00043
F16 -0.00011 -0.00021 -0.00020
F17 -0.00049 0.00033 -0.00098
F18 0.00006 -0.00139 0.00003
F19 0.00003 -0.00016 -0.00046
F20 -0.00216 -0.00202 -0.00290
Si1 0.00000 -0.00116 0.00182
Si2 0.00434 -0.00207 0.00520
Si3 0.00090 0.00140 0.00291
S1 0.00077 -0.00121 -0.00099
S2 -0.00036 0.00008 -0.00040
Ge1 0.00026 0.00082 0.00248
Ge2 -0.00008 0.00080 0.00098
Ge3 -0.00219 -0.04947 -0.08760
Se1 0.00080 0.00145 -0.00214
Se2 -0.00003 -0.00304 -0.00736

F12 moved by -0.00025 -0.00010 0.01500; energy -53987.592115
C1 0.00060 -0.00023 -0.00017
C2 0.00033 -0.00041 0.00126
C3 0.00068 0.00002 0.00015
C4 -0.00137 0.00104 -0.00280
C5 0.00036 0.00339 0.00120
C6 -0.00285 -0.00048 0.00258
C7 -0.00005 -0.00029 -0.00001
C8 0.00012 -0.00207 0.00046
C9 -0.00056 -0.00017 -0.00005
C10 0.00167 0.00061 -0.00593
N1 0.00002 -0.00014 -0.00001
N2 -0.00043 -0.00082 0.00583
N3 0.00031 0.00022 -0.00018
N4 -0.00004 -0.00005 -0.00002
N5 -0.00146 -0.00072 0.00076
N6 -0.00012 -0.00006 -0.00003
N7 -0.00040 0.00009 -0.00028
N8 0.00008 0.00023 -0.00005
N9 -0.00051 0.00107 -0.00026
N10 -0.00004 -0.00013 -0.00008
N11 0.00193 0.00064 -0.00049
N12 0.00006 0.00010 0.00005
N13 -0.00004 0.00057 -0.00021
N14 -0.00004 0.00023 0.00019
N15 0.00022 -0.00142 0.00007
N16 0.00020 0.00000 -0.00007
N17 -0.00025 -0.00041 0.00023
N18 -0.00012 -0.00002 0.00009
N19 0.00005 -0.00075 -0.00021
N20 -0.00020 -0.00035 0.00440
F1 -0.00037 0.00022 0.00163
F2 0.00580 0.00108 -0.00054
F3 0.00053 -0.00029 0.00219
F4 0.00454 0.00064 0.00691
F5 0.01165 -0.00615 0.01565
F6 0.00006 0.00061 0.00123
F7 -0.00059 -0.00001 0.00157
F8 0.00158 0.00151 0.00140
F9 0.00016 -0.00035 0.00253
F10 -0.00061 0.00138 0.00157
F11 0.00026 0.00046 0.00136
F12 -0.03841 -0.08773 -0.35223
F13 0.00043 0.00035 0.00154
F14 -0.00040 0.00041 0.00064
F15 0.00024 0.00008 0.00171
F16 0.00010 -0.00042 0.00115
F17 0.00000 -0.00031 0.00148
F18 0.00040 0.00077 -0.00035
F19 -0.00058 0.00047 0.00229
F20 0.00309 0.00542 0.00230
Si1 0.00011 -0.00093 -0.00615
Si2 -0.01374 -0.00877 -0.00846
Si3 -0.00040 -0.00033 -0.00871
S1 -0.00046 0.00176 0.00051
S2 -0.00029 0.00111 0.00073
Ge1 0.00135 -0.00065 -0.00407
Ge2 -0.00018 -0.00016 -0.00447
Ge3 0.02717 0.08461 0.32315
Se1 0.00153 0.00335 0.00384
Se2 -0.00108 0.00217 0.00316

F12 moved by 0.00025 0.00010 -0.01500; energy -53987.591984
C1 -0.00098 0.00050 0.00099
C2 -0.00034 -0.00031 -0.00109
C3 -0.00054 -0.00010 0.00021
C4 0.00068 -0.00019 0.00236
C5 -0.00031 -0.00340 -0.00113
C6 0.00225 0.00042 -0.00304
C7 0.00179 0.00058 -0.00018
C8 -0.00038 0.00432 0.00121
C9 0.00037 -0.00003 -0.00031
C10 -0.00024 -0.00080 0.00920
N1 -0.00043 0.00017 -0.00015
N2 -0.00136 -0.00101 -0.00823
N3 0.00008 0.00016 -0.00011
N4 -0.00011 -0.00004 0.00004
N5 -0.00153 -0.00020 0.00101
N6 -0.00014 -0.00006 0.00005
N7 -0.00011 -0.00025 0.00034
N8 0.00022 0.00021 -0.00006
N9 0.00041 0.00133 -0.00020
N10 -0.00007 -0.00027 -0.00024
N11 0.00119 0.00041 -0.00092
N12 0.00007 0.00024 0.00024
N13 -0.00011 0.00073 -0.00027
N14 -0.00005 0.00014 0.00025
N15 -0.00041 -0.00062 -0.00077
N16 0.00007 -0.00005 -0.00003
N17 -0.00001 -0.00032 0.00016
N18 -0.00005 0.00007 -0.00013
N19 0.00001 -0.00093 0.00019
N20 0.00008 0.00070 -0.00621
F1 0.00050 0.00029 -0.00183
F2 -0.00594 -0.00129 0.00097
F3 -0.00039 0.00042 -0.00221
F4 -0.00412 -0.00068 -0.00683
F5 -0.01222 0.00613 -0.01647
F6 0.00020 0.00003 -0.00144
F7 0.00040 -0.00045 -0.00172
F8 -0.00110 -0.00092 -0.00097
F9 -0.00023 -0.00044 -0.00297
F10 0.00137 -0.00072 -0.00230
F11 -0.00028 -0.00070 -0.00144
F12 0.04157 0.09662 0.37984
F13 0.00001 -0.00005 -0.00143
F14 0.00017 -0.00048 -0.00078
F15 -0.00036 -0.00071 -0.00170
F16 -0.00021 0.00007 -0.00098
F17 -0.00066 0.00050 -0.00229
F18 -0.00005 -0.00136 0.00002
F19 0.00040 -0.00053 -0.00209
F20 -0.00247 -0.00509 -0.00208
Si1 -0.00020 -0.00077 0.00657
Si2 0.01277 0.00841 0.00797
Si3 0.00170 0.00239 0.00984
S1 0.00102 -0.00210 -0.00150
S2 -0.00026 -0.00127 -0.00013
Ge1 -0.00095 0.00142 0.00520
Ge2 -0.00036 0.00066 0.00390
Ge3 -0.02959 -0.09411 -0.34997
Se1 -0.00125 -0.00461 -0.00354
Se2 0.00052 -0.00207 -0.00282

F13 moved by 0.01500 -0.00001 0.00000; energy -53987.591798
C1 -0.00017 0.00020 0.00031
C2 0.00001 -0.00036 0.00023
C3 0.00012 -0.00004 0.00020
C4 -0.00035 0.00046 -0.00033
C5 0.00031 -0.00028 -0.00022
C6 -0.00030 0.00032 -0.00015
C7 0.00080 0.00015 -0.00009
C8 -0.00006 0.00184 0.00098
C9 -0.00013 -0.00010 -0.00016
C10 0.00081 -0.00015 0.00135
N1 -0.00020 0.00001 -0.00007
N2 -0.00068 -0.00074 -0.00131
N3 0.00020 0.00022 -0.00016
N4 0.00036 -0.00066 0.00019
N5 -0.00151 -0.00046 0.00089
N6 -0.00042 -0.00003 -0.00007
N7 -0.00027 -0.00009 0.00004
N8 0.00038 0.00013 0.00012
N9 -0.00005 0.00119 -0.00022
N10 -0.00041 0.00016 -0.00027
N11 0.00157 0.00052 -0.00071
N12 0.00058 -0.00008 0.00028
N13 -0.00006 0.00063 -0.00025
N14 -0.00034 0.00073 -0.00007
N15 -0.00010 -0.00101 -0.00036
N16 0.00041 0.00052 0.00012
N17 -0.00015 -0.00040 0.00019
N18 -0.00033 -0.00009 0.00014
N19 0.00002 -0.00081 0.00002
N20 -0.00005 0.00012 -0.00078
F1 0.03077 0.01650 0.00083
F2 -0.00013 -0.00007 0.00043
F3 0.00068 0.00049 -0.00031
F4 0.00011 -0.00005 0.00002
F5 -0.00001 -0.00016 -0.00002
F6 -0.00507 0.00400 0.00294
F7 -0.00009 -0.00005 0.00016
F8 0.00026 0.00031 0.00034
F9 0.00486 0.00184 -0.00363
F10 0.00134 0.00077 -0.00404
F11 0.00004 -0.00006 0.00004
F12 -0.00023 -0.00008 -0.00013
F13 -0.40207 -0.20812 -0.18858
F14 -0.00011 0.00041 -0.00060
F15 0.00236 0.00077 0.00023
F16 -0.00005 -0.00019 0.00017
F17 0.00965 0.00349 0.01691
F18 0.00022 -0.00039 -0.00021
F19 0.00308 -0.00339 -0.00192
F20 0.00030 0.00010 0.00020
Si1 0.36135 0.18455 0.17108
Si2 -0.00035 -0.00014 -0.00074
Si3 -0.00348 0.00048 0.00263
S1 0.00042 -0.00019 -0.00078
S2 -0.00030 -0.00012 0.00030
Ge1 -0.00335 -0.00192 0.00517
Ge2 -0.00029 0.00003 -0.00075
Ge3 0.00046 -0.00018 -0.00015
Se1 -0.00015 -0.00069 0.00045
Se2 -0.00016 0.00019 0.00015

F13 moved by -0.01500 0.00001 0.00000; energy -53987.591899
C1 -0.00020 0.00008 0.00051
C2 -0.00003 -0.00035 -0.00006
C3 0.00002 -0.00003 0.00016
C4 -0.00034 0.00038 -0.00010
C5 -0.00027 0.00029 0.00028
C6 -0.00033 -0.00043 -0.00031
C7 0.00094 0.00015 -0.00010
C8 -0.00020 0.00043 0.00068
C9 -0.00005 -0.00009 -0.00020
C10 0.00061 -0.00004 0.00195
N1 -0.00020 0.00002 -0.00009
N2 -0.00112 -0.00110 -0.00110
N3 0.00020 0.00016 -0.00013
N4 -0.00051 0.00060 -0.00015
N5 -0.00149 -0.00045 0.00088
N6 0.00017 -0.00009 0.00008
N7 -0.00025 -0.00008 0.00002
N8 -0.00008 0.00031 -0.00023
N9 -0.00005 0.00120 -0.00025
N10 0.00030 -0.00056 -0.00004
N11 0.00156 0.00053 -0.00070
N12 -0.00046 0.00043 -0.00001
N13 -0.00009 0.00068 -0.00023
N14 0.00025 -0.00038 0.00050
N15 -0.00011 -0.00102 -0.00034
N16 -0.00013 -0.00057 -0.00023
N17 -0.00012 -0.00033 0.00020
N18 0.00016 0.00014 -0.00017
N19 0.00004 -0.00087 -0.00004
N20 -0.00006 0.00023 -0.00105
F1 -0.02957 -0.01538 -0.00108
F2 -0.00008 -0.00013 0.00012
F3 -0.00057 -0.00036 0.00029
F4 0.00015 0.00001 -0.00021
F5 -0.00006 -0.00013 -0.00027
F6 0.00505 -0.00361 -0.00328
F7 -0.00010 -0.00042 -0.00033
F8 0.00020 0.00027 0.00010
F9 -0.00506 -0.00273 0.00330
F10 -0.00055 -0.00007 0.00334
F11 -0.00006 -0.00018 -0.00013
F12 -0.00027 -0.00020 -0.00056
F13 0.38095 0.19203 0.17355
F14 -0.00011 -0.00047 0.00045
F15 -0.00254 -0.00146 -0.00025
F16 -0.00006 -0.00016 0.00000
F17 -0.01028 -0.00321 -0.01737
F18 0.00013 -0.00019 -0.00011
F19 -0.00325 0.00328 0.00211
F20 0.00027 0.00010 0.00000
Si1 -0.34058 -0.17015 -0.15572
Si2 -0.00035 -0.00010 0.00023
Si3 0.00485 0.00162 -0.00149
S1 0.00014 -0.00016 -0.00020
S2 -0.00026 -0.00006 0.00030
Ge1 0.00369 0.00268 -0.00409
Ge2 -0.00025 0.00048 0.00019
Ge3 0.00040 -0.00010 0.00099
Se1 0.00036 -0.00045 0.00012
Se2 -0.00033 0.00003 0.00025

F13 moved by -0.00308 0.01468 0.00002; energy -53987.594080
C1 -0.00012 0.00016 0.00038
C2 0.00001 -0.00032 0.00017
C3 0.00016 -0.00004 0.00018
C4 -0.00047 0.00048 -0.00056
C5 -0.00009 0.00009 0.00014
C6 -0.00036 0.00029 -0.00010
C7 0.00081 0.00013 -0.00006
C8 0.00005 0.00115 0.00067
C9 -0.00016 -0.00010 -0.00016
C10 0.00087 -0.00002 0.00041
N1 -0.00019 0.00002 -0.00008
N2 -0.00098 -0.00011 0.00047
N3 0.00017 0.00019 -0.00011
N4 -0.00046 0.00016 -0.00021
N5 -0.00150 -0.00046 0.00089
N6 -0.00033 -0.00005 0.00011
N7 -0.00027 -0.00009 0.00004
N8 0.00038 0.00022 -0.00021
N9 -0.00004 0.00120 -0.00023
N10 -0.00030 -0.00062 -0.00024
N11 0.00157 0.00052 -0.00071
N12 0.00029 0.00070 0.00022
N13 -0.00007 0.00062 -0.00023
N14 0.00032 -0.00001 0.00018
N15 -0.00010 -0.00104 -0.00037
N16 0.00009 0.00018 -0.00009
N17 -0.00011 -0.00036 0.00018
N18 0.00037 -0.00043 -0.00005
N19 0.00002 -0.00080 0.00000
N20 -0.00012 0.00012 -0.00006
F1 0.00453 -0.00936 0.00078
F2 -0.00011 -0.00009 0.00034
F3 -0.00074 0.00181 -0.00027
F4 0.00012 -0.00004 -0.00005
F5 0.00005 -0.00028 0.00003
F6 0.02086 0.02229 0.01890
F7 -0.00015 0.00003 0.00003
F8 0.00025 0.00030 0.00027
F9 0.00163 0.00003 -0.00257
F10 0.00013 -0.00146 -0.00037
F11 -0.00001 -0.00001 -0.00005
F12 -0.00024 -0.00015 -0.00020
F13 -0.11591 -0.11989 -0.07017
F14 0.00038 0.00007 -0.00067
F15 0.00014 0.00011 0.00069
F16 -0.00010 0.00003 -0.00007
F17 -0.00806 -0.01028 -0.01053
F18 0.00033 -0.00026 -0.00018
F19 -0.00565 0.00437 0.00276
F20 0.00029 0.00011 0.00015
Si1 0.10048 0.11478 0.05914
Si2 -0.00035 -0.00013 -0.00048
Si3 0.00371 -0.00299 -0.00237
S1 0.00029 -0.00055 -0.00066
S2 -0.00025 -0.00011 0.00032
Ge1 -0.00108 0.00050 0.00439
Ge2 -0.00019 -0.00033 -0.00027
Ge3 0.00034 0.00013 0.00012
Se1 0.00014 -0.00048 0.00016
Se2 -0.00020 0.00005 0.00022

F13 moved by 0.00308 -0.01468 -0.00002; energy -53987.594067
C1 -0.00026 0.00012 0.00044
C2 -0.00004 -0.00040 0.00000
C3 -0.00002 -0.00004 0.00018
C4 -0.00022 0.00036 0.00013
C5 0.00013 -0.00007 -0.00008
C6 -0.00028 -0.00040 -0.00037
C7 0.00094 0.00016 -0.00013
C8 -0.00030 0.00111 0.00098
C9 -0.00002 -0.00009 -0.00020
C10 0.00056 -0.00017 0.00291
N1 -0.00020 0.00001 -0.00008
N2 -0.00081 -0.00173 -0.00291
N3 0.00022 0.00019 -0.00018
N4 0.00031 -0.00025 0.00026
N5 -0.00149 -0.00046 0.00088
N6 0.00007 -0.00007 -0.00009
N7 -0.00025 -0.00008 0.00002
N8 -0.00008 0.00022 0.00010
N9 -0.00005 0.00118 -0.00024
N10 0.00019 0.00022 -0.00008
N11 0.00156 0.00053 -0.00070
N12 -0.00017 -0.00034 0.00006
N13 -0.00008 0.00069 -0.00025
N14 -0.00042 0.00038 0.00025
N15 -0.00010 -0.00099 -0.00032
N16 0.00018 -0.00023 -0.00002
N17 -0.00016 -0.00037 0.00021
N18 -0.00053 0.00047 0.00000
N19 0.00004 -0.00088 -0.00002
N20 0.00001 0.00024 -0.00178
F1 -0.00460 0.00970 -0.00101
F2 -0.00009 -0.00011 0.00019
F3 0.00088 -0.00170 0.00024
F4 0.00014 0.00000 -0.00014
F5 -0.00012 -0.00002 -0.00032
F6 -0.02008 -0.02098 -0.01853
F7 -0.00004 -0.00049 -0.00019
F8 0.00022 0.00028 0.00017
F9 -0.00173 -0.00079 0.00213
F10 0.00065 0.00216 -0.00038
F11 -0.00002 -0.00023 -0.00004
F12 -0.00027 -0.00014 -0.00050
F13 0.11502 0.12193 0.06958
F14 -0.00062 -0.00013 0.00052
F15 -0.00026 -0.00074 -0.00069
F16 -0.00001 -0.00039 0.00024
F17 0.00724 0.01051 0.00964
F18 0.00002 -0.00033 -0.00014
F19 0.00562 -0.00455 -0.00262
F20 0.00028 0.00010 0.00005
Si1 -0.09955 -0.11864 -0.05843
Si2 -0.00035 -0.00011 -0.00004
Si3 -0.00242 0.00507 0.00356
S1 0.00028 0.00021 -0.00032
S2 -0.00030 -0.00007 0.00027
Ge1 0.00146 0.00021 -0.00326
Ge2 -0.00034 0.00084 -0.00029
Ge3 0.00051 -0.00041 0.00072
Se1 0.00007 -0.00065 0.00041
Se2 -0.00029 0.00017 0.00018

F13 moved by -0.00025 -0.00010 0.01500; energy -53987.593718
C1 0.00003 0.00043 -0.00005
C2 0.00015 -0.00047 0.00077
C3 0.00049 -0.00007 0.00028
C4 -0.00070 0.00067 -0.00131
C5 0.00039 -0.00021 -0.00011
C6 -0.00111 -0.00031 0.00017
C7 0.00040 0.00015 -0.00001
C8 -0.00011 0.00213 0.00083
C9 -0.00042 -0.00013 -0.00005
C10 0.00106 0.00001 -0.00078
N1 -0.00023 -0.00002 -0.00004
N2 -0.00103 -0.00066 0.00018
N3 0.00026 0.00019 -0.00019
N4 0.00039 -0.00030 0.00351
N5 -0.00156 -0.00049 0.00090
N6 -0.00010 -0.00022 -0.00021
N7 -0.00031 -0.00007 0.00008
N8 0.00015 0.00044 0.00008
N9 -0.00002 0.00114 -0.00023
N10 -0.00036 -0.00005 -0.00040
N11 0.00160 0.00051 -0.00073
N12 0.00040 0.00017 0.00056
N13 -0.00005 0.00065 -0.00030
N14 -0.00024 0.00032 -0.00027
N15 -0.00012 -0.00091 -0.00037
N16 0.00018 0.00007 0.00019
N17 -0.00024 -0.00035 0.00022
N18 0.00008 -0.00013 -0.00029
N19 0.00000 -0.00082 0.00008
N20 0.00012 -0.00011 0.00082
F1 -0.01414 -0.00477 -0.01023
F2 -0.00025 0.00008 0.00122
F3 -0.00025 0.00093 -0.00128
F4 0.00000 -0.00022 0.00062
F5 -0.00010 -0.00001 0.00039
F6 0.00969 0.01469 -0.00340
F7 -0.00024 0.00001 0.00061
F8 0.00043 0.00039 0.00100
F9 -0.00139 -0.00180 -0.00228
F10 -0.00375 -0.00160 0.00428
F11 0.00001 -0.00010 0.00050
F12 -0.00023 0.00026 0.00113
F13 -0.17543 -0.10599 -0.14567
F14 -0.00032 -0.00077 -0.00005
F15 0.00112 0.00111 -0.00037
F16 0.00003 -0.00048 0.00051
F17 0.02548 0.00375 0.01336
F18 0.00003 -0.00053 -0.00003
F19 -0.00151 0.00158 -0.00108
F20 0.00037 0.00009 0.00074
Si1 0.15792 0.09142 0.13926
Si2 -0.00038 -0.00022 -0.00337
Si3 0.00098 -0.00201 0.00350
S1 0.00032 -0.00041 -0.00046
S2 -0.00032 -0.00023 0.00030
Ge1 0.00246 0.00455 0.00155
Ge2 -0.00006 0.00032 -0.00229
Ge3 0.00061 -0.00074 -0.00201
Se1 0.00030 -0.00099 -0.00006
Se2 -0.00046 0.00021 0.00025

F13 moved by 0.00025 0.00010 -0.01500; energy -53987.593712
C1 -0.00040 -0.00016 0.00087
C2 -0.00017 -0.00025 -0.00061
C3 -0.00036 0.00000 0.00008
C4 0.00000 0.00018 0.00088
C5 -0.00035 0.00022 0.00017
C6 0.00046 0.00020 -0.00064
C7 0.00134 0.00015 -0.00019
C8 -0.00015 0.00016 0.00084
C9 0.00023 -0.00006 -0.00031
C10 0.00037 -0.00019 0.00407
N1 -0.00017 0.00005 -0.00012
N2 -0.00076 -0.00118 -0.00258
N3 0.00014 0.00019 -0.00009
N4 -0.00056 0.00023 -0.00366
N5 -0.00143 -0.00042 0.00087
N6 -0.00016 0.00011 0.00023
N7 -0.00021 -0.00009 -0.00002
N8 0.00015 0.00000 -0.00019
N9 -0.00007 0.00124 -0.00024
N10 0.00026 -0.00035 0.00008
N11 0.00153 0.00054 -0.00068
N12 -0.00027 0.00018 -0.00028
N13 -0.00010 0.00065 -0.00018
N14 0.00016 0.00004 0.00070
N15 -0.00008 -0.00112 -0.00032
N16 0.00008 -0.00012 -0.00030
N17 -0.00002 -0.00038 0.00016
N18 -0.00025 0.00019 0.00025
N19 0.00005 -0.00086 -0.00010
N20 -0.00023 0.00047 -0.00264
F1 0.01408 0.00517 0.01006
F2 0.00004 -0.00027 -0.00068
F3 0.00037 -0.00079 0.00126
F4 0.00026 0.00018 -0.00082
F5 0.00003 -0.00028 -0.00067
F6 -0.00939 -0.01392 0.00300
F7 0.00005 -0.00047 -0.00078
F8 0.00004 0.00019 -0.00055
F9 0.00130 0.00101 0.00182
F10 0.00443 0.00227 -0.00488
F11 -0.00003 -0.00014 -0.00059
F12 -0.00028 -0.00054 -0.00183
F13 0.17055 0.10346 0.14657
F14 0.00008 0.00070 -0.00010
F15 -0.00127 -0.00177 0.00038
F16 -0.00014 0.00013 -0.00034
F17 -0.02543 -0.00354 -0.01381
F18 0.00033 -0.00005 -0.00030
F19 0.00132 -0.00162 0.00130
F20 0.00021 0.00011 -0.00054
Si1 -0.15312 -0.09032 -0.13978
Si2 -0.00032 -0.00002 0.00286
Si3 0.00035 0.00409 -0.00241
S1 0.00024 0.00006 -0.00053
S2 -0.00024 0.00006 0.00030
Ge1 -0.00211 -0.00379 -0.00036
Ge2 -0.00048 0.00019 0.00173
Ge3 0.00025 0.00047 0.00285
Se1 -0.00009 -0.00015 0.00062
Se2 -0.00003 0.00001 0.00015

F14 moved by 0.01500 -0.00001 0.00000; energy -53987.592898
C1 -0.00022 0.00011 0.00045
C2 -0.00004 -0.00034 0.00002
C3 0.00002 -0.00003 0.00017
C4 -0.00030 0.00038 -0.00007
C5 0.00161 -0.00077 -0.00050
C6 -0.00018 0.00052 0.00590
C7 0.00093 0.00015 -0.00011
C8 -0.01173 0.00318 0.01361
C9 -0.00005 -0.00009 -0.00019
C10 0.00067 -0.00014 0.00204
N1 -0.00021 -0.00002 0.00001
N2 -0.00083 -0.00089 -0.00153
N3 0.00019 0.00019 -0.00014
N4 -0.00008 -0.00005 0.00002
N5 -0.00150 -0.00045 0.00087
N6 -0.00012 -0.00006 0.00002
N7 -0.00007 -0.00006 -0.00009
N8 0.00015 0.00022 -0.00006
N9 0.00011 0.00114 -0.00049
N10 0.00001 -0.00020 -0.00020
N11 0.00155 0.00052 -0.00068
N12 0.00002 0.00018 0.00019
N13 -0.00008 0.00065 -0.00024
N14 -0.00004 0.00018 0.00022
N15 0.00000 -0.00086 -0.00065
N16 0.00185 -0.00086 -0.00014
N17 -0.00012 -0.00036 0.00019
N18 -0.00116 0.00029 -0.00002
N19 0.00003 -0.00084 -0.00001
N20 -0.00006 0.00022 -0.00120
F1 0.00031 0.00031 -0.00033
F2 -0.00007 -0.00015 0.00012
F3 0.00002 0.00023 0.00017
F4 0.00014 -0.00001 -0.00018
F5 0.00031 -0.00014 -0.00034
F6 0.00003 0.00092 0.00014
F7 -0.00008 -0.00023 -0.00018
F8 0.00022 0.00026 0.00014
F9 0.00232 -0.00199 0.00430
F10 -0.00516 -0.00207 -0.00044
F11 -0.00002 -0.00013 -0.00011
F12 -0.00005 0.00029 -0.00062
F13 0.00021 0.00067 -0.00014
F14 -0.24902 0.15466 -0.05241
F15 -0.00001 -0.00023 0.00023
F16 -0.00007 -0.00014 0.00001
F17 0.00050 0.00115 -0.00081
F18 0.01251 0.00195 -0.00562
F19 0.00055 -0.00001 0.00002
F20 0.00029 0.00007 0.00006
Si1 -0.00054 -0.00307 0.00124
Si2 -0.00040 -0.00001 0.00009
Si3 -0.00012 0.00064 0.00007
S1 0.02772 0.00341 -0.00360
S2 -0.00027 -0.00007 0.00028
Ge1 0.21745 -0.15711 0.04182
Ge2 -0.00029 0.00022 -0.00002
Ge3 -0.00020 -0.00195 0.00160
Se1 0.00222 0.00004 -0.00098
Se2 0.00114 0.00061 -0.00190

F14 moved by -0.01500 0.00001 0.00000; energy -53987.592834
C1 -0.00015 0.00017 0.00037
C2 0.00001 -0.00037 0.00016
C3 0.00012 -0.00004 0.00019
C4 -0.00040 0.00046 -0.00037
C5 -0.00145 0.00084 0.00056
C6 -0.00061 -0.00054 -0.00639
C7 0.00081 0.00015 -0.00008
C8 0.01136 -0.00100 -0.01206
C9 -0.00013 -0.00010 -0.00017
C10 0.00076 -0.00005 0.00125
N1 -0.00019 0.00004 -0.00018
N2 -0.00096 -0.00094 -0.00087
N3 0.00020 0.00019 -0.00015
N4 -0.00007 -0.00003 0.00001
N5 -0.00149 -0.00046 0.00090
N6 -0.00014 -0.00006 0.00000
N7 -0.00045 -0.00010 0.00015
N8 0.00015 0.00022 -0.00005
N9 -0.00020 0.00125 0.00003
N10 -0.00012 -0.00020 -0.00012
N11 0.00158 0.00053 -0.00074
N12 0.00011 0.00016 0.00010
N13 -0.00007 0.00065 -0.00024
N14 -0.00005 0.00019 0.00022
N15 -0.00020 -0.00119 -0.00005
N16 -0.00157 0.00082 0.00004
N17 -0.00014 -0.00037 0.00019
N18 0.00097 -0.00026 -0.00003
N19 0.00003 -0.00084 -0.00001
N20 -0.00004 0.00014 -0.00062
F1 -0.00017 0.00020 0.00012
F2 -0.00014 -0.00004 0.00043
F3 0.00011 -0.00009 -0.00019
F4 0.00011 -0.00003 -0.00001
F5 -0.00038 -0.00015 0.00006
F6 0.00022 -0.00029 -0.00036
F7 -0.00012 -0.00023 0.00002
F8 0.00025 0.00032 0.00031
F9 -0.00240 0.00126 -0.00486
F10 0.00609 0.00244 -0.00027
F11 -0.00001 -0.00011 0.00002
F12 -0.00046 -0.00057 -0.00006
F13 0.00021 -0.00036 0.00025
F14 0.26236 -0.16745 0.05620
F15 -0.00011 -0.00040 -0.00022
F16 -0.00005 -0.00021 0.00016
F17 -0.00117 -0.00092 -0.00002
F18 -0.01194 -0.00267 0.00552
F19 -0.00073 -0.00005 0.00017
F20 0.00028 0.00013 0.00015
Si1 0.00049 0.00136 -0.00080
Si2 -0.00030 -0.00023 -0.00062
Si3 0.00140 0.00143 0.00107
S1 -0.02799 -0.00419 0.00254
S2 -0.00028 -0.00010 0.00031
Ge1 -0.23001 0.17132 -0.04457
Ge2 -0.00025 0.00029 -0.00055
Ge3 0.00107 0.00167 -0.00077
Se1 -0.00205 -0.00114 0.00159
Se2 -0.00165 -0.00039 0.00228

F14 moved by -0.00308 0.01468 0.00002; energy -53987.592918
C1 -0.00015 0.00015 0.00042
C2 -0.00001 -0.00038 0.00010
C3 0.00007 -0.00004 0.00018
C4 -0.00034 0.00042 -0.00020
C5 -0.00372 -0.00176 0.00200
C6 -0.00189 0.00032 -0.00525
C7 0.00084 0.00015 -0.00009
C8 0.00617 0.01021 0.00454
C9 -0.00010 -0.00010 -0.00018
C10 0.00072 -0.00010 0.00168
N1 -0.00035 -0.00006 0.00003
N2 -0.00092 -0.00105 -0.00120
N3 0.00020 0.00019 -0.00014
N4 -0.00007 -0.00003 0.00000
N5 -0.00150 -0.00050 0.00091
N6 -0.00015 -0.00004 0.00000
N7 -0.00019 0.00001 0.00002
N8 0.00016 0.00020 -0.00006
N9 -0.00012 0.00103 0.00037
N10 -0.00009 -0.00023 -0.00007
N11 0.00163 0.00055 -0.00073
N12 0.00009 0.00015 0.00004
N13 -0.00008 0.00065 -0.00024
N14 -0.00006 0.00018 0.00024
N15 -0.00009 -0.00074 -0.00092
N16 -0.00236 0.00224 0.00075
N17 -0.00013 -0.00037 0.00019
N18 0.00147 -0.00026 -0.00015
N19 0.00003 -0.00084 -0.00001
N20 -0.00006 0.00018 -0.00091
F1 0.00022 0.00063 -0.00037
F2 -0.00010 0.00002 0.00021
F3 0.00028 -0.00050 0.00019
F4 0.00016 0.00006 -0.00012
F5 -0.00034 0.00057 0.00001
F6 0.00047 0.00122 -0.00037
F7 -0.00009 -0.00026 -0.00007
F8 0.00021 0.00032 0.00016
F9 -0.00520 -0.00261 -0.00562
F10 -0.00923 0.03681 -0.00353
F11 -0.00001 -0.00013 -0.00006
F12 -0.00037 0.00013 0.00015
F13 0.00065 0.00023 -0.00061
F14 0.21718 -0.21070 0.05127
F15 -0.00017 -0.00067 -0.00031
F16 -0.00006 -0.00019 0.00010
F17 0.00009 0.00023 -0.00081
F18 -0.00742 -0.00045 -0.00326
F19 -0.00043 -0.00045 -0.00005
F20 0.00026 0.00022 -0.00003
Si1 -0.00189 -0.00259 0.00240
Si2 -0.00037 -0.00047 0.00000
Si3 0.00099 0.00269 0.00112
S1 0.00183 -0.00611 -0.00267
S2 -0.00028 -0.00007 0.00024
Ge1 -0.19608 0.17571 -0.04217
Ge2 -0.00026 0.00031 -0.00028
Ge3 0.00014 -0.00167 -0.00013
Se1 0.00034 -0.00394 -0.00128
Se2 0.00048 0.00156 0.00457

F14 moved by 0.00308 -0.01468 -0.00002; energy -53987.592978
C1 -0.00022 0.00013 0.00040
C2 -0.00001 -0.00034 0.00007
C3 0.00006 -0.00004 0.00018
C4 -0.00035 0.00043 -0.00024
C5 0.00380 0.00175 -0.00196
C6 0.00111 -0.00032 0.00483
C7 0.00091 0.00015 -0.00010
C8 -0.00657 -0.00792 -0.00275
C9 -0.00009 -0.00009 -0.00018
C10 0.00071 -0.00009 0.00162
N1 -0.00004 0.00009 -0.00019
N2 -0.00087 -0.00078 -0.00121
N3 0.00020 0.00019 -0.00015
N4 -0.00008 -0.00005 0.00002
N5 -0.00149 -0.00042 0.00086
N6 -0.00011 -0.00008 0.00001
N7 -0.00033 -0.00017 0.00004
N8 0.00014 0.00024 -0.00006
N9 0.00003 0.00136 -0.00083
N10 -0.00002 -0.00018 -0.00025
N11 0.00150 0.00050 -0.00068
N12 0.00004 0.00020 0.00025
N13 -0.00007 0.00066 -0.00024
N14 -0.00004 0.00019 0.00020
N15 -0.00012 -0.00130 0.00021
N16 0.00271 -0.00241 -0.00091
N17 -0.00013 -0.00036 0.00020
N18 -0.00168 0.00030 0.00011
N19 0.00003 -0.00084 -0.00001
N20 -0.00005 0.00018 -0.00092
F1 -0.00009 -0.00013 0.00017
F2 -0.00010 -0.00021 0.00033
F3 -0.00016 0.00064 -0.00023
F4 0.00009 -0.00010 -0.00007
F5 0.00028 -0.00087 -0.00028
F6 -0.00020 -0.00059 0.00015
F7 -0.00010 -0.00020 -0.00009
F8 0.00025 0.00026 0.00028
F9 0.00508 0.00179 0.00503
F10 0.00975 -0.03461 0.00259
F11 -0.00001 -0.00011 -0.00003
F12 -0.00014 -0.00043 -0.00084
F13 -0.00021 0.00006 0.00073
F14 -0.20281 0.20147 -0.04768
F15 0.00005 0.00003 0.00032
F16 -0.00006 -0.00016 0.00007
F17 -0.00076 -0.00005 0.00001
F18 0.00801 -0.00016 0.00298
F19 0.00025 0.00039 0.00024
F20 0.00031 -0.00002 0.00023
Si1 0.00179 0.00094 -0.00197
Si2 -0.00033 0.00023 -0.00051
Si3 0.00031 -0.00063 0.00004
S1 -0.00097 0.00577 0.00164
S2 -0.00028 -0.00010 0.00035
Ge1 0.18179 -0.16719 0.03983
Ge2 -0.00027 0.00020 -0.00028
Ge3 0.00073 0.00144 0.00096
Se1 -0.00011 0.00278 0.00182
Se2 -0.00099 -0.00139 -0.00415

F14 moved by -0.00025 -0.00010 0.01500; energy -53987.594518
C1 0.00004 0.00033 0.00012
C2 0.00017 -0.00046 0.00058
C3 0.00048 -0.00006 0.00025
C4 -0.00079 0.00074 -0.00141
C5 -0.00149 -0.00062 0.00058
C6 -0.00277 0.00242 -0.00452
C7 0.00046 0.00012 0.00004
C8 -0.00424 0.00579 0.00626
C9 -0.00041 -0.00013 -0.00007
C10 0.00114 0.00022 -0.00170
N1 -0.00027 -0.00008 0.00004
N2 -0.00066 -0.00078 0.00192
N3 0.00020 0.00019 -0.00016
N4 -0.00008 -0.00003 -0.00001
N5 -0.00156 -0.00046 0.00085
N6 -0.00014 -0.00006 0.00000
N7 -0.00020 0.00000 -0.00002
N8 0.00014 0.00022 -0.00006
N9 0.00015 0.00082 -0.00086
N10 -0.00013 -0.00020 -0.00018
N11 0.00157 0.00051 -0.00066
N12 0.00014 0.00017 0.00015
N13 -0.00007 0.00067 -0.00025
N14 -0.00002 0.00020 0.00021
N15 -0.00055 -0.00079 0.00142
N16 -0.00044 0.00105 -0.00011
N17 -0.00014 -0.00037 0.00020
N18 0.00019 -0.00018 0.00013
N19 0.00002 -0.00085 0.00000
N20 -0.00007 -0.00014 0.00148
F1 0.00011 -0.00011 -0.00004
F2 -0.00017 -0.00002 0.00085
F3 0.00041 0.00036 0.00075
F4 0.00005 -0.00016 0.00038
F5 -0.00024 0.00035 -0.00046
F6 0.00010 -0.00021 -0.00048
F7 -0.00031 -0.00015 0.00058
F8 0.00038 0.00036 0.00076
F9 0.01164 -0.00587 0.00146
F10 0.00249 -0.00655 -0.00791
F11 0.00000 -0.00006 0.00040
F12 -0.00003 0.00073 0.00038
F13 -0.00031 -0.00057 0.00008
F14 -0.05172 0.03803 -0.03614
F15 0.00018 -0.00002 0.00098
F16 0.00000 -0.00034 0.00049
F17 -0.00068 -0.00042 -0.00131
F18 0.00674 -0.00150 -0.00102
F19 -0.00013 0.00038 0.00107
F20 0.00037 0.00004 0.00059
Si1 0.00077 0.00147 0.00105
Si2 -0.00047 -0.00008 -0.00239
Si3 -0.00036 -0.00058 -0.00391
S1 0.00467 -0.00129 -0.00573
S2 -0.00026 -0.00021 0.00033
Ge1 0.03457 -0.03111 0.04166
Ge2 -0.00007 0.00035 -0.00193
Ge3 0.00062 -0.00322 0.00143
Se1 -0.00058 -0.00085 0.00077
Se2 0.00158 0.00302 0.00307

F14 moved by 0.00025 0.00010 -0.01500; energy -53987.594527
C1 -0.00041 -0.00005 0.00070
C2 -0.00019 -0.00026 -0.00041
C3 -0.00034 -0.00002 0.00012
C4 0.00010 0.00011 0.00097
C5 0.00155 0.00060 -0.00054
C6 0.00209 -0.00246 0.00408
C7 0.00128 0.00018 -0.00023
C8 0.00391 -0.00347 -0.00448
C9 0.00022 -0.00006 -0.00029
C10 0.00029 -0.00040 0.00499
N1 -0.00012 0.00010 -0.00020
N2 -0.00113 -0.00105 -0.00433
N3 0.00019 0.00019 -0.00013
N4 -0.00007 -0.00005 0.00003
N5 -0.00143 -0.00045 0.00092
N6 -0.00011 -0.00006 0.00002
N7 -0.00032 -0.00016 0.00008
N8 0.00016 0.00022 -0.00005
N9 -0.00024 0.00154 0.00038
N10 0.00002 -0.00020 -0.00014
N11 0.00156 0.00054 -0.00075
N12 -0.00001 0.00017 0.00014
N13 -0.00008 0.00064 -0.00023
N14 -0.00007 0.00017 0.00023
N15 0.00032 -0.00125 -0.00203
N16 0.00071 -0.00111 0.00001
N17 -0.00012 -0.00037 0.00018
N18 -0.00036 0.00023 -0.00017
N19 0.00003 -0.00083 -0.00002
N20 -0.00004 0.00049 -0.00330
F1 0.00002 0.00062 -0.00015
F2 -0.00003 -0.00018 -0.00031
F3 -0.00029 -0.00023 -0.00079
F4 0.00020 0.00012 -0.00057
F5 0.00018 -0.00064 0.00018
F6 0.00016 0.00085 0.00028
F7 0.00012 -0.00031 -0.00075
F8 0.00009 0.00022 -0.00031
F9 -0.01198 0.00527 -0.00206
F10 -0.00166 0.00702 0.00727
F11 -0.00002 -0.00018 -0.00048
F12 -0.00047 -0.00100 -0.00107
F13 0.00075 0.00089 0.00004
F14 0.05018 -0.03713 0.03472
F15 -0.00030 -0.00062 -0.00098
F16 -0.00011 -0.00002 -0.00032
F17 0.00001 0.00063 0.00050
F18 -0.00625 0.00088 0.00066
F19 -0.00005 -0.00044 -0.00088
F20 0.00021 0.00016 -0.00039
Si1 -0.00085 -0.00320 -0.00066
Si2 -0.00024 -0.00016 0.00187
Si3 0.00166 0.00266 0.00508
S1 -0.00387 0.00095 0.00472
S2 -0.00029 0.00003 0.00027
Ge1 -0.03305 0.03083 -0.03942
Ge2 -0.00047 0.00016 0.00137
Ge3 0.00024 0.00291 -0.00055
Se1 0.00080 -0.00029 -0.00022
Se2 -0.00201 -0.00272 -0.00260

F15 moved by 0.01500 -0.00001 0.00000; energy -53987.592829
C1 0.00059 -0.00015 0.00074
C2 0.00058 -0.00034 -0.00013
C3 0.00112 0.00003 0.00008
C4 -0.00275 0.00140 -0.00358
C5 0.00008 -0.00003 0.00004
C6 -0.00035 -0.00011 -0.00005
C7 0.00041 -0.00008 0.00047
C8 -0.00014 0.00118 0.00078
C9 -0.00092 -0.00017 -0.00011
C10 0.00370 0.00416 -0.01637
N1 -0.00020 0.00001 -0.00007
N2 0.00449 0.01475 0.01806
N3 0.00039 0.00020 0.00008
N4 0.00175 0.00109 -0.00136
N5 -0.00151 -0.00047 0.00089
N6 -0.00005 -0.00003 0.00009
N7 -0.00029 -0.00008 0.00005
N8 0.00013 0.00022 -0.00011
N9 -0.00004 0.00119 -0.00024
N10 0.00011 -0.00017 -0.00016
N11 0.00157 0.00053 -0.00072
N12 -0.00008 0.00038 0.00017
N13 -0.00009 0.00062 -0.00010
N14 -0.00038 0.00014 0.00055
N15 -0.00011 -0.00100 -0.00035
N16 0.00011 -0.00006 -0.00011
N17 -0.00037 -0.00055 0.00026
N18 -0.00007 0.00004 0.00001
N19 0.00005 -0.00081 -0.00017
N20 -0.00033 -0.00119 0.00904
F1 0.00103 -0.00080 -0.00071
F2 -0.00011 -0.00007 0.00038
F3 -0.00813 -0.00353 0.00281
F4 0.00012 -0.00004 -0.00010
F5 -0.00005 -0.00013 -0.00004
F6 0.00051 0.00068 0.00015
F7 0.00071 -0.00150 -0.00286
F8 0.00026 0.00038 0.00027
F9 -0.00114 -0.00049 0.00128
F10 0.00033 0.00033 0.00005
F11 -0.00012 -0.00002 -0.00058
F12 -0.00026 -0.00007 -0.00004
F13 0.00270 0.00089 0.00132
F14 -0.00007 -0.00013 0.00017
F15 -0.25916 -0.25235 0.05404
F16 0.00059 0.00002 -0.00018
F17 0.00014 -0.00030 -0.00014
F18 0.00008 -0.00032 -0.00007
F19 0.02187 0.01539 -0.01248
F20 0.00027 0.00019 0.00017
Si1 -0.00355 0.00012 -0.00038
Si2 -0.00037 -0.00031 -0.00045
Si3 0.23785 0.22109 -0.05272
S1 0.00032 -0.00035 -0.00038
S2 0.00023 -0.00004 0.00065
Ge1 0.00039 0.00085 -0.00119
Ge2 -0.00206 0.00053 0.00295
Ge3 0.00049 -0.00023 -0.00004
Se1 0.00011 -0.00062 0.00022
Se2 -0.00033 0.00015 0.00021

F15 moved by -0.01500 0.00001 0.00000; energy -53987.592788
C1 -0.00096 0.00043 0.00009
C2 -0.00061 -0.00038 0.00030
C3 -0.00099 -0.00011 0.00029
C4 0.00206 -0.00055 0.00313
C5 -0.00003 0.00005 0.00002
C6 -0.00029 0.00001 -0.00042
C7 0.00134 0.00038 -0.00067
C8 -0.00012 0.00109 0.00088
C9 0.00073 -0.00003 -0.00025
C10 -0.00224 -0.00436 0.01959
N1 -0.00020 0.00002 -0.00009
N2 -0.00619 -0.01686 -0.02054
N3 0.00000 0.00018 -0.00037
N4 -0.00184 -0.00112 0.00134
N5 -0.00148 -0.00044 0.00088
N6 -0.00021 -0.00008 -0.00008
N7 -0.00024 -0.00008 0.00001
N8 0.00018 0.00021 0.00000
N9 -0.00005 0.00120 -0.00023
N10 -0.00021 -0.00023 -0.00016
N11 0.00156 0.00052 -0.00069
N12 0.00020 -0.00004 0.00011
N13 -0.00006 0.00069 -0.00038
N14 0.00031 0.00023 -0.00012
N15 -0.00010 -0.00104 -0.00034
N16 0.00016 0.00001 0.00000
N17 0.00011 -0.00018 0.00013
N18 -0.00009 0.00001 -0.00005
N19 0.00001 -0.00087 0.00015
N20 0.00019 0.00153 -0.01084
F1 -0.00088 0.00132 0.00050
F2 -0.00009 -0.00013 0.00016
F3 0.00841 0.00399 -0.00297
F4 0.00013 0.00000 -0.00009
F5 -0.00002 -0.00017 -0.00024
F6 -0.00024 -0.00002 -0.00036
F7 -0.00089 0.00102 0.00268
F8 0.00021 0.00020 0.00018
F9 0.00106 -0.00030 -0.00182
F10 0.00042 0.00034 -0.00077
F11 0.00010 -0.00022 0.00048
F12 -0.00025 -0.00021 -0.00065
F13 -0.00220 -0.00054 -0.00116
F14 -0.00017 0.00007 -0.00032
F15 0.26766 0.26809 -0.05784
F16 -0.00070 -0.00037 0.00035
F17 -0.00080 0.00051 -0.00066
F18 0.00027 -0.00027 -0.00025
F19 -0.02278 -0.01596 0.01323
F20 0.00030 0.00002 0.00004
Si1 0.00339 -0.00189 0.00079
Si2 -0.00034 0.00007 -0.00007
Si3 -0.24479 -0.23499 0.05748
S1 0.00025 0.00000 -0.00060
S2 -0.00079 -0.00014 -0.00006
Ge1 0.00000 -0.00010 0.00236
Ge2 0.00152 -0.00002 -0.00349
Ge3 0.00037 -0.00005 0.00087
Se1 0.00010 -0.00052 0.00035
Se2 -0.00016 0.00007 0.00018

F15 moved by -0.00308 0.01468 0.00002; energy -53987.592980
C1 0.00029 0.00009 0.00040
C2 0.00045 -0.00040 0.00048
C3 0.00076 -0.00001 0.00020
C4 -0.00126 0.00219 -0.00321
C5 0.00010 -0.00017 0.00000
C6 -0.00036 -0.00012 -0.00010
C7 0.00047 -0.00007 0.00033
C8 -0.00030 0.00137 0.00083
C9 -0.00059 -0.00022 -0.00007
C10 0.00505 0.00354 -0.01368
N1 -0.00020 0.00001 -0.00007
N2 0.01433 0.00334 0.01594
N3 0.00074 0.00060 -0.00002
N4 0.00097 0.00094 -0.00042
N5 -0.00151 -0.00047 0.00089
N6 0.00006 -0.00012 0.00005
N7 -0.00029 -0.00008 0.00005
N8 0.00015 -0.00005 -0.00006
N9 -0.00004 0.00118 -0.00024
N10 0.00040 -0.00013 0.00005
N11 0.00157 0.00053 -0.00072
N12 -0.00029 -0.00013 -0.00013
N13 -0.00007 0.00059 -0.00008
N14 -0.00029 -0.00051 0.00038
N15 -0.00011 -0.00099 -0.00035
N16 0.00035 -0.00001 -0.00003
N17 -0.00079 -0.00074 -0.00030
N18 -0.00021 -0.00001 0.00003
N19 0.00003 -0.00082 -0.00019
N20 -0.00257 -0.00194 0.00785
F1 -0.00255 0.00224 0.00244
F2 -0.00011 -0.00005 0.00040
F3 0.01316 0.02455 -0.01274
F4 0.00013 0.00001 -0.00012
F5 -0.00005 -0.00012 -0.00002
F6 -0.00032 0.00198 0.00075
F7 -0.00071 0.00001 0.00078
F8 0.00025 0.00043 0.00031
F9 0.00025 -0.00187 0.00140
F10 0.00016 0.00025 0.00021
F11 -0.00001 0.00043 0.00015
F12 -0.00026 -0.00006 -0.00002
F13 0.00081 0.00065 0.00124
F14 -0.00005 -0.00034 0.00017
F15 -0.19394 -0.28507 0.04983
F16 0.00002 0.00060 0.00013
F17 -0.00025 -0.00010 0.00094
F18 0.00014 -0.00032 -0.00015
F19 -0.00238 -0.00967 0.00323
F20 0.00027 0.00021 0.00020
Si1 0.00187 -0.00322 -0.00473
Si2 -0.00037 -0.00046 -0.00057
Si3 0.16647 0.26322 -0.05079
S1 0.00020 -0.00041 0.00000
S2 -0.00005 -0.00018 0.00063
Ge1 0.00044 0.00163 -0.00120
Ge2 -0.00021 -0.00086 -0.00058
Ge3 0.00047 -0.00027 -0.00012
Se1 0.00013 -0.00071 0.00016
Se2 -0.00034 0.00014 0.00022

F15 moved by 0.00308 -0.01468 -0.00002; energy -53987.592955
C1 -0.00066 0.00018 0.00042
C2 -0.00047 -0.00031 -0.00031
C3 -0.00061 -0.00006 0.00017
C4 0.00054 -0.00134 0.00275
C5 -0.00005 0.00019 0.00006
C6 -0.00028 0.00002 -0.00036
C7 0.00127 0.00036 -0.00052
C8 0.00004 0.00091 0.00082
C9 0.00040 0.00003 -0.00029
C10 -0.00363 -0.00370 0.01683
N1 -0.00020 0.00002 -0.00010
N2 -0.01634 -0.00510 -0.01834
N3 -0.00034 -0.00021 -0.00026
N4 -0.00112 -0.00100 0.00045
N5 -0.00148 -0.00044 0.00088
N6 -0.00031 0.00000 -0.00004
N7 -0.00024 -0.00008 0.00001
N8 0.00015 0.00048 -0.00005
N9 -0.00005 0.00120 -0.00023
N10 -0.00051 -0.00026 -0.00037
N11 0.00156 0.00052 -0.00070
N12 0.00042 0.00047 0.00041
N13 -0.00008 0.00071 -0.00040
N14 0.00020 0.00086 0.00006
N15 -0.00010 -0.00104 -0.00034
N16 -0.00008 -0.00004 -0.00008
N17 0.00052 -0.00001 0.00069
N18 0.00005 0.00006 -0.00007
N19 0.00003 -0.00086 0.00017
N20 0.00248 0.00229 -0.00962
F1 0.00261 -0.00169 -0.00258
F2 -0.00009 -0.00015 0.00014
F3 -0.01343 -0.02526 0.01327
F4 0.00013 -0.00005 -0.00007
F5 -0.00002 -0.00018 -0.00026
F6 0.00056 -0.00134 -0.00095
F7 0.00052 -0.00047 -0.00095
F8 0.00022 0.00015 0.00014
F9 -0.00032 0.00108 -0.00194
F10 0.00059 0.00042 -0.00093
F11 -0.00001 -0.00067 -0.00023
F12 -0.00025 -0.00022 -0.00067
F13 -0.00037 -0.00036 -0.00111
F14 -0.00019 0.00028 -0.00032
F15 0.20718 0.29404 -0.05330
F16 -0.00014 -0.00094 0.00003
F17 -0.00041 0.00029 -0.00173
F18 0.00021 -0.00026 -0.00017
F19 0.00247 0.00980 -0.00316
F20 0.00030 0.00000 0.00000
Si1 -0.00193 0.00157 0.00511
Si2 -0.00033 0.00022 0.00005
Si3 -0.17815 -0.27025 0.05511
S1 0.00037 0.00006 -0.00099
S2 -0.00050 0.00000 -0.00003
Ge1 -0.00006 -0.00088 0.00238
Ge2 -0.00032 0.00135 0.00001
Ge3 0.00039 -0.00001 0.00095
Se1 0.00008 -0.00043 0.00040
Se2 -0.00015 0.00008 0.00018

F15 moved by -0.00025 -0.00010 0.01500; energy -53987.594251
C1 0.00050 0.00032 0.00001
C2 0.00043 -0.00043 0.00081
C3 0.00101 -0.00004 0.00027
C4 -0.00193 0.00183 -0.00312
C5 0.00072 0.00059 -0.00003
C6 -0.00071 -0.00067 0.00045
C7 0.00006 0.00001 0.00032
C8 0.00101 0.00031 -0.00060
C9 -0.00081 -0.00018 0.00002
C10 0.00305 0.00256 -0.01436
N1 -0.00023 -0.00002 -0.00004
N2 0.01402 0.01546 0.00843
N3 -0.00037 0.00010 0.00005
N4 -0.00147 -0.00089 0.00066
N5 -0.00157 -0.00050 0.00090
N6 -0.00034 -0.00014 0.00005
N7 -0.00035 -0.00007 0.00010
N8 0.00035 0.00035 -0.00002
N9 -0.00002 0.00117 -0.00024
N10 -0.00014 -0.00032 -0.00023
N11 0.00160 0.00051 -0.00074
N12 0.00003 0.00016 0.00021
N13 -0.00007 0.00061 -0.00017
N14 0.00014 0.00019 0.00045
N15 -0.00011 -0.00093 -0.00037
N16 0.00016 -0.00001 -0.00001
N17 0.00064 -0.00059 0.00066
N18 -0.00014 0.00003 -0.00006
N19 0.00003 -0.00078 -0.00007
N20 -0.00070 -0.00198 0.00601
F1 -0.00042 0.00135 -0.00074
F2 -0.00026 0.00009 0.00133
F3 -0.00507 -0.01914 -0.00257
F4 -0.00001 -0.00026 0.00067
F5 -0.00015 -0.00001 0.00037
F6 0.00002 0.00044 -0.00027
F7 -0.00100 0.00099 0.00098
F8 0.00043 0.00045 0.00105
F9 0.00077 -0.00002 0.01341
F10 0.00081 0.00120 0.00081
F11 0.00006 0.00028 0.00043
F12 -0.00024 0.00031 0.00135
F13 0.00042 0.00090 -0.00034
F14 0.00011 -0.00030 0.00090
F15 0.06135 0.07005 -0.06925
F16 -0.00003 0.00035 0.00013
F17 -0.00053 0.00058 -0.00040
F18 -0.00065 -0.00055 0.00048
F19 -0.01846 -0.00831 -0.00178
F20 0.00036 0.00013 0.00082
Si1 0.00072 -0.00284 0.00158
Si2 -0.00037 -0.00028 -0.00366
Si3 -0.05181 -0.06083 0.06341
S1 -0.00037 0.00019 0.00023
S2 -0.00012 -0.00025 0.00049
Ge1 -0.00057 0.00081 -0.00568
Ge2 0.00002 -0.00109 -0.00157
Ge3 0.00082 -0.00073 -0.00205
Se1 -0.00004 -0.00042 0.00033
Se2 -0.00054 0.00030 0.00020

F15 moved by 0.00025 0.00010 -0.01500; energy -53987.594242
C1 -0.00086 -0.00004 0.00082
C2 -0.00045 -0.00029 -0.00064
C3 -0.00087 -0.00004 0.00010
C4 0.00122 -0.00097 0.00265
C5 -0.00067 -0.00058 0.00009
C6 0.00007 0.00056 -0.00091
C7 0.00168 0.00028 -0.00051
C8 -0.00127 0.00197 0.00226
C9 0.00062 -0.00001 -0.00038
C10 -0.00160 -0.00274 0.01750
N1 -0.00017 0.00005 -0.00012
N2 -0.01592 -0.01743 -0.01071
N3 0.00078 0.00029 -0.00034
N4 0.00136 0.00083 -0.00064
N5 -0.00143 -0.00042 0.00087
N6 0.00009 0.00002 -0.00004
N7 -0.00018 -0.00009 -0.00004
N8 -0.00005 0.00009 -0.00009
N9 -0.00007 0.00121 -0.00023
N10 0.00004 -0.00008 -0.00009
N11 0.00153 0.00054 -0.00067
N12 0.00010 0.00019 0.00007
N13 -0.00008 0.00070 -0.00030
N14 -0.00023 0.00018 -0.00001
N15 -0.00009 -0.00111 -0.00032
N16 0.00011 -0.00004 -0.00009
N17 -0.00093 -0.00014 -0.00029
N18 -0.00003 0.00002 0.00002
N19 0.00003 -0.00090 0.00005
N20 0.00058 0.00233 -0.00774
F1 0.00055 -0.00084 0.00054
F2 0.00006 -0.00028 -0.00079
F3 0.00522 0.01907 0.00243
F4 0.00026 0.00022 -0.00086
F5 0.00009 -0.00028 -0.00065
F6 0.00024 0.00020 0.00006
F7 0.00082 -0.00149 -0.00118
F8 0.00004 0.00014 -0.00060
F9 -0.00084 -0.00076 -0.01340
F10 -0.00004 -0.00050 -0.00152
F11 -0.00008 -0.00052 -0.00052
F12 -0.00027 -0.00059 -0.00204
F13 0.00003 -0.00059 0.00046
F14 -0.00034 0.00024 -0.00105
F15 -0.06270 -0.07217 0.07098
F16 -0.00008 -0.00070 0.00004
F17 -0.00014 -0.00038 -0.00042
F18 0.00100 -0.00003 -0.00081
F19 0.01805 0.00822 0.00187
F20 0.00021 0.00007 -0.00061
Si1 -0.00082 0.00114 -0.00114
Si2 -0.00033 0.00004 0.00314
Si3 0.05462 0.06469 -0.06424
S1 0.00094 -0.00054 -0.00121
S2 -0.00043 0.00007 0.00010
Ge1 0.00093 -0.00005 0.00682
Ge2 -0.00057 0.00160 0.00103
Ge3 0.00004 0.00045 0.00288
Se1 0.00024 -0.00073 0.00024
Se2 0.00005 -0.00008 0.00019

F16 moved by 0.01500 -0.00001 0.00000; energy -53987.593399
C1 -0.00158 0.00046 -0.00045
C2 -0.00099 0.00114 -0.00176
C3 -0.00084 -0.00019 0.00046
C4 0.00259 -0.00303 0.00537
C5 0.00008 0.00005 0.00002
C6 -0.00037 -0.00008 -0.00018
C7 0.00049 0.00011 -0.00029
C8 -0.00005 0.00108 0.00070
C9 0.00060 -0.00009 -0.00026
C10 -0.00079 -0.00143 0.00083
N1 -0.00021 0.00001 -0.00007
N2 0.00105 0.00061 -0.00092
N3 0.00018 0.00091 -0.00018
N4 -0.00015 0.00017 0.00024
N5 -0.00150 -0.00046 0.00090
N6 0.00043 -0.00029 -0.00078
N7 -0.00026 -0.00008 0.00003
N8 0.00032 0.00096 0.00030
N9 -0.00004 0.00119 -0.00024
N10 0.00006 -0.00023 -0.00027
N11 0.00155 0.00052 -0.00072
N12 0.00017 0.00029 -0.00017
N13 0.00189 -0.00037 -0.00228
N14 -0.00001 0.00015 0.00000
N15 -0.00010 -0.00101 -0.00035
N16 0.00013 -0.00003 -0.00005
N17 0.00009 -0.00049 0.00041
N18 -0.00008 0.00003 -0.00002
N19 -0.00052 -0.00087 0.00046
N20 0.00283 0.00580 -0.00263
F1 0.00006 0.00022 -0.00001
F2 -0.00023 -0.00002 0.00035
F3 0.00039 0.00007 0.00014
F4 0.00010 0.00028 0.00007
F5 -0.00004 -0.00014 -0.00009
F6 0.00015 0.00030 -0.00001
F7 0.01035 -0.01715 -0.00567
F8 -0.00061 0.00051 0.00033
F9 -0.00002 -0.00041 -0.00012
F10 0.00034 0.00032 -0.00028
F11 0.01533 -0.00565 0.01523
F12 -0.00023 -0.00009 -0.00019
F13 0.00022 0.00011 0.00014
F14 -0.00013 -0.00003 -0.00002
F15 0.00059 -0.00010 0.00004
F16 -0.18373 0.16992 -0.08637
F17 -0.00030 0.00005 -0.00028
F18 0.00013 -0.00031 -0.00011
F19 -0.00006 0.00011 0.00033
F20 0.00009 0.00030 0.00048
Si1 -0.00008 -0.00071 -0.00019
Si2 0.00084 -0.00118 -0.00161
Si3 -0.00112 0.00041 -0.00050
S1 0.00024 -0.00015 -0.00045
S2 -0.00083 -0.00025 0.00028
Ge1 0.00023 0.00042 0.00034
Ge2 0.15312 -0.15100 0.07937
Ge3 0.00046 -0.00019 0.00019
Se1 0.00010 -0.00056 0.00027
Se2 -0.00026 0.00012 0.00020

F16 moved by -0.01500 0.00001 0.00000; energy -53987.593376
C1 0.00109 -0.00020 0.00124
C2 0.00115 -0.00194 0.00198
C3 0.00096 0.00011 -0.00008
C4 -0.00317 0.00384 -0.00569
C5 -0.00003 -0.00004 0.00004
C6 -0.00027 -0.00003 -0.00028
C7 0.00126 0.00018 0.00009
C8 -0.00021 0.00119 0.00095
C9 -0.00077 -0.00010 -0.00011
C10 0.00222 0.00124 0.00248
N1 -0.00019 0.00001 -0.00009
N2 -0.00282 -0.00240 -0.00149
N3 0.00021 -0.00053 -0.00010
N4 0.00001 -0.00025 -0.00021
N5 -0.00150 -0.00045 0.00087
N6 -0.00067 0.00017 0.00080
N7 -0.00026 -0.00008 0.00003
N8 -0.00005 -0.00054 -0.00039
N9 -0.00005 0.00120 -0.00023
N10 -0.00016 -0.00016 -0.00005
N11 0.00158 0.00053 -0.00070
N12 -0.00004 0.00005 0.00045
N13 -0.00201 0.00165 0.00174
N14 -0.00008 0.00022 0.00044
N15 -0.00010 -0.00103 -0.00034
N16 0.00014 -0.00002 -0.00005
N17 -0.00035 -0.00024 -0.00002
N18 -0.00009 0.00002 -0.00002
N19 0.00059 -0.00083 -0.00047
N20 -0.00289 -0.00528 0.00072
F1 0.00008 0.00029 -0.00019
F2 0.00003 -0.00018 0.00019
F3 -0.00026 0.00007 -0.00016
F4 0.00015 -0.00033 -0.00026
F5 -0.00003 -0.00015 -0.00019
F6 0.00011 0.00034 -0.00020
F7 -0.01069 0.01709 0.00567
F8 0.00108 0.00007 0.00012
F9 -0.00004 -0.00037 -0.00033
F10 0.00041 0.00036 -0.00044
F11 -0.01578 0.00555 -0.01579
F12 -0.00027 -0.00019 -0.00050
F13 0.00021 0.00020 -0.00003
F14 -0.00011 -0.00003 -0.00013
F15 -0.00070 -0.00053 -0.00003
F16 0.18842 -0.18027 0.09173
F17 -0.00036 0.00015 -0.00053
F18 0.00022 -0.00027 -0.00021
F19 -0.00012 -0.00017 -0.00014
F20 0.00048 -0.00009 -0.00028
Si1 -0.00001 -0.00100 0.00061
Si2 -0.00157 0.00094 0.00109
Si3 0.00242 0.00166 0.00164
S1 0.00033 -0.00020 -0.00053
S2 0.00026 0.00007 0.00033
Ge1 0.00014 0.00033 0.00081
Ge2 -0.15815 0.16099 -0.08487
Ge3 0.00040 -0.00009 0.00064
Se1 0.00011 -0.00059 0.00029
Se2 -0.00023 0.00010 0.00020

F16 moved by -0.00308 0.01468 0.00002; energy -53987.592445
C1 0.00715 0.00127 0.00141
C2 -0.01482 0.00537 -0.00587
C3 0.00057 0.00020 -0.00043
C4 -0.00525 0.00153 -0.00369
C5 -0.00020 -0.00006 0.00007
C6 -0.00013 -0.00003 -0.00041
C7 0.00101 0.00064 -0.00055
C8 -0.00032 0.00130 0.00117
C9 -0.00049 0.00011 0.00001
C10 0.00450 0.00323 -0.00415
N1 -0.00023 -0.00003 -0.00015
N2 -0.00142 -0.00153 0.00309
N3 0.00057 0.00152 0.00141
N4 -0.00002 -0.00034 -0.00041
N5 -0.00153 -0.00040 0.00088
N6 -0.00036 0.00032 -0.00031
N7 -0.00014 -0.00005 -0.00001
N8 0.00105 -0.00006 0.00035
N9 -0.00005 0.00120 -0.00021
N10 -0.00018 -0.00023 0.00034
N11 0.00159 0.00048 -0.00067
N12 0.00014 0.00043 -0.00033
N13 -0.00156 0.00185 0.00085
N14 -0.00002 0.00020 0.00068
N15 -0.00010 -0.00103 -0.00036
N16 0.00015 -0.00001 -0.00003
N17 -0.00027 -0.00079 -0.00077
N18 -0.00011 0.00002 -0.00004
N19 0.00055 -0.00141 -0.00001
N20 0.00172 0.00017 0.00456
F1 0.00021 0.00054 -0.00064
F2 -0.00007 0.00000 0.00072
F3 0.00019 -0.00038 0.00061
F4 0.00026 0.00005 0.00049
F5 -0.00003 -0.00013 -0.00026
F6 0.00011 0.00037 -0.00046
F7 -0.01625 0.01229 0.00652
F8 0.00111 -0.00010 0.00142
F9 -0.00002 -0.00030 -0.00049
F10 0.00051 0.00044 -0.00062
F11 -0.00376 -0.00778 -0.00397
F12 -0.00021 -0.00011 -0.00062
F13 0.00020 0.00037 -0.00026
F14 -0.00008 -0.00003 -0.00024
F15 0.00000 0.00044 0.00052
F16 0.21724 -0.27597 0.12480
F17 -0.00042 0.00034 -0.00087
F18 0.00030 -0.00025 -0.00030
F19 -0.00034 0.00017 0.00066
F20 0.00066 -0.00047 0.00028
Si1 -0.00010 -0.00163 0.00183
Si2 -0.00181 0.00079 -0.00233
Si3 0.00103 0.00035 -0.00306
S1 0.00040 -0.00024 -0.00063
S2 0.00094 0.00084 -0.00205
Ge1 0.00002 0.00022 0.00129
Ge2 -0.19211 0.25706 -0.12028
Ge3 0.00032 -0.00023 0.00094
Se1 0.00011 -0.00059 0.00031
Se2 -0.00016 0.00009 0.00023

F16 moved by 0.00308 -0.01468 -0.00002; energy -53987.592536
C1 -0.00749 -0.00098 -0.00064
C2 0.01465 -0.00578 0.00572
C3 -0.00044 -0.00027 0.00079
C4 0.00452 -0.00068 0.00323
C5 0.00025 0.00007 -0.00001
C6 -0.00051 -0.00008 -0.00005
C7 0.00074 -0.00034 0.00035
C8 0.00006 0.00098 0.00048
C9 0.00032 -0.00031 -0.00037
C10 -0.00296 -0.00334 0.00747
N1 -0.00017 0.00006 -0.00002
N2 -0.00039 -0.00032 -0.00553
N3 -0.00019 -0.00118 -0.00175
N4 -0.00013 0.00026 0.00045
N5 -0.00147 -0.00052 0.00089
N6 0.00012 -0.00044 0.00032
N7 -0.00039 -0.00011 0.00007
N8 -0.00075 0.00051 -0.00046
N9 -0.00004 0.00119 -0.00026
N10 0.00007 -0.00016 -0.00066
N11 0.00154 0.00057 -0.00075
N12 -0.00002 -0.00010 0.00061
N13 0.00143 -0.00056 -0.00134
N14 -0.00007 0.00016 -0.00025
N15 -0.00010 -0.00101 -0.00034
N16 0.00012 -0.00004 -0.00007
N17 0.00000 0.00005 0.00118
N18 -0.00006 0.00003 0.00000
N19 -0.00048 -0.00029 -0.00002
N20 -0.00181 0.00015 -0.00636
F1 -0.00007 -0.00003 0.00044
F2 -0.00013 -0.00020 -0.00018
F3 -0.00006 0.00051 -0.00064
F4 0.00000 -0.00008 -0.00068
F5 -0.00004 -0.00016 -0.00002
F6 0.00015 0.00027 0.00025
F7 0.01554 -0.01243 -0.00644
F8 -0.00064 0.00069 -0.00096
F9 -0.00004 -0.00049 0.00004
F10 0.00024 0.00024 -0.00011
F11 0.00378 0.00736 0.00392
F12 -0.00030 -0.00018 -0.00008
F13 0.00023 -0.00006 0.00037
F14 -0.00015 -0.00003 0.00009
F15 -0.00012 -0.00109 -0.00051
F16 -0.20174 0.26128 -0.11469
F17 -0.00024 -0.00014 0.00006
F18 0.00005 -0.00034 -0.00002
F19 0.00016 -0.00023 -0.00047
F20 -0.00009 0.00068 -0.00007
Si1 0.00001 -0.00008 -0.00141
Si2 0.00110 -0.00106 0.00178
Si3 0.00029 0.00174 0.00424
S1 0.00017 -0.00011 -0.00036
S2 -0.00148 -0.00100 0.00264
Ge1 0.00036 0.00053 -0.00013
Ge2 0.17642 -0.24266 0.10993
Ge3 0.00054 -0.00005 -0.00011
Se1 0.00009 -0.00055 0.00025
Se2 -0.00033 0.00014 0.00017

F16 moved by -0.00025 -0.00010 0.01500; energy -53987.594134
C1 -0.00472 -0.00068 -0.00217
C2 0.00670 -0.01056 0.00179
C3 -0.00143 -0.00011 0.00064
C4 0.00446 -0.00119 0.00548
C5 0.00044 0.00032 -0.00004
C6 -0.00068 -0.00024 0.00013
C7 0.00175 0.00029 -0.00048
C8 0.00041 0.00074 -0.00002
C9 0.00143 -0.00048 -0.00044
C10 -0.00166 -0.00288 0.01608
N1 -0.00022 -0.00001 -0.00004
N2 0.00072 0.00194 -0.00890
N3 0.00017 0.00084 0.00039
N4 -0.00033 0.00001 0.00033
N5 -0.00155 -0.00047 0.00089
N6 0.00032 0.00000 0.00058
N7 -0.00032 -0.00008 0.00006
N8 -0.00083 0.00008 -0.00061
N9 -0.00003 0.00118 -0.00024
N10 -0.00034 -0.00081 -0.00046
N11 0.00158 0.00051 -0.00070
N12 0.00024 0.00055 0.00169
N13 -0.00182 0.00122 0.00159
N14 0.00016 0.00015 -0.00012
N15 -0.00011 -0.00096 -0.00037
N16 0.00010 -0.00006 -0.00008
N17 0.00016 -0.00025 -0.00003
N18 -0.00003 0.00005 0.00000
N19 0.00019 -0.00035 -0.00039
N20 -0.00057 0.00080 -0.01031
F1 -0.00011 0.00003 0.00045
F2 -0.00013 0.00021 0.00112
F3 -0.00019 0.00044 -0.00005
F4 0.00029 0.00027 0.00022
F5 -0.00009 -0.00009 0.00022
F6 0.00021 0.00020 0.00041
F7 -0.00887 0.00983 -0.00671
F8 0.00069 0.00075 0.00149
F9 -0.00002 -0.00047 0.00066
F10 0.00016 0.00025 0.00018
F11 0.01175 -0.00421 0.00310
F12 -0.00023 0.00015 0.00072
F13 0.00031 0.00001 0.00049
F14 -0.00019 -0.00003 0.00033
F15 -0.00034 -0.00033 0.00004
F16 -0.08606 0.10104 -0.08774
F17 -0.00017 -0.00019 0.00033
F18 -0.00016 -0.00042 0.00018
F19 0.00004 0.00014 0.00000
F20 0.00048 0.00015 0.00072
Si1 -0.00016 -0.00009 -0.00197
Si2 -0.00126 -0.00139 -0.00332
Si3 0.00128 0.00036 0.00142
S1 -0.00001 0.00003 -0.00020
S2 -0.00149 0.00028 0.00141
Ge1 0.00048 0.00058 -0.00121
Ge2 0.07931 -0.09628 0.08420
Ge3 0.00068 -0.00047 -0.00119
Se1 0.00005 -0.00046 0.00023
Se2 -0.00039 0.00018 0.00019

F16 moved by 0.00025 0.00010 -0.01500; energy -53987.594138
C1 0.00430 0.00095 0.00300
C2 -0.00665 0.01010 -0.00165
C3 0.00157 0.00003 -0.00028
C4 -0.00514 0.00203 -0.00590
C5 -0.00039 -0.00031 0.00009
C6 0.00004 0.00013 -0.00059
C7 -0.00001 0.00000 0.00028
C8 -0.00066 0.00153 0.00167
C9 -0.00161 0.00030 0.00008
C10 0.00305 0.00266 -0.01267
N1 -0.00017 0.00004 -0.00012
N2 -0.00246 -0.00373 0.00645
N3 0.00022 -0.00046 -0.00067
N4 0.00018 -0.00009 -0.00030
N5 -0.00145 -0.00044 0.00088
N6 -0.00056 -0.00012 -0.00055
N7 -0.00020 -0.00008 0.00000
N8 0.00113 0.00036 0.00049
N9 -0.00006 0.00121 -0.00023
N10 0.00023 0.00039 0.00016
N11 0.00155 0.00054 -0.00072
N12 -0.00011 -0.00020 -0.00133
N13 0.00173 0.00005 -0.00209
N14 -0.00025 0.00021 0.00056
N15 -0.00010 -0.00107 -0.00032
N16 0.00017 0.00001 -0.00003
N17 -0.00042 -0.00049 0.00042
N18 -0.00013 0.00000 -0.00004
N19 -0.00013 -0.00133 0.00038
N20 0.00044 -0.00046 0.00842
F1 0.00025 0.00047 -0.00065
F2 -0.00007 -0.00041 -0.00058
F3 0.00031 -0.00030 0.00002
F4 -0.00005 -0.00032 -0.00040
F5 0.00002 -0.00021 -0.00050
F6 0.00005 0.00043 -0.00062
F7 0.00870 -0.01034 0.00647
F8 -0.00023 -0.00017 -0.00107
F9 -0.00005 -0.00031 -0.00111
F10 0.00059 0.00044 -0.00090
F11 -0.01200 0.00403 -0.00318
F12 -0.00027 -0.00043 -0.00141
F13 0.00013 0.00029 -0.00037
F14 -0.00004 -0.00003 -0.00048
F15 0.00022 -0.00030 -0.00004
F16 0.08784 -0.10341 0.08657
F17 -0.00050 0.00039 -0.00114
F18 0.00051 -0.00017 -0.00050
F19 -0.00021 -0.00020 0.00019
F20 0.00009 0.00005 -0.00052
Si1 0.00006 -0.00161 0.00239
Si2 0.00058 0.00115 0.00279
Si3 0.00001 0.00171 -0.00022
S1 0.00058 -0.00038 -0.00079
S2 0.00094 -0.00046 -0.00082
Ge1 -0.00011 0.00017 0.00235
Ge2 -0.08159 0.09862 -0.08345
Ge3 0.00018 0.00019 0.00201
Se1 0.00016 -0.00068 0.00033
Se2 -0.00011 0.00004 0.00021

F17 moved by 0.01500 -0.00001 0.00000; energy -53987.593986
C1 -0.00013 0.00022 0.00028
C2 0.00005 -0.00040 0.00029
C3 0.00021 -0.00005 0.00021
C4 -0.00047 0.00052 -0.00058
C5 0.00140 -0.00128 -0.00024
C6 0.00144 -0.00066 0.00321
C7 0.00073 0.00014 -0.00006
C8 0.00008 0.00279 0.00189
C9 -0.00019 -0.00011 -0.00014
C10 0.00084 -0.00004 0.00073
N1 -0.00022 0.00000 -0.00007
N2 -0.00090 -0.00092 -0.00057
N3 0.00021 0.00020 -0.00015
N4 0.00005 -0.00014 0.00013
N5 -0.00150 -0.00047 0.00088
N6 -0.00019 -0.00002 -0.00006
N7 -0.00028 -0.00009 0.00005
N8 0.00017 0.00020 0.00003
N9 -0.00005 0.00115 -0.00022
N10 -0.00010 -0.00010 -0.00013
N11 0.00156 0.00052 -0.00071
N12 0.00009 0.00010 0.00009
N13 -0.00007 0.00066 -0.00025
N14 -0.00010 0.00026 0.00008
N15 -0.00009 -0.00097 -0.00036
N16 0.00058 0.00006 0.00027
N17 -0.00016 -0.00038 0.00020
N18 -0.00045 0.00071 -0.00040
N19 0.00002 -0.00084 0.00001
N20 -0.00003 0.00008 -0.00026
F1 -0.00612 0.00715 -0.01753
F2 -0.00015 -0.00003 0.00055
F3 0.00004 -0.00008 -0.00020
F4 0.00009 -0.00007 0.00010
F5 -0.00017 0.00002 -0.00020
F6 -0.00358 -0.01382 0.00774
F7 -0.00014 -0.00017 0.00017
F8 0.00029 0.00033 0.00044
F9 0.00792 -0.00410 -0.00047
F10 0.01009 0.00272 -0.00416
F11 0.00001 -0.00010 0.00013
F12 -0.00028 0.00001 -0.00002
F13 0.01010 -0.00558 0.02534
F14 0.00073 0.00058 -0.00040
F15 0.00040 -0.00014 -0.00018
F16 -0.00003 -0.00026 0.00025
F17 -0.10631 0.08451 -0.12532
F18 -0.00022 -0.00059 -0.00014
F19 -0.00054 -0.00030 -0.00044
F20 0.00030 0.00010 0.00027
Si1 0.09275 -0.06969 0.11189
Si2 -0.00035 -0.00018 -0.00113
Si3 0.00038 0.00140 0.00149
S1 0.00067 -0.00003 -0.00072
S2 -0.00029 -0.00013 0.00030
Ge1 -0.00789 -0.00172 -0.00235
Ge2 -0.00022 0.00028 -0.00095
Ge3 0.00095 -0.00067 -0.00004
Se1 -0.00026 -0.00113 0.00104
Se2 -0.00066 0.00056 0.00038

F17 moved by -0.01500 0.00001 0.00000; energy -53987.594005
C1 -0.00025 0.00006 0.00053
C2 -0.00007 -0.00032 -0.00011
C3 -0.00006 -0.00003 0.00015
C4 -0.00024 0.00033 0.00013
C5 -0.00135 0.00127 0.00030
C6 -0.00208 0.00052 -0.00360
C7 0.00101 0.00015 -0.00013
C8 -0.00034 -0.00049 -0.00021
C9 0.00001 -0.00009 -0.00022
C10 0.00059 -0.00015 0.00253
N1 -0.00019 0.00002 -0.00009
N2 -0.00089 -0.00091 -0.00181
N3 0.00018 0.00018 -0.00013
N4 -0.00020 0.00006 -0.00010
N5 -0.00148 -0.00045 0.00089
N6 -0.00006 -0.00010 0.00008
N7 -0.00024 -0.00007 0.00000
N8 0.00013 0.00024 -0.00014
N9 -0.00004 0.00122 -0.00024
N10 -0.00001 -0.00031 -0.00019
N11 0.00156 0.00052 -0.00070
N12 0.00004 0.00026 0.00020
N13 -0.00008 0.00065 -0.00023
N14 0.00001 0.00011 0.00036
N15 -0.00011 -0.00106 -0.00033
N16 -0.00031 -0.00012 -0.00037
N17 -0.00010 -0.00035 0.00019
N18 0.00028 -0.00063 0.00035
N19 0.00003 -0.00084 -0.00003
N20 -0.00008 0.00027 -0.00153
F1 0.00620 -0.00671 0.01740
F2 -0.00006 -0.00016 0.00001
F3 0.00007 0.00023 0.00016
F4 0.00016 0.00003 -0.00029
F5 0.00010 -0.00031 -0.00008
F6 0.00405 0.01449 -0.00794
F7 -0.00005 -0.00029 -0.00034
F8 0.00018 0.00026 0.00001
F9 -0.00774 0.00315 -0.00006
F10 -0.00958 -0.00202 0.00354
F11 -0.00003 -0.00014 -0.00021
F12 -0.00022 -0.00029 -0.00067
F13 -0.00983 0.00593 -0.02585
F14 -0.00095 -0.00065 0.00026
F15 -0.00053 -0.00050 0.00019
F16 -0.00009 -0.00009 -0.00008
F17 0.10380 -0.08505 0.12632
F18 0.00057 0.00001 -0.00019
F19 0.00036 0.00026 0.00064
F20 0.00027 0.00010 -0.00007
Si1 -0.09097 0.06883 -0.11281
Si2 -0.00036 -0.00007 0.00058
Si3 0.00095 0.00066 -0.00033
S1 -0.00010 -0.00033 -0.00027
S2 -0.00027 -0.00004 0.00029
Ge1 0.00821 0.00252 0.00346
Ge2 -0.00031 0.00023 0.00037
Ge3 -0.00009 0.00038 0.00086
Se1 0.00047 -0.00002 -0.00047
Se2 0.00015 -0.00033 0.00002

F17 moved by -0.00308 0.01468 0.00002; energy -53987.593180
C1 -0.00026 0.00003 0.00059
C2 -0.00009 -0.00028 -0.00017
C3 -0.00009 -0.00002 0.00014
C4 -0.00021 0.00031 0.00017
C5 -0.00198 0.00132 -0.00041
C6 -0.00071 0.00191 -0.00215
C7 0.00107 0.00015 -0.00014
C8 -0.00034 -0.00073 0.00012
C9 0.00003 -0.00008 -0.00023
C10 0.00061 -0.00015 0.00241
N1 -0.00015 0.00004 -0.00011
N2 -0.00104 -0.00044 -0.00126
N3 0.00017 0.00020 -0.00011
N4 -0.00012 -0.00001 -0.00003
N5 -0.00148 -0.00044 0.00088
N6 -0.00028 -0.00005 0.00001
N7 -0.00025 -0.00011 0.00003
N8 0.00032 0.00019 -0.00009
N9 -0.00004 0.00123 -0.00022
N10 -0.00026 -0.00025 -0.00023
N11 0.00156 0.00052 -0.00070
N12 0.00033 0.00027 0.00027
N13 -0.00008 0.00062 -0.00022
N14 0.00001 0.00018 0.00026
N15 -0.00013 -0.00112 -0.00039
N16 0.00026 0.00051 0.00018
N17 -0.00009 -0.00037 0.00017
N18 0.00051 -0.00013 -0.00023
N19 0.00003 -0.00082 -0.00003
N20 -0.00014 0.00030 -0.00145
F1 0.00162 -0.00581 -0.00886
F2 -0.00005 -0.00017 -0.00008
F3 -0.00040 0.00127 0.00008
F4 0.00018 0.00005 -0.00037
F5 0.00018 -0.00053 0.00002
F6 -0.01518 0.02913 -0.02211
F7 -0.00002 -0.00015 -0.00041
F8 0.00016 0.00025 -0.00009
F9 -0.00585 0.00168 0.00006
F10 -0.00185 -0.00283 0.00057
F11 -0.00001 -0.00007 -0.00031
F12 -0.00029 -0.00041 -0.00081
F13 0.00156 -0.00846 -0.00150
F14 0.00071 0.00020 -0.00051
F15 -0.00055 -0.00062 0.00051
F16 -0.00011 0.00007 -0.00023
F17 0.10603 -0.19745 0.23867
F18 0.00082 0.00015 -0.00028
F19 -0.00157 0.00151 0.00311
F20 0.00025 0.00012 -0.00015
Si1 -0.08907 0.18039 -0.20886
Si2 -0.00034 -0.00009 0.00095
Si3 0.00320 -0.00100 -0.00227
S1 0.00025 -0.00113 -0.00083
S2 -0.00026 -0.00003 0.00030
Ge1 0.00300 0.00116 0.00405
Ge2 -0.00037 -0.00016 0.00073
Ge3 0.00034 0.00106 0.00082
Se1 0.00060 -0.00051 0.00032
Se2 -0.00010 -0.00038 0.00039

F17 moved by 0.00308 -0.01468 -0.00002; energy -53987.593198
C1 -0.00011 0.00025 0.00023
C2 0.00007 -0.00044 0.00035
C3 0.00024 -0.00005 0.00023
C4 -0.00049 0.00054 -0.00061
C5 0.00205 -0.00132 0.00049
C6 0.00007 -0.00203 0.00168
C7 0.00067 0.00015 -0.00006
C8 0.00010 0.00302 0.00153
C9 -0.00022 -0.00011 -0.00013
C10 0.00082 -0.00004 0.00087
N1 -0.00025 -0.00001 -0.00005
N2 -0.00074 -0.00139 -0.00115
N3 0.00023 0.00018 -0.00018
N4 -0.00003 -0.00008 0.00006
N5 -0.00151 -0.00047 0.00089
N6 0.00003 -0.00008 0.00000
N7 -0.00027 -0.00005 0.00003
N8 -0.00002 0.00025 -0.00002
N9 -0.00005 0.00115 -0.00025
N10 0.00015 -0.00015 -0.00010
N11 0.00157 0.00053 -0.00072
N12 -0.00020 0.00007 0.00002
N13 -0.00007 0.00068 -0.00026
N14 -0.00010 0.00019 0.00017
N15 -0.00007 -0.00092 -0.00030
N16 0.00001 -0.00055 -0.00028
N17 -0.00017 -0.00036 0.00021
N18 -0.00067 0.00018 0.00018
N19 0.00003 -0.00086 0.00001
N20 0.00003 0.00005 -0.00036
F1 -0.00147 0.00607 0.00883
F2 -0.00016 -0.00003 0.00063
F3 0.00053 -0.00113 -0.00012
F4 0.00007 -0.00009 0.00019
F5 -0.00025 0.00024 -0.00030
F6 0.01487 -0.02741 0.02115
F7 -0.00017 -0.00032 0.00025
F8 0.00031 0.00033 0.00054
F9 0.00594 -0.00248 -0.00058
F10 0.00267 0.00355 -0.00133
F11 -0.00001 -0.00017 0.00023
F12 -0.00022 0.00013 0.00012
F13 -0.00093 0.00862 0.00185
F14 -0.00096 -0.00026 0.00036
F15 0.00044 0.00000 -0.00050
F16 0.00000 -0.00042 0.00040
F17 -0.10274 0.19382 -0.22717
F18 -0.00048 -0.00074 -0.00004
F19 0.00140 -0.00157 -0.00297
F20 0.00032 0.00009 0.00036
Si1 0.08523 -0.17887 0.19739
Si2 -0.00037 -0.00015 -0.00150
Si3 -0.00192 0.00304 0.00347
S1 0.00032 0.00079 -0.00014
S2 -0.00030 -0.00015 0.00029
Ge1 -0.00272 -0.00050 -0.00290
Ge2 -0.00016 0.00067 -0.00130
Ge3 0.00052 -0.00135 0.00001
Se1 -0.00040 -0.00061 0.00026
Se2 -0.00039 0.00061 0.00001

F17 moved by -0.00025 -0.00010 0.01500; energy -53987.591962
C1 0.00018 0.00049 -0.00015
C2 0.00028 -0.00056 0.00098
C3 0.00075 -0.00008 0.00031
C4 -0.00105 0.00089 -0.00210
C5 0.00249 -0.00326 0.00091
C6 0.00108 -0.00136 0.00432
C7 0.00016 0.00012 0.00010
C8 -0.00091 0.00607 0.00370
C9 -0.00062 -0.00015 0.00001
C10 0.00127 0.00037 -0.00317
N1 -0.00025 -0.00004 0.00000
N2 -0.00088 -0.00076 0.00269
N3 0.00024 0.00016 -0.00020
N4 -0.00009 -0.00008 0.00008
N5 -0.00158 -0.00051 0.00090
N6 0.00012 -0.00028 0.00004
N7 -0.00032 -0.00008 0.00011
N8 -0.00007 0.00042 -0.00010
N9 -0.00002 0.00104 -0.00021
N10 -0.00007 -0.00020 -0.00044
N11 0.00161 0.00052 -0.00074
N12 0.00003 0.00029 0.00047
N13 -0.00006 0.00070 -0.00028
N14 -0.00004 0.00018 0.00005
N15 -0.00011 -0.00080 -0.00036
N16 0.00004 -0.00023 0.00031
N17 -0.00019 -0.00033 0.00024
N18 -0.00018 0.00020 -0.00058
N19 0.00002 -0.00087 0.00004
N20 0.00009 -0.00033 0.00255
F1 -0.00346 -0.01707 0.02696
F2 -0.00030 0.00016 0.00156
F3 -0.00028 0.00043 -0.00076
F4 -0.00005 -0.00027 0.00087
F5 -0.00015 0.00025 0.00046
F6 0.00346 -0.00654 -0.00576
F7 -0.00043 -0.00017 0.00097
F8 0.00049 0.00045 0.00128
F9 -0.00040 0.00014 -0.00552
F10 -0.00382 0.00003 -0.00198
F11 -0.00002 -0.00012 0.00077
F12 -0.00019 0.00046 0.00155
F13 0.01695 -0.00634 0.01332
F14 -0.00053 -0.00054 -0.00100
F15 0.00020 0.00110 0.00004
F16 0.00006 -0.00062 0.00082
F17 -0.11950 0.20302 -0.37302
F18 -0.00005 -0.00102 -0.00040
F19 -0.00172 0.00263 0.00127
F20 0.00038 0.00011 0.00096
Si1 0.10576 -0.17430 0.33283
Si2 -0.00038 -0.00034 -0.00448
Si3 0.00215 -0.00274 -0.00004
S1 0.00128 -0.00048 -0.00160
S2 -0.00028 -0.00029 0.00034
Ge1 -0.00189 0.00284 0.00686
Ge2 0.00011 0.00075 -0.00323
Ge3 0.00061 -0.00159 -0.00357
Se1 0.00049 -0.00215 0.00108
Se2 -0.00038 0.00067 -0.00005

F17 moved by 0.00025 0.00010 -0.01500; energy -53987.591863
C1 -0.00055 -0.00021 0.00097
C2 -0.00030 -0.00016 -0.00080
C3 -0.00060 0.00001 0.00006
C4 0.00035 -0.00005 0.00165
C5 -0.00241 0.00315 -0.00077
C6 -0.00165 0.00123 -0.00469
C7 0.00158 0.00017 -0.00029
C8 0.00063 -0.00369 -0.00196
C9 0.00043 -0.00004 -0.00037
C10 0.00016 -0.00056 0.00642
N1 -0.00014 0.00007 -0.00016
N2 -0.00090 -0.00107 -0.00506
N3 0.00016 0.00022 -0.00009
N4 -0.00006 0.00000 -0.00005
N5 -0.00142 -0.00040 0.00087
N6 -0.00038 0.00016 -0.00002
N7 -0.00020 -0.00008 -0.00004
N8 0.00037 0.00002 -0.00001
N9 -0.00007 0.00134 -0.00025
N10 -0.00003 -0.00020 0.00013
N11 0.00152 0.00053 -0.00068
N12 0.00010 0.00006 -0.00019
N13 -0.00009 0.00061 -0.00020
N14 -0.00005 0.00019 0.00039
N15 -0.00009 -0.00124 -0.00033
N16 0.00022 0.00018 -0.00042
N17 -0.00007 -0.00040 0.00015
N18 0.00001 -0.00015 0.00055
N19 0.00004 -0.00081 -0.00006
N20 -0.00020 0.00069 -0.00434
F1 0.00382 0.01821 -0.02807
F2 0.00011 -0.00036 -0.00102
F3 0.00041 -0.00030 0.00074
F4 0.00030 0.00023 -0.00106
F5 0.00008 -0.00054 -0.00074
F6 -0.00310 0.00691 0.00583
F7 0.00024 -0.00029 -0.00112
F8 -0.00002 0.00013 -0.00083
F9 0.00028 -0.00088 0.00502
F10 0.00458 0.00067 0.00119
F11 0.00000 -0.00013 -0.00086
F12 -0.00032 -0.00074 -0.00223
F13 -0.01695 0.00678 -0.01342
F14 0.00030 0.00048 0.00082
F15 -0.00032 -0.00173 -0.00002
F16 -0.00018 0.00027 -0.00065
F17 0.12988 -0.22086 0.39442
F18 0.00040 0.00042 0.00007
F19 0.00153 -0.00271 -0.00108
F20 0.00019 0.00010 -0.00075
Si1 -0.11686 0.19023 -0.35402
Si2 -0.00033 0.00010 0.00393
Si3 -0.00084 0.00479 0.00114
S1 -0.00069 0.00012 0.00058
S2 -0.00027 0.00011 0.00025
Ge1 0.00222 -0.00214 -0.00556
Ge2 -0.00064 -0.00024 0.00264
Ge3 0.00024 0.00130 0.00438
Se1 -0.00025 0.00100 -0.00045
Se2 -0.00010 -0.00044 0.00045

F18 moved by 0.01500 -0.00001 0.00000; energy -53987.592420
C1 -0.00038 -0.00002 0.00067
C2 -0.00017 -0.00030 -0.00030
C3 -0.00023 -0.00002 0.00016
C4 0.00006 0.00014 0.00083
C5 0.01854 0.04022 -0.01299
C6 -0.00862 -0.00341 0.00176
C7 0.00121 0.00015 -0.00019
C8 0.25600 0.16644 -0.11316
C9 0.00014 -0.00008 -0.00025
C10 0.00033 -0.00036 0.00457
N1 -0.00014 -0.00002 -0.00018
N2 -0.00115 -0.00099 -0.00405
N3 0.00019 0.00019 -0.00013
N4 -0.00007 -0.00005 0.00003
N5 -0.00129 -0.00053 0.00119
N6 -0.00013 -0.00007 0.00001
N7 -0.00038 -0.00009 0.00015
N8 0.00016 0.00023 -0.00004
N9 0.00025 0.00004 -0.00008
N10 -0.00005 -0.00017 -0.00015
N11 0.00152 0.00050 -0.00022
N12 0.00004 0.00013 0.00012
N13 -0.00008 0.00063 -0.00024
N14 -0.00007 0.00018 0.00022
N15 0.00046 0.00036 -0.00095
N16 -0.00057 -0.00033 0.00150
N17 -0.00012 -0.00036 0.00018
N18 0.00073 0.00057 -0.00064
N19 0.00003 -0.00082 -0.00002
N20 -0.00002 0.00043 -0.00299
F1 0.00009 0.00049 -0.00033
F2 0.00005 0.00022 -0.00002
F3 -0.00007 0.00014 -0.00147
F4 0.00023 0.00024 -0.00046
F5 -0.00260 0.00127 0.00030
F6 -0.00002 0.00037 -0.00013
F7 0.00009 -0.00030 -0.00063
F8 0.00019 0.00038 -0.00026
F9 0.00321 0.00487 -0.00290
F10 0.00131 0.00098 0.00075
F11 -0.00003 -0.00020 -0.00044
F12 -0.00154 -0.00028 -0.00014
F13 0.00026 0.00032 -0.00009
F14 0.01197 -0.00528 0.00651
F15 -0.00015 -0.00037 -0.00082
F16 -0.00011 -0.00006 -0.00025
F17 -0.00073 0.00069 -0.00063
F18 -0.31781 -0.21812 0.17312
F19 -0.00012 -0.00005 -0.00103
F20 0.00017 0.00037 -0.00038
Si1 0.00029 -0.00172 0.00061
Si2 -0.00046 -0.00102 0.00146
Si3 0.00136 0.00135 0.00533
S1 0.05036 0.02329 -0.04942
S2 -0.00029 0.00007 0.00010
Ge1 -0.01496 -0.01127 -0.00783
Ge2 -0.00043 0.00023 0.00112
Ge3 0.00664 -0.00027 -0.00237
Se1 -0.00180 0.00123 0.00357
Se2 -0.00124 -0.00014 0.00190

F18 moved by -0.01500 0.00001 0.00000; energy -53987.592487
C1 0.00001 0.00030 0.00016
C2 0.00015 -0.00042 0.00047
C3 0.00037 -0.00006 0.00021
C4 -0.00075 0.00070 -0.00126
C5 -0.01920 -0.03975 0.01303
C6 0.00803 0.00323 -0.00236
C7 0.00054 0.00015 -0.00001
C8 -0.24148 -0.14790 0.10251
C9 -0.00032 -0.00011 -0.00011
C10 0.00110 0.00017 -0.00125
N1 -0.00026 0.00005 0.00002
N2 -0.00064 -0.00084 0.00161
N3 0.00020 0.00019 -0.00015
N4 -0.00008 -0.00003 0.00000
N5 -0.00173 -0.00039 0.00058
N6 -0.00013 -0.00005 0.00001
N7 -0.00014 -0.00007 -0.00008
N8 0.00014 0.00021 -0.00007
N9 -0.00037 0.00235 -0.00037
N10 -0.00006 -0.00023 -0.00017
N11 0.00162 0.00055 -0.00119
N12 0.00009 0.00021 0.00016
N13 -0.00007 0.00068 -0.00024
N14 -0.00002 0.00019 0.00022
N15 -0.00072 -0.00241 0.00028
N16 0.00085 0.00027 -0.00163
N17 -0.00014 -0.00037 0.00021
N18 -0.00090 -0.00052 0.00061
N19 0.00002 -0.00086 0.00000
N20 -0.00009 -0.00007 0.00116
F1 0.00004 0.00002 0.00012
F2 -0.00024 -0.00042 0.00056
F3 0.00020 0.00000 0.00143
F4 0.00002 -0.00028 0.00027
F5 0.00252 -0.00153 -0.00059
F6 0.00028 0.00028 -0.00008
F7 -0.00028 -0.00016 0.00047
F8 0.00028 0.00020 0.00071
F9 -0.00328 -0.00565 0.00246
F10 -0.00057 -0.00029 -0.00146
F11 0.00000 -0.00005 0.00035
F12 0.00102 0.00001 -0.00055
F13 0.00018 -0.00002 0.00020
F14 -0.01248 0.00537 -0.00683
F15 0.00004 -0.00026 0.00083
F16 -0.00001 -0.00029 0.00042
F17 0.00007 -0.00048 -0.00018
F18 0.30367 0.20017 -0.15936
F19 -0.00006 0.00001 0.00121
F20 0.00040 -0.00016 0.00059
Si1 -0.00038 0.00001 -0.00019
Si2 -0.00024 0.00078 -0.00198
Si3 -0.00006 0.00070 -0.00413
S1 -0.04914 -0.02321 0.04691
S2 -0.00026 -0.00025 0.00049
Ge1 0.01544 0.01216 0.00891
Ge2 -0.00011 0.00028 -0.00167
Ge3 -0.00574 -0.00002 0.00324
Se1 0.00202 -0.00232 -0.00296
Se2 0.00068 0.00029 -0.00150

F18 moved by -0.00308 0.01468 0.00002; energy -53987.593244
C1 -0.00021 0.00011 0.00046
C2 -0.00004 -0.00037 0.00005
C3 0.00007 -0.00003 0.00020
C4 -0.00028 0.00038 -0.00006
C5 0.06119 0.05706 -0.02090
C6 -0.00703 0.00096 0.00706
C7 0.00091 0.00013 -0.00009
C8 0.09080 0.18937 -0.04529
C9 -0.00009 -0.00010 -0.00018
C10 0.00067 -0.00013 0.00204
N1 -0.00026 -0.00008 -0.00012
N2 -0.00091 -0.00093 -0.00157
N3 0.00020 0.00019 -0.00014
N4 -0.00007 -0.00004 0.00001
N5 -0.00177 -0.00048 0.00026
N6 -0.00013 -0.00006 0.00001
N7 -0.00032 0.00004 0.00015
N8 0.00016 0.00022 -0.00005
N9 0.00009 0.00033 0.00009
N10 -0.00006 -0.00019 -0.00016
N11 0.00171 0.00056 -0.00034
N12 0.00006 0.00016 0.00014
N13 -0.00008 0.00064 -0.00024
N14 -0.00005 0.00018 0.00022
N15 -0.00009 0.00003 -0.00018
N16 -0.00031 -0.00034 0.00093
N17 -0.00013 -0.00037 0.00019
N18 0.00042 0.00039 -0.00046
N19 0.00003 -0.00083 -0.00001
N20 -0.00005 0.00021 -0.00118
F1 0.00016 0.00032 -0.00031
F2 -0.00001 0.00026 0.00038
F3 0.00010 0.00010 -0.00009
F4 0.00018 0.00014 -0.00009
F5 -0.00278 0.00485 -0.00134
F6 0.00006 0.00034 -0.00025
F7 -0.00007 -0.00024 -0.00016
F8 0.00028 0.00043 0.00013
F9 -0.00030 -0.00209 0.00009
F10 0.00103 0.00041 -0.00095
F11 -0.00002 -0.00014 -0.00012
F12 -0.00069 0.00084 0.00065
F13 0.00011 0.00013 -0.00015
F14 -0.00044 0.00138 -0.00262
F15 -0.00006 -0.00034 -0.00007
F16 -0.00007 -0.00016 0.00003
F17 -0.00055 0.00036 -0.00107
F18 -0.14439 -0.24024 0.05750
F19 -0.00002 -0.00006 -0.00006
F20 0.00023 0.00037 -0.00004
Si1 0.00007 -0.00121 0.00118
Si2 -0.00057 -0.00105 -0.00010
Si3 0.00058 0.00113 0.00105
S1 -0.00258 -0.02192 0.00045
S2 -0.00028 -0.00001 0.00015
Ge1 -0.00132 0.00217 0.00482
Ge2 -0.00028 0.00028 -0.00005
Ge3 0.00463 -0.00463 -0.00125
Se1 0.00150 0.00296 0.00039
Se2 0.00111 0.00864 0.00106

F18 moved by 0.00308 -0.01468 -0.00002; energy -53987.593270
C1 -0.00017 0.00017 0.00036
C2 0.00002 -0.00035 0.00012
C3 0.00008 -0.00004 0.00017
C4 -0.00042 0.00047 -0.00039
C5 -0.05928 -0.05528 0.02090
C6 0.00644 -0.00098 -0.00745
C7 0.00083 0.00017 -0.00010
C8 -0.08424 -0.18440 0.04351
C9 -0.00010 -0.00009 -0.00018
C10 0.00077 -0.00005 0.00122
N1 -0.00014 0.00011 -0.00004
N2 -0.00087 -0.00090 -0.00081
N3 0.00020 0.00019 -0.00015
N4 -0.00007 -0.00004 0.00001
N5 -0.00122 -0.00043 0.00150
N6 -0.00012 -0.00006 0.00001
N7 -0.00020 -0.00021 -0.00009
N8 0.00014 0.00022 -0.00006
N9 -0.00019 0.00207 -0.00056
N10 -0.00005 -0.00021 -0.00016
N11 0.00142 0.00048 -0.00108
N12 0.00007 0.00019 0.00015
N13 -0.00007 0.00067 -0.00024
N14 -0.00004 0.00019 0.00022
N15 -0.00010 -0.00209 -0.00052
N16 0.00058 0.00030 -0.00106
N17 -0.00013 -0.00036 0.00020
N18 -0.00060 -0.00036 0.00042
N19 0.00003 -0.00085 0.00000
N20 -0.00006 0.00015 -0.00062
F1 -0.00002 0.00019 0.00011
F2 -0.00019 -0.00046 0.00016
F3 0.00003 0.00003 0.00008
F4 0.00006 -0.00018 -0.00009
F5 0.00280 -0.00531 0.00111
F6 0.00020 0.00030 0.00004
F7 -0.00012 -0.00022 0.00000
F8 0.00019 0.00015 0.00033
F9 0.00021 0.00123 -0.00052
F10 -0.00028 0.00024 0.00021
F11 0.00000 -0.00010 0.00004
F12 0.00020 -0.00113 -0.00133
F13 0.00032 0.00017 0.00026
F14 0.00008 -0.00145 0.00237
F15 -0.00005 -0.00029 0.00009
F16 -0.00005 -0.00019 0.00014
F17 -0.00012 -0.00016 0.00025
F18 0.13677 0.23483 -0.05515
F19 -0.00016 0.00001 0.00027
F20 0.00033 -0.00017 0.00026
Si1 -0.00016 -0.00048 -0.00074
Si2 -0.00013 0.00081 -0.00045
Si3 0.00071 0.00093 0.00005
S1 0.00234 0.02117 -0.00093
S2 -0.00028 -0.00017 0.00045
Ge1 0.00175 -0.00114 -0.00355
Ge2 -0.00025 0.00023 -0.00053
Ge3 -0.00383 0.00441 0.00211
Se1 -0.00125 -0.00401 0.00015
Se2 -0.00156 -0.00788 -0.00049

F18 moved by -0.00025 -0.00010 0.01500; energy -53987.593551
C1 0.00001 0.00030 0.00016
C2 0.00015 -0.00043 0.00047
C3 0.00036 -0.00006 0.00021
C4 -0.00073 0.00069 -0.00123
C5 -0.00350 -0.00094 -0.01359
C6 0.00022 0.00283 -0.00378
C7 0.00053 0.00015 -0.00001
C8 -0.11140 -0.08238 0.14015
C9 -0.00032 -0.00011 -0.00011
C10 0.00108 0.00016 -0.00113
N1 -0.00026 0.00006 0.00002
N2 -0.00068 -0.00089 0.00144
N3 0.00020 0.00019 -0.00016
N4 -0.00008 -0.00003 0.00000
N5 -0.00077 -0.00064 0.00300
N6 -0.00013 -0.00005 0.00000
N7 -0.00018 -0.00006 -0.00011
N8 0.00013 0.00021 -0.00006
N9 -0.00038 0.00182 -0.00032
N10 -0.00006 -0.00022 -0.00013
N11 0.00144 0.00059 -0.00118
N12 0.00008 0.00019 0.00012
N13 -0.00007 0.00068 -0.00024
N14 -0.00003 0.00019 0.00022
N15 -0.00068 -0.00175 -0.00022
N16 0.00071 0.00032 0.00052
N17 -0.00014 -0.00037 0.00021
N18 -0.00018 -0.00004 0.00017
N19 0.00002 -0.00086 0.00000
N20 -0.00008 -0.00007 0.00108
F1 0.00003 0.00022 0.00012
F2 -0.00026 -0.00032 0.00060
F3 0.00028 -0.00014 0.00112
F4 0.00002 -0.00024 0.00026
F5 0.00205 -0.00185 -0.00002
F6 0.00013 0.00066 -0.00003
F7 -0.00027 -0.00018 0.00046
F8 0.00026 0.00022 0.00070
F9 -0.00002 -0.00370 0.00161
F10 0.00010 -0.00117 -0.00148
F11 0.00000 -0.00006 0.00034
F12 0.00090 -0.00012 -0.00053
F13 0.00017 0.00012 0.00020
F14 -0.00593 -0.00427 -0.00116
F15 0.00004 -0.00028 0.00067
F16 -0.00001 -0.00031 0.00043
F17 -0.00030 -0.00003 -0.00063
F18 0.16924 0.09551 -0.16050
F19 -0.00014 -0.00002 0.00096
F20 0.00037 -0.00008 0.00050
Si1 0.00000 -0.00093 0.00000
Si2 -0.00015 0.00056 -0.00188
Si3 0.00003 0.00094 -0.00334
S1 -0.05874 -0.02533 0.03129
S2 -0.00026 -0.00025 0.00046
Ge1 0.00567 0.01939 0.00415
Ge2 -0.00011 0.00032 -0.00168
Ge3 -0.00468 0.00007 0.00066
Se1 0.00344 -0.00076 0.00012
Se2 0.00290 0.00256 0.00109

F18 moved by 0.00025 0.00010 -0.01500; energy -53987.593551
C1 -0.00038 -0.00002 0.00066
C2 -0.00017 -0.00029 -0.00029
C3 -0.00022 -0.00002 0.00015
C4 0.00003 0.00016 0.00077
C5 0.00274 0.00020 0.01412
C6 -0.00067 -0.00294 0.00320
C7 0.00121 0.00015 -0.00019
C8 0.11757 0.08941 -0.13956
C9 0.00013 -0.00008 -0.00025
C10 0.00036 -0.00035 0.00438
N1 -0.00014 -0.00003 -0.00018
N2 -0.00111 -0.00094 -0.00380
N3 0.00019 0.00019 -0.00013
N4 -0.00007 -0.00005 0.00003
N5 -0.00218 -0.00028 -0.00112
N6 -0.00013 -0.00007 0.00001
N7 -0.00034 -0.00010 0.00017
N8 0.00017 0.00023 -0.00005
N9 0.00028 0.00058 -0.00014
N10 -0.00005 -0.00018 -0.00019
N11 0.00168 0.00046 -0.00024
N12 0.00005 0.00016 0.00017
N13 -0.00008 0.00063 -0.00024
N14 -0.00006 0.00018 0.00022
N15 0.00046 -0.00031 -0.00047
N16 -0.00048 -0.00041 -0.00067
N17 -0.00012 -0.00036 0.00018
N18 0.00002 0.00009 -0.00021
N19 0.00003 -0.00082 -0.00002
N20 -0.00003 0.00042 -0.00286
F1 0.00010 0.00029 -0.00031
F2 0.00006 0.00012 -0.00005
F3 -0.00015 0.00028 -0.00114
F4 0.00023 0.00020 -0.00044
F5 -0.00209 0.00156 -0.00028
F6 0.00013 -0.00002 -0.00018
F7 0.00008 -0.00028 -0.00062
F8 0.00020 0.00035 -0.00024
F9 -0.00008 0.00289 -0.00205
F10 0.00064 0.00184 0.00075
F11 -0.00002 -0.00018 -0.00042
F12 -0.00138 -0.00017 -0.00018
F13 0.00027 0.00019 -0.00008
F14 0.00566 0.00427 0.00098
F15 -0.00015 -0.00035 -0.00065
F16 -0.00011 -0.00004 -0.00025
F17 -0.00036 0.00023 -0.00018
F18 -0.17615 -0.10046 0.16105
F19 -0.00004 -0.00004 -0.00075
F20 0.00021 0.00028 -0.00029
Si1 -0.00009 -0.00078 0.00040
Si2 -0.00055 -0.00077 0.00134
Si3 0.00126 0.00112 0.00444
S1 0.06078 0.02524 -0.03261
S2 -0.00029 0.00007 0.00013
Ge1 -0.00517 -0.01858 -0.00295
Ge2 -0.00042 0.00019 0.00109
Ge3 0.00540 -0.00033 0.00022
Se1 -0.00321 -0.00041 0.00043
Se2 -0.00340 -0.00225 -0.00065

F19 moved by 0.01500 -0.00001 0.00000; energy -53987.591978
C1 -0.00049 0.00016 0.00042
C2 -0.00016 -0.00039 -0.00003
C3 -0.00036 -0.00004 0.00018
C4 0.00053 0.00013 0.00104
C5 -0.00028 -0.00011 0.00019
C6 0.00003 -0.00002 -0.00028
C7 0.00116 0.00023 -0.00028
C8 -0.00021 0.00120 0.00139
C9 0.00024 -0.00007 -0.00024
C10 -0.00020 -0.00149 0.00622
N1 -0.00019 0.00002 -0.00009
N2 -0.00589 -0.00163 -0.00879
N3 0.00035 0.00019 -0.00018
N4 -0.00034 0.00047 -0.00012
N5 -0.00148 -0.00044 0.00088
N6 -0.00009 -0.00012 -0.00011
N7 -0.00024 -0.00008 0.00001
N8 0.00009 0.00034 0.00010
N9 -0.00006 0.00120 -0.00023
N10 -0.00068 0.00069 -0.00025
N11 0.00156 0.00053 -0.00070
N12 0.00083 0.00074 0.00053
N13 -0.00007 0.00065 -0.00029
N14 -0.00006 -0.00002 0.00035
N15 -0.00010 -0.00104 -0.00034
N16 -0.00010 -0.00010 -0.00024
N17 -0.00034 -0.00036 0.00019
N18 -0.00001 0.00002 0.00012
N19 0.00002 -0.00084 0.00005
N20 0.00016 0.00042 -0.00383
F1 -0.00172 -0.00169 0.00046
F2 -0.00006 -0.00015 -0.00003
F3 0.01744 -0.01887 -0.00609
F4 0.00016 0.00004 -0.00030
F5 -0.00001 -0.00017 -0.00031
F6 -0.00004 -0.00109 -0.00035
F7 0.00034 -0.00042 -0.00027
F8 0.00018 0.00023 0.00000
F9 0.00372 0.00136 0.00641
F10 0.00123 0.00096 -0.00023
F11 0.00002 -0.00027 -0.00016
F12 -0.00026 -0.00027 -0.00084
F13 0.00334 -0.00486 -0.00131
F14 0.00052 -0.00025 -0.00010
F15 0.02259 0.00199 -0.01816
F16 -0.00003 -0.00042 0.00020
F17 -0.00078 -0.00151 -0.00204
F18 0.00015 -0.00023 -0.00020
F19 -0.37736 0.13387 0.22066
F20 0.00027 0.00008 -0.00010
Si1 0.00089 0.00992 0.00354
Si2 -0.00035 -0.00004 0.00067
Si3 0.33723 -0.11864 -0.19621
S1 0.00060 -0.00044 -0.00087
S2 -0.00042 -0.00005 0.00018
Ge1 -0.00090 0.00053 -0.00171
Ge2 -0.00052 0.00069 -0.00030
Ge3 0.00031 0.00001 0.00121
Se1 0.00011 -0.00064 0.00030
Se2 -0.00024 0.00011 0.00025

F19 moved by -0.01500 0.00001 0.00000; energy -53987.592084
C1 0.00013 0.00012 0.00040
C2 0.00014 -0.00032 0.00020
C3 0.00051 -0.00003 0.00018
C4 -0.00125 0.00071 -0.00152
C5 0.00032 0.00012 -0.00013
C6 -0.00068 -0.00008 -0.00019
C7 0.00057 0.00007 0.00009
C8 -0.00006 0.00108 0.00026
C9 -0.00044 -0.00012 -0.00011
C10 0.00160 0.00136 -0.00310
N1 -0.00020 0.00001 -0.00007
N2 0.00392 -0.00012 0.00677
N3 0.00005 0.00019 -0.00011
N4 0.00019 -0.00055 0.00015
N5 -0.00152 -0.00047 0.00089
N6 -0.00016 0.00000 0.00012
N7 -0.00029 -0.00008 0.00005
N8 0.00021 0.00010 -0.00021
N9 -0.00004 0.00118 -0.00024
N10 0.00059 -0.00110 -0.00006
N11 0.00157 0.00052 -0.00072
N12 -0.00072 -0.00040 -0.00025
N13 -0.00008 0.00065 -0.00019
N14 -0.00003 0.00039 0.00009
N15 -0.00010 -0.00099 -0.00035
N16 0.00037 0.00005 0.00013
N17 0.00008 -0.00037 0.00020
N18 -0.00016 0.00003 -0.00016
N19 0.00004 -0.00084 -0.00007
N20 -0.00026 -0.00007 0.00214
F1 0.00190 0.00215 -0.00069
F2 -0.00014 -0.00004 0.00057
F3 -0.01699 0.01845 0.00592
F4 0.00009 -0.00009 0.00011
F5 -0.00005 -0.00012 0.00003
F6 0.00031 0.00174 0.00014
F7 -0.00053 -0.00005 0.00009
F8 0.00028 0.00035 0.00045
F9 -0.00373 -0.00210 -0.00677
F10 -0.00049 -0.00028 -0.00048
F11 -0.00004 0.00004 0.00007
F12 -0.00025 -0.00001 0.00015
F13 -0.00298 0.00533 0.00147
F14 -0.00076 0.00019 -0.00004
F15 -0.02205 -0.00247 0.01757
F16 -0.00009 0.00007 -0.00004
F17 0.00014 0.00172 0.00125
F18 0.00021 -0.00036 -0.00012
F19 0.35658 -0.12303 -0.20251
F20 0.00030 0.00013 0.00030
Si1 -0.00112 -0.01175 -0.00315
Si2 -0.00035 -0.00021 -0.00120
Si3 -0.31603 0.11003 0.17972
S1 -0.00003 0.00008 -0.00012
S2 -0.00013 -0.00013 0.00042
Ge1 0.00131 0.00022 0.00286
Ge2 -0.00002 -0.00019 -0.00023
Ge3 0.00055 -0.00029 -0.00039
Se1 0.00010 -0.00051 0.00027
Se2 -0.00025 0.00012 0.00015

F19 moved by -0.00308 0.01468 0.00002; energy -53987.593509
C1 0.00026 0.00015 0.00038
C2 0.00035 -0.00045 0.00042
C3 0.00067 -0.00003 0.00018
C4 -0.00112 0.00126 -0.00260
C5 0.00017 -0.00028 -0.00006
C6 -0.00047 -0.00013 -0.00009
C7 0.00047 0.00004 0.00019
C8 -0.00046 0.00164 0.00083
C9 -0.00055 -0.00016 -0.00006
C10 0.00002 0.00147 -0.00474
N1 -0.00021 0.00000 -0.00006
N2 -0.00503 -0.00233 0.01963
N3 0.00022 0.00029 -0.00008
N4 0.00045 -0.00040 0.00001
N5 -0.00152 -0.00048 0.00089
N6 -0.00020 0.00009 0.00003
N7 -0.00029 -0.00008 0.00006
N8 0.00026 -0.00009 -0.00009
N9 -0.00003 0.00117 -0.00024
N10 0.00091 0.00081 0.00013
N11 0.00158 0.00052 -0.00072
N12 0.00013 0.00061 0.00029
N13 -0.00008 0.00064 -0.00014
N14 -0.00038 0.00035 0.00025
N15 -0.00011 -0.00098 -0.00035
N16 0.00040 0.00003 0.00003
N17 -0.00013 -0.00049 0.00011
N18 -0.00024 -0.00003 0.00005
N19 0.00004 -0.00084 -0.00013
N20 -0.00054 -0.00058 0.00598
F1 0.00021 0.01007 0.00164
F2 -0.00014 -0.00003 0.00061
F3 -0.02927 0.01306 0.00623
F4 0.00009 -0.00007 0.00010
F5 -0.00006 -0.00009 0.00007
F6 -0.00059 0.00299 0.00074
F7 -0.00043 -0.00040 -0.00001
F8 0.00029 0.00039 0.00049
F9 0.00117 -0.00178 0.00132
F10 -0.00014 0.00024 0.00039
F11 -0.00005 0.00015 0.00012
F12 -0.00025 0.00002 0.00025
F13 -0.00378 0.00505 0.00190
F14 -0.00023 -0.00040 0.00033
F15 0.01055 -0.00729 -0.00412
F16 0.00007 0.00011 0.00023
F17 -0.00051 0.00193 0.00259
F18 0.00015 -0.00035 -0.00014
F19 0.19742 -0.13192 -0.12951
F20 0.00030 0.00016 0.00034
Si1 0.00455 -0.01315 -0.00734
Si2 -0.00037 -0.00032 -0.00131
Si3 -0.17441 0.11958 0.10708
S1 0.00030 -0.00035 -0.00005
S2 -0.00009 -0.00018 0.00050
Ge1 0.00080 0.00195 -0.00177
Ge2 -0.00037 -0.00006 -0.00057
Ge3 0.00050 -0.00040 -0.00055
Se1 0.00014 -0.00079 0.00012
Se2 -0.00037 0.00017 0.00022

F19 moved by 0.00308 -0.01468 -0.00002; energy -53987.593505
C1 -0.00062 0.00012 0.00044
C2 -0.00037 -0.00026 -0.00025
C3 -0.00051 -0.00004 0.00018
C4 0.00040 -0.00042 0.00213
C5 -0.00012 0.00029 0.00011
C6 -0.00017 0.00003 -0.00037
C7 0.00127 0.00026 -0.00038
C8 0.00020 0.00065 0.00082
C9 0.00035 -0.00004 -0.00030
C10 0.00142 -0.00159 0.00784
N1 -0.00019 0.00003 -0.00010
N2 0.00325 0.00061 -0.02201
N3 0.00017 0.00009 -0.00021
N4 -0.00059 0.00031 0.00002
N5 -0.00147 -0.00044 0.00088
N6 -0.00006 -0.00021 -0.00002
N7 -0.00024 -0.00008 0.00000
N8 0.00005 0.00052 -0.00002
N9 -0.00006 0.00121 -0.00023
N10 -0.00105 -0.00125 -0.00046
N11 0.00155 0.00053 -0.00070
N12 0.00000 -0.00027 0.00000
N13 -0.00007 0.00066 -0.00034
N14 0.00029 0.00003 0.00019
N15 -0.00009 -0.00106 -0.00034
N16 -0.00013 -0.00007 -0.00013
N17 -0.00013 -0.00024 0.00027
N18 0.00007 0.00008 -0.00009
N19 0.00002 -0.00084 0.00011
N20 0.00042 0.00094 -0.00771
F1 -0.00002 -0.00917 -0.00180
F2 -0.00005 -0.00017 -0.00006
F3 0.03031 -0.01328 -0.00635
F4 0.00016 0.00002 -0.00029
F5 -0.00001 -0.00020 -0.00034
F6 0.00083 -0.00232 -0.00094
F7 0.00024 -0.00005 -0.00015
F8 0.00018 0.00019 -0.00003
F9 -0.00127 0.00096 -0.00183
F10 0.00088 0.00043 -0.00111
F11 0.00002 -0.00039 -0.00020
F12 -0.00026 -0.00030 -0.00094
F13 0.00404 -0.00460 -0.00174
F14 -0.00001 0.00034 -0.00048
F15 -0.01091 0.00664 0.00429
F16 -0.00019 -0.00045 -0.00006
F17 -0.00016 -0.00170 -0.00332
F18 0.00020 -0.00024 -0.00018
F19 -0.20489 0.13107 0.13478
F20 0.00027 0.00005 -0.00013
Si1 -0.00456 0.01129 0.00764
Si2 -0.00034 0.00008 0.00077
Si3 0.18245 -0.11692 -0.11097
S1 0.00027 0.00000 -0.00094
S2 -0.00046 0.00001 0.00010
Ge1 -0.00041 -0.00119 0.00293
Ge2 -0.00017 0.00056 0.00001
Ge3 0.00036 0.00012 0.00136
Se1 0.00007 -0.00035 0.00045
Se2 -0.00013 0.00006 0.00018

F19 moved by -0.00025 -0.00010 0.01500; energy -53987.593290
C1 0.00095 0.00030 0.00021
C2 0.00071 -0.00040 0.00092
C3 0.00170 -0.00007 0.00018
C4 -0.00281 0.00096 -0.00591
C5 0.00123 0.00111 -0.00022
C6 -0.00122 -0.00087 0.00041
C7 -0.00026 -0.00009 0.00056
C8 0.00184 -0.00045 -0.00171
C9 -0.00138 -0.00018 0.00013
C10 0.00062 0.00543 -0.01821
N1 -0.00023 -0.00002 -0.00004
N2 -0.01428 0.01192 0.03538
N3 0.00015 0.00025 0.00002
N4 -0.00020 -0.00005 -0.00016
N5 -0.00158 -0.00051 0.00091
N6 -0.00034 -0.00013 0.00013
N7 -0.00039 -0.00008 0.00012
N8 0.00040 0.00028 -0.00012
N9 -0.00001 0.00116 -0.00024
N10 0.00016 -0.00006 -0.00058
N11 0.00160 0.00051 -0.00076
N12 -0.00015 -0.00002 0.00036
N13 -0.00006 0.00057 -0.00010
N14 0.00022 0.00010 0.00087
N15 -0.00011 -0.00090 -0.00038
N16 0.00034 0.00008 0.00015
N17 -0.00007 -0.00045 0.00009
N18 -0.00022 0.00001 -0.00019
N19 0.00002 -0.00075 -0.00014
N20 -0.00016 -0.00063 0.01403
F1 0.00092 0.00295 -0.00253
F2 -0.00030 0.00015 0.00162
F3 0.00461 -0.00407 -0.00967
F4 -0.00004 -0.00030 0.00081
F5 -0.00019 0.00002 0.00054
F6 -0.00004 0.00118 -0.00066
F7 -0.00067 0.00015 -0.00020
F8 0.00049 0.00055 0.00126
F9 0.00511 0.00092 0.00526
F10 0.00038 0.00107 0.00073
F11 -0.00013 0.00047 0.00036
F12 -0.00024 0.00044 0.00186
F13 -0.00184 0.00255 -0.00116
F14 -0.00021 -0.00019 0.00090
F15 -0.01334 0.00026 -0.00158
F16 0.00017 0.00045 0.00000
F17 -0.00087 0.00315 0.00081
F18 -0.00095 -0.00070 0.00067
F19 0.21112 -0.08954 -0.19570
F20 0.00036 0.00020 0.00101
Si1 0.00211 -0.01044 0.00315
Si2 -0.00038 -0.00048 -0.00450
Si3 -0.19156 0.07516 0.17754
S1 -0.00096 0.00112 0.00083
S2 0.00021 -0.00030 0.00071
Ge1 -0.00017 0.00022 -0.00479
Ge2 -0.00047 -0.00123 -0.00072
Ge3 0.00102 -0.00086 -0.00287
Se1 -0.00007 -0.00017 0.00046
Se2 -0.00051 0.00029 0.00013

F19 moved by 0.00025 0.00010 -0.01500; energy -53987.593270
C1 -0.00133 -0.00002 0.00060
C2 -0.00074 -0.00032 -0.00075
C3 -0.00158 -0.00001 0.00018
C4 0.00214 -0.00011 0.00552
C5 -0.00118 -0.00109 0.00027
C6 0.00058 0.00076 -0.00087
C7 0.00202 0.00039 -0.00077
C8 -0.00209 0.00271 0.00335
C9 0.00121 -0.00001 -0.00049
C10 0.00082 -0.00567 0.02163
N1 -0.00017 0.00005 -0.00013
N2 0.01296 -0.01433 -0.03856
N3 0.00024 0.00013 -0.00031
N4 0.00004 -0.00003 0.00018
N5 -0.00141 -0.00040 0.00086
N6 0.00009 0.00001 -0.00011
N7 -0.00014 -0.00008 -0.00006
N8 -0.00010 0.00015 0.00001
N9 -0.00008 0.00122 -0.00023
N10 -0.00026 -0.00032 0.00025
N11 0.00153 0.00054 -0.00066
N12 0.00028 0.00037 -0.00007
N13 -0.00009 0.00073 -0.00038
N14 -0.00032 0.00027 -0.00045
N15 -0.00010 -0.00114 -0.00032
N16 -0.00007 -0.00012 -0.00025
N17 -0.00019 -0.00028 0.00030
N18 0.00005 0.00004 0.00014
N19 0.00003 -0.00093 0.00012
N20 0.00003 0.00101 -0.01599
F1 -0.00076 -0.00245 0.00226
F2 0.00010 -0.00035 -0.00108
F3 -0.00480 0.00441 0.00972
F4 0.00029 0.00025 -0.00100
F5 0.00013 -0.00031 -0.00081
F6 0.00030 -0.00052 0.00043
F7 0.00048 -0.00061 0.00006
F8 -0.00002 0.00003 -0.00081
F9 -0.00506 -0.00167 -0.00569
F10 0.00038 -0.00038 -0.00145
F11 0.00011 -0.00072 -0.00044
F12 -0.00027 -0.00072 -0.00255
F13 0.00225 -0.00222 0.00124
F14 -0.00003 0.00013 -0.00105
F15 0.01331 -0.00089 0.00179
F16 -0.00029 -0.00081 0.00018
F17 0.00019 -0.00286 -0.00158
F18 0.00129 0.00011 -0.00099
F19 -0.22230 0.09425 0.19922
F20 0.00020 0.00001 -0.00080
Si1 -0.00219 0.00857 -0.00262
Si2 -0.00033 0.00024 0.00396
Si3 0.20352 -0.07748 -0.17928
S1 0.00151 -0.00145 -0.00179
S2 -0.00077 0.00012 -0.00013
Ge1 0.00054 0.00053 0.00595
Ge2 -0.00006 0.00175 0.00012
Ge3 -0.00015 0.00058 0.00369
Se1 0.00028 -0.00097 0.00011
Se2 0.00001 -0.00007 0.00027

F20 moved by 0.01500 -0.00001 0.00000; energy -53987.593059
C1 0.00066 0.00013 0.00084
C2 -0.00014 0.00019 -0.00023
C3 0.00003 -0.00014 -0.00001
C4 -0.00073 0.00035 -0.00001
C5 0.00004 -0.00009 0.00003
C6 -0.00038 0.00018 -0.00020
C7 0.00030 0.00016 -0.00010
C8 -0.00003 0.00129 0.00078
C9 0.00012 -0.00031 -0.00024
C10 0.00071 -0.00014 0.00172
N1 -0.00007 0.00022 -0.00013
N2 -0.00088 -0.00088 -0.00121
N3 0.00025 0.00018 -0.00020
N4 -0.00006 -0.00005 0.00002
N5 0.00056 -0.00111 0.00152
N6 -0.00012 -0.00007 0.00000
N7 -0.00029 -0.00004 -0.00001
N8 0.00014 0.00023 -0.00005
N9 -0.00006 0.00106 -0.00048
N10 -0.00005 -0.00020 -0.00017
N11 0.00178 0.00116 -0.00107
N12 0.00007 0.00017 0.00014
N13 0.00034 0.00054 -0.00018
N14 -0.00006 0.00019 0.00021
N15 0.00010 -0.00087 -0.00044
N16 0.00013 -0.00003 -0.00005
N17 -0.00020 -0.00042 0.00029
N18 -0.00008 0.00002 -0.00002
N19 -0.00031 -0.00074 0.00000
N20 -0.00006 0.00023 -0.00100
F1 0.00004 0.00025 -0.00001
F2 0.00775 -0.02083 -0.00446
F3 0.00007 0.00006 0.00006
F4 -0.00906 0.00679 -0.00331
F5 0.00028 -0.00014 0.00010
F6 0.00013 0.00033 -0.00004
F7 -0.00018 -0.00017 -0.00005
F8 0.01929 -0.01614 0.01900
F9 -0.00002 -0.00041 -0.00008
F10 0.00035 0.00034 -0.00029
F11 -0.00087 0.00018 -0.00010
F12 0.00020 0.00246 0.00246
F13 0.00023 0.00016 0.00014
F14 -0.00011 -0.00005 0.00000
F15 -0.00007 -0.00034 0.00008
F16 -0.00025 0.00017 0.00028
F17 -0.00032 0.00007 -0.00031
F18 0.00007 -0.00037 -0.00008
F19 -0.00010 -0.00002 0.00017
F20 -0.23099 0.24743 -0.08568
Si1 -0.00004 -0.00084 -0.00012
Si2 0.21048 -0.21917 0.07373
Si3 0.00066 0.00104 0.00027
S1 0.00028 -0.00018 -0.00050
S2 -0.00047 -0.00004 0.00035
Ge1 0.00020 0.00045 0.00031
Ge2 0.00063 -0.00105 -0.00120
Ge3 0.00032 -0.00078 -0.00126
Se1 0.00017 -0.00070 0.00039
Se2 -0.00033 0.00027 0.00037

F20 moved by -0.01500 0.00001 0.00000; energy -53987.593076
C1 -0.00104 0.00015 -0.00002
C2 0.00011 -0.00091 0.00040
C3 0.00009 0.00006 0.00037
C4 0.00003 0.00049 -0.00042
C5 0.00000 0.00010 0.00003
C6 -0.00026 -0.00029 -0.00026
C7 0.00144 0.00013 -0.00009
C8 -0.00023 0.00098 0.00088
C9 -0.00030 0.00012 -0.00012
C10 0.00072 -0.00005 0.00157
N1 -0.00033 -0.00019 -0.00003
N2 -0.00090 -0.00095 -0.00120
N3 0.00014 0.00020 -0.00009
N4 -0.00009 -0.00003 0.00001
N5 -0.00360 0.00022 0.00020
N6 -0.00013 -0.00005 0.00001
N7 -0.00023 -0.00012 0.00007
N8 0.00016 0.00021 -0.00006
N9 -0.00003 0.00132 0.00001
N10 -0.00006 -0.00020 -0.00016
N11 0.00138 -0.00010 -0.00036
N12 0.00006 0.00017 0.00014
N13 -0.00049 0.00078 -0.00029
N14 -0.00004 0.00018 0.00023
N15 -0.00030 -0.00117 -0.00026
N16 0.00013 -0.00002 -0.00005
N17 -0.00006 -0.00031 0.00010
N18 -0.00008 0.00003 -0.00002
N19 0.00037 -0.00095 -0.00002
N20 -0.00005 0.00013 -0.00083
F1 0.00009 0.00026 -0.00020
F2 -0.00794 0.02021 0.00487
F3 0.00006 0.00007 -0.00010
F4 0.00921 -0.00651 0.00300
F5 -0.00035 -0.00016 -0.00038
F6 0.00013 0.00030 -0.00018
F7 -0.00001 -0.00029 -0.00012
F8 -0.01833 0.01627 -0.01792
F9 -0.00004 -0.00038 -0.00037
F10 0.00041 0.00035 -0.00044
F11 0.00084 -0.00043 -0.00001
F12 -0.00069 -0.00276 -0.00315
F13 0.00021 0.00015 -0.00002
F14 -0.00013 -0.00001 -0.00015
F15 -0.00004 -0.00030 -0.00007
F16 0.00013 -0.00052 -0.00011
F17 -0.00035 0.00013 -0.00050
F18 0.00029 -0.00022 -0.00024
F19 -0.00007 -0.00004 0.00002
F20 0.22645 -0.23385 0.08125
Si1 -0.00005 -0.00086 0.00055
Si2 -0.20647 0.20612 -0.06993
Si3 0.00064 0.00103 0.00089
S1 0.00029 -0.00017 -0.00049
S2 -0.00008 -0.00015 0.00024
Ge1 0.00017 0.00030 0.00085
Ge2 -0.00115 0.00156 0.00064
Ge3 0.00053 0.00050 0.00209
Se1 0.00004 -0.00044 0.00017
Se2 -0.00016 -0.00005 0.00003

F20 moved by -0.00308 0.01468 0.00002; energy -53987.591415
C1 -0.00213 0.00020 0.00020
C2 -0.00008 -0.00054 -0.00007
C3 0.00098 0.00042 0.00047
C4 -0.00027 0.00078 -0.00120
C5 0.00030 0.00065 0.00005
C6 -0.00047 -0.00052 -0.00010
C7 0.00185 -0.00003 0.00041
C8 -0.00045 0.00042 0.00093
C9 -0.00028 0.00127 0.00068
C10 0.00087 0.00006 0.00042
N1 -0.00016 -0.00031 -0.00001
N2 -0.00086 -0.00098 -0.00022
N3 -0.00010 0.00009 -0.00020
N4 -0.00013 -0.00002 0.00001
N5 -0.00207 0.00048 -0.00049
N6 -0.00013 -0.00002 0.00003
N7 -0.00021 -0.00044 0.00007
N8 0.00014 0.00017 -0.00007
N9 -0.00012 0.00195 0.00011
N10 -0.00006 -0.00020 -0.00014
N11 0.00232 -0.00031 0.00006
N12 0.00007 0.00018 0.00013
N13 -0.00034 0.00106 -0.00038
N14 0.00000 0.00017 0.00024
N15 -0.00016 -0.00176 -0.00026
N16 0.00014 -0.00002 -0.00006
N17 0.00011 -0.00023 0.00021
N18 -0.00009 0.00003 -0.00001
N19 0.00016 -0.00123 0.00029
N20 0.00012 -0.00007 0.00010
F1 0.00008 0.00026 -0.00014
F2 -0.01951 0.01577 0.00575
F3 0.00011 0.00005 0.00006
F4 -0.00592 0.02317 -0.01347
F5 0.00003 -0.00055 0.00043
F6 0.00013 0.00031 -0.00013
F7 -0.00011 -0.00035 0.00008
F8 -0.00754 -0.00253 -0.00540
F9 -0.00004 -0.00035 -0.00025
F10 0.00036 0.00043 -0.00033
F11 0.00024 -0.00113 0.00032
F12 0.00158 0.00188 0.00427
F13 0.00022 0.00016 0.00003
F14 -0.00015 0.00009 -0.00015
F15 0.00003 -0.00019 0.00002
F16 0.00017 -0.00079 0.00009
F17 -0.00033 0.00012 -0.00042
F18 0.00046 0.00004 -0.00035
F19 -0.00011 0.00002 0.00017
F20 0.27057 -0.39697 0.11572
Si1 -0.00005 -0.00087 0.00031
Si2 -0.23869 0.35939 -0.10518
Si3 0.00047 0.00080 0.00017
S1 0.00022 0.00004 -0.00037
S2 -0.00067 -0.00139 0.00025
Ge1 0.00024 0.00008 0.00066
Ge2 -0.00073 0.00196 -0.00094
Ge3 0.00030 -0.00056 -0.00328
Se1 0.00008 -0.00009 0.00035
Se2 -0.00032 -0.00001 0.00050

F20 moved by 0.00308 -0.01468 -0.00002; energy -53987.591253
C1 0.00173 0.00008 0.00062
C2 0.00006 -0.00018 0.00025
C3 -0.00084 -0.00047 -0.00009
C4 -0.00042 0.00007 0.00075
C5 -0.00026 -0.00063 0.00001
C6 -0.00017 0.00041 -0.00036
C7 -0.00009 0.00032 -0.00060
C8 0.00019 0.00185 0.00072
C9 0.00009 -0.00143 -0.00102
C10 0.00057 -0.00025 0.00285
N1 -0.00023 0.00034 -0.00016
N2 -0.00092 -0.00085 -0.00218
N3 0.00050 0.00030 -0.00009
N4 -0.00002 -0.00006 0.00002
N5 -0.00093 -0.00140 0.00224
N6 -0.00013 -0.00010 -0.00001
N7 -0.00032 0.00028 0.00000
N8 0.00016 0.00027 -0.00004
N9 0.00002 0.00044 -0.00056
N10 -0.00005 -0.00020 -0.00018
N11 0.00079 0.00135 -0.00147
N12 0.00006 0.00017 0.00016
N13 0.00019 0.00024 -0.00011
N14 -0.00010 0.00020 0.00020
N15 -0.00004 -0.00027 -0.00044
N16 0.00013 -0.00003 -0.00005
N17 -0.00038 -0.00050 0.00017
N18 -0.00008 0.00002 -0.00003
N19 -0.00010 -0.00045 -0.00030
N20 -0.00022 0.00042 -0.00190
F1 0.00006 0.00024 -0.00006
F2 0.01988 -0.01631 -0.00538
F3 0.00002 0.00008 -0.00008
F4 0.00631 -0.02389 0.01378
F5 -0.00009 0.00026 -0.00070
F6 0.00013 0.00033 -0.00009
F7 -0.00008 -0.00012 -0.00024
F8 0.00784 0.00336 0.00575
F9 -0.00003 -0.00043 -0.00020
F10 0.00039 0.00026 -0.00040
F11 -0.00027 0.00086 -0.00044
F12 -0.00211 -0.00216 -0.00497
F13 0.00022 0.00015 0.00008
F14 -0.00008 -0.00015 -0.00001
F15 -0.00015 -0.00044 -0.00001
F16 -0.00029 0.00043 0.00007
F17 -0.00033 0.00008 -0.00039
F18 -0.00011 -0.00063 0.00003
F19 -0.00007 -0.00007 0.00002
F20 -0.29444 0.42500 -0.12733
Si1 -0.00004 -0.00084 0.00012
Si2 0.26194 -0.38672 0.11624
Si3 0.00083 0.00127 0.00097
S1 0.00034 -0.00039 -0.00062
S2 0.00012 0.00121 0.00034
Ge1 0.00013 0.00067 0.00049
Ge2 0.00021 -0.00141 0.00039
Ge3 0.00055 0.00026 0.00407
Se1 0.00013 -0.00105 0.00022
Se2 -0.00018 0.00024 -0.00010

F20 moved by -0.00025 -0.00010 0.01500; energy -53987.594156
C1 -0.00075 -0.00053 0.00116
C2 0.00017 0.00036 -0.00017
C3 0.00016 0.00032 0.00012
C4 -0.00063 0.00053 -0.00077
C5 0.00009 0.00054 0.00012
C6 -0.00047 -0.00039 0.00000
C7 0.00156 -0.00010 -0.00002
C8 0.00060 0.00100 -0.00005
C9 0.00000 0.00055 0.00004
C10 0.00101 0.00003 -0.00084
N1 -0.00035 -0.00005 -0.00009
N2 -0.00070 -0.00077 0.00114
N3 0.00033 0.00020 -0.00020
N4 -0.00004 -0.00006 0.00001
N5 -0.00065 -0.00104 0.00252
N6 -0.00016 -0.00006 0.00000
N7 -0.00008 0.00016 0.00003
N8 0.00015 0.00019 -0.00003
N9 -0.00004 0.00078 0.00081
N10 -0.00005 -0.00017 -0.00015
N11 0.00077 0.00074 -0.00166
N12 0.00007 0.00015 0.00011
N13 0.00008 0.00082 -0.00012
N14 -0.00006 0.00021 0.00018
N15 -0.00009 -0.00036 -0.00064
N16 0.00013 -0.00003 -0.00006
N17 -0.00025 -0.00038 0.00025
N18 -0.00006 0.00003 -0.00002
N19 0.00003 -0.00091 -0.00013
N20 -0.00047 0.00037 0.00036
F1 -0.00012 0.00022 0.00066
F2 -0.01383 0.01662 -0.00545
F3 0.00022 -0.00006 0.00090
F4 0.00446 -0.01821 -0.00318
F5 -0.00012 0.00020 0.00023
F6 0.00011 0.00043 0.00046
F7 -0.00016 0.00030 0.00081
F8 0.02157 -0.01125 0.00245
F9 0.00003 -0.00050 0.00097
F10 0.00016 0.00029 0.00022
F11 0.00127 0.00159 0.00347
F12 0.00130 0.00321 0.00182
F13 0.00032 0.00022 0.00069
F14 -0.00016 -0.00017 0.00041
F15 0.00001 -0.00021 0.00072
F16 0.00032 0.00008 0.00071
F17 -0.00016 -0.00012 0.00044
F18 -0.00030 -0.00055 0.00022
F19 -0.00029 0.00016 0.00099
F20 -0.08090 0.10504 -0.08401
Si1 -0.00001 -0.00082 -0.00253
Si2 0.06759 -0.09516 0.08608
Si3 0.00035 0.00053 -0.00317
S1 -0.00002 -0.00005 -0.00023
S2 -0.00008 0.00016 0.00075
Ge1 0.00040 0.00089 -0.00153
Ge2 -0.00238 -0.00284 -0.00368
Ge3 0.00038 -0.00187 -0.00155
Se1 0.00005 -0.00057 0.00009
Se2 -0.00024 0.00035 0.00032

F20 moved by 0.00025 0.00010 -0.01500; energy -53987.594142
C1 0.00038 0.00082 -0.00034
C2 -0.00020 -0.00108 0.00034
C3 -0.00003 -0.00039 0.00024
C4 -0.00006 0.00031 0.00034
C5 -0.00005 -0.00052 -0.00007
C6 -0.00017 0.00029 -0.00046
C7 0.00019 0.00039 -0.00018
C8 -0.00086 0.00127 0.00171
C9 -0.00019 -0.00073 -0.00040
C10 0.00042 -0.00022 0.00414
N1 -0.00005 0.00008 -0.00007
N2 -0.00109 -0.00106 -0.00356
N3 0.00007 0.00018 -0.00009
N4 -0.00010 -0.00002 0.00002
N5 -0.00236 0.00015 -0.00077
N6 -0.00010 -0.00006 0.00002
N7 -0.00044 -0.00032 0.00003
N8 0.00015 0.00025 -0.00008
N9 -0.00004 0.00161 -0.00134
N10 -0.00006 -0.00023 -0.00018
N11 0.00236 0.00030 0.00026
N12 0.00006 0.00020 0.00017
N13 -0.00023 0.00049 -0.00036
N14 -0.00003 0.00016 0.00026
N15 -0.00011 -0.00168 -0.00006
N16 0.00013 -0.00002 -0.00004
N17 -0.00001 -0.00034 0.00014
N18 -0.00010 0.00002 -0.00002
N19 0.00003 -0.00077 0.00012
N20 0.00036 -0.00002 -0.00219
F1 0.00026 0.00029 -0.00087
F2 0.01366 -0.01685 0.00606
F3 -0.00010 0.00020 -0.00094
F4 -0.00422 0.01799 0.00285
F5 0.00005 -0.00049 -0.00050
F6 0.00015 0.00020 -0.00068
F7 -0.00002 -0.00076 -0.00098
F8 -0.02070 0.01171 -0.00204
F9 -0.00010 -0.00029 -0.00143
F10 0.00059 0.00039 -0.00094
F11 -0.00128 -0.00182 -0.00350
F12 -0.00183 -0.00354 -0.00251
F13 0.00012 0.00008 -0.00058
F14 -0.00007 0.00012 -0.00056
F15 -0.00013 -0.00043 -0.00071
F16 -0.00044 -0.00043 -0.00054
F17 -0.00050 0.00033 -0.00126
F18 0.00066 -0.00003 -0.00054
F19 0.00012 -0.00022 -0.00081
F20 0.08121 -0.10472 0.08660
Si1 -0.00008 -0.00089 0.00297
Si2 -0.06842 0.09516 -0.08884
Si3 0.00095 0.00154 0.00435
S1 0.00058 -0.00030 -0.00075
S2 -0.00047 -0.00034 -0.00016
Ge1 -0.00003 -0.00015 0.00270
Ge2 0.00183 0.00334 0.00311
Ge3 0.00048 0.00160 0.00237
Se1 0.00016 -0.00057 0.00048
Se2 -0.00026 -0.00013 0.00008

Si1 moved by 0.01500 -0.00001 0.00000; energy -53987.588439
C1 -0.00009 0.00009 0.00049
C2 0.00001 -0.00040 -0.00004
C3 0.00014 -0.00003 0.00017
C4 -0.00057 0.00045 -0.00045
C5 -0.00070 0.00117 0.00100
C6 -0.00154 -0.00149 0.00011
C7 0.00082 0.00014 -0.00006
C8 -0.00005 -0.00005 0.00022
C9 -0.00015 -0.00009 -0.00017
C10 0.00062 0.00017 0.00101
N1 -0.00023 0.00001 -0.00008
N2 -0.00077 -0.00077 -0.00015
N3 0.00014 0.00004 -0.00014
N4 -0.00123 0.00069 -0.00041
N5 -0.00150 -0.00045 0.00089
N6 0.00098 -0.00027 0.00030
N7 -0.00024 -0.00006 0.00001
N8 -0.00053 0.00069 -0.00102
N9 -0.00003 0.00118 -0.00026
N10 0.00035 -0.00177 -0.00083
N11 0.00157 0.00052 -0.00071
N12 -0.00006 0.00148 0.00129
N13 -0.00010 0.00074 -0.00022
N14 0.00053 -0.00046 0.00100
N15 -0.00013 -0.00100 -0.00032
N16 -0.00269 -0.00238 -0.00068
N17 -0.00002 -0.00018 0.00022
N18 0.00274 -0.00021 -0.00091
N19 0.00005 -0.00092 -0.00007
N20 -0.00001 0.00014 -0.00038
F1 0.32933 0.02325 -0.24351
F2 -0.00011 -0.00010 0.00030
F3 -0.00042 0.00023 -0.00014
F4 0.00012 -0.00003 -0.00006
F5 0.00014 -0.00026 0.00014
F6 0.08560 -0.11281 -0.03438
F7 -0.00028 -0.00063 -0.00039
F8 0.00023 0.00029 0.00026
F9 -0.00843 0.00071 -0.00307
F10 -0.00855 -0.00687 0.00766
F11 -0.00016 -0.00030 -0.00001
F12 -0.00018 -0.00017 -0.00020
F13 0.34055 0.16779 0.15518
F14 -0.00064 -0.00200 0.00070
F15 -0.00352 0.00090 0.00073
F16 -0.00010 -0.00024 -0.00003
F17 0.09061 -0.07028 0.11253
F18 0.00051 -0.00010 -0.00011
F19 0.00094 0.00484 0.00230
F20 0.00029 0.00009 0.00013
Si1 -0.84539 -0.00393 0.00445
Si2 -0.00035 -0.00011 -0.00041
Si3 0.00585 -0.00617 -0.00353
S1 -0.00025 -0.00055 -0.00049
S2 -0.00023 -0.00007 0.00031
Ge1 0.01638 0.00890 0.00107
Ge2 0.00006 0.00094 0.00011
Ge3 -0.00032 0.00023 0.00046
Se1 0.00147 -0.00030 -0.00019
Se2 -0.00040 -0.00018 0.00038

Si1 moved by -0.01500 0.00001 0.00000; energy -53987.588424
C1 -0.00029 0.00019 0.00034
C2 -0.00003 -0.00031 0.00020
C3 -0.00001 -0.00004 0.00019
C4 -0.00012 0.00039 0.00003
C5 0.00075 -0.00116 -0.00095
C6 0.00091 0.00141 -0.00059
C7 0.00093 0.00015 -0.00014
C8 -0.00019 0.00234 0.00143
C9 -0.00002 -0.00010 -0.00020
C10 0.00080 -0.00036 0.00231
N1 -0.00018 0.00001 -0.00009
N2 -0.00101 -0.00106 -0.00229
N3 0.00025 0.00034 -0.00014
N4 0.00108 -0.00077 0.00046
N5 -0.00148 -0.00046 0.00088
N6 -0.00126 0.00015 -0.00025
N7 -0.00027 -0.00010 0.00004
N8 0.00087 -0.00025 0.00089
N9 -0.00006 0.00119 -0.00021
N10 -0.00045 0.00139 0.00051
N11 0.00155 0.00053 -0.00070
N12 0.00019 -0.00117 -0.00099
N13 -0.00005 0.00058 -0.00025
N14 -0.00062 0.00083 -0.00056
N15 -0.00007 -0.00103 -0.00037
N16 0.00294 0.00234 0.00058
N17 -0.00024 -0.00055 0.00017
N18 -0.00293 0.00015 0.00082
N19 0.00000 -0.00076 0.00006
N20 -0.00010 0.00022 -0.00146
F1 -0.31146 -0.02084 0.22231
F2 -0.00010 -0.00009 0.00024
F3 0.00056 -0.00007 0.00012
F4 0.00013 -0.00001 -0.00015
F5 -0.00020 -0.00003 -0.00042
F6 -0.08324 0.11343 0.03404
F7 0.00010 0.00016 0.00021
F8 0.00023 0.00029 0.00018
F9 0.00836 -0.00136 0.00253
F10 0.00943 0.00774 -0.00863
F11 0.00015 0.00006 -0.00008
F12 -0.00031 -0.00011 -0.00052
F13 -0.36138 -0.18381 -0.17035
F14 0.00039 0.00198 -0.00087
F15 0.00342 -0.00153 -0.00070
F16 -0.00002 -0.00011 0.00020
F17 -0.09312 0.06957 -0.11208
F18 -0.00016 -0.00048 -0.00022
F19 -0.00105 -0.00490 -0.00211
F20 0.00028 0.00011 0.00006
Si1 0.84859 0.01758 0.03135
Si2 -0.00035 -0.00013 -0.00007
Si3 -0.00464 0.00822 0.00466
S1 0.00080 0.00020 -0.00051
S2 -0.00032 -0.00010 0.00028
Ge1 -0.01614 -0.00844 0.00026
Ge2 -0.00060 -0.00043 -0.00066
Ge3 0.00115 -0.00049 0.00038
Se1 -0.00128 -0.00084 0.00078
Se2 -0.00007 0.00040 0.00000

Si1 moved by -0.00308 0.01468 0.00002; energy -53987.588469
C1 -0.00033 0.00015 0.00037
C2 -0.00001 -0.00054 0.00006
C3 -0.00004 -0.00004 0.00021
C4 -0.00013 0.00039 0.00036
C5 0.00080 -0.00131 -0.00107
C6 -0.00081 -0.00219 -0.00128
C7 0.00089 0.00018 -0.00015
C8 -0.00142 0.00359 0.00303
C9 0.00000 -0.00010 -0.00019
C10 0.00047 -0.00025 0.00418
N1 -0.00027 -0.00002 -0.00004
N2 -0.00014 -0.00435 -0.00567
N3 0.00031 0.00024 -0.00023
N4 0.00060 -0.00032 0.00009
N5 -0.00150 -0.00047 0.00088
N6 0.00095 0.00027 0.00011
N7 -0.00022 -0.00004 0.00002
N8 -0.00111 -0.00015 0.00055
N9 -0.00004 0.00106 -0.00024
N10 0.00142 0.00072 0.00092
N11 0.00157 0.00054 -0.00069
N12 -0.00196 -0.00110 -0.00170
N13 -0.00009 0.00077 -0.00026
N14 -0.00067 0.00041 0.00062
N15 -0.00010 -0.00078 -0.00022
N16 0.00052 -0.00261 -0.00038
N17 -0.00024 -0.00043 0.00021
N18 -0.00310 0.00347 -0.00002
N19 0.00005 -0.00097 -0.00004
N20 0.00011 0.00022 -0.00265
F1 -0.04633 0.04908 0.03197
F2 -0.00011 -0.00004 0.00032
F3 0.00360 -0.00865 0.00211
F4 0.00012 0.00002 -0.00005
F5 -0.00066 0.00093 -0.00103
F6 -0.13534 0.48286 0.13366
F7 -0.00005 -0.00110 0.00008
F8 0.00025 0.00030 0.00030
F9 0.00330 -0.00408 0.00679
F10 -0.00113 0.00625 0.00227
F11 -0.00002 -0.00044 0.00025
F12 -0.00034 0.00015 -0.00046
F13 0.10117 0.11835 0.05960
F14 -0.00217 -0.00186 0.00199
F15 0.00160 -0.00279 -0.00207
F16 0.00009 -0.00091 0.00085
F17 -0.08496 0.17828 -0.19526
F18 -0.00073 -0.00088 -0.00027
F19 0.01016 -0.01089 -0.00939
F20 0.00029 0.00009 0.00013
Si1 0.17027 -0.83138 -0.02549
Si2 -0.00036 -0.00021 -0.00047
Si3 -0.01564 0.02355 0.01201
S1 0.00079 0.00184 0.00042
S2 -0.00035 -0.00009 0.00024
Ge1 0.00090 0.00694 -0.01528
Ge2 -0.00029 0.00221 -0.00144
Ge3 0.00112 -0.00262 0.00064
Se1 -0.00007 -0.00186 0.00053
Se2 -0.00060 0.00063 0.00022

Si1 moved by 0.00308 -0.01468 -0.00002; energy -53987.588713
C1 -0.00004 0.00013 0.00045
C2 -0.00001 -0.00018 0.00012
C3 0.00019 -0.00003 0.00015
C4 -0.00058 0.00046 -0.00083
C5 -0.00078 0.00127 0.00113
C6 0.00016 0.00212 0.00081
C7 0.00084 0.00012 -0.00004
C8 0.00111 -0.00125 -0.00131
C9 -0.00018 -0.00009 -0.00017
C10 0.00097 0.00007 -0.00102
N1 -0.00014 0.00005 -0.00013
N2 -0.00166 0.00253 0.00343
N3 0.00008 0.00015 -0.00005
N4 -0.00075 0.00025 -0.00006
N5 -0.00149 -0.00044 0.00088
N6 -0.00122 -0.00038 -0.00006
N7 -0.00030 -0.00012 0.00004
N8 0.00142 0.00057 -0.00066
N9 -0.00005 0.00131 -0.00023
N10 -0.00150 -0.00112 -0.00121
N11 0.00155 0.00050 -0.00072
N12 0.00208 0.00143 0.00197
N13 -0.00006 0.00054 -0.00022
N14 0.00059 -0.00004 -0.00017
N15 -0.00010 -0.00125 -0.00048
N16 -0.00021 0.00257 0.00028
N17 -0.00002 -0.00030 0.00018
N18 0.00286 -0.00343 -0.00003
N19 0.00001 -0.00071 0.00003
N20 -0.00023 0.00012 0.00093
F1 0.04330 -0.04780 -0.02948
F2 -0.00010 -0.00014 0.00024
F3 -0.00354 0.00879 -0.00211
F4 0.00013 -0.00006 -0.00014
F5 0.00060 -0.00122 0.00076
F6 0.12292 -0.44041 -0.11859
F7 -0.00015 0.00064 -0.00024
F8 0.00022 0.00029 0.00015
F9 -0.00344 0.00325 -0.00734
F10 0.00181 -0.00565 -0.00296
F11 0.00000 0.00020 -0.00033
F12 -0.00016 -0.00043 -0.00022
F13 -0.10189 -0.11570 -0.05964
F14 0.00196 0.00177 -0.00216
F15 -0.00180 0.00209 0.00212
F16 -0.00021 0.00057 -0.00067
F17 0.08804 -0.18124 0.20669
F18 0.00110 0.00029 -0.00007
F19 -0.01063 0.01109 0.00989
F20 0.00028 0.00011 0.00007
Si1 -0.15693 0.78775 -0.00430
Si2 -0.00034 -0.00004 -0.00008
Si3 0.01732 -0.02154 -0.01120
S1 -0.00020 -0.00226 -0.00147
S2 -0.00021 -0.00008 0.00035
Ge1 -0.00048 -0.00600 0.01651
Ge2 -0.00025 -0.00171 0.00085
Ge3 -0.00027 0.00233 0.00014
Se1 0.00028 0.00069 0.00002
Se2 0.00010 -0.00041 0.00018

Si1 moved by -0.00025 -0.00010 0.01500; energy -53987.588381
C1 -0.00124 -0.00100 0.00221
C2 -0.00083 0.00026 -0.00268
C3 -0.00192 0.00010 -0.00022
C4 0.00161 -0.00085 0.00509
C5 -0.00114 0.00205 0.00131
C6 0.00258 -0.00075 -0.00108
C7 0.00301 0.00019 -0.00061
C8 0.00050 -0.00439 -0.00022
C9 0.00144 0.00005 -0.00076
C10 -0.00073 -0.00126 0.01423
N1 -0.00007 0.00017 -0.00028
N2 -0.00068 -0.00114 -0.00984
N3 -0.00001 0.00031 0.00006
N4 0.00010 -0.00022 -0.00013
N5 -0.00122 -0.00032 0.00081
N6 -0.00164 0.00129 0.00042
N7 -0.00005 -0.00011 -0.00019
N8 0.00164 -0.00105 -0.00030
N9 -0.00017 0.00143 -0.00030
N10 0.00016 -0.00057 0.00096
N11 0.00142 0.00059 -0.00061
N12 0.00017 -0.00022 -0.00120
N13 -0.00013 0.00048 -0.00005
N14 -0.00008 0.00073 0.00118
N15 0.00000 -0.00146 -0.00022
N16 -0.00003 -0.00064 -0.00216
N17 0.00017 -0.00054 0.00001
N18 -0.00131 0.00019 0.00288
N19 0.00007 -0.00073 -0.00023
N20 -0.00075 0.00162 -0.00997
F1 -0.23167 -0.01812 0.25885
F2 0.00054 -0.00087 -0.00383
F3 0.00139 -0.00200 0.00438
F4 0.00068 0.00080 -0.00320
F5 -0.00004 -0.00053 -0.00285
F6 -0.03544 0.12341 0.09395
F7 0.00087 -0.00038 -0.00306
F8 -0.00059 -0.00018 -0.00314
F9 -0.00232 0.00150 0.01345
F10 0.01182 0.00813 -0.00107
F11 0.00008 0.00003 -0.00260
F12 -0.00044 -0.00182 -0.00671
F13 0.15394 0.08885 0.14004
F14 0.00093 0.00247 0.00079
F15 -0.00059 -0.00547 0.00130
F16 -0.00046 0.00140 -0.00209
F17 0.11667 -0.19331 0.35402
F18 0.00057 0.00077 -0.00034
F19 0.00316 -0.00698 0.00298
F20 -0.00005 0.00013 -0.00265
Si1 -0.01161 0.00199 -0.85596
Si2 -0.00023 0.00040 0.01321
Si3 -0.00381 0.01501 -0.00539
S1 -0.00058 0.00096 -0.00013
S2 -0.00021 0.00053 0.00020
Ge1 -0.00216 -0.01276 -0.01035
Ge2 -0.00155 -0.00162 0.00864
Ge3 0.00014 0.00202 0.01200
Se1 -0.00020 0.00172 0.00147
Se2 0.00031 -0.00029 -0.00003

Si1 moved by 0.00025 0.00010 -0.01500; energy -53987.588425
C1 0.00086 0.00128 -0.00139
C2 0.00080 -0.00098 0.00285
C3 0.00205 -0.00018 0.00059
C4 -0.00230 0.00169 -0.00551
C5 0.00121 -0.00203 -0.00125
C6 -0.00322 0.00062 0.00060
C7 -0.00126 0.00010 0.00041
C8 -0.00072 0.00663 0.00183
C9 -0.00162 -0.00024 0.00040
C10 0.00215 0.00106 -0.01088
N1 -0.00033 -0.00014 0.00012
N2 -0.00112 -0.00070 0.00734
N3 0.00041 0.00007 -0.00036
N4 -0.00025 0.00016 0.00019
N5 -0.00177 -0.00060 0.00095
N6 0.00139 -0.00147 -0.00035
N7 -0.00047 -0.00005 0.00024
N8 -0.00134 0.00151 0.00018
N9 0.00008 0.00095 -0.00017
N10 -0.00026 0.00018 -0.00126
N11 0.00171 0.00046 -0.00080
N12 -0.00005 0.00054 0.00147
N13 -0.00002 0.00083 -0.00043
N14 0.00000 -0.00039 -0.00076
N15 -0.00020 -0.00058 -0.00047
N16 0.00033 0.00061 0.00205
N17 -0.00044 -0.00020 0.00039
N18 0.00110 -0.00018 -0.00292
N19 -0.00001 -0.00095 0.00022
N20 0.00064 -0.00126 0.00810
F1 0.25001 0.02000 -0.26927
F2 -0.00074 0.00067 0.00437
F3 -0.00126 0.00213 -0.00444
F4 -0.00043 -0.00085 0.00302
F5 -0.00004 0.00024 0.00256
F6 0.03568 -0.12224 -0.09630
F7 -0.00106 -0.00009 0.00289
F8 0.00106 0.00076 0.00360
F9 0.00228 -0.00231 -0.01385
F10 -0.01084 -0.00730 0.00034
F11 -0.00010 -0.00028 0.00251
F12 -0.00007 0.00154 0.00603
F13 -0.15836 -0.09149 -0.13902
F14 -0.00116 -0.00251 -0.00092
F15 0.00047 0.00484 -0.00133
F16 0.00034 -0.00176 0.00226
F17 -0.10604 0.17559 -0.33281
F18 -0.00023 -0.00136 0.00004
F19 -0.00335 0.00696 -0.00285
F20 0.00062 0.00007 0.00286
Si1 -0.01323 0.01524 0.84589
Si2 -0.00048 -0.00064 -0.01375
Si3 0.00514 -0.01292 0.00674
S1 0.00112 -0.00129 -0.00085
S2 -0.00035 -0.00070 0.00038
Ge1 0.00241 0.01339 0.01130
Ge2 0.00102 0.00214 -0.00920
Ge3 0.00073 -0.00231 -0.01115
Se1 0.00039 -0.00283 -0.00090
Se2 -0.00082 0.00052 0.00043

Si2 moved by 0.01500 -0.00001 0.00000; energy -53987.588569
C1 -0.00213 -0.00050 -0.00135
C2 -0.00012 -0.00269 0.00130
C3 0.00076 0.00041 0.00044
C4 0.00155 0.00082 -0.00066
C5 -0.00022 0.00014 -0.00006
C6 0.00008 -0.00084 -0.00036
C7 0.00193 0.00067 -0.00008
C8 0.00029 0.00123 0.00021
C9 -0.00093 0.00031 -0.00007
C10 0.00076 0.00007 0.00152
N1 -0.00071 -0.00095 -0.00014
N2 -0.00091 -0.00096 -0.00117
N3 0.00075 0.00034 0.00025
N4 -0.00006 -0.00003 0.00001
N5 -0.00418 0.00148 0.00105
N6 -0.00019 -0.00007 0.00002
N7 -0.00024 0.00021 0.00033
N8 0.00025 0.00021 -0.00003
N9 0.00038 0.00152 0.00007
N10 -0.00006 -0.00020 -0.00015
N11 0.00557 -0.00319 0.00039
N12 0.00006 0.00017 0.00014
N13 -0.00076 -0.00015 -0.00003
N14 -0.00006 0.00017 0.00022
N15 -0.00062 -0.00143 -0.00012
N16 0.00012 -0.00003 -0.00005
N17 -0.00034 -0.00014 -0.00056
N18 -0.00007 0.00004 -0.00002
N19 0.00175 -0.00048 -0.00020
N20 -0.00028 0.00011 -0.00076
F1 0.00007 0.00026 -0.00012
F2 0.13988 -0.07919 -0.16460
F3 0.00005 0.00007 -0.00004
F4 0.18896 0.17948 -0.11042
F5 -0.00225 0.00101 -0.00168
F6 0.00013 0.00031 -0.00013
F7 0.00037 -0.00013 0.00020
F8 0.29312 0.10672 0.21628
F9 -0.00006 -0.00043 -0.00029
F10 0.00045 0.00029 -0.00045
F11 0.00588 0.00115 0.00186
F12 -0.00277 -0.00542 -0.01351
F13 0.00022 0.00016 0.00004
F14 -0.00016 -0.00006 -0.00019
F15 -0.00008 -0.00035 0.00000
F16 0.00115 -0.00140 -0.00082
F17 -0.00033 0.00012 -0.00043
F18 0.00006 -0.00054 0.00004
F19 -0.00008 -0.00005 0.00007
F20 0.20633 -0.20534 0.06818
Si1 -0.00005 -0.00087 0.00032
Si2 -0.82928 -0.00024 -0.01009
Si3 0.00071 0.00110 0.00067
S1 0.00013 -0.00027 -0.00039
S2 0.00029 0.00118 0.00051
Ge1 0.00026 0.00047 0.00079
Ge2 -0.00717 0.00432 0.00372
Ge3 0.00220 0.00229 0.01142
Se1 -0.00035 -0.00038 -0.00046
Se2 0.00000 -0.00044 -0.00070

Si2 moved by -0.01500 0.00001 0.00000; energy -53987.588611
C1 0.00170 0.00077 0.00219
C2 0.00010 0.00199 -0.00114
C3 -0.00062 -0.00048 -0.00009
C4 -0.00225 0.00003 0.00021
C5 0.00026 -0.00012 0.00012
C6 -0.00073 0.00075 -0.00009
C7 -0.00015 -0.00037 -0.00010
C8 -0.00054 0.00105 0.00143
C9 0.00077 -0.00052 -0.00030
C10 0.00067 -0.00025 0.00174
N1 0.00030 0.00097 -0.00004
N2 -0.00087 -0.00086 -0.00122
N3 -0.00033 0.00005 -0.00053
N4 -0.00009 -0.00005 0.00002
N5 0.00124 -0.00237 0.00066
N6 -0.00007 -0.00005 0.00000
N7 -0.00027 -0.00035 -0.00027
N8 0.00006 0.00023 -0.00008
N9 -0.00048 0.00084 -0.00054
N10 -0.00006 -0.00022 -0.00018
N11 -0.00252 0.00412 -0.00168
N12 0.00007 0.00019 0.00015
N13 0.00062 0.00149 -0.00050
N14 -0.00003 0.00020 0.00021
N15 0.00043 -0.00059 -0.00057
N16 0.00014 -0.00002 -0.00005
N17 0.00006 -0.00060 0.00095
N18 -0.00009 0.00002 -0.00001
N19 -0.00170 -0.00122 0.00021
N20 0.00017 0.00024 -0.00104
F1 0.00006 0.00025 -0.00006
F2 -0.13989 0.07596 0.15870
F3 0.00006 0.00009 0.00001
F4 -0.19182 -0.18977 0.11649
F5 0.00219 -0.00131 0.00144
F6 0.00013 0.00031 -0.00007
F7 -0.00056 -0.00033 -0.00036
F8 -0.27863 -0.09741 -0.19838
F9 -0.00002 -0.00037 -0.00015
F10 0.00030 0.00040 -0.00026
F11 -0.00594 -0.00138 -0.00193
F12 0.00229 0.00529 0.01316
F13 0.00023 0.00016 0.00010
F14 -0.00007 0.00000 0.00004
F15 -0.00005 -0.00030 0.00003
F16 -0.00126 0.00106 0.00100
F17 -0.00034 0.00009 -0.00038
F18 0.00029 -0.00004 -0.00035
F19 -0.00008 -0.00001 0.00012
F20 -0.21062 0.21860 -0.07231
Si1 -0.00004 -0.00084 0.00008
Si2 0.82233 -0.00848 -0.00362
Si3 0.00060 0.00097 0.00045
S1 0.00043 -0.00007 -0.00059
S2 -0.00084 -0.00134 0.00006
Ge1 0.00012 0.00028 0.00034
Ge2 0.00663 -0.00387 -0.00438
Ge3 -0.00131 -0.00263 -0.01080
Se1 0.00055 -0.00076 0.00103
Se2 -0.00050 0.00067 0.00109

Si2 moved by -0.00308 0.01468 0.00002; energy -53987.588248
C1 0.00140 0.00109 -0.00141
C2 -0.00013 -0.00214 0.00150
C3 0.00028 -0.00017 0.00058
C4 0.00013 -0.00011 0.00138
C5 -0.00083 -0.00175 0.00009
C6 0.00021 0.00143 -0.00069
C7 -0.00079 0.00011 -0.00154
C8 0.00079 0.00359 0.00077
C9 -0.00138 -0.00139 -0.00009
C10 0.00040 -0.00004 0.00448
N1 0.00078 0.00091 -0.00019
N2 -0.00103 -0.00101 -0.00348
N3 0.00137 0.00097 0.00034
N4 0.00010 -0.00005 0.00001
N5 -0.00350 -0.00218 0.00271
N6 -0.00005 -0.00024 -0.00006
N7 -0.00141 0.00103 0.00073
N8 0.00013 0.00052 -0.00009
N9 -0.00009 -0.00045 -0.00084
N10 -0.00002 -0.00018 -0.00017
N11 0.00052 0.00172 -0.00143
N12 0.00003 0.00014 0.00017
N13 -0.00008 -0.00190 -0.00027
N14 -0.00021 0.00019 0.00019
N15 0.00007 0.00107 -0.00108
N16 0.00014 -0.00003 -0.00003
N17 -0.00110 -0.00111 -0.00005
N18 -0.00008 0.00002 -0.00006
N19 -0.00005 0.00128 -0.00075
N20 0.00016 -0.00006 -0.00245
F1 0.00010 0.00027 -0.00021
F2 -0.10357 0.13176 0.16335
F3 -0.00003 0.00007 -0.00038
F4 0.13625 0.25147 -0.12021
F5 -0.00017 0.00116 -0.00137
F6 0.00012 0.00035 -0.00021
F7 -0.00012 -0.00111 -0.00156
F8 0.04296 0.07597 0.04653
F9 -0.00004 -0.00049 -0.00047
F10 0.00048 0.00017 -0.00062
F11 -0.00209 -0.00144 -0.00742
F12 -0.00281 0.00225 -0.00609
F13 0.00020 0.00014 -0.00004
F14 0.00000 -0.00035 -0.00002
F15 -0.00025 -0.00070 -0.00016
F16 -0.00135 0.00080 -0.00099
F17 -0.00039 0.00012 -0.00063
F18 -0.00067 -0.00135 0.00043
F19 0.00000 -0.00021 -0.00027
F20 -0.26288 0.38682 -0.11484
Si1 -0.00003 -0.00093 0.00073
Si2 0.19038 -0.85460 0.02705
Si3 0.00104 0.00192 0.00227
S1 0.00052 -0.00085 -0.00092
S2 0.00072 0.00385 0.00017
Ge1 -0.00003 0.00115 0.00103
Ge2 0.00492 0.00422 0.00866
Ge3 0.00133 -0.00033 0.00801
Se1 0.00016 -0.00198 0.00013
Se2 -0.00046 0.00060 -0.00024

Si2 moved by 0.00308 -0.01468 -0.00002; energy -53987.588369
C1 -0.00171 -0.00083 0.00223
C2 0.00011 0.00143 -0.00133
C3 -0.00022 0.00011 -0.00023
C4 -0.00082 0.00093 -0.00176
C5 0.00087 0.00174 -0.00004
C6 -0.00085 -0.00153 0.00022
C7 0.00251 0.00020 0.00132
C8 -0.00106 -0.00131 0.00089
C9 0.00123 0.00120 -0.00030
C10 0.00101 -0.00016 -0.00111
N1 -0.00122 -0.00090 0.00004
N2 -0.00076 -0.00081 0.00100
N3 -0.00096 -0.00058 -0.00065
N4 -0.00025 -0.00003 0.00002
N5 0.00053 0.00124 -0.00094
N6 -0.00021 0.00012 0.00008
N7 0.00093 -0.00118 -0.00068
N8 0.00018 -0.00008 -0.00002
N9 0.00000 0.00281 0.00037
N10 -0.00009 -0.00022 -0.00015
N11 0.00252 -0.00065 0.00006
N12 0.00010 0.00021 0.00012
N13 -0.00006 0.00322 -0.00021
N14 0.00012 0.00018 0.00025
N15 -0.00027 -0.00309 0.00040
N16 0.00013 -0.00002 -0.00007
N17 0.00083 0.00038 0.00044
N18 -0.00008 0.00003 0.00002
N19 0.00010 -0.00297 0.00072
N20 -0.00028 0.00043 0.00056
F1 0.00004 0.00024 0.00000
F2 0.10654 -0.13180 -0.17010
F3 0.00016 0.00006 0.00034
F4 -0.14696 -0.25980 0.12792
F5 0.00010 -0.00146 0.00107
F6 0.00014 0.00028 -0.00001
F7 -0.00007 0.00066 0.00138
F8 -0.04432 -0.07752 -0.04790
F9 -0.00003 -0.00030 0.00000
F10 0.00027 0.00051 -0.00011
F11 0.00205 0.00125 0.00728
F12 0.00230 -0.00260 0.00535
F13 0.00023 0.00017 0.00014
F14 -0.00023 0.00030 -0.00014
F15 0.00012 0.00006 0.00016
F16 0.00123 -0.00112 0.00116
F17 -0.00028 0.00008 -0.00020
F18 0.00103 0.00077 -0.00075
F19 -0.00017 0.00015 0.00045
F20 0.23909 -0.35901 0.10325
Si1 -0.00006 -0.00077 -0.00027
Si2 -0.15704 0.83706 -0.01451
Si3 0.00027 0.00016 -0.00105
S1 0.00005 0.00050 -0.00007
S2 -0.00126 -0.00401 0.00040
Ge1 0.00039 -0.00040 0.00015
Ge2 -0.00544 -0.00382 -0.00920
Ge3 -0.00048 0.00012 -0.00709
Se1 0.00005 0.00083 0.00045
Se2 -0.00003 -0.00038 0.00063

Si2 moved by -0.00025 -0.00010 0.01500; energy -53987.588631
C1 0.00033 0.00316 -0.00341
C2 -0.00118 -0.00437 0.00137
C3 0.00157 -0.00056 0.00110
C4 0.00133 -0.00006 0.00126
C5 -0.00108 -0.00395 -0.00028
C6 0.00080 0.00305 -0.00175
C7 -0.00177 0.00062 -0.00035
C8 -0.00316 0.00362 0.00536
C9 -0.00142 0.00022 0.00059
C10 -0.00050 -0.00049 0.01180
N1 0.00085 0.00129 -0.00016
N2 -0.00176 -0.00169 -0.01103
N3 -0.00132 0.00014 0.00010
N4 -0.00029 0.00005 0.00000
N5 -0.00155 -0.00177 -0.00190
N6 0.00002 0.00000 0.00003
N7 -0.00149 -0.00058 0.00013
N8 0.00016 0.00023 -0.00015
N9 -0.00051 0.00039 -0.00156
N10 -0.00008 -0.00034 -0.00021
N11 0.00249 0.00236 0.00298
N12 0.00006 0.00032 0.00026
N13 -0.00037 0.00059 -0.00048
N14 0.00010 0.00004 0.00044
N15 0.00024 -0.00122 0.00110
N16 0.00012 -0.00001 0.00001
N17 0.00122 0.00004 -0.00038
N18 -0.00016 0.00000 -0.00008
N19 0.00020 -0.00135 0.00074
N20 0.00210 -0.00094 -0.00559
F1 0.00101 0.00044 -0.00384
F2 -0.15880 0.13153 0.34355
F3 -0.00066 0.00069 -0.00431
F4 -0.12025 -0.15897 0.14759
F5 0.00098 -0.00116 -0.00287
F6 0.00022 -0.00024 -0.00288
F7 0.00025 -0.00279 -0.00408
F8 0.21272 0.09215 0.23809
F9 -0.00033 0.00004 -0.00601
F10 0.00145 0.00039 -0.00330
F11 -0.00308 -0.01081 -0.01174
F12 -0.00621 -0.00687 -0.00838
F13 -0.00027 -0.00017 -0.00307
F14 0.00024 0.00031 -0.00219
F15 -0.00025 -0.00066 -0.00340
F16 -0.00144 -0.00255 -0.00299
F17 -0.00119 0.00118 -0.00462
F18 0.00191 0.00026 -0.00175
F19 0.00085 -0.00088 -0.00412
F20 0.06998 -0.09655 0.08866
Si1 -0.00021 -0.00111 0.01369
Si2 -0.00266 0.03372 -0.81760
Si3 0.00182 0.00307 0.01798
S1 0.00200 -0.00133 -0.00220
S2 -0.00126 -0.00102 -0.00182
Ge1 -0.00115 -0.00129 0.01067
Ge2 0.00813 0.01828 0.01601
Ge3 0.00086 0.00801 0.01421
Se1 0.00061 -0.00197 0.00126
Se2 -0.00020 -0.00046 -0.00050

Si2 moved by 0.00025 0.00010 -0.01500; energy -53987.588565
C1 -0.00072 -0.00287 0.00419
C2 0.00114 0.00362 -0.00118
C3 -0.00143 0.00049 -0.00074
C4 -0.00203 0.00091 -0.00175
C5 0.00112 0.00397 0.00035
C6 -0.00143 -0.00317 0.00128
C7 0.00350 -0.00034 0.00017
C8 0.00290 -0.00134 -0.00370
C9 0.00124 -0.00042 -0.00094
C10 0.00193 0.00031 -0.00857
N1 -0.00127 -0.00127 0.00002
N2 -0.00003 -0.00015 0.00867
N3 0.00170 0.00027 -0.00041
N4 0.00014 -0.00013 0.00003
N5 -0.00138 0.00085 0.00367
N6 -0.00027 -0.00012 -0.00002
N7 0.00099 0.00043 -0.00007
N8 0.00014 0.00021 0.00003
N9 0.00043 0.00199 0.00114
N10 -0.00003 -0.00006 -0.00011
N11 0.00054 -0.00135 -0.00438
N12 0.00007 0.00003 0.00002
N13 0.00023 0.00074 0.00001
N14 -0.00019 0.00033 0.00000
N15 -0.00045 -0.00080 -0.00181
N16 0.00015 -0.00003 -0.00011
N17 -0.00148 -0.00077 0.00077
N18 -0.00001 0.00005 0.00004
N19 -0.00015 -0.00036 -0.00076
N20 -0.00219 0.00127 0.00383
F1 -0.00087 0.00006 0.00364
F2 0.17504 -0.14571 -0.36626
F3 0.00079 -0.00056 0.00429
F4 0.11611 0.15274 -0.14797
F5 -0.00105 0.00087 0.00259
F6 0.00004 0.00087 0.00266
F7 -0.00045 0.00229 0.00390
F8 -0.19817 -0.08550 -0.23065
F9 0.00026 -0.00082 0.00555
F10 -0.00069 0.00030 0.00258
F11 0.00298 0.01031 0.01138
F12 0.00588 0.00670 0.00779
F13 0.00070 0.00048 0.00318
F14 -0.00047 -0.00037 0.00204
F15 0.00014 0.00003 0.00341
F16 0.00129 0.00217 0.00315
F17 0.00052 -0.00098 0.00380
F18 -0.00156 -0.00085 0.00142
F19 -0.00103 0.00083 0.00431
F20 -0.06921 0.09654 -0.08629
Si1 0.00012 -0.00060 -0.01325
Si2 -0.02455 -0.01958 0.83153
Si3 -0.00053 -0.00100 -0.01684
S1 -0.00144 0.00098 0.00120
S2 0.00070 0.00085 0.00241
Ge1 0.00152 0.00204 -0.00951
Ge2 -0.00844 -0.01752 -0.01646
Ge3 -0.00005 -0.00834 -0.01346
Se1 -0.00040 0.00083 -0.00069
Se2 -0.00029 0.00069 0.00091

Si3 moved by 0.01500 -0.00001 0.00000; energy -53987.588872
C1 -0.00203 0.00062 -0.00046
C2 -0.00147 -0.00036 0.00055
C3 -0.00258 -0.00014 0.00053
C4 0.00470 0.00042 0.00868
C5 -0.00009 -0.00018 -0.00018
C6 -0.00040 0.00025 -0.00095
C7 0.00214 0.00051 -0.00139
C8 -0.00060 0.00150 0.00104
C9 0.00205 -0.00003 -0.00037
C10 0.00739 0.00180 0.02679
N1 -0.00019 0.00003 -0.00010
N2 0.07182 0.03233 0.08808
N3 -0.00049 0.00001 -0.00047
N4 0.00062 -0.00033 0.00068
N5 -0.00145 -0.00041 0.00087
N6 -0.00036 -0.00009 0.00027
N7 -0.00018 -0.00008 -0.00003
N8 0.00024 -0.00021 -0.00068
N9 -0.00006 0.00120 -0.00021
N10 0.00024 0.00035 0.00161
N11 0.00154 0.00052 -0.00067
N12 -0.00078 -0.00220 -0.00161
N13 -0.00008 0.00083 -0.00048
N14 0.00042 0.00062 -0.00129
N15 -0.00009 -0.00107 -0.00032
N16 0.00062 0.00008 0.00042
N17 0.00086 -0.00018 0.00054
N18 -0.00022 -0.00008 -0.00026
N19 0.00003 -0.00102 0.00021
N20 -0.00461 -0.00109 -0.02978
F1 0.00149 0.00517 0.00003
F2 -0.00005 -0.00020 -0.00022
F3 0.14386 -0.15302 0.10539
F4 0.00018 0.00008 -0.00025
F5 0.00004 -0.00022 -0.00045
F6 -0.00004 0.00207 -0.00012
F7 -0.00284 0.00196 0.00755
F8 0.00010 0.00007 -0.00004
F9 0.00237 -0.00211 -0.00927
F10 -0.00071 -0.00066 -0.00163
F11 0.00034 -0.00028 0.00141
F12 -0.00025 -0.00040 -0.00140
F13 -0.00398 0.00240 0.00029
F14 -0.00087 0.00016 -0.00110
F15 0.24545 0.23450 -0.04949
F16 -0.00183 -0.00016 0.00070
F17 -0.00063 0.00266 0.00110
F18 0.00088 -0.00021 -0.00076
F19 0.31637 -0.10830 -0.18393
F20 0.00029 -0.00008 -0.00020
Si1 0.00526 -0.01660 -0.00425
Si2 -0.00030 0.00028 0.00090
Si3 -0.78715 0.00006 0.04172
S1 -0.00022 0.00021 0.00013
S2 -0.00159 -0.00011 -0.00044
Ge1 0.00111 0.00041 0.00963
Ge2 0.00530 -0.00081 -0.00871
Ge3 0.00021 0.00019 0.00185
Se1 0.00020 -0.00055 0.00035
Se2 0.00007 -0.00007 0.00013

Si3 moved by -0.01500 0.00001 0.00000; energy -53987.588800
C1 0.00163 -0.00033 0.00127
C2 0.00142 -0.00036 -0.00035
C3 0.00268 0.00006 -0.00016
C4 -0.00527 0.00042 -0.00904
C5 0.00014 0.00020 0.00023
C6 -0.00025 -0.00036 0.00049
C7 -0.00037 -0.00021 0.00116
C8 0.00036 0.00077 0.00061
C9 -0.00220 -0.00016 0.00001
C10 -0.00593 -0.00197 -0.02369
N1 -0.00020 0.00000 -0.00007
N2 -0.07253 -0.03461 -0.09107
N3 0.00089 0.00037 0.00017
N4 -0.00080 0.00028 -0.00065
N5 -0.00154 -0.00050 0.00090
N6 0.00010 -0.00003 -0.00025
N7 -0.00035 -0.00008 0.00009
N8 0.00007 0.00066 0.00057
N9 -0.00003 0.00118 -0.00025
N10 -0.00034 -0.00068 -0.00194
N11 0.00159 0.00053 -0.00075
N12 0.00093 0.00253 0.00191
N13 -0.00007 0.00047 0.00000
N14 -0.00049 -0.00029 0.00174
N15 -0.00012 -0.00096 -0.00037
N16 -0.00035 -0.00012 -0.00053
N17 -0.00113 -0.00056 -0.00015
N18 0.00004 0.00012 0.00022
N19 0.00003 -0.00065 -0.00022
N20 0.00443 0.00148 0.02773
F1 -0.00138 -0.00465 -0.00024
F2 -0.00015 0.00001 0.00076
F3 -0.14349 0.14705 -0.10109
F4 0.00007 -0.00012 0.00007
F5 -0.00011 -0.00007 0.00017
F6 0.00028 -0.00144 -0.00010
F7 0.00260 -0.00236 -0.00753
F8 0.00036 0.00051 0.00050
F9 -0.00239 0.00130 0.00873
F10 0.00148 0.00135 0.00091
F11 -0.00036 0.00005 -0.00147
F12 -0.00026 0.00012 0.00071
F13 0.00435 -0.00212 -0.00022
F14 0.00065 -0.00023 0.00094
F15 -0.23719 -0.21894 0.04594
F16 0.00170 -0.00018 -0.00051
F17 -0.00005 -0.00245 -0.00191
F18 -0.00054 -0.00038 0.00044
F19 -0.33690 0.11915 0.20206
F20 0.00028 0.00029 0.00041
Si1 -0.00522 0.01487 0.00472
Si2 -0.00040 -0.00052 -0.00145
Si3 0.79900 -0.01865 -0.05831
S1 0.00078 -0.00055 -0.00113
S2 0.00102 -0.00007 0.00102
Ge1 -0.00077 0.00034 -0.00847
Ge2 -0.00577 0.00127 0.00797
Ge3 0.00065 -0.00048 -0.00102
Se1 0.00001 -0.00058 0.00022
Se2 -0.00056 0.00030 0.00026

Si3 moved by -0.00308 0.01468 0.00002; energy -53987.588791
C1 -0.00124 0.00000 0.00044
C2 -0.00110 0.00006 -0.00109
C3 -0.00132 -0.00003 0.00012
C4 -0.00005 -0.00347 0.00785
C5 -0.00035 0.00076 0.00019
C6 -0.00031 0.00057 -0.00066
C7 0.00202 0.00051 -0.00081
C8 0.00065 0.00022 0.00089
C9 0.00095 0.00012 -0.00056
C10 -0.00500 0.00933 0.01182
N1 -0.00018 0.00004 -0.00013
N2 0.01572 0.07119 0.08363
N3 -0.00074 -0.00051 -0.00013
N4 -0.00187 0.00043 -0.00034
N5 -0.00144 -0.00042 0.00087
N6 -0.00056 -0.00041 -0.00005
N7 -0.00019 -0.00009 -0.00003
N8 -0.00001 0.00205 0.00058
N9 -0.00007 0.00123 -0.00023
N10 -0.00313 0.00081 -0.00021
N11 0.00153 0.00052 -0.00068
N12 0.00190 0.00023 0.00058
N13 -0.00007 0.00064 -0.00058
N14 0.00146 0.00111 0.00022
N15 -0.00008 -0.00112 -0.00036
N16 -0.00088 -0.00009 -0.00040
N17 0.00083 0.00026 0.00069
N18 0.00051 0.00012 -0.00009
N19 0.00002 -0.00074 0.00046
N20 0.00906 -0.00157 -0.02207
F1 0.00381 -0.00814 -0.00459
F2 -0.00004 -0.00026 -0.00031
F3 -0.17216 0.30899 -0.18269
F4 0.00016 -0.00008 -0.00030
F5 0.00005 -0.00032 -0.00049
F6 0.00161 -0.00747 -0.00172
F7 0.00146 0.00157 -0.00156
F8 0.00016 -0.00004 -0.00026
F9 -0.00298 0.00392 -0.01060
F10 0.00054 -0.00063 -0.00299
F11 0.00033 -0.00101 -0.00083
F12 -0.00025 -0.00046 -0.00147
F13 0.00055 -0.00443 -0.00302
F14 -0.00035 0.00152 -0.00144
F15 0.18013 0.27129 -0.04738
F16 -0.00031 -0.00102 -0.00071
F17 0.00009 -0.00234 -0.00444
F18 0.00035 -0.00014 -0.00012
F19 -0.18246 0.11776 0.11590
F20 0.00029 -0.00010 -0.00034
Si1 -0.00827 0.02340 0.01495
Si2 -0.00030 0.00069 0.00151
Si3 0.16190 -0.78097 0.03950
S1 0.00086 0.00034 -0.00331
S2 -0.00066 0.00035 -0.00022
Ge1 0.00007 -0.00523 0.01202
Ge2 -0.00106 0.00054 0.00209
Ge3 0.00031 0.00051 0.00217
Se1 0.00002 0.00006 0.00063
Se2 0.00015 -0.00003 0.00007

Si3 moved by 0.00308 -0.01468 -0.00002; energy -53987.588692
C1 0.00084 0.00028 0.00039
C2 0.00106 -0.00078 0.00125
C3 0.00146 -0.00005 0.00024
C4 -0.00065 0.00423 -0.00823
C5 0.00039 -0.00073 -0.00013
C6 -0.00034 -0.00068 0.00020
C7 -0.00027 -0.00021 0.00060
C8 -0.00089 0.00203 0.00074
C9 -0.00112 -0.00031 0.00019
C10 0.00639 -0.00952 -0.00871
N1 -0.00023 -0.00001 -0.00004
N2 -0.01790 -0.07185 -0.08576
N3 0.00114 0.00089 -0.00016
N4 0.00169 -0.00050 0.00038
N5 -0.00154 -0.00050 0.00089
N6 0.00029 0.00031 0.00012
N7 -0.00032 -0.00006 0.00008
N8 0.00034 -0.00163 -0.00073
N9 -0.00002 0.00113 -0.00024
N10 0.00308 -0.00122 -0.00011
N11 0.00158 0.00052 -0.00073
N12 -0.00180 0.00012 -0.00029
N13 -0.00008 0.00068 0.00010
N14 -0.00152 -0.00076 0.00022
N15 -0.00012 -0.00090 -0.00034
N16 0.00114 0.00004 0.00030
N17 -0.00110 -0.00099 -0.00028
N18 -0.00068 -0.00006 0.00005
N19 0.00004 -0.00095 -0.00047
N20 -0.00905 0.00207 0.02000
F1 -0.00355 0.00859 0.00424
F2 -0.00017 0.00008 0.00086
F3 0.18746 -0.32899 0.20115
F4 0.00009 0.00004 0.00010
F5 -0.00012 0.00003 0.00021
F6 -0.00131 0.00809 0.00146
F7 -0.00165 -0.00207 0.00140
F8 0.00032 0.00062 0.00071
F9 0.00287 -0.00466 0.01010
F10 0.00023 0.00133 0.00227
F11 -0.00035 0.00076 0.00076
F12 -0.00025 0.00018 0.00078
F13 -0.00005 0.00478 0.00313
F14 0.00011 -0.00157 0.00131
F15 -0.16708 -0.26270 0.04424
F16 0.00019 0.00064 0.00089
F17 -0.00075 0.00260 0.00356
F18 -0.00001 -0.00044 -0.00019
F19 0.17559 -0.11847 -0.11057
F20 0.00029 0.00030 0.00053
Si1 0.00796 -0.02519 -0.01426
Si2 -0.00041 -0.00093 -0.00205
Si3 -0.18192 0.79339 -0.05862
S1 -0.00030 -0.00067 0.00231
S2 0.00011 -0.00052 0.00080
Ge1 0.00029 0.00593 -0.01090
Ge2 0.00054 0.00004 -0.00266
Ge3 0.00055 -0.00079 -0.00136
Se1 0.00018 -0.00120 -0.00007
Se2 -0.00064 0.00025 0.00031

Si3 moved by -0.00025 -0.00010 0.01500; energy -53987.589373
C1 -0.00563 -0.00051 0.00158
C2 -0.00403 -0.00002 -0.00391
C3 -0.00757 -0.00007 0.00005
C4 0.01076 -0.00824 0.02793
C5 -0.00440 -0.00439 0.00057
C6 0.00291 0.00302 -0.00350
C7 0.00670 0.00129 -0.00368
C8 -0.00799 0.00741 0.01018
C9 0.00580 0.00045 -0.00158
C10 -0.00402 0.00492 0.12913
N1 -0.00011 0.00017 -0.00028
N2 0.07771 0.09087 0.23519
N3 0.00060 -0.00017 -0.00119
N4 -0.00067 0.00091 0.00095
N5 -0.00111 -0.00021 0.00077
N6 0.00090 0.00094 -0.00055
N7 0.00029 -0.00009 -0.00039
N8 -0.00105 -0.00049 0.00006
N9 -0.00018 0.00128 -0.00019
N10 0.00050 -0.00010 0.00073
N11 0.00138 0.00058 -0.00049
N12 0.00071 0.00098 -0.00035
N13 -0.00012 0.00106 -0.00099
N14 -0.00073 0.00035 -0.00153
N15 -0.00007 -0.00148 -0.00020
N16 0.00014 -0.00016 -0.00038
N17 -0.00062 0.00021 0.00084
N18 0.00006 -0.00003 0.00031
N19 0.00003 -0.00128 0.00072
N20 0.00832 0.00628 -0.07561
F1 -0.00069 -0.00395 0.00444
F2 0.00071 -0.00114 -0.00531
F3 0.10271 -0.17190 0.16700
F4 0.00080 0.00112 -0.00378
F5 0.00061 -0.00078 -0.00300
F6 0.00052 0.00097 0.00091
F7 0.00325 -0.00258 0.00029
F8 -0.00078 -0.00085 -0.00404
F9 -0.00467 -0.00410 -0.02042
F10 -0.00071 -0.00282 -0.00540
F11 0.00038 -0.00320 -0.00158
F12 -0.00030 -0.00254 -0.00962
F13 0.00235 -0.00244 0.00309
F14 -0.00062 0.00042 -0.00456
F15 -0.06149 -0.07285 0.06455
F16 -0.00110 -0.00411 0.00085
F17 0.00059 -0.00268 -0.00096
F18 0.00491 0.00122 -0.00396
F19 -0.19800 0.07518 0.18001
F20 -0.00002 -0.00037 -0.00367
Si1 -0.00419 0.01028 -0.00602
Si2 -0.00024 0.00156 0.01715
Si3 0.07203 0.07543 -0.71793
S1 0.00435 -0.00463 -0.00332
S2 -0.00231 0.00104 -0.00165
Ge1 0.00281 0.00172 0.02798
Ge2 0.00069 0.00864 0.00056
Ge3 -0.00195 0.00279 0.01404
Se1 0.00089 -0.00210 -0.00026
Se2 0.00100 -0.00076 0.00039

Si3 moved by 0.00025 0.00010 -0.01500; energy -53987.589283
C1 0.00522 0.00076 -0.00070
C2 0.00394 -0.00070 0.00409
C3 0.00760 0.00000 0.00030
C4 -0.01133 0.00901 -0.02831
C5 0.00442 0.00435 -0.00052
C6 -0.00354 -0.00308 0.00303
C7 -0.00485 -0.00097 0.00340
C8 0.00766 -0.00507 -0.00847
C9 -0.00591 -0.00064 0.00121
C10 0.00483 -0.00590 -0.12746
N1 -0.00031 -0.00015 0.00013
N2 -0.08833 -0.10242 -0.25723
N3 -0.00020 0.00055 0.00091
N4 0.00051 -0.00099 -0.00090
N5 -0.00186 -0.00070 0.00098
N6 -0.00119 -0.00105 0.00062
N7 -0.00078 -0.00006 0.00043
N8 0.00138 0.00095 -0.00020
N9 0.00009 0.00109 -0.00028
N10 -0.00058 -0.00025 -0.00102
N11 0.00173 0.00047 -0.00091
N12 -0.00059 -0.00066 0.00060
N13 -0.00003 0.00025 0.00052
N14 0.00067 -0.00002 0.00198
N15 -0.00013 -0.00055 -0.00049
N16 0.00012 0.00011 0.00027
N17 0.00036 -0.00095 -0.00045
N18 -0.00022 0.00008 -0.00035
N19 0.00003 -0.00040 -0.00074
N20 -0.00849 -0.00566 0.07389
F1 0.00081 0.00448 -0.00456
F2 -0.00092 0.00095 0.00584
F3 -0.09743 0.16353 -0.16529
F4 -0.00054 -0.00116 0.00357
F5 -0.00068 0.00048 0.00272
F6 -0.00026 -0.00033 -0.00106
F7 -0.00349 0.00214 -0.00046
F8 0.00124 0.00144 0.00447
F9 0.00441 0.00315 0.01948
F10 0.00142 0.00344 0.00464
F11 -0.00041 0.00297 0.00148
F12 -0.00019 0.00226 0.00892
F13 -0.00192 0.00278 -0.00290
F14 0.00036 -0.00046 0.00439
F15 0.05973 0.07032 -0.06274
F16 0.00097 0.00379 -0.00070
F17 -0.00123 0.00285 0.00022
F18 -0.00452 -0.00179 0.00362
F19 0.18702 -0.07095 -0.17694
F20 0.00060 0.00057 0.00386
Si1 0.00409 -0.01199 0.00615
Si2 -0.00046 -0.00181 -0.01763
Si3 -0.05386 -0.05676 0.73410
S1 -0.00374 0.00423 0.00225
S2 0.00179 -0.00118 0.00218
Ge1 -0.00234 -0.00098 -0.02650
Ge2 -0.00120 -0.00818 -0.00108
Ge3 0.00279 -0.00306 -0.01318
Se1 -0.00068 0.00095 0.00081
Se2 -0.00150 0.00097 0.00001

S1 moved by 0.01500 -0.00001 0.00000; energy -53987.593090
C1 -0.00034 0.00002 0.00062
C2 -0.00015 -0.00029 -0.00026
C3 -0.00023 -0.00002 0.00014
C4 -0.00001 0.00018 0.00068
C5 -0.01446 -0.02284 -0.01595
C6 0.00823 0.02146 -0.00048
C7 0.00116 0.00017 -0.00019
C8 0.15801 -0.07552 -0.13500
C9 0.00014 -0.00007 -0.00026
C10 0.00040 -0.00033 0.00418
N1 -0.00028 -0.00003 0.00000
N2 -0.00102 -0.00101 -0.00362
N3 0.00019 0.00019 -0.00014
N4 -0.00007 -0.00005 0.00003
N5 -0.00143 -0.00039 0.00078
N6 -0.00013 -0.00007 0.00001
N7 -0.00012 -0.00002 0.00000
N8 0.00017 0.00023 -0.00006
N9 0.00033 0.00155 0.00043
N10 -0.00006 -0.00011 -0.00026
N11 0.00150 0.00048 -0.00056
N12 0.00002 0.00006 0.00016
N13 -0.00008 0.00064 -0.00024
N14 -0.00006 0.00018 0.00021
N15 0.00031 -0.00127 0.00045
N16 0.00197 0.00019 0.00039
N17 -0.00012 -0.00036 0.00019
N18 0.00046 -0.00071 -0.00057
N19 0.00003 -0.00084 -0.00001
N20 -0.00004 0.00040 -0.00272
F1 0.00013 0.00032 -0.00009
F2 0.00003 -0.00026 -0.00036
F3 0.00067 0.00003 -0.00119
F4 0.00022 0.00008 -0.00049
F5 -0.00027 -0.00026 -0.00029
F6 0.00025 -0.00025 0.00012
F7 0.00006 -0.00028 -0.00055
F8 0.00015 0.00021 -0.00022
F9 0.00002 0.00838 -0.00699
F10 0.00118 0.00279 0.00081
F11 -0.00002 -0.00018 -0.00037
F12 -0.00032 -0.00066 -0.00110
F13 0.00036 0.00019 0.00010
F14 0.02819 0.00733 0.00475
F15 -0.00002 -0.00039 -0.00066
F16 -0.00010 -0.00007 -0.00021
F17 0.00006 0.00015 0.00060
F18 0.04940 0.00757 -0.05806
F19 0.00022 0.00006 -0.00113
F20 0.00028 0.00004 -0.00020
Si1 -0.00057 -0.00046 -0.00066
Si2 -0.00050 0.00009 0.00146
Si3 0.00017 0.00149 0.00466
S1 -0.22541 0.06994 0.20897
S2 -0.00029 -0.00001 0.00023
Ge1 -0.00158 -0.01263 -0.00066
Ge2 -0.00040 0.00020 0.00091
Ge3 -0.00107 0.00047 0.00211
Se1 -0.00192 -0.00757 -0.00116
Se2 -0.00319 0.00188 0.00171

S1 moved by -0.01500 0.00001 0.00000; energy -53987.593063
C1 -0.00004 0.00026 0.00020
C2 0.00013 -0.00042 0.00043
C3 0.00037 -0.00006 0.00023
C4 -0.00068 0.00066 -0.00110
C5 0.01474 0.02269 0.01615
C6 -0.00889 -0.02158 -0.00002
C7 0.00059 0.00012 -0.00001
C8 -0.16221 0.08270 0.14563
C9 -0.00031 -0.00012 -0.00010
C10 0.00102 0.00014 -0.00086
N1 -0.00013 0.00006 -0.00017
N2 -0.00077 -0.00082 0.00118
N3 0.00020 0.00019 -0.00015
N4 -0.00008 -0.00003 0.00000
N5 -0.00155 -0.00052 0.00099
N6 -0.00013 -0.00004 0.00000
N7 -0.00040 -0.00014 0.00006
N8 0.00014 0.00021 -0.00006
N9 -0.00041 0.00082 -0.00088
N10 -0.00006 -0.00030 -0.00006
N11 0.00162 0.00056 -0.00086
N12 0.00011 0.00029 0.00013
N13 -0.00007 0.00067 -0.00024
N14 -0.00003 0.00019 0.00022
N15 -0.00051 -0.00077 -0.00112
N16 -0.00174 -0.00027 -0.00053
N17 -0.00014 -0.00037 0.00020
N18 -0.00059 0.00072 0.00052
N19 0.00002 -0.00085 0.00000
N20 -0.00007 -0.00005 0.00088
F1 0.00000 0.00019 -0.00010
F2 -0.00024 0.00006 0.00090
F3 -0.00055 0.00014 0.00109
F4 0.00003 -0.00012 0.00029
F5 0.00022 -0.00004 0.00000
F6 0.00001 0.00089 -0.00031
F7 -0.00025 -0.00018 0.00038
F8 0.00032 0.00038 0.00066
F9 -0.00009 -0.00903 0.00646
F10 -0.00045 -0.00212 -0.00150
F11 0.00000 -0.00006 0.00028
F12 -0.00018 0.00037 0.00039
F13 0.00008 0.00012 0.00003
F14 -0.02752 -0.00722 -0.00483
F15 -0.00010 -0.00025 0.00066
F16 -0.00002 -0.00028 0.00038
F17 -0.00073 0.00006 -0.00140
F18 -0.05008 -0.00845 0.05967
F19 -0.00040 -0.00012 0.00132
F20 0.00029 0.00016 0.00039
Si1 0.00048 -0.00124 0.00105
Si2 -0.00020 -0.00033 -0.00197
Si3 0.00118 0.00054 -0.00342
S1 0.22967 -0.07535 -0.22074
S2 -0.00026 -0.00016 0.00036
Ge1 0.00208 0.01383 0.00162
Ge2 -0.00014 0.00031 -0.00147
Ge3 0.00189 -0.00074 -0.00124
Se1 0.00215 0.00643 0.00168
Se2 0.00269 -0.00168 -0.00133

S1 moved by -0.00308 0.01468 0.00002; energy -53987.593074
C1 -0.00001 0.00025 0.00023
C2 0.00011 -0.00043 0.00043
C3 0.00037 -0.00005 0.00023
C4 -0.00067 0.00064 -0.00107
C5 -0.00375 0.02739 0.03180
C6 -0.00361 0.01095 0.01234
C7 0.00058 0.00011 0.00000
C8 -0.12273 0.14780 0.15481
C9 -0.00033 -0.00012 -0.00010
C10 0.00104 0.00013 -0.00083
N1 -0.00026 -0.00002 -0.00011
N2 -0.00073 -0.00085 0.00131
N3 0.00020 0.00019 -0.00015
N4 -0.00008 -0.00002 -0.00001
N5 -0.00161 -0.00055 0.00089
N6 -0.00015 -0.00005 0.00000
N7 -0.00040 -0.00004 0.00011
N8 0.00016 0.00021 -0.00006
N9 -0.00009 0.00067 -0.00012
N10 -0.00013 -0.00027 -0.00014
N11 0.00170 0.00058 -0.00071
N12 0.00014 0.00024 0.00012
N13 -0.00007 0.00065 -0.00024
N14 -0.00003 0.00019 0.00024
N15 -0.00062 -0.00007 -0.00097
N16 -0.00021 -0.00023 -0.00011
N17 -0.00014 -0.00037 0.00020
N18 0.00014 0.00082 0.00033
N19 0.00003 -0.00084 -0.00001
N20 -0.00010 -0.00004 0.00089
F1 0.00013 -0.00002 -0.00027
F2 -0.00015 0.00023 0.00084
F3 -0.00008 0.00031 0.00165
F4 0.00010 -0.00001 0.00028
F5 -0.00157 0.00204 -0.00069
F6 0.00025 0.00081 0.00040
F7 -0.00025 -0.00018 0.00036
F8 0.00033 0.00044 0.00058
F9 0.00412 0.00222 -0.01059
F10 0.00367 0.00110 -0.00312
F11 -0.00001 -0.00007 0.00023
F12 -0.00079 0.00090 0.00170
F13 0.00017 -0.00025 -0.00018
F14 -0.00230 -0.00669 -0.00216
F15 -0.00023 -0.00056 0.00049
F16 -0.00002 -0.00026 0.00034
F17 -0.00026 -0.00086 -0.00089
F18 0.01285 -0.01866 -0.01277
F19 -0.00042 -0.00026 0.00161
F20 0.00028 0.00033 0.00029
Si1 -0.00031 0.00109 0.00146
Si2 -0.00042 -0.00086 -0.00176
Si3 0.00114 0.00145 -0.00457
S1 0.11971 -0.20784 -0.19512
S2 -0.00026 -0.00012 0.00027
Ge1 -0.00568 0.03685 0.01940
Ge2 -0.00013 0.00029 -0.00135
Ge3 0.00420 -0.00192 -0.00078
Se1 -0.00438 0.00097 0.00421
Se2 0.00156 0.00267 0.00078

S1 moved by 0.00308 -0.01468 -0.00002; energy -53987.593098
C1 -0.00037 0.00003 0.00059
C2 -0.00014 -0.00029 -0.00026
C3 -0.00024 -0.00002 0.00013
C4 -0.00002 0.00020 0.00064
C5 0.00365 -0.02704 -0.03089
C6 0.00310 -0.01047 -0.01240
C7 0.00117 0.00019 -0.00020
C8 0.11841 -0.14529 -0.14672
C9 0.00014 -0.00007 -0.00026
C10 0.00039 -0.00032 0.00413
N1 -0.00013 0.00005 -0.00006
N2 -0.00106 -0.00097 -0.00374
N3 0.00019 0.00019 -0.00014
N4 -0.00006 -0.00006 0.00004
N5 -0.00139 -0.00036 0.00088
N6 -0.00011 -0.00007 0.00002
N7 -0.00013 -0.00012 -0.00005
N8 0.00014 0.00023 -0.00005
N9 0.00000 0.00172 -0.00033
N10 0.00001 -0.00013 -0.00019
N11 0.00143 0.00046 -0.00070
N12 -0.00001 0.00010 0.00016
N13 -0.00008 0.00065 -0.00024
N14 -0.00006 0.00018 0.00020
N15 0.00042 -0.00198 0.00027
N16 0.00047 0.00018 0.00000
N17 -0.00012 -0.00036 0.00019
N18 -0.00029 -0.00079 -0.00038
N19 0.00003 -0.00084 -0.00001
N20 -0.00001 0.00039 -0.00272
F1 0.00001 0.00051 0.00008
F2 -0.00005 -0.00043 -0.00030
F3 0.00019 -0.00012 -0.00176
F4 0.00015 -0.00003 -0.00047
F5 0.00149 -0.00236 0.00042
F6 0.00001 -0.00026 -0.00065
F7 0.00006 -0.00028 -0.00053
F8 0.00014 0.00014 -0.00013
F9 -0.00420 -0.00315 0.01013
F10 -0.00291 -0.00045 0.00235
F11 -0.00002 -0.00017 -0.00032
F12 0.00028 -0.00118 -0.00238
F13 0.00026 0.00053 0.00030
F14 0.00171 0.00662 0.00196
F15 0.00012 -0.00005 -0.00048
F16 -0.00009 -0.00009 -0.00017
F17 -0.00039 0.00101 0.00011
F18 -0.01208 0.01813 0.01191
F19 0.00022 0.00024 -0.00140
F20 0.00029 -0.00012 -0.00008
Si1 0.00020 -0.00269 -0.00110
Si2 -0.00028 0.00062 0.00123
Si3 0.00020 0.00047 0.00574
S1 -0.11628 0.20460 0.18666
S2 -0.00030 -0.00006 0.00032
Ge1 0.00724 -0.03419 -0.01783
Ge2 -0.00040 0.00022 0.00079
Ge3 -0.00334 0.00172 0.00161
Se1 0.00453 -0.00211 -0.00361
Se2 -0.00207 -0.00242 -0.00034

S1 moved by -0.00025 -0.00010 0.01500; energy -53987.592340
C1 -0.00004 0.00026 0.00020
C2 0.00012 -0.00043 0.00044
C3 0.00037 -0.00005 0.00023
C4 -0.00066 0.00064 -0.00105
C5 -0.00703 0.03962 0.01086
C6 -0.01203 -0.00865 0.00194
C7 0.00059 0.00012 -0.00001
C8 -0.15715 0.12204 0.25585
C9 -0.00032 -0.00012 -0.00010
C10 0.00098 0.00015 -0.00069
N1 -0.00020 0.00005 -0.00014
N2 -0.00087 -0.00070 0.00088
N3 0.00020 0.00019 -0.00015
N4 -0.00008 -0.00004 0.00000
N5 -0.00156 -0.00053 0.00088
N6 -0.00013 -0.00007 -0.00002
N7 -0.00038 -0.00014 0.00013
N8 0.00013 0.00023 -0.00005
N9 0.00033 0.00072 0.00052
N10 -0.00017 -0.00026 -0.00022
N11 0.00166 0.00057 -0.00081
N12 0.00013 0.00021 0.00013
N13 -0.00007 0.00066 -0.00025
N14 -0.00003 0.00020 0.00021
N15 0.00021 -0.00048 0.00022
N16 0.00022 0.00023 -0.00040
N17 -0.00014 -0.00036 0.00020
N18 -0.00021 0.00040 0.00028
N19 0.00002 -0.00084 0.00000
N20 -0.00004 -0.00005 0.00075
F1 0.00012 0.00006 0.00006
F2 -0.00022 0.00013 0.00091
F3 -0.00049 0.00106 0.00040
F4 0.00005 -0.00008 0.00031
F5 -0.00084 0.00160 -0.00039
F6 0.00028 0.00114 0.00049
F7 -0.00024 -0.00018 0.00038
F8 0.00032 0.00040 0.00066
F9 -0.00658 -0.01778 0.01226
F10 0.00130 -0.00119 -0.00273
F11 0.00000 -0.00008 0.00028
F12 -0.00031 0.00036 0.00066
F13 -0.00008 -0.00008 0.00008
F14 -0.00372 -0.00296 -0.00542
F15 0.00005 0.00021 0.00074
F16 -0.00002 -0.00030 0.00038
F17 -0.00057 -0.00028 -0.00152
F18 -0.04975 -0.00982 0.03242
F19 -0.00046 0.00035 0.00140
F20 0.00028 0.00023 0.00037
Si1 -0.00002 0.00010 0.00061
Si2 -0.00025 -0.00054 -0.00198
Si3 0.00126 -0.00168 -0.00227
S1 0.22600 -0.15446 -0.32470
S2 -0.00026 -0.00015 0.00032
Ge1 0.00610 0.02552 0.01795
Ge2 -0.00014 0.00034 -0.00148
Ge3 0.00237 -0.00129 -0.00131
Se1 0.00000 0.00485 0.00389
Se2 0.00204 0.00097 -0.00257

S1 moved by 0.00025 0.00010 -0.01500; energy -53987.592418
C1 -0.00034 0.00001 0.00062
C2 -0.00014 -0.00029 -0.00027
C3 -0.00022 -0.00002 0.00013
C4 -0.00003 0.00020 0.00062
C5 0.00663 -0.03891 -0.01086
C6 0.01126 0.00842 -0.00245
C7 0.00115 0.00017 -0.00018
C8 0.14372 -0.11110 -0.24197
C9 0.00013 -0.00007 -0.00026
C10 0.00045 -0.00034 0.00399
N1 -0.00020 -0.00002 -0.00002
N2 -0.00090 -0.00113 -0.00329
N3 0.00019 0.00020 -0.00013
N4 -0.00007 -0.00004 0.00003
N5 -0.00143 -0.00039 0.00090
N6 -0.00012 -0.00005 0.00003
N7 -0.00014 -0.00002 -0.00007
N8 0.00017 0.00021 -0.00006
N9 -0.00040 0.00164 -0.00097
N10 0.00006 -0.00014 -0.00010
N11 0.00148 0.00048 -0.00061
N12 0.00000 0.00014 0.00016
N13 -0.00008 0.00064 -0.00023
N14 -0.00006 0.00017 0.00023
N15 -0.00040 -0.00154 -0.00089
N16 0.00006 -0.00028 0.00030
N17 -0.00012 -0.00037 0.00019
N18 0.00005 -0.00036 -0.00032
N19 0.00003 -0.00084 -0.00001
N20 -0.00007 0.00041 -0.00257
F1 0.00002 0.00045 -0.00028
F2 0.00002 -0.00033 -0.00037
F3 0.00065 -0.00096 -0.00043
F4 0.00020 0.00004 -0.00050
F5 0.00077 -0.00188 0.00011
F6 -0.00003 -0.00053 -0.00073
F7 0.00005 -0.00028 -0.00055
F8 0.00014 0.00018 -0.00021
F9 0.00662 0.01727 -0.01292
F10 -0.00058 0.00184 0.00203
F11 -0.00002 -0.00017 -0.00036
F12 -0.00019 -0.00063 -0.00135
F13 0.00051 0.00038 0.00002
F14 0.00341 0.00290 0.00531
F15 -0.00017 -0.00086 -0.00073
F16 -0.00010 -0.00005 -0.00022
F17 -0.00010 0.00050 0.00070
F18 0.04853 0.00910 -0.03204
F19 0.00029 -0.00041 -0.00124
F20 0.00029 -0.00002 -0.00016
Si1 -0.00006 -0.00180 -0.00014
Si2 -0.00045 0.00029 0.00146
Si3 -0.00001 0.00382 0.00339
S1 -0.21040 0.14471 0.31129
S2 -0.00029 -0.00003 0.00027
Ge1 -0.00553 -0.02477 -0.01700
Ge2 -0.00040 0.00016 0.00092
Ge3 -0.00152 0.00100 0.00214
Se1 0.00026 -0.00596 -0.00332
Se2 -0.00253 -0.00072 0.00295

S2 moved by 0.01500 -0.00001 0.00000; energy -53987.592050
C1 0.12711 0.05445 -0.08788
C2 0.01206 0.02216 -0.03512
C3 0.03837 -0.00986 0.01890
C4 0.00338 -0.01673 0.03236
C5 0.00003 0.00004 0.00002
C6 -0.00032 -0.00008 -0.00022
C7 0.13956 -0.05673 0.10264
C8 -0.00010 0.00110 0.00079
C9 0.03793 0.01261 -0.01795
C10 0.00335 0.00140 -0.00420
N1 0.00159 -0.00019 -0.00109
N2 -0.00101 -0.00212 0.00414
N3 0.00025 0.00034 -0.00034
N4 0.00007 -0.00006 0.00009
N5 -0.00130 -0.00064 0.00059
N6 -0.00015 -0.00004 0.00001
N7 0.00045 -0.00004 0.00058
N8 0.00017 0.00029 -0.00010
N9 -0.00004 0.00120 -0.00023
N10 -0.00007 -0.00016 -0.00007
N11 0.00137 0.00027 -0.00089
N12 0.00006 0.00013 0.00009
N13 -0.00030 0.00068 -0.00040
N14 -0.00032 0.00015 -0.00006
N15 -0.00011 -0.00103 -0.00036
N16 0.00013 -0.00002 -0.00005
N17 -0.00027 -0.00052 0.00039
N18 -0.00008 0.00002 -0.00002
N19 0.00054 -0.00094 -0.00001
N20 0.00176 -0.00068 0.00455
F1 0.00007 0.00028 -0.00013
F2 -0.00023 -0.00011 0.00048
F3 0.00034 0.00001 0.00034
F4 0.00061 0.00035 0.00041
F5 -0.00005 -0.00014 -0.00013
F6 0.00012 0.00031 -0.00011
F7 0.00154 0.00028 -0.00237
F8 0.00021 0.00007 0.00060
F9 -0.00002 -0.00038 -0.00016
F10 0.00038 0.00035 -0.00034
F11 0.00195 0.00104 0.00015
F12 -0.00021 -0.00005 -0.00035
F13 0.00020 0.00017 0.00002
F14 -0.00012 -0.00003 -0.00006
F15 0.00046 0.00002 0.00017
F16 -0.00061 0.00095 -0.00113
F17 -0.00034 0.00012 -0.00040
F18 0.00016 -0.00030 -0.00015
F19 -0.00024 0.00013 0.00060
F20 0.00008 -0.00034 0.00028
Si1 0.00000 -0.00092 0.00027
Si2 0.00023 0.00102 -0.00120
Si3 -0.00067 0.00036 -0.00155
S1 0.00026 -0.00015 -0.00048
S2 -0.36439 -0.00272 -0.01666
Ge1 0.00017 0.00036 0.00049
Ge2 -0.00444 -0.00499 0.00431
Ge3 0.00050 -0.00018 0.00041
Se1 0.00009 -0.00055 0.00029
Se2 -0.00014 0.00009 0.00022

S2 moved by -0.01500 0.00001 0.00000; energy -53987.592062
C1 -0.13566 -0.05936 0.09653
C2 -0.01168 -0.02267 0.03500
C3 -0.03812 0.00948 -0.01803
C4 -0.00462 0.01758 -0.03283
C5 0.00004 -0.00002 0.00004
C6 -0.00033 -0.00003 -0.00023
C7 -0.12879 0.05267 -0.09447
C8 -0.00015 0.00117 0.00086
C9 -0.03834 -0.01312 0.01814
C10 -0.00189 -0.00152 0.00736
N1 -0.00194 0.00020 0.00085
N2 -0.00077 0.00025 -0.00642
N3 0.00015 0.00004 0.00004
N4 -0.00022 -0.00001 -0.00006
N5 -0.00169 -0.00028 0.00117
N6 -0.00010 -0.00007 0.00000
N7 -0.00094 -0.00009 -0.00056
N8 0.00013 0.00015 -0.00001
N9 -0.00005 0.00118 -0.00023
N10 -0.00004 -0.00024 -0.00025
N11 0.00176 0.00080 -0.00051
N12 0.00007 0.00022 0.00019
N13 0.00015 0.00064 -0.00008
N14 0.00023 0.00021 0.00050
N15 -0.00009 -0.00101 -0.00034
N16 0.00013 -0.00003 -0.00005
N17 0.00000 -0.00021 0.00000
N18 -0.00008 0.00002 -0.00002
N19 -0.00048 -0.00076 -0.00002
N20 -0.00179 0.00106 -0.00636
F1 0.00007 0.00022 -0.00007
F2 0.00003 -0.00008 0.00005
F3 -0.00020 0.00012 -0.00034
F4 -0.00034 -0.00035 -0.00060
F5 -0.00001 -0.00015 -0.00014
F6 0.00013 0.00033 -0.00009
F7 -0.00171 -0.00075 0.00218
F8 0.00025 0.00050 -0.00017
F9 -0.00005 -0.00041 -0.00028
F10 0.00037 0.00033 -0.00037
F11 -0.00199 -0.00127 -0.00024
F12 -0.00030 -0.00024 -0.00033
F13 0.00024 0.00013 0.00010
F14 -0.00012 -0.00003 -0.00009
F15 -0.00056 -0.00065 -0.00015
F16 0.00049 -0.00129 0.00130
F17 -0.00032 0.00008 -0.00040
F18 0.00019 -0.00029 -0.00017
F19 0.00005 -0.00018 -0.00038
F20 0.00048 0.00055 -0.00009
Si1 -0.00009 -0.00079 0.00013
Si2 -0.00091 -0.00124 0.00072
Si3 0.00194 0.00169 0.00261
S1 0.00030 -0.00019 -0.00050
S2 0.36297 0.01237 0.00057
Ge1 0.00020 0.00039 0.00064
Ge2 0.00397 0.00552 -0.00497
Ge3 0.00037 -0.00010 0.00040
Se1 0.00012 -0.00059 0.00028
Se2 -0.00037 0.00013 0.00018

S2 moved by -0.00308 0.01468 0.00002; energy -53987.593565
C1 -0.00645 0.06367 -0.02927
C2 -0.00377 0.00319 -0.03586
C3 -0.03196 0.00208 0.00378
C4 0.00230 0.01483 -0.03446
C5 -0.00010 0.00016 0.00007
C6 -0.00019 -0.00009 -0.00034
C7 -0.03900 0.07616 -0.06779
C8 -0.00039 0.00111 0.00113
C9 0.01698 -0.00645 0.00998
C10 0.00034 -0.00196 0.00106
N1 -0.00080 0.00015 0.00035
N2 -0.00103 -0.00038 -0.00220
N3 0.00013 0.00006 -0.00015
N4 0.00002 -0.00008 0.00002
N5 -0.00256 -0.00007 0.00190
N6 -0.00016 -0.00010 0.00000
N7 0.00039 -0.00006 -0.00010
N8 0.00018 0.00026 -0.00004
N9 -0.00007 0.00127 -0.00018
N10 -0.00004 -0.00019 -0.00018
N11 0.00208 0.00277 0.00051
N12 0.00006 0.00016 0.00016
N13 -0.00003 0.00187 -0.00051
N14 -0.00015 0.00012 0.00012
N15 -0.00009 -0.00109 -0.00037
N16 0.00014 -0.00002 -0.00005
N17 -0.00004 -0.00038 0.00003
N18 -0.00009 0.00002 -0.00002
N19 -0.00038 0.00028 0.00338
N20 -0.00202 -0.00113 -0.00769
F1 0.00011 0.00025 -0.00026
F2 -0.00010 -0.00077 0.00038
F3 -0.00003 0.00011 -0.00039
F4 -0.00001 -0.00077 0.00019
F5 0.00007 -0.00021 0.00001
F6 0.00013 0.00030 -0.00023
F7 0.00108 0.00032 -0.00143
F8 -0.00027 -0.00091 0.00017
F9 -0.00005 -0.00038 -0.00055
F10 0.00042 0.00038 -0.00051
F11 -0.00055 0.00002 0.00067
F12 -0.00036 -0.00034 0.00083
F13 0.00019 0.00012 -0.00008
F14 -0.00010 -0.00001 -0.00020
F15 -0.00012 -0.00047 -0.00019
F16 -0.00010 0.00048 0.00070
F17 -0.00038 0.00015 -0.00061
F18 0.00034 -0.00018 -0.00032
F19 -0.00002 -0.00015 -0.00022
F20 0.00038 -0.00109 0.00031
Si1 -0.00004 -0.00084 0.00082
Si2 0.00077 0.00382 -0.00097
Si3 0.00091 0.00161 0.00214
S1 0.00036 -0.00019 -0.00056
S2 0.06544 -0.15252 0.16082
Ge1 0.00012 0.00030 0.00118
Ge2 -0.00169 -0.00423 -0.00471
Ge3 0.00028 -0.00046 -0.00103
Se1 0.00013 -0.00051 0.00036
Se2 -0.00018 0.00005 0.00035

S2 moved by 0.00308 -0.01468 -0.00002; energy -53987.593568
C1 0.00546 -0.06244 0.02979
C2 0.00385 -0.00363 0.03659
C3 0.03129 -0.00220 -0.00331
C4 -0.00310 -0.01383 0.03489
C5 0.00011 -0.00014 -0.00001
C6 -0.00044 -0.00002 -0.00014
C7 0.04440 -0.07584 0.07010
C8 0.00012 0.00118 0.00053
C9 -0.01626 0.00587 -0.01043
C10 0.00106 0.00175 0.00242
N1 0.00038 -0.00015 -0.00052
N2 -0.00077 -0.00145 -0.00034
N3 0.00027 0.00033 -0.00014
N4 -0.00017 -0.00001 0.00001
N5 -0.00041 -0.00085 -0.00017
N6 -0.00010 -0.00002 0.00002
N7 -0.00088 -0.00007 0.00013
N8 0.00013 0.00018 -0.00007
N9 -0.00003 0.00110 -0.00029
N10 -0.00008 -0.00022 -0.00014
N11 0.00103 -0.00180 -0.00198
N12 0.00008 0.00019 0.00013
N13 -0.00012 -0.00051 0.00003
N14 0.00006 0.00024 0.00032
N15 -0.00012 -0.00093 -0.00033
N16 0.00013 -0.00003 -0.00005
N17 -0.00022 -0.00035 0.00035
N18 -0.00007 0.00003 -0.00002
N19 0.00043 -0.00191 -0.00326
N20 0.00189 0.00159 0.00574
F1 0.00003 0.00026 0.00005
F2 -0.00011 0.00060 0.00019
F3 0.00015 0.00004 0.00034
F4 0.00028 0.00075 -0.00037
F5 -0.00014 -0.00008 -0.00029
F6 0.00013 0.00032 0.00001
F7 -0.00128 -0.00078 0.00128
F8 0.00075 0.00151 0.00029
F9 -0.00002 -0.00041 0.00007
F10 0.00034 0.00031 -0.00022
F11 0.00053 -0.00024 -0.00076
F12 -0.00014 0.00008 -0.00151
F13 0.00025 0.00018 0.00020
F14 -0.00013 -0.00004 0.00004
F15 -0.00002 -0.00019 0.00019
F16 -0.00002 -0.00082 -0.00053
F17 -0.00029 0.00006 -0.00022
F18 0.00002 -0.00040 -0.00001
F19 -0.00014 0.00008 0.00039
F20 0.00019 0.00130 -0.00010
Si1 -0.00005 -0.00086 -0.00035
Si2 -0.00146 -0.00409 0.00037
Si3 0.00042 0.00048 -0.00088
S1 0.00021 -0.00016 -0.00043
S2 -0.06912 0.15121 -0.16393
Ge1 0.00025 0.00045 0.00002
Ge2 0.00115 0.00474 0.00419
Ge3 0.00057 0.00014 0.00185
Se1 0.00007 -0.00063 0.00020
Se2 -0.00030 0.00017 0.00004

S2 moved by -0.00025 -0.00010 0.01500; energy -53987.592181
C1 -0.03282 -0.05200 0.12536
C2 0.00283 -0.04118 0.05328
C3 0.04156 0.00771 -0.01095
C4 -0.00336 -0.03500 0.05077
C5 -0.00027 0.00017 0.00010
C6 -0.00020 -0.00020 -0.00031
C7 0.03381 -0.05226 0.12888
C8 0.00019 0.00140 0.00055
C9 -0.04410 0.00855 -0.01014
C10 0.00183 -0.00129 -0.00281
N1 -0.00047 -0.00024 -0.00032
N2 -0.00078 -0.00063 0.00197
N3 0.00038 0.00017 -0.00036
N4 -0.00023 0.00001 0.00010
N5 -0.00238 -0.00029 0.00164
N6 -0.00010 0.00003 0.00006
N7 -0.00034 0.00017 -0.00034
N8 0.00008 0.00014 -0.00012
N9 -0.00002 0.00109 -0.00021
N10 -0.00010 -0.00022 -0.00013
N11 0.00192 0.00296 0.00040
N12 0.00009 0.00020 0.00012
N13 -0.00018 0.00147 -0.00009
N14 0.00005 0.00022 0.00028
N15 -0.00013 -0.00090 -0.00047
N16 0.00013 -0.00003 -0.00005
N17 -0.00038 -0.00030 0.00045
N18 -0.00008 0.00003 -0.00003
N19 -0.00007 -0.00032 0.00123
N20 0.00147 -0.00586 0.00708
F1 0.00006 0.00028 -0.00011
F2 -0.00031 0.00035 0.00121
F3 0.00021 0.00002 0.00030
F4 -0.00061 -0.00091 0.00063
F5 -0.00019 0.00021 0.00003
F6 0.00013 0.00031 -0.00008
F7 -0.00083 -0.00038 0.00056
F8 0.00029 0.00030 0.00019
F9 -0.00002 -0.00040 -0.00010
F10 0.00037 0.00036 -0.00034
F11 -0.00146 -0.00135 -0.00147
F12 -0.00018 0.00059 0.00005
F13 0.00022 0.00017 0.00005
F14 -0.00013 -0.00009 -0.00005
F15 0.00028 0.00008 0.00019
F16 -0.00006 -0.00263 0.00123
F17 -0.00033 0.00011 -0.00038
F18 -0.00001 -0.00049 -0.00001
F19 -0.00021 0.00015 0.00049
F20 0.00034 0.00009 0.00056
Si1 -0.00004 -0.00091 0.00016
Si2 -0.00015 -0.00028 -0.00240
Si3 -0.00004 0.00039 -0.00124
S1 0.00022 -0.00022 -0.00047
S2 -0.00265 0.17002 -0.34787
Ge1 0.00021 0.00051 0.00044
Ge2 0.00609 0.00171 0.00170
Ge3 0.00059 -0.00134 0.00028
Se1 0.00005 -0.00054 0.00021
Se2 -0.00018 0.00028 0.00027

S2 moved by 0.00025 0.00010 -0.01500; energy -53987.592221
C1 0.02628 0.04887 -0.12105
C2 -0.00264 0.03903 -0.05169
C3 -0.04208 -0.00758 0.01133
C4 0.00254 0.03441 -0.04978
C5 0.00030 -0.00017 -0.00004
C6 -0.00044 0.00010 -0.00016
C7 -0.02618 0.04978 -0.12576
C8 -0.00047 0.00089 0.00113
C9 0.04465 -0.00853 0.00983
C10 -0.00043 0.00107 0.00634
N1 0.00007 0.00026 0.00016
N2 -0.00101 -0.00117 -0.00457
N3 0.00003 0.00021 0.00007
N4 0.00008 -0.00009 -0.00007
N5 -0.00060 -0.00065 0.00010
N6 -0.00016 -0.00015 -0.00004
N7 -0.00017 -0.00033 0.00040
N8 0.00022 0.00030 0.00001
N9 -0.00007 0.00129 -0.00026
N10 -0.00001 -0.00018 -0.00020
N11 0.00122 -0.00197 -0.00183
N12 0.00004 0.00015 0.00017
N13 0.00003 -0.00016 -0.00039
N14 -0.00014 0.00015 0.00017
N15 -0.00008 -0.00114 -0.00022
N16 0.00014 -0.00002 -0.00005
N17 0.00011 -0.00043 -0.00006
N18 -0.00009 0.00002 -0.00001
N19 0.00012 -0.00133 -0.00122
N20 -0.00159 0.00621 -0.00907
F1 0.00008 0.00023 -0.00011
F2 0.00010 -0.00053 -0.00065
F3 -0.00009 0.00012 -0.00036
F4 0.00088 0.00090 -0.00079
F5 0.00012 -0.00050 -0.00032
F6 0.00013 0.00032 -0.00015
F7 0.00062 -0.00007 -0.00071
F8 0.00018 0.00030 0.00029
F9 -0.00005 -0.00038 -0.00039
F10 0.00039 0.00032 -0.00040
F11 0.00139 0.00112 0.00139
F12 -0.00032 -0.00087 -0.00080
F13 0.00022 0.00013 0.00005
F14 -0.00010 0.00003 -0.00011
F15 -0.00041 -0.00073 -0.00021
F16 -0.00003 0.00223 -0.00100
F17 -0.00034 0.00010 -0.00046
F18 0.00037 -0.00010 -0.00033
F19 0.00003 -0.00021 -0.00034
F20 0.00022 0.00013 -0.00034
Si1 -0.00005 -0.00080 0.00035
Si2 -0.00056 -0.00005 0.00178
Si3 0.00137 0.00171 0.00256
S1 0.00035 -0.00014 -0.00052
S2 0.00210 -0.16142 0.33883
Ge1 0.00015 0.00023 0.00077
Ge2 -0.00650 -0.00129 -0.00235
Ge3 0.00026 0.00109 0.00063
Se1 0.00015 -0.00061 0.00035
Se2 -0.00030 -0.00006 0.00012

Ge1 moved by 0.01500 -0.00001 0.00000; energy -53987.591183
C1 -0.00007 0.00026 0.00023
C2 0.00008 -0.00043 0.00038
C3 0.00027 -0.00005 0.00023
C4 -0.00054 0.00057 -0.00077
C5 0.02146 -0.00389 -0.01863
C6 0.08239 -0.03292 -0.05902
C7 0.00064 0.00014 -0.00004
C8 0.03271 0.00871 -0.01106
C9 -0.00025 -0.00011 -0.00012
C10 0.00087 0.00004 0.00026
N1 -0.00030 0.00006 -0.00024
N2 -0.00103 -0.00100 -0.00024
N3 0.00022 0.00019 -0.00016
N4 -0.00004 -0.00005 0.00005
N5 -0.00140 -0.00048 0.00094
N6 -0.00014 -0.00008 -0.00003
N7 -0.00048 -0.00012 0.00016
N8 0.00013 0.00024 -0.00002
N9 -0.00038 0.00190 0.00082
N10 -0.00019 -0.00004 -0.00012
N11 0.00153 0.00056 -0.00081
N12 0.00013 0.00004 0.00006
N13 -0.00007 0.00066 -0.00025
N14 -0.00007 0.00020 0.00015
N15 0.00018 -0.00126 -0.00104
N16 -0.00135 0.00102 -0.00006
N17 -0.00017 -0.00037 0.00021
N18 0.00035 -0.00088 -0.00056
N19 0.00002 -0.00085 0.00001
N20 0.00001 0.00001 0.00009
F1 -0.00156 0.00038 -0.00007
F2 -0.00018 0.00003 0.00073
F3 0.00043 -0.00041 -0.00099
F4 0.00007 -0.00009 0.00022
F5 -0.00131 -0.00019 -0.00061
F6 -0.00188 -0.00170 -0.00040
F7 -0.00018 -0.00022 0.00033
F8 0.00030 0.00035 0.00057
F9 0.03880 -0.00742 0.07400
F10 0.10920 0.11520 -0.00742
F11 0.00000 -0.00011 0.00023
F12 -0.00045 -0.00025 0.00082
F13 -0.00329 -0.00191 0.00230
F14 0.23005 -0.15280 0.03857
F15 0.00013 -0.00002 -0.00075
F16 -0.00002 -0.00034 0.00038
F17 -0.00837 0.00125 -0.00251
F18 -0.01502 -0.00508 0.00503
F19 -0.00122 0.00037 -0.00026
F20 0.00030 0.00016 0.00032
Si1 0.01619 0.00339 -0.00191
Si2 -0.00028 -0.00032 -0.00160
Si3 0.00163 0.00112 0.00319
S1 -0.00170 -0.00733 0.00523
S2 -0.00029 -0.00016 0.00033
Ge1 -0.48248 0.07970 -0.03468
Ge2 -0.00017 0.00043 -0.00136
Ge3 0.00226 0.00278 -0.00023
Se1 -0.01000 -0.00367 0.00533
Se2 -0.00541 0.00479 0.00479

Ge1 moved by -0.01500 0.00001 0.00000; energy -53987.591246
C1 -0.00030 0.00002 0.00059
C2 -0.00010 -0.00029 -0.00021
C3 -0.00014 -0.00002 0.00014
C4 -0.00015 0.00027 0.00033
C5 -0.02178 0.00389 0.01908
C6 -0.08490 0.03448 0.06226
C7 0.00110 0.00016 -0.00016
C8 -0.03325 -0.00672 0.01276
C9 0.00007 -0.00008 -0.00024
C10 0.00056 -0.00023 0.00304
N1 -0.00009 -0.00003 0.00007
N2 -0.00077 -0.00083 -0.00217
N3 0.00017 0.00019 -0.00012
N4 -0.00011 -0.00003 -0.00002
N5 -0.00159 -0.00044 0.00083
N6 -0.00011 -0.00004 0.00004
N7 -0.00005 -0.00004 -0.00010
N8 0.00017 0.00019 -0.00009
N9 0.00029 0.00047 -0.00129
N10 0.00008 -0.00036 -0.00020
N11 0.00160 0.00049 -0.00061
N12 0.00001 0.00031 0.00022
N13 -0.00008 0.00064 -0.00023
N14 -0.00002 0.00017 0.00029
N15 -0.00038 -0.00075 0.00034
N16 0.00162 -0.00105 -0.00005
N17 -0.00010 -0.00036 0.00018
N18 -0.00052 0.00092 0.00052
N19 0.00003 -0.00083 -0.00002
N20 -0.00011 0.00034 -0.00191
F1 0.00167 0.00011 -0.00008
F2 -0.00002 -0.00022 -0.00018
F3 -0.00032 0.00053 0.00094
F4 0.00018 0.00004 -0.00041
F5 0.00119 -0.00010 0.00033
F6 0.00216 0.00228 0.00020
F7 -0.00001 -0.00025 -0.00049
F8 0.00017 0.00023 -0.00012
F9 -0.03737 0.00654 -0.07321
F10 -0.10633 -0.10806 0.00675
F11 -0.00002 -0.00013 -0.00032
F12 -0.00007 -0.00005 -0.00147
F13 0.00376 0.00218 -0.00213
F14 -0.21743 0.13963 -0.03486
F15 -0.00026 -0.00062 0.00073
F16 -0.00010 -0.00001 -0.00021
F17 0.00773 -0.00122 0.00186
F18 0.01537 0.00446 -0.00523
F19 0.00100 -0.00041 0.00048
F20 0.00027 0.00004 -0.00011
Si1 -0.01633 -0.00485 0.00205
Si2 -0.00042 0.00008 0.00107
Si3 -0.00024 0.00096 -0.00199
S1 0.00196 0.00670 -0.00623
S2 -0.00026 -0.00002 0.00027
Ge1 0.46928 -0.07310 0.02655
Ge2 -0.00036 0.00008 0.00079
Ge3 -0.00134 -0.00292 0.00106
Se1 0.01029 0.00238 -0.00490
Se2 0.00479 -0.00468 -0.00445

Ge1 moved by -0.00308 0.01468 0.00002; energy -53987.591342
C1 -0.00023 0.00019 0.00029
C2 0.00004 -0.00036 0.00021
C3 0.00015 -0.00005 0.00020
C4 -0.00044 0.00049 -0.00049
C5 0.00575 0.01030 0.00051
C6 -0.04809 0.03227 0.03675
C7 0.00083 0.00015 -0.00009
C8 0.01445 -0.03803 -0.04556
C9 -0.00014 -0.00010 -0.00015
C10 0.00073 -0.00002 0.00109
N1 0.00020 0.00019 -0.00028
N2 -0.00101 -0.00061 -0.00115
N3 0.00021 0.00018 -0.00017
N4 -0.00006 -0.00010 0.00007
N5 -0.00143 -0.00037 0.00089
N6 -0.00006 -0.00014 0.00000
N7 -0.00060 -0.00026 -0.00001
N8 0.00008 0.00031 -0.00004
N9 -0.00015 0.00171 -0.00142
N10 0.00006 -0.00002 -0.00044
N11 0.00136 0.00046 -0.00069
N12 -0.00003 0.00012 0.00039
N13 -0.00007 0.00068 -0.00025
N14 -0.00005 0.00022 0.00012
N15 0.00030 -0.00117 0.00033
N16 0.00052 0.00124 -0.00026
N17 -0.00014 -0.00035 0.00022
N18 -0.00092 -0.00030 0.00014
N19 0.00002 -0.00085 0.00001
N20 0.00003 0.00010 -0.00059
F1 -0.00028 -0.00079 0.00183
F2 -0.00016 -0.00033 0.00065
F3 -0.00083 0.00198 -0.00183
F4 0.00000 -0.00026 0.00013
F5 0.00059 -0.00227 -0.00063
F6 -0.00084 -0.00454 0.00060
F7 -0.00014 -0.00019 0.00006
F8 0.00032 0.00024 0.00055
F9 -0.01083 0.02449 -0.01778
F10 0.09897 0.17804 -0.00815
F11 0.00001 -0.00011 0.00015
F12 0.00051 -0.00041 -0.00159
F13 -0.00128 0.00027 0.00366
F14 -0.19937 0.16385 -0.03796
F15 0.00035 0.00095 0.00057
F16 -0.00003 -0.00028 0.00022
F17 -0.00073 0.00026 0.00247
F18 -0.00820 -0.00013 0.01715
F19 0.00029 0.00148 0.00001
F20 0.00036 -0.00019 0.00055
Si1 0.00505 0.00651 -0.01202
Si2 -0.00027 0.00072 -0.00159
Si3 0.00052 -0.00449 0.00143
S1 -0.01251 0.03325 0.02280
S2 -0.00029 -0.00015 0.00042
Ge1 0.16118 -0.43475 0.01705
Ge2 -0.00025 0.00033 -0.00085
Ge3 0.00149 0.00405 0.00363
Se1 -0.01327 0.02665 0.02490
Se2 0.00836 0.00004 -0.00612

Ge1 moved by 0.00308 -0.01468 -0.00002; energy -53987.591310
C1 -0.00016 0.00009 0.00053
C2 -0.00006 -0.00036 -0.00005
C3 -0.00001 -0.00003 0.00017
C4 -0.00025 0.00035 0.00007
C5 -0.00592 -0.01079 -0.00070
C6 0.04704 -0.03249 -0.03635
C7 0.00091 0.00014 -0.00010
C8 -0.01475 0.04099 0.04769
C9 -0.00004 -0.00010 -0.00021
C10 0.00069 -0.00017 0.00223
N1 -0.00061 -0.00017 0.00012
N2 -0.00078 -0.00123 -0.00129
N3 0.00019 0.00021 -0.00012
N4 -0.00009 0.00002 -0.00004
N5 -0.00155 -0.00054 0.00088
N6 -0.00019 0.00002 0.00002
N7 0.00009 0.00011 0.00007
N8 0.00023 0.00013 -0.00007
N9 0.00006 0.00065 0.00095
N10 -0.00018 -0.00038 0.00012
N11 0.00176 0.00059 -0.00073
N12 0.00017 0.00022 -0.00011
N13 -0.00008 0.00063 -0.00023
N14 -0.00004 0.00015 0.00032
N15 -0.00050 -0.00084 -0.00104
N16 -0.00024 -0.00122 0.00017
N17 -0.00012 -0.00038 0.00017
N18 0.00075 0.00028 -0.00017
N19 0.00003 -0.00083 -0.00003
N20 -0.00014 0.00026 -0.00125
F1 0.00043 0.00131 -0.00201
F2 -0.00005 0.00014 -0.00012
F3 0.00096 -0.00187 0.00180
F4 0.00025 0.00022 -0.00033
F5 -0.00067 0.00199 0.00034
F6 0.00111 0.00519 -0.00081
F7 -0.00005 -0.00027 -0.00023
F8 0.00015 0.00034 -0.00011
F9 0.01146 -0.02581 0.02024
F10 -0.08965 -0.16743 0.00748
F11 -0.00003 -0.00013 -0.00024
F12 -0.00100 0.00014 0.00090
F13 0.00174 0.00007 -0.00353
F14 0.21371 -0.17166 0.04136
F15 -0.00048 -0.00161 -0.00059
F16 -0.00009 -0.00007 -0.00005
F17 0.00011 -0.00003 -0.00325
F18 0.00850 -0.00055 -0.01752
F19 -0.00048 -0.00155 0.00015
F20 0.00021 0.00039 -0.00036
Si1 -0.00524 -0.00829 0.01239
Si2 -0.00043 -0.00096 0.00109
Si3 0.00081 0.00666 -0.00015
S1 0.01260 -0.03523 -0.02411
S2 -0.00027 -0.00003 0.00016
Ge1 -0.18333 0.43526 -0.02354
Ge2 -0.00029 0.00019 0.00030
Ge3 -0.00077 -0.00428 -0.00275
Se1 0.01346 -0.02760 -0.02407
Se2 -0.00887 0.00017 0.00654

Ge1 moved by -0.00025 -0.00010 0.01500; energy -53987.590555
C1 -0.00133 -0.00076 0.00179
C2 -0.00087 0.00011 -0.00227
C3 -0.00191 0.00007 -0.00014
C4 0.00182 -0.00109 0.00549
C5 -0.01172 0.00637 0.00874
C6 -0.06490 0.02860 0.10900
C7 0.00286 0.00028 -0.00075
C8 0.00545 -0.02773 -0.00821
C9 0.00143 0.00005 -0.00070
C10 -0.00136 -0.00158 0.01783
N1 0.00003 0.00026 -0.00028
N2 -0.00234 -0.00203 -0.01646
N3 0.00021 0.00022 -0.00009
N4 0.00000 -0.00006 0.00009
N5 -0.00124 -0.00033 0.00089
N6 -0.00007 -0.00001 0.00002
N7 -0.00012 -0.00033 -0.00001
N8 0.00018 0.00016 0.00001
N9 -0.00011 0.00180 0.00014
N10 0.00018 -0.00031 0.00020
N11 0.00143 0.00052 -0.00073
N12 -0.00023 0.00014 -0.00026
N13 -0.00012 0.00059 -0.00020
N14 -0.00023 0.00011 0.00031
N15 -0.00018 -0.00230 -0.00107
N16 0.00053 -0.00023 0.00011
N17 -0.00012 -0.00038 0.00013
N18 -0.00033 0.00056 0.00002
N19 0.00005 -0.00082 -0.00007
N20 0.00003 0.00169 -0.01241
F1 -0.00142 0.00348 0.00044
F2 0.00034 -0.00071 -0.00272
F3 -0.00161 -0.00435 -0.00437
F4 0.00051 0.00056 -0.00240
F5 0.00200 -0.00299 0.00021
F6 -0.00037 0.00536 0.00367
F7 0.00097 -0.00072 -0.00321
F8 -0.00040 -0.00011 -0.00231
F9 0.05841 -0.01996 0.35299
F10 -0.00750 -0.00751 0.03685
F11 -0.00005 -0.00043 -0.00209
F12 -0.00034 -0.00210 -0.00497
F13 0.00487 0.00503 0.00104
F14 0.03964 -0.03083 0.03994
F15 -0.00183 -0.00251 -0.00627
F16 -0.00029 0.00051 -0.00170
F17 -0.00308 0.00301 0.00574
F18 -0.00792 0.00229 0.00309
F19 -0.00236 -0.00292 -0.00533
F20 0.00001 0.00014 -0.00202
Si1 0.00005 -0.01708 -0.01044
Si2 -0.00013 0.00036 0.00985
Si3 0.00965 0.01462 0.02797
S1 -0.00066 0.01859 0.01679
S2 -0.00035 0.00049 0.00013
Ge1 -0.01529 0.01547 -0.56006
Ge2 -0.00129 -0.00002 0.00735
Ge3 -0.00060 0.00673 0.00324
Se1 -0.00128 0.01404 0.00459
Se2 0.00336 -0.00197 -0.00714

Ge1 moved by 0.00025 0.00010 -0.01500; energy -53987.590396
C1 0.00095 0.00104 -0.00097
C2 0.00085 -0.00083 0.00244
C3 0.00205 -0.00014 0.00050
C4 -0.00251 0.00193 -0.00593
C5 0.01150 -0.00647 -0.00860
C6 0.05987 -0.02641 -0.10563
C7 -0.00112 0.00002 0.00055
C8 -0.00566 0.02995 0.00979
C9 -0.00161 -0.00025 0.00034
C10 0.00279 0.00140 -0.01459
N1 -0.00043 -0.00023 0.00012
N2 0.00057 0.00021 0.01410
N3 0.00019 0.00017 -0.00020
N4 -0.00015 -0.00002 -0.00007
N5 -0.00175 -0.00058 0.00088
N6 -0.00019 -0.00011 -0.00001
N7 -0.00040 0.00017 0.00007
N8 0.00013 0.00028 -0.00013
N9 0.00003 0.00059 -0.00060
N10 -0.00030 -0.00008 -0.00052
N11 0.00170 0.00053 -0.00069
N12 0.00036 0.00021 0.00055
N13 -0.00003 0.00071 -0.00028
N14 0.00015 0.00026 0.00013
N15 -0.00003 0.00026 0.00036
N16 -0.00025 0.00019 -0.00020
N17 -0.00015 -0.00035 0.00026
N18 0.00015 -0.00053 -0.00007
N19 0.00000 -0.00086 0.00005
N20 -0.00015 -0.00134 0.01062
F1 0.00157 -0.00299 -0.00068
F2 -0.00054 0.00051 0.00327
F3 0.00177 0.00450 0.00436
F4 -0.00026 -0.00061 0.00223
F5 -0.00208 0.00269 -0.00048
F6 0.00063 -0.00473 -0.00394
F7 -0.00117 0.00026 0.00306
F8 0.00087 0.00069 0.00278
F9 -0.06657 0.02034 -0.38474
F10 0.00701 0.00630 -0.03755
F11 0.00003 0.00018 0.00201
F12 -0.00019 0.00182 0.00435
F13 -0.00454 -0.00480 -0.00097
F14 -0.04116 0.03173 -0.04135
F15 0.00174 0.00190 0.00629
F16 0.00018 -0.00086 0.00187
F17 0.00242 -0.00280 -0.00666
F18 0.00814 -0.00292 -0.00334
F19 0.00218 0.00287 0.00552
F20 0.00056 0.00007 0.00223
Si1 -0.00009 0.01546 0.01117
Si2 -0.00058 -0.00061 -0.01042
Si3 -0.00843 -0.01260 -0.02689
S1 0.00137 -0.01874 -0.01784
S2 -0.00020 -0.00066 0.00046
Ge1 0.03106 -0.01748 0.58987
Ge2 0.00076 0.00053 -0.00793
Ge3 0.00152 -0.00688 -0.00244
Se1 0.00141 -0.01501 -0.00400
Se2 -0.00392 0.00213 0.00746

Ge2 moved by 0.01500 -0.00001 0.00000; energy -53987.590626
C1 -0.01900 0.00087 -0.00401
C2 0.09239 0.05926 -0.04614
C3 -0.00100 0.00061 -0.00021
C4 0.02289 0.01371 -0.01044
C5 0.00031 0.00005 -0.00002
C6 -0.00053 -0.00008 -0.00004
C7 0.00994 0.00020 -0.00098
C8 0.00011 0.00093 0.00047
C9 0.00338 -0.00075 -0.00015
C10 0.01408 0.00262 0.00509
N1 -0.00011 0.00010 -0.00008
N2 -0.00457 -0.00138 -0.00448
N3 0.00050 -0.00001 0.00072
N4 0.00033 -0.00077 -0.00035
N5 -0.00148 -0.00053 0.00084
N6 -0.00175 0.00147 0.00076
N7 -0.00051 -0.00016 0.00007
N8 0.00242 -0.00275 0.00001
N9 -0.00005 0.00120 -0.00026
N10 -0.00017 0.00001 0.00014
N11 0.00165 0.00061 -0.00067
N12 0.00004 0.00001 0.00014
N13 -0.00093 0.00097 0.00025
N14 -0.00055 0.00048 0.00039
N15 -0.00010 -0.00104 -0.00031
N16 0.00015 0.00000 -0.00006
N17 -0.00055 -0.00021 -0.00057
N18 -0.00009 0.00001 -0.00001
N19 0.00159 -0.00083 -0.00059
N20 -0.01587 0.00129 -0.00821
F1 -0.00006 0.00013 0.00040
F2 0.00065 -0.00040 -0.00020
F3 -0.00093 0.00027 0.00019
F4 0.00067 -0.00188 -0.00177
F5 -0.00005 -0.00018 -0.00006
F6 0.00003 0.00041 0.00014
F7 0.09677 -0.05352 -0.13237
F8 0.00507 0.00020 -0.00054
F9 -0.00002 -0.00039 0.00037
F10 0.00031 0.00034 -0.00010
F11 0.19701 0.12739 0.12349
F12 -0.00042 -0.00037 -0.00026
F13 0.00020 0.00022 0.00027
F14 -0.00014 -0.00003 0.00012
F15 -0.00188 -0.00066 0.00026
F16 0.15781 -0.16052 0.08466
F17 -0.00029 0.00000 -0.00003
F18 0.00002 -0.00034 -0.00001
F19 -0.00034 -0.00019 -0.00014
F20 0.00117 -0.00018 -0.00200
Si1 0.00028 -0.00080 -0.00107
Si2 -0.00725 0.00374 0.00800
Si3 0.00625 0.00142 0.00174
S1 0.00015 -0.00006 -0.00037
S2 -0.00445 -0.00244 0.00651
Ge1 0.00028 0.00042 -0.00045
Ge2 -0.55358 0.01181 -0.01855
Ge3 0.00059 0.00013 0.00006
Se1 0.00008 -0.00056 0.00028
Se2 -0.00039 0.00013 0.00013

Ge2 moved by -0.01500 0.00001 0.00000; energy -53987.590621
C1 0.01855 -0.00059 0.00481
C2 -0.09214 -0.05766 0.04440
C3 0.00103 -0.00070 0.00059
C4 -0.02342 -0.01242 0.00951
C5 -0.00027 -0.00003 0.00008
C6 -0.00011 -0.00003 -0.00042
C7 -0.00811 0.00013 0.00072
C8 -0.00036 0.00134 0.00118
C9 -0.00336 0.00050 -0.00012
C10 -0.01271 -0.00279 -0.00095
N1 -0.00028 -0.00007 -0.00008
N2 0.00275 -0.00047 0.00164
N3 -0.00009 0.00040 -0.00101
N4 -0.00049 0.00067 0.00038
N5 -0.00151 -0.00038 0.00093
N6 0.00148 -0.00159 -0.00072
N7 -0.00002 -0.00001 -0.00001
N8 -0.00211 0.00324 -0.00018
N9 -0.00004 0.00118 -0.00021
N10 0.00006 -0.00041 -0.00047
N11 0.00149 0.00044 -0.00074
N12 0.00009 0.00034 0.00015
N13 0.00077 0.00036 -0.00070
N14 0.00047 -0.00011 0.00006
N15 -0.00010 -0.00100 -0.00038
N16 0.00012 -0.00004 -0.00004
N17 0.00028 -0.00053 0.00096
N18 -0.00007 0.00004 -0.00003
N19 -0.00152 -0.00085 0.00056
N20 0.01608 -0.00119 0.00613
F1 0.00020 0.00037 -0.00061
F2 -0.00084 0.00019 0.00071
F3 0.00103 -0.00013 -0.00026
F4 -0.00042 0.00181 0.00156
F5 -0.00002 -0.00012 -0.00022
F6 0.00023 0.00023 -0.00035
F7 -0.09677 0.05499 0.13695
F8 -0.00458 0.00036 0.00094
F9 -0.00005 -0.00040 -0.00083
F10 0.00045 0.00034 -0.00062
F11 -0.20519 -0.13689 -0.13315
F12 -0.00009 0.00009 -0.00044
F13 0.00024 0.00008 -0.00015
F14 -0.00010 -0.00003 -0.00028
F15 0.00171 -0.00002 -0.00027
F16 -0.15346 0.15087 -0.07966
F17 -0.00037 0.00020 -0.00078
F18 0.00033 -0.00025 -0.00031
F19 0.00016 0.00011 0.00029
F20 -0.00062 0.00040 0.00218
Si1 -0.00038 -0.00090 0.00149
Si2 0.00655 -0.00392 -0.00837
Si3 -0.00482 0.00074 -0.00034
S1 0.00041 -0.00028 -0.00062
S2 0.00395 0.00224 -0.00591
Ge1 0.00009 0.00033 0.00160
Ge2 0.55565 0.00272 0.02011
Ge3 0.00027 -0.00041 0.00078
Se1 0.00012 -0.00058 0.00029
Se2 -0.00010 0.00009 0.00026

Ge2 moved by -0.00308 0.01468 0.00002; energy -53987.590670
C1 0.00399 0.01247 -0.01499
C2 0.04930 0.11026 -0.07090
C3 -0.00174 -0.00170 0.00279
C4 0.01136 -0.00690 0.01319
C5 0.00026 -0.00014 -0.00005
C6 -0.00052 0.00009 -0.00009
C7 -0.00283 -0.00247 -0.00092
C8 -0.00014 0.00102 0.00069
C9 0.00225 0.00144 0.00064
C10 -0.00602 -0.00711 0.01397
N1 -0.00001 0.00016 0.00003
N2 0.00163 0.00192 -0.01056
N3 0.00092 0.00019 -0.00170
N4 0.00060 0.00065 0.00112
N5 -0.00132 -0.00064 0.00087
N6 -0.00118 -0.00027 0.00160
N7 -0.00055 -0.00018 0.00018
N8 -0.00061 -0.00058 -0.00101
N9 -0.00006 0.00122 -0.00032
N10 -0.00025 -0.00031 -0.00132
N11 0.00146 0.00074 -0.00088
N12 0.00048 0.00006 0.00072
N13 0.00038 0.00064 -0.00043
N14 -0.00118 -0.00012 -0.00080
N15 -0.00010 -0.00109 -0.00025
N16 0.00011 -0.00005 -0.00009
N17 -0.00054 0.00051 0.00158
N18 -0.00004 0.00003 0.00002
N19 -0.00079 -0.00004 0.00043
N20 0.00151 0.00840 -0.01116
F1 -0.00023 -0.00052 0.00069
F2 -0.00010 -0.00142 -0.00278
F3 0.00002 0.00134 -0.00163
F4 -0.00107 -0.00261 -0.00240
F5 0.00002 -0.00028 -0.00020
F6 0.00015 0.00001 0.00030
F7 -0.07410 0.07857 0.12803
F8 -0.00172 -0.00083 -0.00721
F9 -0.00008 -0.00052 -0.00048
F10 0.00024 0.00014 -0.00024
F11 0.08703 0.10044 0.06736
F12 -0.00047 -0.00069 -0.00078
F13 0.00000 -0.00049 0.00006
F14 -0.00015 0.00002 -0.00002
F15 0.00058 -0.00129 -0.00137
F16 -0.17699 0.24261 -0.10844
F17 -0.00032 -0.00029 -0.00001
F18 0.00019 -0.00027 -0.00013
F19 0.00038 -0.00021 -0.00131
F20 -0.00117 0.00158 -0.00251
Si1 0.00056 0.00124 -0.00132
Si2 0.00505 0.00398 0.01569
Si3 -0.00150 0.00096 0.00857
S1 0.00025 -0.00017 -0.00043
S2 -0.00455 -0.00516 0.00032
Ge1 0.00034 0.00047 0.00053
Ge2 0.11101 -0.53491 -0.01368
Ge3 0.00048 0.00065 0.00067
Se1 0.00013 -0.00061 0.00027
Se2 -0.00031 0.00010 0.00009

Ge2 moved by 0.00308 -0.01468 -0.00002; energy -53987.590586
C1 -0.00427 -0.01210 0.01558
C2 -0.04670 -0.10947 0.06825
C3 0.00179 0.00162 -0.00241
C4 -0.01192 0.00773 -0.01346
C5 -0.00021 0.00016 0.00011
C6 -0.00013 -0.00020 -0.00038
C7 0.00457 0.00274 0.00072
C8 -0.00011 0.00126 0.00096
C9 -0.00233 -0.00163 -0.00098
C10 0.00737 0.00679 -0.01060
N1 -0.00038 -0.00013 -0.00019
N2 -0.00342 -0.00372 0.00813
N3 -0.00050 0.00027 0.00141
N4 -0.00077 -0.00070 -0.00107
N5 -0.00168 -0.00027 0.00090
N6 0.00092 0.00017 -0.00159
N7 0.00003 0.00002 -0.00012
N8 0.00097 0.00100 0.00087
N9 -0.00003 0.00117 -0.00015
N10 0.00014 -0.00009 0.00100
N11 0.00167 0.00030 -0.00054
N12 -0.00035 0.00029 -0.00045
N13 -0.00056 0.00072 -0.00005
N14 0.00109 0.00046 0.00122
N15 -0.00010 -0.00095 -0.00044
N16 0.00016 0.00000 -0.00002
N17 0.00027 -0.00128 -0.00118
N18 -0.00012 0.00002 -0.00006
N19 0.00086 -0.00169 -0.00044
N20 -0.00159 -0.00794 0.00919
F1 0.00036 0.00103 -0.00090
F2 -0.00009 0.00121 0.00332
F3 0.00011 -0.00121 0.00162
F4 0.00132 0.00255 0.00223
F5 -0.00009 -0.00001 -0.00008
F6 0.00011 0.00063 -0.00052
F7 0.07222 -0.07973 -0.12396
F8 0.00223 0.00138 0.00771
F9 0.00001 -0.00026 0.00003
F10 0.00051 0.00054 -0.00048
F11 -0.08934 -0.09994 -0.06883
F12 -0.00004 0.00041 0.00009
F13 0.00043 0.00079 0.00004
F14 -0.00009 -0.00008 -0.00013
F15 -0.00070 0.00068 0.00138
F16 0.19214 -0.25698 0.11845
F17 -0.00035 0.00049 -0.00081
F18 0.00016 -0.00032 -0.00019
F19 -0.00057 0.00016 0.00151
F20 0.00175 -0.00138 0.00271
Si1 -0.00065 -0.00294 0.00176
Si2 -0.00581 -0.00415 -0.01623
Si3 0.00282 0.00104 -0.00744
S1 0.00031 -0.00018 -0.00055
S2 0.00401 0.00502 0.00017
Ge1 0.00003 0.00027 0.00062
Ge2 -0.12569 0.54778 0.00350
Ge3 0.00038 -0.00092 0.00016
Se1 0.00008 -0.00053 0.00030
Se2 -0.00019 0.00013 0.00031

Ge2 moved by -0.00025 -0.00010 0.01500; energy -53987.590185
C1 -0.00514 -0.01684 0.02277
C2 -0.04526 -0.07161 0.09787
C3 0.00696 0.00109 -0.00272
C4 -0.02206 0.00846 -0.02909
C5 -0.00155 -0.00130 0.00028
C6 0.00105 0.00079 -0.00161
C7 0.00100 -0.00160 0.00175
C8 -0.00236 0.00270 0.00418
C9 -0.00733 0.00142 0.00112
C10 0.00480 0.00938 -0.05059
N1 -0.00008 0.00018 -0.00021
N2 0.00044 -0.00654 0.03120
N3 0.00068 0.00038 -0.00051
N4 0.00092 0.00109 -0.00044
N5 -0.00124 -0.00041 0.00081
N6 -0.00140 -0.00157 -0.00138
N7 -0.00015 -0.00016 -0.00009
N8 0.00188 0.00229 0.00230
N9 -0.00013 0.00127 -0.00024
N10 0.00048 0.00066 0.00085
N11 0.00146 0.00063 -0.00075
N12 -0.00047 -0.00115 0.00000
N13 -0.00037 0.00187 -0.00103
N14 -0.00133 -0.00051 0.00107
N15 -0.00008 -0.00127 -0.00022
N16 0.00019 0.00003 0.00001
N17 -0.00080 -0.00078 0.00023
N18 -0.00020 -0.00003 -0.00008
N19 0.00057 -0.00182 0.00070
N20 0.00327 -0.00625 0.04024
F1 0.00068 0.00063 -0.00240
F2 0.00008 -0.00178 -0.00364
F3 0.00182 -0.00058 -0.00103
F4 -0.00111 -0.00231 -0.00132
F5 0.00022 -0.00044 -0.00154
F6 0.00001 0.00027 -0.00206
F7 -0.14126 0.10576 0.29423
F8 -0.00035 -0.00391 -0.00593
F9 -0.00016 -0.00016 -0.00434
F10 0.00116 0.00056 -0.00255
F11 0.12341 0.09088 0.12199
F12 -0.00041 -0.00146 -0.00454
F13 -0.00025 0.00007 -0.00197
F14 0.00015 0.00002 -0.00173
F15 0.00319 0.00007 -0.00122
F16 0.08124 -0.10036 0.08332
F17 -0.00099 0.00101 -0.00335
F18 0.00157 0.00024 -0.00152
F19 -0.00013 -0.00033 -0.00031
F20 -0.00063 -0.00076 -0.00325
Si1 0.00033 -0.00197 0.00915
Si2 0.00373 0.00966 0.01582
Si3 -0.00776 0.00172 0.00116
S1 0.00147 -0.00102 -0.00169
S2 0.00449 -0.00356 0.00221
Ge1 -0.00089 -0.00045 0.00821
Ge2 -0.00339 -0.01239 -0.61549
Ge3 -0.00054 0.00139 0.00665
Se1 0.00033 -0.00100 0.00045
Se2 0.00025 -0.00020 0.00022

Ge2 moved by 0.00025 0.00010 -0.01500; energy -53987.590263
C1 0.00474 0.01749 -0.02225
C2 0.04793 0.07460 -0.09911
C3 -0.00701 -0.00117 0.00310
C4 0.02171 -0.00776 0.02901
C5 0.00159 0.00131 -0.00022
C6 -0.00170 -0.00090 0.00115
C7 0.00085 0.00190 -0.00203
C8 0.00210 -0.00042 -0.00253
C9 0.00731 -0.00162 -0.00147
C10 -0.00339 -0.00965 0.05370
N1 -0.00032 -0.00015 0.00004
N2 -0.00229 0.00469 -0.03348
N3 -0.00027 0.00000 0.00019
N4 -0.00108 -0.00116 0.00046
N5 -0.00176 -0.00051 0.00096
N6 0.00110 0.00145 0.00140
N7 -0.00037 0.00001 0.00015
N8 -0.00152 -0.00182 -0.00242
N9 0.00004 0.00111 -0.00023
N10 -0.00057 -0.00104 -0.00116
N11 0.00167 0.00042 -0.00067
N12 0.00058 0.00147 0.00027
N13 0.00021 -0.00054 0.00055
N14 0.00125 0.00085 -0.00063
N15 -0.00013 -0.00077 -0.00048
N16 0.00008 -0.00008 -0.00012
N17 0.00052 0.00005 0.00018
N18 0.00003 0.00008 0.00003
N19 -0.00051 0.00012 -0.00070
N20 -0.00359 0.00681 -0.04233
F1 -0.00054 -0.00012 0.00220
F2 -0.00027 0.00160 0.00420
F3 -0.00168 0.00070 0.00102
F4 0.00139 0.00229 0.00111
F5 -0.00029 0.00015 0.00126
F6 0.00025 0.00038 0.00185
F7 0.12893 -0.09647 -0.27633
F8 0.00085 0.00457 0.00645
F9 0.00009 -0.00062 0.00389
F10 -0.00041 0.00013 0.00183
F11 -0.12920 -0.09531 -0.12341
F12 -0.00010 0.00118 0.00385
F13 0.00069 0.00024 0.00208
F14 -0.00038 -0.00009 0.00158
F15 -0.00331 -0.00071 0.00125
F16 -0.07960 0.09796 -0.08430
F17 0.00033 -0.00081 0.00255
F18 -0.00122 -0.00083 0.00120
F19 -0.00006 0.00027 0.00051
F20 0.00122 0.00099 0.00347
Si1 -0.00042 0.00025 -0.00875
Si2 -0.00456 -0.01005 -0.01641
Si3 0.00909 0.00038 -0.00007
S1 -0.00091 0.00067 0.00070
S2 -0.00500 0.00344 -0.00173
Ge1 0.00126 0.00120 -0.00706
Ge2 0.01616 0.00523 0.60119
Ge3 0.00140 -0.00167 -0.00582
Se1 -0.00012 -0.00014 0.00011
Se2 -0.00074 0.00043 0.00018

Ge3 moved by 0.01500 -0.00001 0.00000; energy -53987.592150
C1 0.00010 0.00034 0.00016
C2 0.00013 -0.00043 0.00037
C3 0.00023 -0.00006 0.00016
C4 -0.00062 0.00058 -0.00088
C5 -0.01039 0.00400 0.01116
C6 -0.00647 -0.02852 -0.00921
C7 0.00038 0.00013 -0.00003
C8 0.00038 -0.01497 -0.00331
C9 -0.00022 -0.00009 -0.00016
C10 0.00096 0.00009 -0.00026
N1 -0.00171 -0.00002 0.00094
N2 -0.00078 -0.00091 0.00057
N3 0.00019 0.00019 -0.00016
N4 -0.00007 -0.00004 0.00000
N5 -0.00180 -0.00071 0.00139
N6 -0.00013 -0.00005 0.00000
N7 0.00170 -0.00106 -0.00029
N8 0.00014 0.00022 -0.00006
N9 -0.00117 0.00145 -0.00003
N10 -0.00006 -0.00019 -0.00013
N11 0.00213 -0.00005 -0.00151
N12 0.00007 0.00016 0.00012
N13 -0.00007 0.00068 -0.00023
N14 -0.00004 0.00019 0.00022
N15 0.00045 -0.00291 -0.00034
N16 0.00023 0.00020 -0.00012
N17 -0.00014 -0.00036 0.00021
N18 -0.00007 -0.00034 0.00046
N19 0.00002 -0.00086 0.00000
N20 -0.00005 -0.00001 0.00048
F1 0.00016 0.00022 0.00013
F2 -0.00188 -0.00054 -0.00012
F3 0.00017 -0.00005 0.00061
F4 -0.00012 -0.00035 0.00010
F5 0.16903 -0.15648 0.05676
F6 0.00032 0.00025 -0.00033
F7 -0.00022 -0.00021 0.00029
F8 -0.00008 0.00007 0.00042
F9 -0.00028 -0.00073 -0.00026
F10 -0.00376 0.00039 0.00024
F11 -0.00002 -0.00010 0.00020
F12 0.02646 0.00772 0.02721
F13 0.00025 0.00007 0.00023
F14 -0.00075 -0.00048 0.00010
F15 0.00000 -0.00026 0.00040
F16 -0.00003 -0.00028 0.00033
F17 0.00019 0.00012 -0.00021
F18 0.00638 0.00533 -0.00508
F19 -0.00021 0.00002 0.00068
F20 0.00019 -0.00005 0.00005
Si1 -0.00079 -0.00030 -0.00009
Si2 0.00134 0.00118 0.00025
Si3 0.00043 0.00087 -0.00180
S1 -0.00121 0.00337 0.00147
S2 -0.00021 -0.00022 0.00047
Ge1 0.00201 0.00198 -0.00043
Ge2 -0.00011 0.00034 -0.00125
Ge3 -0.35139 0.09993 -0.01796
Se1 0.12441 0.02012 -0.05923
Se2 0.04643 0.06143 -0.00273

Ge3 moved by -0.01500 0.00001 0.00000; energy -53987.592133
C1 -0.00046 -0.00007 0.00066
C2 -0.00015 -0.00029 -0.00020
C3 -0.00009 -0.00002 0.00020
C4 -0.00008 0.00027 0.00045
C5 0.01030 -0.00380 -0.01110
C6 0.00597 0.02821 0.00864
C7 0.00136 0.00016 -0.00016
C8 -0.00073 0.01713 0.00493
C9 0.00003 -0.00010 -0.00020
C10 0.00047 -0.00027 0.00355
N1 0.00130 0.00003 -0.00109
N2 -0.00101 -0.00092 -0.00298
N3 0.00020 0.00020 -0.00013
N4 -0.00007 -0.00004 0.00002
N5 -0.00118 -0.00021 0.00037
N6 -0.00013 -0.00007 0.00002
N7 -0.00219 0.00091 0.00033
N8 0.00016 0.00022 -0.00005
N9 0.00110 0.00091 -0.00043
N10 -0.00005 -0.00021 -0.00019
N11 0.00099 0.00109 0.00010
N12 0.00006 0.00018 0.00017
N13 -0.00008 0.00063 -0.00024
N14 -0.00005 0.00018 0.00022
N15 -0.00068 0.00087 -0.00035
N16 0.00004 -0.00025 0.00001
N17 -0.00013 -0.00037 0.00018
N18 -0.00010 0.00039 -0.00049
N19 0.00004 -0.00082 -0.00002
N20 -0.00006 0.00036 -0.00230
F1 -0.00002 0.00029 -0.00033
F2 0.00173 0.00031 0.00059
F3 -0.00004 0.00018 -0.00063
F4 0.00040 0.00031 -0.00028
F5 -0.17518 0.16670 -0.06128
F6 -0.00006 0.00039 0.00011
F7 0.00003 -0.00026 -0.00045
F8 0.00055 0.00050 0.00002
F9 0.00020 -0.00007 -0.00020
F10 0.00457 0.00021 -0.00105
F11 0.00000 -0.00014 -0.00028
F12 -0.02762 -0.00861 -0.03036
F13 0.00019 0.00023 -0.00013
F14 0.00052 0.00039 -0.00026
F15 -0.00011 -0.00037 -0.00039
F16 -0.00009 -0.00007 -0.00016
F17 -0.00085 0.00008 -0.00060
F18 -0.00601 -0.00593 0.00473
F19 0.00002 -0.00007 -0.00048
F20 0.00040 0.00026 0.00016
Si1 0.00069 -0.00141 0.00052
Si2 -0.00217 -0.00140 -0.00073
Si3 0.00087 0.00120 0.00295
S1 0.00176 -0.00370 -0.00242
S2 -0.00034 0.00005 0.00013
Ge1 -0.00159 -0.00109 0.00162
Ge2 -0.00043 0.00016 0.00068
Ge3 0.35308 -0.10959 0.02969
Se1 -0.11888 -0.02112 0.05570
Se2 -0.04635 -0.06169 0.00321

Ge3 moved by -0.00308 0.01468 0.00002; energy -53987.591279
C1 0.00001 0.00043 0.00059
C2 -0.00018 -0.00066 0.00003
C3 0.00011 -0.00006 0.00031
C4 0.00000 0.00019 0.00069
C5 -0.01840 0.01085 0.01618
C6 -0.00599 0.00071 0.00535
C7 0.00072 0.00029 -0.00002
C8 0.00336 0.01199 0.00008
C9 -0.00015 -0.00013 -0.00015
C10 0.00042 -0.00032 0.00408
N1 -0.00140 -0.00085 0.00048
N2 -0.00106 -0.00100 -0.00349
N3 0.00015 0.00017 -0.00013
N4 -0.00009 -0.00003 0.00002
N5 -0.00166 -0.00125 0.00119
N6 -0.00012 -0.00005 0.00003
N7 0.00005 0.00091 -0.00090
N8 0.00016 0.00021 -0.00006
N9 -0.00207 0.00147 0.00052
N10 -0.00004 -0.00022 -0.00016
N11 0.00138 0.00182 -0.00015
N12 0.00005 0.00019 0.00015
N13 -0.00009 0.00065 -0.00033
N14 -0.00004 0.00016 0.00024
N15 0.00077 0.00064 -0.00063
N16 0.00019 -0.00030 -0.00005
N17 -0.00008 -0.00034 0.00017
N18 -0.00013 0.00047 -0.00048
N19 0.00004 -0.00086 0.00011
N20 0.00008 0.00022 -0.00244
F1 0.00012 0.00057 -0.00076
F2 -0.00024 0.00067 -0.00163
F3 -0.00009 0.00005 -0.00077
F4 0.00002 0.00088 -0.00201
F5 -0.20084 0.23404 -0.07780
F6 -0.00006 0.00109 0.00009
F7 0.00004 -0.00040 -0.00064
F8 -0.00018 0.00000 -0.00134
F9 -0.00025 -0.00103 -0.00191
F10 0.00244 0.00220 -0.00234
F11 -0.00024 -0.00060 -0.00083
F12 0.00070 0.04889 0.08177
F13 0.00018 0.00044 -0.00057
F14 -0.00175 -0.00186 -0.00314
F15 -0.00016 -0.00048 -0.00066
F16 -0.00011 -0.00026 -0.00029
F17 -0.00096 0.00119 -0.00187
F18 -0.00119 -0.00603 0.00097
F19 0.00008 -0.00027 -0.00073
F20 -0.00033 -0.00040 -0.00160
Si1 0.00046 -0.00337 0.00239
Si2 0.00168 -0.00016 0.00766
Si3 0.00102 0.00178 0.00394
S1 0.00120 -0.00260 -0.00202
S2 -0.00033 -0.00036 -0.00093
Ge1 0.00260 0.00481 0.00750
Ge2 -0.00003 0.00107 0.00142
Ge3 0.18469 -0.43997 -0.03442
Se1 -0.00637 0.01457 0.00192
Se2 0.04194 0.12023 0.00734

Ge3 moved by 0.00308 -0.01468 -0.00002; energy -53987.591329
C1 -0.00038 -0.00016 0.00023
C2 0.00016 -0.00006 0.00014
C3 0.00002 -0.00001 0.00006
C4 -0.00069 0.00066 -0.00113
C5 0.01850 -0.01135 -0.01638
C6 0.00548 -0.00069 -0.00597
C7 0.00102 0.00000 -0.00018
C8 -0.00373 -0.00973 0.00166
C9 -0.00003 -0.00007 -0.00021
C10 0.00101 0.00013 -0.00080
N1 0.00099 0.00087 -0.00064
N2 -0.00073 -0.00083 0.00109
N3 0.00025 0.00021 -0.00016
N4 -0.00006 -0.00005 0.00000
N5 -0.00132 0.00031 0.00055
N6 -0.00013 -0.00007 -0.00001
N7 -0.00055 -0.00108 0.00096
N8 0.00014 0.00023 -0.00005
N9 0.00193 0.00083 -0.00097
N10 -0.00007 -0.00018 -0.00016
N11 0.00173 -0.00076 -0.00124
N12 0.00008 0.00016 0.00014
N13 -0.00005 0.00066 -0.00015
N14 -0.00005 0.00021 0.00020
N15 -0.00098 -0.00256 -0.00007
N16 0.00008 0.00026 -0.00005
N17 -0.00019 -0.00039 0.00022
N18 -0.00003 -0.00042 0.00044
N19 0.00002 -0.00082 -0.00013
N20 -0.00019 0.00013 0.00063
F1 0.00002 -0.00007 0.00056
F2 0.00006 -0.00084 0.00219
F3 0.00021 0.00008 0.00075
F4 0.00024 -0.00092 0.00185
F5 0.18505 -0.22106 0.07037
F6 0.00032 -0.00045 -0.00030
F7 -0.00024 -0.00007 0.00048
F8 0.00065 0.00059 0.00179
F9 0.00018 0.00024 0.00146
F10 -0.00170 -0.00153 0.00163
F11 0.00022 0.00036 0.00074
F12 -0.00107 -0.05056 -0.08273
F13 0.00026 -0.00013 0.00069
F14 0.00152 0.00181 0.00301
F15 0.00005 -0.00016 0.00067
F16 0.00000 -0.00009 0.00047
F17 0.00029 -0.00099 0.00106
F18 0.00161 0.00538 -0.00136
F19 -0.00026 0.00021 0.00093
F20 0.00089 0.00064 0.00180
Si1 -0.00055 0.00166 -0.00197
Si2 -0.00244 -0.00020 -0.00825
Si3 0.00027 0.00028 -0.00281
S1 -0.00060 0.00223 0.00102
S2 -0.00023 0.00020 0.00152
Ge1 -0.00224 -0.00406 -0.00641
Ge2 -0.00050 -0.00057 -0.00200
Ge3 -0.16479 0.43488 0.04352
Se1 0.00609 -0.01562 -0.00093
Se2 -0.04551 -0.12668 -0.00774

Ge3 moved by -0.00025 -0.00010 0.01500; energy -53987.591219
C1 -0.00143 0.00035 0.00129
C2 -0.00052 -0.00014 -0.00177
C3 -0.00105 -0.00006 0.00012
C4 0.00119 -0.00055 0.00378
C5 0.00300 0.00230 0.00072
C6 -0.00395 0.02105 0.00903
C7 0.00244 0.00077 -0.00032
C8 -0.00213 0.00915 0.00611
C9 0.00076 0.00003 -0.00045
C10 -0.00074 -0.00118 0.01318
N1 -0.00021 -0.00008 -0.00018
N2 -0.00158 -0.00104 -0.01187
N3 0.00009 0.00017 -0.00009
N4 -0.00011 -0.00003 0.00005
N5 -0.00147 -0.00035 0.00152
N6 -0.00016 -0.00006 0.00006
N7 0.00093 -0.00036 0.00101
N8 0.00027 0.00020 -0.00006
N9 0.00013 0.00171 0.00235
N10 -0.00008 -0.00031 -0.00027
N11 0.00102 0.00052 -0.00098
N12 0.00008 0.00027 0.00028
N13 -0.00011 0.00074 -0.00031
N14 -0.00005 0.00012 0.00026
N15 -0.00011 -0.00053 -0.00215
N16 0.00007 0.00003 0.00015
N17 0.00000 -0.00033 0.00015
N18 -0.00009 -0.00022 -0.00004
N19 0.00002 -0.00095 0.00017
N20 0.00009 0.00107 -0.00911
F1 0.00089 0.00034 -0.00299
F2 -0.00398 -0.00228 -0.00143
F3 -0.00058 0.00061 -0.00324
F4 -0.00172 -0.00049 -0.00422
F5 0.06247 -0.06719 0.05314
F6 0.00017 -0.00001 -0.00261
F7 0.00067 -0.00050 -0.00255
F8 -0.00112 -0.00131 -0.00201
F9 -0.00021 -0.00060 -0.00370
F10 -0.00109 -0.00186 -0.00304
F11 -0.00028 -0.00075 -0.00199
F12 0.02364 0.09861 0.35005
F13 -0.00035 -0.00027 -0.00239
F14 0.00109 -0.00032 0.00095
F15 -0.00051 -0.00095 -0.00248
F16 -0.00029 0.00032 -0.00152
F17 -0.00078 0.00042 -0.00437
F18 -0.00271 -0.00266 0.00006
F19 0.00071 -0.00083 -0.00318
F20 -0.00139 -0.00400 -0.00189
Si1 -0.00001 -0.00060 0.01178
Si2 0.01072 0.00991 0.01376
Si3 0.00209 0.00312 0.01428
S1 0.00197 -0.00109 -0.00223
S2 -0.00027 -0.00156 0.00012
Ge1 -0.00051 0.00345 0.00342
Ge2 -0.00063 0.00042 0.00596
Ge3 -0.02104 -0.04875 -0.48141
Se1 -0.05632 -0.01194 0.04621
Se2 -0.00691 -0.00149 0.01489

Ge3 moved by 0.00025 0.00010 -0.01500; energy -53987.591350
C1 0.00104 -0.00007 -0.00047
C2 0.00050 -0.00057 0.00193
C3 0.00118 -0.00001 0.00024
C4 -0.00188 0.00139 -0.00420
C5 -0.00292 -0.00242 -0.00054
C6 0.00351 -0.02122 -0.00960
C7 -0.00068 -0.00047 0.00013
C8 0.00185 -0.00695 -0.00440
C9 -0.00094 -0.00022 0.00009
C10 0.00216 0.00098 -0.00985
N1 -0.00022 0.00012 0.00002
N2 -0.00021 -0.00079 0.00943
N3 0.00031 0.00022 -0.00020
N4 -0.00004 -0.00005 -0.00003
N5 -0.00150 -0.00056 0.00023
N6 -0.00010 -0.00005 -0.00004
N7 -0.00142 0.00020 -0.00097
N8 0.00003 0.00023 -0.00005
N9 -0.00019 0.00063 -0.00282
N10 -0.00003 -0.00009 -0.00005
N11 0.00209 0.00051 -0.00043
N12 0.00004 0.00007 0.00000
N13 -0.00004 0.00056 -0.00017
N14 -0.00004 0.00025 0.00018
N15 -0.00012 -0.00147 0.00146
N16 0.00020 -0.00008 -0.00026
N17 -0.00026 -0.00041 0.00024
N18 -0.00008 0.00027 0.00000
N19 0.00003 -0.00073 -0.00019
N20 -0.00020 -0.00071 0.00725
F1 -0.00075 0.00017 0.00278
F2 0.00377 0.00206 0.00197
F3 0.00071 -0.00048 0.00320
F4 0.00196 0.00043 0.00404
F5 -0.06278 0.06718 -0.05192
F6 0.00009 0.00064 0.00240
F7 -0.00085 0.00004 0.00238
F8 0.00159 0.00189 0.00247
F9 0.00014 -0.00019 0.00321
F10 0.00190 0.00252 0.00227
F11 0.00026 0.00050 0.00190
F12 -0.02089 -0.08957 -0.32293
F13 0.00079 0.00058 0.00250
F14 -0.00132 0.00026 -0.00111
F15 0.00039 0.00032 0.00248
F16 0.00017 -0.00067 0.00168
F17 0.00012 -0.00021 0.00358
F18 0.00310 0.00208 -0.00042
F19 -0.00089 0.00077 0.00337
F20 0.00195 0.00420 0.00211
Si1 -0.00010 -0.00111 -0.01137
Si2 -0.01141 -0.01009 -0.01429
Si3 -0.00078 -0.00105 -0.01307
S1 -0.00141 0.00074 0.00123
S2 -0.00028 0.00138 0.00047
Ge1 0.00087 -0.00269 -0.00223
Ge2 0.00009 0.00008 -0.00651
Ge3 0.01623 0.03824 0.45335
Se1 0.05868 0.01077 -0.04619
Se2 0.00662 0.00263 -0.01436

Se1 moved by 0.01500 -0.00001 0.00000; energy -53987.593404
C1 -0.00023 0.00012 0.00045
C2 -0.00003 -0.00036 0.00003
C3 0.00005 -0.00004 0.00019
C4 -0.00029 0.00038 -0.00007
C5 0.00715 0.01986 -0.00074
C6 0.05394 0.03707 -0.00230
C7 0.00094 0.00015 -0.00011
C8 0.00295 0.00510 -0.00805
C9 -0.00008 -0.00010 -0.00018
C10 0.00066 -0.00013 0.00208
N1 0.00016 -0.00010 0.00006
N2 -0.00093 -0.00092 -0.00164
N3 0.00020 0.00019 -0.00014
N4 -0.00007 -0.00004 0.00002
N5 -0.00133 -0.00035 0.00077
N6 -0.00013 -0.00006 0.00001
N7 -0.00052 -0.00073 0.00093
N8 0.00015 0.00022 -0.00005
N9 0.00243 0.00218 0.00040
N10 -0.00005 -0.00018 -0.00017
N11 0.00140 0.00054 -0.00058
N12 0.00006 0.00016 0.00015
N13 -0.00008 0.00065 -0.00024
N14 -0.00005 0.00018 0.00022
N15 -0.00064 -0.00009 -0.00067
N16 0.00010 0.00034 -0.00044
N17 -0.00013 -0.00037 0.00019
N18 -0.00027 0.00038 -0.00073
N19 0.00003 -0.00084 -0.00001
N20 -0.00005 0.00021 -0.00121
F1 -0.00002 0.00026 -0.00016
F2 0.00022 -0.00006 0.00000
F3 0.00003 0.00013 -0.00025
F4 0.00023 0.00005 -0.00018
F5 0.00230 -0.00231 -0.00490
F6 -0.00017 0.00009 -0.00007
F7 -0.00007 -0.00024 -0.00016
F8 0.00026 0.00028 0.00009
F9 0.00143 0.00036 -0.00079
F10 0.00731 0.00380 -0.00198
F11 -0.00002 -0.00014 -0.00011
F12 -0.00257 -0.00130 0.00105
F13 -0.00004 0.00013 0.00025
F14 0.00201 0.00066 -0.00073
F15 -0.00006 -0.00029 -0.00013
F16 -0.00006 -0.00017 0.00003
F17 -0.00070 0.00053 -0.00005
F18 -0.00171 0.00072 0.00311
F19 -0.00009 0.00001 -0.00007
F20 0.00035 0.00009 0.00006
Si1 0.00134 -0.00074 -0.00007
Si2 -0.00080 -0.00016 0.00020
Si3 0.00074 0.00096 0.00134
S1 -0.00179 -0.00514 -0.00066
S2 -0.00029 -0.00006 0.00025
Ge1 -0.01005 -0.01538 -0.00103
Ge2 -0.00029 0.00027 -0.00007
Ge3 0.11959 0.01894 -0.05283
Se1 -0.18331 -0.07061 0.06851
Se2 0.00092 0.00590 0.00116

Se1 moved by -0.01500 0.00001 0.00000; energy -53987.593377
C1 -0.00014 0.00016 0.00036
C2 0.00002 -0.00036 0.00014
C3 0.00010 -0.00004 0.00017
C4 -0.00041 0.00046 -0.00038
C5 -0.00700 -0.01972 0.00102
C6 -0.05388 -0.03658 0.00213
C7 0.00080 0.00015 -0.00008
C8 -0.00323 -0.00314 0.00965
C9 -0.00011 -0.00010 -0.00018
C10 0.00078 -0.00005 0.00117
N1 -0.00057 0.00013 -0.00024
N2 -0.00085 -0.00091 -0.00074
N3 0.00020 0.00019 -0.00014
N4 -0.00008 -0.00004 0.00001
N5 -0.00167 -0.00056 0.00101
N6 -0.00013 -0.00006 0.00001
N7 0.00000 0.00057 -0.00086
N8 0.00015 0.00021 -0.00006
N9 -0.00256 0.00029 -0.00076
N10 -0.00006 -0.00022 -0.00015
N11 0.00173 0.00051 -0.00084
N12 0.00007 0.00019 0.00013
N13 -0.00007 0.00065 -0.00023
N14 -0.00004 0.00019 0.00023
N15 0.00044 -0.00189 -0.00007
N16 0.00015 -0.00040 0.00032
N17 -0.00013 -0.00037 0.00020
N18 0.00012 -0.00032 0.00070
N19 0.00003 -0.00084 -0.00001
N20 -0.00007 0.00014 -0.00057
F1 0.00016 0.00025 -0.00004
F2 -0.00042 -0.00014 0.00056
F3 0.00010 0.00000 0.00023
F4 0.00002 -0.00009 0.00000
F5 -0.00258 0.00222 0.00471
F6 0.00042 0.00055 -0.00013
F7 -0.00012 -0.00022 0.00001
F8 0.00021 0.00030 0.00037
F9 -0.00148 -0.00116 0.00033
F10 -0.00632 -0.00315 0.00110
F11 -0.00001 -0.00010 0.00003
F12 0.00195 0.00104 -0.00164
F13 0.00047 0.00017 -0.00013
F14 -0.00225 -0.00071 0.00057
F15 -0.00006 -0.00034 0.00015
F16 -0.00005 -0.00019 0.00014
F17 0.00002 -0.00034 -0.00078
F18 0.00211 -0.00128 -0.00349
F19 -0.00010 -0.00007 0.00028
F20 0.00022 0.00012 0.00016
Si1 -0.00141 -0.00096 0.00047
Si2 0.00010 -0.00009 -0.00079
Si3 0.00055 0.00110 -0.00023
S1 0.00228 0.00482 -0.00026
S2 -0.00026 -0.00011 0.00035
Ge1 0.01025 0.01620 0.00222
Ge2 -0.00025 0.00023 -0.00052
Ge3 -0.12371 -0.01950 0.05790
Se1 0.18828 0.06932 -0.07285
Se2 -0.00166 -0.00611 -0.00069

Se1 moved by -0.00308 0.01468 0.00002; energy -53987.592872
C1 -0.00020 0.00013 0.00035
C2 0.00004 -0.00036 0.00020
C3 0.00017 -0.00004 0.00021
C4 -0.00047 0.00051 -0.00054
C5 0.01768 0.05211 0.01366
C6 0.02921 0.18060 0.04154
C7 0.00085 0.00010 -0.00008
C8 0.00570 -0.01999 -0.00756
C9 -0.00016 -0.00012 -0.00015
C10 0.00084 -0.00001 0.00070
N1 -0.00048 0.00072 -0.00077
N2 -0.00081 -0.00094 -0.00026
N3 0.00021 0.00020 -0.00014
N4 -0.00007 -0.00003 0.00000
N5 -0.00157 -0.00054 0.00083
N6 -0.00014 -0.00004 0.00001
N7 -0.00045 0.00049 -0.00102
N8 0.00016 0.00021 -0.00006
N9 -0.00043 0.00650 0.00219
N10 -0.00006 -0.00023 -0.00011
N11 0.00170 0.00046 -0.00071
N12 0.00008 0.00019 0.00011
N13 -0.00007 0.00065 -0.00023
N14 -0.00004 0.00019 0.00023
N15 -0.00005 0.00049 -0.00029
N16 0.00074 0.00054 -0.00053
N17 -0.00014 -0.00037 0.00020
N18 0.00012 0.00066 -0.00198
N19 0.00003 -0.00083 -0.00002
N20 -0.00009 0.00011 -0.00024
F1 0.00018 0.00045 -0.00039
F2 -0.00023 0.00061 0.00141
F3 0.00009 -0.00021 0.00065
F4 0.00005 0.00003 0.00027
F5 -0.00882 0.00020 0.00255
F6 0.00008 0.00117 -0.00028
F7 -0.00015 -0.00021 0.00010
F8 0.00032 0.00056 0.00057
F9 -0.00064 -0.00324 -0.00080
F10 -0.00039 0.00072 -0.00075
F11 0.00001 -0.00006 0.00010
F12 -0.00323 -0.00263 0.00327
F13 0.00016 0.00022 -0.00039
F14 0.00002 -0.00339 -0.00020
F15 -0.00011 -0.00048 0.00019
F16 -0.00004 -0.00019 0.00020
F17 -0.00079 -0.00005 -0.00201
F18 0.00230 0.00331 -0.00095
F19 -0.00014 -0.00027 0.00052
F20 0.00015 0.00056 0.00010
Si1 -0.00008 -0.00209 0.00248
Si2 -0.00008 -0.00148 -0.00174
Si3 0.00065 0.00168 -0.00106
S1 -0.00605 0.00094 0.00465
S2 -0.00026 -0.00002 0.00034
Ge1 -0.00051 0.02993 0.01495
Ge2 -0.00025 0.00021 -0.00075
Ge3 -0.00422 0.01533 0.00112
Se1 -0.02839 -0.26348 -0.07184
Se2 -0.00189 0.00062 0.00212

Se1 moved by 0.00308 -0.01468 -0.00002; energy -53987.592820
C1 -0.00018 0.00015 0.00047
C2 -0.00006 -0.00036 -0.00003
C3 -0.00003 -0.00003 0.00015
C4 -0.00023 0.00033 0.00011
C5 -0.01828 -0.05341 -0.01415
C6 -0.03353 -0.19457 -0.04699
C7 0.00089 0.00019 -0.00011
C8 -0.00617 0.02284 0.00953
C9 -0.00001 -0.00008 -0.00022
C10 0.00059 -0.00018 0.00259
N1 0.00007 -0.00070 0.00062
N2 -0.00097 -0.00089 -0.00216
N3 0.00019 0.00019 -0.00014
N4 -0.00007 -0.00005 0.00002
N5 -0.00142 -0.00037 0.00094
N6 -0.00011 -0.00007 0.00001
N7 -0.00005 -0.00064 0.00109
N8 0.00015 0.00023 -0.00005
N9 0.00029 -0.00393 -0.00256
N10 -0.00005 -0.00017 -0.00021
N11 0.00142 0.00058 -0.00071
N12 0.00006 0.00016 0.00018
N13 -0.00008 0.00066 -0.00025
N14 -0.00005 0.00018 0.00021
N15 -0.00015 -0.00244 -0.00041
N16 -0.00046 -0.00058 0.00041
N17 -0.00012 -0.00036 0.00019
N18 -0.00028 -0.00061 0.00193
N19 0.00003 -0.00085 0.00001
N20 -0.00002 0.00024 -0.00158
F1 -0.00005 0.00006 0.00019
F2 0.00002 -0.00080 -0.00085
F3 0.00003 0.00036 -0.00069
F4 0.00020 -0.00007 -0.00046
F5 0.00848 -0.00043 -0.00280
F6 0.00019 -0.00055 0.00006
F7 -0.00004 -0.00025 -0.00027
F8 0.00015 0.00003 -0.00012
F9 0.00056 0.00250 0.00036
F10 0.00115 -0.00024 -0.00010
F11 -0.00003 -0.00018 -0.00019
F12 0.00270 0.00231 -0.00382
F13 0.00028 0.00009 0.00051
F14 -0.00025 0.00337 0.00009
F15 -0.00001 -0.00016 -0.00017
F16 -0.00007 -0.00016 -0.00003
F17 0.00015 0.00025 0.00124
F18 -0.00197 -0.00399 0.00063
F19 -0.00003 0.00022 -0.00033
F20 0.00042 -0.00035 0.00009
Si1 -0.00003 0.00040 -0.00207
Si2 -0.00063 0.00123 0.00120
Si3 0.00065 0.00038 0.00223
S1 0.00683 -0.00131 -0.00579
S2 -0.00029 -0.00015 0.00025
Ge1 0.00122 -0.02960 -0.01441
Ge2 -0.00029 0.00030 0.00018
Ge3 0.00551 -0.01544 -0.00041
Se1 0.03240 0.27713 0.07835
Se2 0.00145 -0.00040 -0.00176

Se1 moved by -0.00025 -0.00010 0.01500; energy -53987.593962
C1 -0.00020 0.00010 0.00042
C2 -0.00002 -0.00036 0.00007
C3 0.00007 -0.00004 0.00019
C4 -0.00033 0.00041 -0.00017
C5 -0.00121 0.01354 -0.00082
C6 -0.00050 0.04633 0.05056
C7 0.00091 0.00013 -0.00011
C8 -0.00597 -0.00717 -0.00871
C9 -0.00009 -0.00010 -0.00017
C10 0.00071 -0.00011 0.00175
N1 0.00063 -0.00091 0.00089
N2 -0.00087 -0.00090 -0.00121
N3 0.00019 0.00019 -0.00014
N4 -0.00008 -0.00004 0.00001
N5 -0.00152 -0.00045 0.00084
N6 -0.00013 -0.00005 0.00001
N7 -0.00027 -0.00127 0.00172
N8 0.00016 0.00021 -0.00006
N9 -0.00023 0.00217 0.00221
N10 -0.00007 -0.00026 -0.00016
N11 0.00159 0.00051 -0.00070
N12 0.00009 0.00023 0.00014
N13 -0.00008 0.00064 -0.00024
N14 -0.00004 0.00018 0.00023
N15 -0.00045 -0.00107 -0.00107
N16 -0.00090 -0.00152 0.00057
N17 -0.00013 -0.00037 0.00019
N18 0.00020 -0.00071 0.00261
N19 0.00003 -0.00083 -0.00002
N20 -0.00007 0.00020 -0.00097
F1 0.00005 0.00019 -0.00034
F2 0.00024 0.00008 -0.00008
F3 0.00001 0.00000 0.00029
F4 0.00034 0.00013 -0.00019
F5 0.00024 -0.00031 -0.00136
F6 0.00022 0.00065 -0.00030
F7 -0.00009 -0.00023 -0.00013
F8 0.00023 0.00029 0.00003
F9 -0.00137 -0.00251 0.00051
F10 -0.00295 -0.00338 0.00221
F11 -0.00001 -0.00013 -0.00010
F12 -0.00560 0.00127 0.00335
F13 0.00039 0.00006 -0.00028
F14 -0.00143 -0.00187 0.00038
F15 -0.00012 -0.00045 0.00005
F16 -0.00007 -0.00015 0.00004
F17 0.00041 0.00027 0.00035
F18 0.00348 0.00048 -0.00033
F19 -0.00008 -0.00019 0.00028
F20 0.00040 0.00019 -0.00009
Si1 -0.00056 -0.00070 0.00137
Si2 -0.00111 -0.00043 0.00070
Si3 0.00071 0.00140 0.00002
S1 -0.00107 0.00359 0.00307
S2 -0.00027 -0.00001 0.00023
Ge1 0.00553 0.02637 0.00507
Ge2 -0.00027 0.00024 -0.00012
Ge3 -0.06023 -0.01108 0.04674
Se1 0.07535 -0.05910 -0.10909
Se2 -0.00376 -0.00335 -0.00013

Se1 moved by 0.00025 0.00010 -0.01500; energy -53987.593959
C1 -0.00017 0.00018 0.00039
C2 0.00001 -0.00036 0.00011
C3 0.00008 -0.00004 0.00017
C4 -0.00037 0.00044 -0.00028
C5 0.00132 -0.01336 0.00100
C6 -0.00001 -0.04674 -0.05055
C7 0.00083 0.00016 -0.00008
C8 0.00569 0.00939 0.01043
C9 -0.00010 -0.00009 -0.00019
C10 0.00073 -0.00008 0.00150
N1 -0.00101 0.00090 -0.00101
N2 -0.00091 -0.00092 -0.00117
N3 0.00020 0.00019 -0.00015
N4 -0.00007 -0.00005 0.00002
N5 -0.00148 -0.00046 0.00093
N6 -0.00012 -0.00007 0.00001
N7 -0.00025 0.00106 -0.00160
N8 0.00014 0.00023 -0.00005
N9 0.00014 0.00031 -0.00250
N10 -0.00003 -0.00014 -0.00016
N11 0.00154 0.00053 -0.00072
N12 0.00003 0.00011 0.00014
N13 -0.00007 0.00066 -0.00024
N14 -0.00005 0.00019 0.00021
N15 0.00024 -0.00092 0.00031
N16 0.00121 0.00152 -0.00068
N17 -0.00014 -0.00036 0.00020
N18 -0.00038 0.00079 -0.00275
N19 0.00003 -0.00085 0.00000
N20 -0.00004 0.00016 -0.00082
F1 0.00009 0.00032 0.00014
F2 -0.00043 -0.00028 0.00063
F3 0.00012 0.00013 -0.00030
F4 -0.00009 -0.00017 0.00001
F5 -0.00047 0.00002 0.00107
F6 0.00004 -0.00001 0.00010
F7 -0.00010 -0.00023 -0.00003
F8 0.00024 0.00029 0.00042
F9 0.00131 0.00174 -0.00098
F10 0.00389 0.00406 -0.00313
F11 -0.00001 -0.00012 0.00002
F12 0.00492 -0.00150 -0.00377
F13 0.00005 0.00024 0.00040
F14 0.00122 0.00182 -0.00057
F15 0.00001 -0.00018 -0.00003
F16 -0.00005 -0.00021 0.00014
F17 -0.00112 -0.00009 -0.00121
F18 -0.00310 -0.00105 -0.00003
F19 -0.00011 0.00014 -0.00007
F20 0.00017 0.00002 0.00030
Si1 0.00047 -0.00102 -0.00097
Si2 0.00038 0.00020 -0.00123
Si3 0.00058 0.00066 0.00110
S1 0.00162 -0.00395 -0.00408
S2 -0.00028 -0.00017 0.00037
Ge1 -0.00510 -0.02599 -0.00390
Ge2 -0.00026 0.00027 -0.00046
Ge3 0.05899 0.01112 -0.04559
Se1 -0.07305 0.05814 0.10865
Se2 0.00314 0.00343 0.00052

Se2 moved by 0.01500 -0.00001 0.00000; energy -53987.593252
C1 -0.00072 -0.00005 0.00049
C2 -0.00006 -0.00022 -0.00018
C3 0.00003 -0.00005 0.00025
C4 -0.00016 0.00038 0.00007
C5 0.11806 -0.01219 -0.07159
C6 0.03613 0.00467 -0.03020
C7 0.00141 0.00009 -0.00018
C8 0.00823 -0.00854 -0.01310
C9 -0.00004 -0.00011 -0.00015
C10 0.00058 -0.00019 0.00269
N1 0.00133 -0.00007 0.00155
N2 -0.00096 -0.00094 -0.00216
N3 0.00020 0.00019 -0.00013
N4 -0.00007 -0.00004 0.00002
N5 -0.00129 -0.00059 0.00069
N6 -0.00013 -0.00006 0.00001
N7 0.00376 -0.00094 -0.00194
N8 0.00016 0.00022 -0.00005
N9 0.00022 0.00148 -0.00011
N10 -0.00005 -0.00022 -0.00016
N11 0.00125 0.00024 -0.00021
N12 0.00006 0.00019 0.00014
N13 -0.00008 0.00064 -0.00023
N14 -0.00005 0.00018 0.00022
N15 0.00104 0.00094 -0.00081
N16 0.00009 -0.00014 -0.00006
N17 -0.00013 -0.00037 0.00019
N18 -0.00005 0.00015 -0.00003
N19 0.00003 -0.00083 -0.00002
N20 -0.00009 0.00031 -0.00169
F1 0.00007 0.00031 -0.00024
F2 -0.00020 0.00015 0.00048
F3 -0.00001 0.00000 -0.00025
F4 0.00001 0.00002 -0.00019
F5 -0.00356 -0.00645 0.00250
F6 0.00017 0.00052 -0.00014
F7 -0.00002 -0.00025 -0.00029
F8 0.00028 0.00035 0.00019
F9 0.00044 -0.00161 -0.00169
F10 0.00457 0.00009 -0.00066
F11 0.00001 -0.00012 -0.00015
F12 -0.00603 -0.00169 -0.00128
F13 0.00030 0.00022 -0.00016
F14 0.00128 0.00099 0.00173
F15 -0.00015 -0.00043 -0.00029
F16 -0.00007 -0.00009 -0.00005
F17 -0.00074 0.00016 -0.00056
F18 -0.00071 0.00088 0.00294
F19 -0.00009 -0.00015 -0.00017
F20 0.00020 0.00001 0.00011
Si1 -0.00021 -0.00125 0.00078
Si2 -0.00009 -0.00028 -0.00021
Si3 0.00097 0.00151 0.00184
S1 -0.00266 0.00108 0.00177
S2 -0.00016 0.00000 0.00036
Ge1 -0.00490 0.00815 0.00415
Ge2 -0.00041 0.00016 0.00021
Ge3 0.04653 0.05447 -0.00525
Se1 0.00148 -0.00199 -0.00323
Se2 -0.20494 -0.03891 0.11442

Se2 moved by -0.01500 0.00001 0.00000; energy -53987.593287
C1 0.00035 0.00033 0.00033
C2 0.00004 -0.00050 0.00035
C3 0.00012 -0.00002 0.00012
C4 -0.00054 0.00046 -0.00050
C5 -0.11223 0.01059 0.06540
C6 -0.03623 -0.00468 0.02902
C7 0.00032 0.00021 -0.00001
C8 -0.00878 0.01057 0.01471
C9 -0.00015 -0.00008 -0.00021
C10 0.00085 0.00000 0.00061
N1 -0.00176 0.00005 -0.00162
N2 -0.00082 -0.00089 -0.00026
N3 0.00020 0.00019 -0.00015
N4 -0.00008 -0.00004 0.00001
N5 -0.00171 -0.00032 0.00109
N6 -0.00013 -0.00006 0.00001
N7 -0.00435 0.00085 0.00204
N8 0.00014 0.00022 -0.00006
N9 -0.00030 0.00090 -0.00035
N10 -0.00006 -0.00018 -0.00016
N11 0.00189 0.00081 -0.00121
N12 0.00007 0.00016 0.00014
N13 -0.00007 0.00066 -0.00025
N14 -0.00004 0.00019 0.00022
N15 -0.00129 -0.00301 0.00012
N16 0.00018 0.00009 -0.00005
N17 -0.00013 -0.00036 0.00020
N18 -0.00011 -0.00011 -0.00001
N19 0.00003 -0.00085 0.00000
N20 -0.00002 0.00005 -0.00013
F1 0.00007 0.00020 0.00004
F2 0.00000 -0.00036 0.00005
F3 0.00014 0.00013 0.00022
F4 0.00023 -0.00007 0.00000
F5 0.00347 0.00625 -0.00281
F6 0.00009 0.00012 -0.00007
F7 -0.00017 -0.00022 0.00013
F8 0.00018 0.00023 0.00026
F9 -0.00051 0.00081 0.00120
F10 -0.00379 0.00061 -0.00010
F11 -0.00004 -0.00013 0.00006
F12 0.00549 0.00128 0.00054
F13 0.00014 0.00009 0.00027
F14 -0.00151 -0.00109 -0.00193
F15 0.00003 -0.00020 0.00030
F16 -0.00004 -0.00026 0.00022
F17 0.00007 0.00004 -0.00026
F18 0.00120 -0.00143 -0.00334
F19 -0.00010 0.00009 0.00036
F20 0.00036 0.00019 0.00009
Si1 0.00012 -0.00047 -0.00034
Si2 -0.00059 0.00005 -0.00030
Si3 0.00034 0.00056 -0.00067
S1 0.00322 -0.00138 -0.00273
S2 -0.00039 -0.00018 0.00023
Ge1 0.00529 -0.00731 -0.00305
Ge2 -0.00012 0.00035 -0.00077
Ge3 -0.04625 -0.05421 0.00601
Se1 -0.00110 0.00088 0.00365
Se2 0.19881 0.04021 -0.10664

Se2 moved by -0.00308 0.01468 0.00002; energy -53987.593172
C1 -0.00003 0.00021 0.00033
C2 0.00004 -0.00039 0.00021
C3 0.00014 -0.00003 0.00018
C4 -0.00047 0.00050 -0.00050
C5 -0.03031 0.05453 0.02762
C6 -0.00380 0.00221 0.00669
C7 0.00068 0.00020 -0.00002
C8 -0.03243 0.00741 0.03028
C9 -0.00015 -0.00009 -0.00017
C10 0.00083 -0.00002 0.00080
N1 -0.00049 -0.00087 -0.00110
N2 -0.00083 -0.00089 -0.00041
N3 0.00020 0.00019 -0.00015
N4 -0.00007 -0.00004 0.00001
N5 -0.00203 0.00110 0.00003
N6 -0.00013 -0.00006 0.00001
N7 -0.00329 0.00182 0.00244
N8 0.00014 0.00022 -0.00006
N9 -0.00018 0.00234 -0.00022
N10 -0.00006 -0.00020 -0.00016
N11 0.00128 0.00159 -0.00157
N12 0.00007 0.00018 0.00015
N13 -0.00007 0.00066 -0.00024
N14 -0.00004 0.00019 0.00022
N15 0.00219 -0.00061 -0.00084
N16 0.00010 -0.00004 -0.00018
N17 -0.00013 -0.00036 0.00020
N18 -0.00005 0.00005 0.00008
N19 0.00003 -0.00085 0.00000
N20 -0.00005 0.00009 -0.00030
F1 0.00004 0.00016 0.00007
F2 0.00014 -0.00037 0.00016
F3 0.00012 0.00008 0.00026
F4 0.00019 -0.00013 0.00004
F5 0.00101 0.00871 0.00119
F6 0.00021 0.00022 -0.00008
F7 -0.00015 -0.00021 0.00008
F8 0.00029 0.00023 0.00033
F9 -0.00067 -0.00011 0.00121
F10 -0.00055 -0.00114 -0.00199
F11 0.00000 -0.00010 0.00008
F12 0.00124 0.00344 0.00204
F13 0.00028 0.00010 0.00020
F14 0.00007 0.00135 0.00238
F15 0.00000 -0.00026 0.00025
F16 -0.00004 -0.00022 0.00019
F17 0.00018 -0.00031 0.00016
F18 0.00021 0.00742 0.00148
F19 -0.00009 0.00005 0.00033
F20 0.00046 0.00003 0.00034
Si1 -0.00029 -0.00031 -0.00030
Si2 -0.00095 0.00028 -0.00085
Si3 0.00040 0.00076 -0.00056
S1 0.00261 0.00247 -0.00007
S2 -0.00032 -0.00017 0.00044
Ge1 0.00586 -0.00029 -0.00212
Ge2 -0.00022 0.00027 -0.00070
Ge3 0.05275 0.12804 0.00200
Se1 0.00585 0.00150 -0.00226
Se2 0.00034 -0.22047 -0.06764

Se2 moved by 0.00308 -0.01468 -0.00002; energy -53987.593196
C1 -0.00034 0.00006 0.00049
C2 -0.00006 -0.00033 -0.00004
C3 0.00000 -0.00004 0.00019
C4 -0.00023 0.00035 0.00005
C5 0.03129 -0.05454 -0.02836
C6 0.00293 -0.00215 -0.00698
C7 0.00106 0.00009 -0.00017
C8 0.03255 -0.00526 -0.02924
C9 -0.00003 -0.00010 -0.00019
C10 0.00061 -0.00017 0.00246
N1 0.00004 0.00089 0.00091
N2 -0.00095 -0.00094 -0.00197
N3 0.00020 0.00019 -0.00014
N4 -0.00007 -0.00004 0.00002
N5 -0.00093 -0.00208 0.00178
N6 -0.00013 -0.00006 0.00001
N7 0.00269 -0.00200 -0.00228
N8 0.00016 0.00022 -0.00005
N9 0.00010 0.00000 -0.00026
N10 -0.00005 -0.00020 -0.00016
N11 0.00185 -0.00059 0.00020
N12 0.00006 0.00017 0.00014
N13 -0.00008 0.00064 -0.00024
N14 -0.00005 0.00018 0.00022
N15 -0.00246 -0.00141 0.00016
N16 0.00017 -0.00001 0.00008
N17 -0.00013 -0.00037 0.00019
N18 -0.00011 0.00001 -0.00012
N19 0.00003 -0.00083 -0.00001
N20 -0.00006 0.00026 -0.00149
F1 0.00009 0.00035 -0.00027
F2 -0.00033 0.00018 0.00039
F3 0.00001 0.00006 -0.00028
F4 0.00006 0.00009 -0.00022
F5 -0.00113 -0.00849 -0.00150
F6 0.00005 0.00042 -0.00013
F7 -0.00004 -0.00025 -0.00024
F8 0.00018 0.00035 0.00012
F9 0.00060 -0.00069 -0.00166
F10 0.00130 0.00179 0.00128
F11 -0.00002 -0.00014 -0.00016
F12 -0.00160 -0.00344 -0.00254
F13 0.00016 0.00021 -0.00008
F14 -0.00033 -0.00139 -0.00253
F15 -0.00011 -0.00038 -0.00024
F16 -0.00007 -0.00014 -0.00001
F17 -0.00085 0.00052 -0.00099
F18 0.00022 -0.00854 -0.00205
F19 -0.00009 -0.00010 -0.00013
F20 0.00011 0.00018 -0.00013
Si1 0.00021 -0.00140 0.00072
Si2 0.00023 -0.00055 0.00030
Si3 0.00089 0.00131 0.00167
S1 -0.00209 -0.00286 -0.00089
S2 -0.00023 0.00000 0.00014
Ge1 -0.00551 0.00109 0.00322
Ge2 -0.00032 0.00024 0.00012
Ge3 -0.04885 -0.12185 -0.00013
Se1 -0.00538 -0.00259 0.00274
Se2 -0.00516 0.21408 0.06828

Se2 moved by -0.00025 -0.00010 0.01500; energy -53987.593785
C1 -0.00032 0.00005 0.00058
C2 -0.00005 -0.00033 0.00003
C3 -0.00002 -0.00003 0.00014
C4 -0.00033 0.00042 -0.00018
C5 -0.06485 0.01440 0.08409
C6 -0.03163 0.00160 0.01417
C7 0.00113 0.00007 -0.00012
C8 -0.02184 0.01342 0.01944
C9 -0.00004 -0.00010 -0.00020
C10 0.00069 -0.00011 0.00182
N1 -0.00011 -0.00083 0.00197
N2 -0.00090 -0.00090 -0.00137
N3 0.00021 0.00020 -0.00015
N4 -0.00007 -0.00004 0.00001
N5 -0.00089 -0.00132 0.00123
N6 -0.00013 -0.00006 0.00001
N7 -0.00113 0.00097 0.00227
N8 0.00015 0.00022 -0.00006
N9 -0.00008 0.00087 -0.00068
N10 -0.00005 -0.00019 -0.00017
N11 0.00152 -0.00011 -0.00029
N12 0.00006 0.00017 0.00015
N13 -0.00007 0.00065 -0.00023
N14 -0.00005 0.00019 0.00022
N15 -0.00044 -0.00129 -0.00011
N16 0.00017 0.00002 -0.00011
N17 -0.00014 -0.00037 0.00019
N18 -0.00012 0.00002 -0.00004
N19 0.00003 -0.00084 -0.00003
N20 -0.00008 0.00023 -0.00108
F1 0.00007 0.00025 -0.00012
F2 0.00019 -0.00004 0.00031
F3 0.00007 0.00013 -0.00010
F4 0.00027 0.00000 0.00014
F5 0.00149 -0.00018 -0.00376
F6 0.00010 0.00022 -0.00008
F7 -0.00009 -0.00022 -0.00010
F8 0.00034 0.00039 0.00031
F9 -0.00027 0.00029 0.00013
F10 -0.00052 -0.00017 0.00204
F11 0.00002 -0.00007 -0.00001
F12 0.00396 0.00845 0.00285
F13 0.00017 0.00016 0.00011
F14 -0.00223 0.00391 0.00266
F15 -0.00004 -0.00029 0.00001
F16 -0.00006 -0.00015 0.00008
F17 -0.00015 0.00033 -0.00065
F18 0.00194 0.00075 0.00062
F19 -0.00004 0.00001 0.00003
F20 0.00046 0.00045 0.00023
Si1 0.00015 -0.00079 -0.00003
Si2 -0.00126 -0.00076 -0.00100
Si3 0.00058 0.00089 0.00075
S1 0.00182 0.00069 -0.00327
S2 -0.00026 0.00007 0.00038
Ge1 0.00480 -0.00524 -0.00669
Ge2 -0.00033 0.00013 -0.00027
Ge3 -0.00396 0.00464 0.01509
Se1 0.00097 0.00161 0.00006
Se2 0.11123 -0.04238 -0.13124

Se2 moved by 0.00025 0.00010 -0.01500; energy -53987.593765
C1 -0.00006 0.00023 0.00025
C2 0.00003 -0.00039 0.00014
C3 0.00016 -0.00005 0.00023
C4 -0.00037 0.00043 -0.00026
C5 0.06987 -0.01581 -0.08692
C6 0.03152 -0.00181 -0.01460
C7 0.00062 0.00022 -0.00007
C8 0.02187 -0.01162 -0.01782
C9 -0.00015 -0.00010 -0.00016
C10 0.00074 -0.00008 0.00146
N1 -0.00031 0.00082 -0.00212
N2 -0.00089 -0.00093 -0.00103
N3 0.00019 0.00019 -0.00014
N4 -0.00008 -0.00004 0.00001
N5 -0.00209 0.00039 0.00054
N6 -0.00013 -0.00006 0.00001
N7 0.00057 -0.00108 -0.00208
N8 0.00015 0.00022 -0.00005
N9 0.00001 0.00149 0.00022
N10 -0.00006 -0.00020 -0.00015
N11 0.00160 0.00115 -0.00112
N12 0.00007 0.00018 0.00013
N13 -0.00008 0.00066 -0.00025
N14 -0.00004 0.00018 0.00023
N15 0.00022 -0.00072 -0.00058
N16 0.00010 -0.00006 0.00000
N17 -0.00012 -0.00036 0.00019
N18 -0.00005 0.00002 0.00000
N19 0.00003 -0.00084 0.00002
N20 -0.00003 0.00013 -0.00074
F1 0.00007 0.00026 -0.00008
F2 -0.00039 -0.00015 0.00024
F3 0.00006 0.00000 0.00007
F4 -0.00002 -0.00005 -0.00032
F5 -0.00156 -0.00015 0.00344
F6 0.00016 0.00041 -0.00013
F7 -0.00010 -0.00025 -0.00006
F8 0.00013 0.00019 0.00015
F9 0.00021 -0.00107 -0.00059
F10 0.00128 0.00088 -0.00280
F11 -0.00004 -0.00017 -0.00008
F12 -0.00438 -0.00851 -0.00338
F13 0.00027 0.00015 0.00000
F14 0.00201 -0.00406 -0.00290
F15 -0.00007 -0.00034 0.00000
F16 -0.00006 -0.00021 0.00009
F17 -0.00052 -0.00014 -0.00016
F18 -0.00149 -0.00139 -0.00105
F19 -0.00014 -0.00006 0.00017
F20 0.00011 -0.00024 -0.00002
Si1 -0.00023 -0.00091 0.00045
Si2 0.00054 0.00050 0.00044
Si3 0.00072 0.00117 0.00040
S1 -0.00128 -0.00102 0.00228
S2 -0.00029 -0.00024 0.00023
Ge1 -0.00455 0.00601 0.00792
Ge2 -0.00021 0.00038 -0.00030
Ge3 0.00433 -0.00583 -0.01433
Se1 -0.00076 -0.00278 0.00050
Se2 -0.11703 0.04547 0.13449
```

The force constants are Φ(iα, jβ) = −ΔF(jβ)/Δu(iα), with the forces at rest taken off. In the first cell the force on C1 changes by -0.88563 eV/Å along its shift, so its spring that way is 0.88563/0.015 = 59.042 eV/Å² from this one sense. The two senses are averaged, and symmetry supplies the other atoms.

An exact Φ is symmetric, and each row sums to zero over the atoms, since moving the whole crystal costs nothing. The raw one is asymmetric by 0.0047 eV/Å² in root mean square and 0.12 at most, and its sums miss zero by up to 0.0022. Both faults were taken out. That repair, weighted by the masses and applied to a mode's eigenvector, measures the mode's noise, which is taken as no less than the root-mean-square asymmetry divided by the mode's mean mass, weighted by the squared displacements. For the lowest mode its size is 0.00237 eV/Å²/amu, which is worth 521.47 × √0.00237 = 25.4 cm⁻¹. A mode whose frequency is under its own noise can't be told from zero.

Each site's own block of Φ gives the springs that hold it when all other atoms stand still, and the frequencies at which it would rattle alone:

| Site | Atoms | Principal springs (eV/Å²) | Lone frequencies (cm⁻¹) |
| --- | --- | --- | --- |
| C1 | 1 | 9.88 40.36 65.23 | 473 956 1215 |
| C2 | 1 | 9.28 52.83 54.96 | 458 1094 1116 |
| C3 | 1 | 6.05 10.08 123.98 | 370 478 1675 |
| C4 | 1 | 13.09 56.07 68.01 | 544 1127 1241 |
| C5 | 1 | 8.95 40.27 61.96 | 450 955 1184 |
| C6 | 1 | 7.25 29.81 57.70 | 405 821 1143 |
| C7 | 1 | 8.88 43.32 64.20 | 448 990 1206 |
| C8 | 1 | 13.68 48.05 55.23 | 557 1043 1118 |
| C9 | 1 | 5.38 9.82 124.48 | 349 472 1679 |
| C10 | 1 | 9.98 12.06 164.76 | 475 523 1931 |
| N1 | 1 | 0.33 0.73 149.12 | 80 119 1701 |
| N2 | 1 | 5.18 11.09 112.17 | 317 464 1476 |
| N3 | 1 | 0.38 0.53 149.29 | 86 102 1702 |
| N4 | 1 | 0.45 0.62 149.73 | 93 109 1705 |
| N5 | 1 | 0.29 0.53 150.22 | 76 101 1708 |
| N6 | 1 | 0.49 0.92 149.99 | 98 134 1706 |
| N7 | 1 | 0.37 0.68 149.33 | 85 115 1703 |
| N8 | 1 | 0.44 0.79 149.96 | 93 124 1706 |
| N9 | 1 | 0.34 0.51 150.74 | 82 99 1711 |
| N10 | 1 | 0.12 0.60 149.59 | 49 108 1704 |
| N11 | 1 | 0.24 0.80 150.12 | 69 124 1707 |
| N12 | 1 | 0.28 0.33 149.42 | 73 80 1703 |
| N13 | 1 | 0.33 1.01 149.63 | 80 140 1704 |
| N14 | 1 | 0.28 0.42 149.97 | 73 91 1706 |
| N15 | 1 | 0.27 0.64 150.37 | 72 112 1709 |
| N16 | 1 | 0.21 0.55 149.32 | 63 103 1703 |
| N17 | 1 | 0.36 0.55 149.27 | 84 103 1702 |
| N18 | 1 | 0.31 0.49 149.49 | 78 98 1704 |
| N19 | 1 | 0.46 0.54 149.54 | 95 102 1704 |
| N20 | 1 | 5.02 18.97 105.45 | 312 607 1431 |
| F1 | 1 | 3.39 3.66 39.31 | 220 229 750 |
| F2 | 1 | 3.31 3.98 37.75 | 218 239 735 |
| F3 | 1 | 3.08 3.50 37.66 | 210 224 734 |
| F4 | 1 | 3.12 3.51 39.48 | 211 224 752 |
| F5 | 1 | 1.20 2.22 26.78 | 131 178 619 |
| F6 | 1 | 3.17 3.42 38.85 | 213 221 746 |
| F7 | 1 | 2.12 2.56 28.88 | 174 192 643 |
| F8 | 1 | 3.32 3.76 38.86 | 218 232 746 |
| F9 | 1 | 1.67 3.61 28.37 | 155 227 637 |
| F10 | 1 | 2.66 3.65 22.91 | 195 228 573 |
| F11 | 1 | 2.24 2.67 29.13 | 179 196 646 |
| F12 | 1 | 1.56 2.33 26.48 | 150 183 616 |
| F13 | 1 | 3.14 3.57 40.42 | 212 226 761 |
| F14 | 1 | 1.56 3.38 26.30 | 149 220 614 |
| F15 | 1 | 2.87 3.65 39.01 | 203 229 747 |
| F16 | 1 | 2.31 2.36 29.45 | 182 184 649 |
| F17 | 1 | 3.09 3.83 37.88 | 210 234 736 |
| F18 | 1 | 2.68 8.44 39.21 | 196 348 749 |
| F19 | 1 | 3.30 3.74 37.54 | 217 231 733 |
| F20 | 1 | 3.08 3.44 39.10 | 210 222 748 |
| Si1 | 1 | 54.85 55.70 57.98 | 729 734 749 |
| Si2 | 1 | 54.33 55.03 58.23 | 725 730 751 |
| Si3 | 1 | 44.79 53.67 56.24 | 659 721 738 |
| S1 | 1 | 2.50 9.21 37.50 | 146 280 564 |
| S2 | 1 | 4.03 24.26 29.25 | 185 454 498 |
| Ge1 | 1 | 24.81 34.25 39.59 | 305 358 385 |
| Ge2 | 1 | 36.11 37.16 41.11 | 368 373 392 |
| Ge3 | 1 | 17.83 30.98 34.20 | 258 341 358 |
| Se1 | 1 | 2.33 14.71 21.94 | 90 225 275 |
| Se2 | 1 | 2.14 16.55 18.88 | 86 239 255 |

### The modes

Dividing Φ by the square roots of the two masses gives the dynamical matrix, whose eigenvalues are the squared frequencies. Three are the crystal's rigid translations, which leaves 177 optical modes. The matrix was first split by the point group's representations, so that each mode has a label however close two frequencies lie. By symmetry the optical modes are 177A, allowed in both Raman and infrared spectra.

For the highest mode the eigenvalue is 21.4600 eV/Å²/amu, and 521.47 × √21.4600 = 2415.7 cm⁻¹. These are transverse frequencies, without the field of a long polar wave. The number of atoms that take part is the inverse of the sum of the squares of their shares of the kinetic energy.

| Mode | cm⁻¹ | THz | Symmetry | Allowed in | Atoms taking part | Kinetic energy and motion |
| --- | --- | --- | --- | --- | --- | --- |
| 1 | 7.0 | 0.21 | A | Raman and infrared | 15.4 | N 43%, F 40% |
| 2 | 13.1 | 0.39 | A | Raman and infrared | 26.1 | F 39%, N 30% |
| 3 | 15.6 | 0.47 | A | Raman and infrared | 33.4 | F 32%, N 28% |
| 4 | 17.2 | 0.51 | A | Raman and infrared | 25.9 | N 33%, F 30% |
| 5 | 22.1 | 0.66 | A | Raman and infrared | 32.5 | F 39%, N 36% |
| 6 | 25.0 | 0.75 | A | Raman and infrared | 22.9 | N 46%, F 32% |
| 7 | 29.2 | 0.88 | A | Raman and infrared | 29.9 | F 39%, N 32% |
| 8 | 30.4 | 0.91 | A | Raman and infrared | 25.9 | F 39%, N 32% |
| 9 | 31.9 | 0.96 | A | Raman and infrared | 26.3 | N 47%, F 33% |
| 10 | 35.2 | 1.05 | A | Raman and infrared | 16.8 | N 45%, F 37% |
| 11 | 36.5 | 1.09 | A | Raman and infrared | 18.1 | F 52%, N 36% |
| 12 | 37.0 | 1.11 | A | Raman and infrared | 22.0 | N 59%, F 29% |
| 13 | 39.4 | 1.18 | A | Raman and infrared | 25.8 | N 38%, F 29% |
| 14 | 40.3 | 1.21 | A | Raman and infrared | 32.6 | N 40%, F 31% |
| 15 | 41.1 | 1.23 | A | Raman and infrared | 16.2 | F 42%, N 30% |
| 16 | 41.9 | 1.26 | A | Raman and infrared | 19.9 | N 53%, F 28% |
| 17 | 42.6 | 1.28 | A | Raman and infrared | 16.9 | N 54%, F 28% |
| 18 | 43.6 | 1.31 | A | Raman and infrared | 23.5 | N 46%, F 35% |
| 19 | 44.9 | 1.35 | A | Raman and infrared | 27.5 | F 43%, N 30% |
| 20 | 49.1 | 1.47 | A | Raman and infrared | 11.3 | N 88% |
| 21 | 50.1 | 1.50 | A | Raman and infrared | 20.4 | N 71%, F 15% |
| 22 | 50.8 | 1.52 | A | Raman and infrared | 21.1 | F 37%, N 37% |
| 23 | 51.5 | 1.55 | A | Raman and infrared | 23.5 | N 41%, F 29% |
| 24 | 53.6 | 1.61 | A | Raman and infrared | 24.7 | N 41%, F 40% |
| 25 | 55.6 | 1.67 | A | Raman and infrared | 25.9 | N 50%, F 31% |
| 26 | 56.6 | 1.70 | A | Raman and infrared | 22.0 | N 56%, F 32% |
| 27 | 59.2 | 1.77 | A | Raman and infrared | 13.1 | N 43%, F 24%, Se 21% |
| 28 | 62.6 | 1.88 | A | Raman and infrared | 17.3 | N 62%, F 30% |
| 29 | 63.0 | 1.89 | A | Raman and infrared | 22.4 | N 71%, F 21% |
| 30 | 64.4 | 1.93 | A | Raman and infrared | 27.8 | N 54%, F 29% |
| 31 | 66.0 | 1.98 | A | Raman and infrared | 13.1 | N 75%, F 15% |
| 32 | 66.6 | 2.00 | A | Raman and infrared | 26.8 | N 59%, F 26% |
| 33 | 68.5 | 2.05 | A | Raman and infrared | 21.4 | N 47%, F 32% |
| 34 | 69.2 | 2.07 | A | Raman and infrared | 17.0 | N 69%, F 17% |
| 35 | 71.4 | 2.14 | A | Raman and infrared | 20.0 | N 54%, F 24% |
| 36 | 72.8 | 2.18 | A | Raman and infrared | 15.9 | N 61%, F 25% |
| 37 | 74.4 | 2.23 | A | Raman and infrared | 14.3 | N 64%, F 23% |
| 38 | 75.0 | 2.25 | A | Raman and infrared | 9.8 | N 68%, F 21% |
| 39 | 75.8 | 2.27 | A | Raman and infrared | 23.9 | N 51%, F 39% |
| 40 | 76.5 | 2.29 | A | Raman and infrared | 16.6 | N 60%, F 26% |
| 41 | 80.8 | 2.42 | A | Raman and infrared | 25.4 | F 52%, N 34% |
| 42 | 82.5 | 2.47 | A | Raman and infrared | 20.5 | N 46%, F 40% |
| 43 | 83.6 | 2.51 | A | Raman and infrared | 8.5 | N 79% |
| 44 | 84.1 | 2.52 | A | Raman and infrared | 9.7 | N 77% |
| 45 | 84.3 | 2.53 | A | Raman and infrared | 20.6 | N 61%, F 29% |
| 46 | 87.9 | 2.63 | A | Raman and infrared | 12.3 | N 68% |
| 47 | 88.6 | 2.66 | A | Raman and infrared | 22.6 | N 70%, F 20% |
| 48 | 90.3 | 2.71 | A | Raman and infrared | 18.1 | N 63%, F 24% |
| 49 | 91.8 | 2.75 | A | Raman and infrared | 18.6 | N 65%, F 29% |
| 50 | 93.1 | 2.79 | A | Raman and infrared | 10.2 | N 76%, F 16% |
| 51 | 93.4 | 2.80 | A | Raman and infrared | 7.7 | N 68%, F 26% |
| 52 | 95.6 | 2.87 | A | Raman and infrared | 16.6 | N 67%, F 27% |
| 53 | 96.6 | 2.89 | A | Raman and infrared | 9.2 | N 73%, F 16% |
| 54 | 100.3 | 3.01 | A | Raman and infrared | 17.9 | N 70%, F 24% |
| 55 | 101.4 | 3.04 | A | Raman and infrared | 15.9 | N 76%, F 18% |
| 56 | 102.3 | 3.07 | A | Raman and infrared | 17.2 | N 54%, F 38% |
| 57 | 103.5 | 3.10 | A | Raman and infrared | 16.8 | N 77%, F 17% |
| 58 | 105.4 | 3.16 | A | Raman and infrared | 12.5 | N 81%, F 15% |
| 59 | 106.1 | 3.18 | A | Raman and infrared | 13.6 | N 57%, F 38% |
| 60 | 108.1 | 3.24 | A | Raman and infrared | 19.1 | N 75%, F 15% |
| 61 | 110.0 | 3.30 | A | Raman and infrared | 10.4 | N 66%, F 29% |
| 62 | 112.8 | 3.38 | A | Raman and infrared | 7.9 | N 84% |
| 63 | 113.6 | 3.41 | A | Raman and infrared | 9.4 | N 78%, F 16% |
| 64 | 116.9 | 3.50 | A | Raman and infrared | 8.6 | N 74%, F 20% |
| 65 | 118.4 | 3.55 | A | Raman and infrared | 7.6 | N 65%, F 25% |
| 66 | 121.0 | 3.63 | A | Raman and infrared | 4.8 | N 76% |
| 67 | 122.2 | 3.66 | A | Raman and infrared | 5.6 | N 87% |
| 68 | 124.7 | 3.74 | A | Raman and infrared | 18.2 | N 47%, F 44% |
| 69 | 125.6 | 3.77 | A | Raman and infrared | 16.3 | N 52%, F 38% |
| 70 | 126.8 | 3.80 | A | Raman and infrared | 4.9 | F 73%, N 17% |
| 71 | 128.7 | 3.86 | A | Raman and infrared | 17.4 | N 58%, F 35% |
| 72 | 131.9 | 3.95 | A | Raman and infrared | 4.2 | N 85% |
| 73 | 134.5 | 4.03 | A | Raman and infrared | 15.3 | N 71%, F 24% |
| 74 | 137.5 | 4.12 | A | Raman and infrared | 17.6 | F 40%, N 30%, Ge 18% |
| 75 | 142.9 | 4.28 | A | Raman and infrared | 4.4 | N 62%, F 28% |
| 76 | 144.9 | 4.35 | A | Raman and infrared | 3.0 | N 73%, F 20% |
| 77 | 146.1 | 4.38 | A | Raman and infrared | 10.1 | N 62%, F 29% |
| 78 | 148.9 | 4.46 | A | Raman and infrared | 5.9 | F 47%, Ge 30% |
| 79 | 151.1 | 4.53 | A | Raman and infrared | 5.7 | N 59%, F 30% |
| 80 | 153.8 | 4.61 | A | Raman and infrared | 21.3 | F 47%, N 30% |
| 81 | 154.9 | 4.64 | A | Raman and infrared | 17.2 | F 55%, N 16% |
| 82 | 160.4 | 4.81 | A | Raman and infrared | 10.6 | F 51%, S 18%, Ge 16% |
| 83 | 161.7 | 4.85 | A | Raman and infrared | 13.6 | F 45%, N 24% |
| 84 | 170.8 | 5.12 | A | Raman and infrared | 10.2 | F 51%, Se 17%, Ge 16% |
| 85 | 178.3 | 5.35 | A | Raman and infrared | 6.8 | F 41%, S 24%, Ge 17% |
| 86 | 179.5 | 5.38 | A | Raman and infrared | 8.1 | F 53%, Se 28% |
| 87 | 202.5 | 6.07 | A | Raman and infrared | 7.2 | F 33%, N 32%, C 20% |
| 88 | 210.5 | 6.31 | A | Raman and infrared | 4.9 | Se 45%, F 33% |
| 89 | 219.1 | 6.57 | A | Raman and infrared | 9.0 | F 47%, C 30% |
| 90 | 232.6 | 6.97 | A | Raman and infrared | 6.8 | F 59%, C 23% |
| 91 | 238.7 | 7.15 | A | Raman and infrared | 9.1 | F 49%, C 22% |
| 92 | 239.1 | 7.17 | A | Raman and infrared | 9.5 | F 62%, Ge 18% |
| 93 | 243.6 | 7.30 | A | Raman and infrared | 6.5 | F 50%, Se 40% |
| 94 | 247.5 | 7.42 | A | Raman and infrared | 9.9 | F 70%, C 15% |
| 95 | 249.5 | 7.48 | A | Raman and infrared | 14.7 | F 47%, C 34% |
| 96 | 257.3 | 7.71 | A | Raman and infrared | 12.0 | F 53%, C 36% |
| 97 | 261.0 | 7.82 | A | Raman and infrared | 6.7 | F 90% |
| 98 | 265.1 | 7.95 | A | Raman and infrared | 4.5 | F 98% |
| 99 | 269.9 | 8.09 | A | Raman and infrared | 8.3 | F 86% |
| 100 | 271.6 | 8.14 | A | Raman and infrared | 6.8 | F 88% |
| 101 | 273.1 | 8.19 | A | Raman and infrared | 11.8 | F 75% |
| 102 | 279.7 | 8.38 | A | Raman and infrared | 7.1 | F 32%, Se 29%, S 27% |
| 103 | 285.0 | 8.54 | A | Raman and infrared | 9.9 | C 47%, F 35%, Ge 15% |
| 104 | 289.1 | 8.67 | A | Raman and infrared | 7.5 | F 40%, Ge 29%, Se 24% |
| 105 | 290.5 | 8.71 | A | Raman and infrared | 11.0 | F 56%, Ge 17%, C 15% |
| 106 | 301.1 | 9.03 | A | Raman and infrared | 9.2 | C 46%, Ge 19%, F 17% |
| 107 | 308.0 | 9.23 | A | Raman and infrared | 5.3 | F 67%, Ge 23% |
| 108 | 315.0 | 9.44 | A | Raman and infrared | 9.9 | F 51%, C 26% |
| 109 | 328.9 | 9.86 | A | Raman and infrared | 3.4 | Ge 48%, Se 37% |
| 110 | 346.8 | 10.40 | A | Raman and infrared | 12.4 | C 48%, F 22% |
| 111 | 363.6 | 10.90 | A | Raman and infrared | 5.8 | F 45%, S 20% |
| 112 | 365.8 | 10.97 | A | Raman and infrared | 11.1 | F 56%, Si 20%, N 17% |
| 113 | 368.5 | 11.05 | A | Raman and infrared | 9.1 | F 71%, Si 21% |
| 114 | 372.2 | 11.16 | A | Raman and infrared | 9.6 | F 69%, Si 20% |
| 115 | 372.5 | 11.17 | A | Raman and infrared | 6.6 | F 76%, Si 18% |
| 116 | 375.0 | 11.24 | A | Raman and infrared | 15.5 | F 66%, Si 20% |
| 117 | 376.9 | 11.30 | A | Raman and infrared | 12.9 | F 72%, Si 20% |
| 118 | 377.9 | 11.33 | A | Raman and infrared | 6.5 | F 77%, Si 21% |
| 119 | 383.0 | 11.48 | A | Raman and infrared | 8.3 | F 72%, Si 20% |
| 120 | 397.2 | 11.91 | A | Raman and infrared | 5.0 | C 59%, F 17% |
| 121 | 424.9 | 12.74 | A | Raman and infrared | 4.6 | C 48%, S 35% |
| 122 | 465.9 | 13.97 | A | Raman and infrared | 4.4 | C 95% |
| 123 | 475.5 | 14.26 | A | Raman and infrared | 2.6 | C 94% |
| 124 | 487.4 | 14.61 | A | Raman and infrared | 7.9 | C 49%, N 28% |
| 125 | 500.2 | 14.99 | A | Raman and infrared | 3.4 | F 41%, S 32%, C 24% |
| 126 | 540.7 | 16.21 | A | Raman and infrared | 4.7 | C 74% |
| 127 | 546.8 | 16.39 | A | Raman and infrared | 5.4 | C 64%, S 21% |
| 128 | 572.6 | 17.16 | A | Raman and infrared | 3.4 | C 96% |
| 129 | 622.4 | 18.66 | A | Raman and infrared | 1.7 | F 78%, Ge 18% |
| 130 | 627.0 | 18.80 | A | Raman and infrared | 3.8 | C 59%, N 33% |
| 131 | 647.9 | 19.42 | A | Raman and infrared | 2.4 | C 90% |
| 132 | 667.8 | 20.02 | A | Raman and infrared | 4.0 | F 71%, C 18% |
| 133 | 678.8 | 20.35 | A | Raman and infrared | 12.1 | F 31%, C 26%, N 25% |
| 134 | 685.2 | 20.54 | A | Raman and infrared | 7.3 | F 43%, C 36% |
| 135 | 685.9 | 20.56 | A | Raman and infrared | 6.2 | C 46%, F 39% |
| 136 | 691.4 | 20.73 | A | Raman and infrared | 2.2 | F 80%, Ge 19% |
| 137 | 700.6 | 21.00 | A | Raman and infrared | 3.4 | F 83% |
| 138 | 711.2 | 21.32 | A | Raman and infrared | 5.7 | F 47%, C 35%, Ge 16% |
| 139 | 721.3 | 21.62 | A | Raman and infrared | 2.6 | F 75%, Ge 22% |
| 140 | 724.1 | 21.71 | A | Raman and infrared | 4.7 | F 43%, C 39%, Ge 15% |
| 141 | 730.4 | 21.90 | A | Raman and infrared | 3.9 | F 73%, Ge 24% |
| 142 | 781.7 | 23.43 | A | Raman and infrared | 4.0 | F 100% |
| 143 | 784.0 | 23.50 | A | Raman and infrared | 4.0 | F 100% |
| 144 | 813.2 | 24.38 | A | Raman and infrared | 4.2 | C 78% |
| 145 | 817.5 | 24.51 | A | Raman and infrared | 3.8 | C 66%, F 20% |
| 146 | 830.2 | 24.89 | A | Raman and infrared | 7.6 | C 77% |
| 147 | 867.7 | 26.01 | A | Raman and infrared | 5.5 | F 47%, Si 32% |
| 148 | 915.7 | 27.45 | A | Raman and infrared | 3.0 | C 89% |
| 149 | 982.1 | 29.44 | A | Raman and infrared | 4.4 | F 51%, Si 49% |
| 150 | 991.9 | 29.73 | A | Raman and infrared | 4.1 | Si 50%, F 50% |
| 151 | 998.4 | 29.93 | A | Raman and infrared | 6.1 | Si 51%, F 49% |
| 152 | 1003.3 | 30.08 | A | Raman and infrared | 3.0 | F 50%, Si 50% |
| 153 | 1005.6 | 30.15 | A | Raman and infrared | 4.8 | Si 50%, F 49% |
| 154 | 1013.5 | 30.38 | A | Raman and infrared | 5.4 | Si 50%, F 49% |
| 155 | 1020.1 | 30.58 | A | Raman and infrared | 3.7 | Si 49%, F 47% |
| 156 | 1024.3 | 30.71 | A | Raman and infrared | 9.6 | C 50%, Si 18%, F 16% |
| 157 | 1026.3 | 30.77 | A | Raman and infrared | 5.5 | Si 38%, F 37%, C 19% |
| 158 | 1084.0 | 32.50 | A | Raman and infrared | 3.0 | C 97% |
| 159 | 1225.0 | 36.72 | A | Raman and infrared | 1.7 | C 76%, F 22% |
| 160 | 1277.2 | 38.29 | A | Raman and infrared | 2.0 | C 95% |
| 161 | 1317.6 | 39.50 | A | Raman and infrared | 3.7 | C 99% |
| 162 | 1335.6 | 40.04 | A | Raman and infrared | 4.0 | C 85% |
| 163 | 1373.5 | 41.18 | A | Raman and infrared | 2.9 | C 90% |
| 164 | 1487.8 | 44.60 | A | Raman and infrared | 2.0 | C 100% |
| 165 | 1514.2 | 45.40 | A | Raman and infrared | 4.8 | C 97% |
| 166 | 1605.2 | 48.12 | A | Raman and infrared | 3.0 | N 72%, C 27% |
| 167 | 2175.9 | 65.23 | A | Raman and infrared | 2.1 | C 100% |
| 168 | 2295.6 | 68.82 | A | Raman and infrared | 1.9 | C 69%, N 31% |
| 169 | 2405.9 | 72.13 | A | Raman and infrared | 2.0 | N 100%; stretches N–N |
| 170 | 2406.9 | 72.16 | A | Raman and infrared | 2.1 | N 100%; stretches N–N |
| 171 | 2407.7 | 72.18 | A | Raman and infrared | 2.3 | N 100%; stretches N–N |
| 172 | 2408.8 | 72.21 | A | Raman and infrared | 2.3 | N 100%; stretches N–N |
| 173 | 2409.2 | 72.23 | A | Raman and infrared | 2.1 | N 100%; stretches N–N |
| 174 | 2410.9 | 72.28 | A | Raman and infrared | 2.1 | N 100%; stretches N–N |
| 175 | 2411.8 | 72.30 | A | Raman and infrared | 2.1 | N 100%; stretches N–N |
| 176 | 2413.1 | 72.34 | A | Raman and infrared | 2.0 | N 100%; stretches N–N |
| 177 | 2415.7 | 72.42 | A | Raman and infrared | 2.0 | N 100%; stretches N–N |

The modes at 7 cm⁻¹ (A), 13 cm⁻¹ (A) and 16 cm⁻¹ (A) can't be told from zero, as the noise in the force constants is worth up to 26 cm⁻¹ there.

The eigenvectors of the lowest and highest modes follow, weighted by mass and of unit length, with one partner of any degenerate set:

| Atom | 7 cm⁻¹ (A) | 13 cm⁻¹ (A) | 16 cm⁻¹ (A) | 2413 cm⁻¹ (A) | 2416 cm⁻¹ (A) |
| --- | --- | --- | --- | --- | --- |
| C1 | 0.060 -0.031 0.018 | -0.094 0.011 -0.008 | -0.012 -0.113 0.040 | 0.000 0.000 0.000 | 0.000 0.000 0.000 |
| C2 | 0.061 -0.038 0.013 | -0.096 0.022 -0.001 | -0.012 -0.104 0.045 | 0.000 0.000 0.000 | 0.000 0.000 0.000 |
| C3 | 0.060 -0.028 0.017 | -0.095 0.013 -0.002 | -0.012 -0.116 0.037 | 0.000 0.000 0.000 | 0.000 0.000 0.000 |
| C4 | 0.061 -0.036 0.014 | -0.097 0.025 0.003 | -0.012 -0.105 0.043 | 0.000 0.000 0.000 | 0.000 0.000 0.000 |
| C5 | -0.036 0.021 -0.006 | 0.055 -0.009 -0.020 | 0.025 0.048 -0.023 | 0.000 0.000 0.000 | 0.000 -0.001 0.000 |
| C6 | -0.029 0.019 0.009 | 0.060 -0.012 -0.012 | 0.027 0.054 -0.004 | 0.000 0.000 0.000 | 0.000 0.000 0.000 |
| C7 | 0.060 -0.029 0.017 | -0.095 0.016 -0.002 | -0.012 -0.115 0.038 | 0.000 0.000 0.000 | 0.000 0.000 0.000 |
| C8 | -0.040 0.026 -0.018 | 0.053 -0.009 -0.022 | 0.030 0.057 -0.044 | 0.000 0.000 0.000 | 0.000 0.001 0.000 |
| C9 | 0.060 -0.031 0.018 | -0.095 0.012 -0.006 | -0.012 -0.115 0.038 | 0.000 0.000 0.000 | 0.000 0.000 0.000 |
| C10 | 0.061 -0.026 0.013 | -0.088 0.032 0.009 | -0.010 -0.060 0.050 | 0.000 0.000 -0.001 | 0.000 0.000 0.001 |
| N1 | -0.012 -0.019 0.013 | -0.006 -0.044 -0.003 | -0.026 -0.016 0.050 | 0.021 0.005 -0.007 | 0.011 0.003 -0.003 |
| N2 | 0.063 -0.017 0.015 | -0.079 0.034 0.010 | -0.011 -0.027 0.059 | 0.000 0.000 0.001 | 0.000 0.000 -0.001 |
| N3 | 0.104 -0.056 0.060 | -0.064 -0.016 0.051 | -0.099 -0.052 -0.016 | 0.000 0.000 0.000 | 0.000 0.000 0.000 |
| N4 | 0.169 -0.090 0.068 | 0.007 0.003 0.058 | -0.084 -0.010 -0.097 | 0.000 0.000 0.000 | 0.000 0.000 0.000 |
| N5 | -0.019 -0.007 0.024 | 0.033 -0.002 -0.036 | -0.025 -0.009 -0.032 | 0.588 0.112 -0.374 | -0.021 -0.004 0.013 |
| N6 | 0.001 0.044 -0.024 | -0.079 0.057 0.028 | -0.086 -0.047 0.115 | 0.000 0.000 0.000 | 0.000 0.000 0.000 |
| N7 | -0.007 -0.018 0.031 | -0.003 -0.096 -0.039 | -0.023 -0.064 0.018 | -0.021 -0.006 0.006 | -0.011 -0.003 0.003 |
| N8 | 0.087 -0.040 0.045 | -0.060 0.033 0.042 | -0.198 -0.099 0.009 | 0.000 0.000 0.000 | 0.000 0.000 0.000 |
| N9 | -0.038 0.023 0.013 | 0.108 -0.026 0.038 | -0.009 0.053 -0.005 | 0.000 -0.025 0.001 | 0.023 -0.706 0.034 |
| N10 | -0.338 0.102 -0.161 | -0.274 0.094 -0.083 | -0.034 0.035 0.071 | 0.000 0.000 0.000 | 0.000 0.000 0.000 |
| N11 | -0.101 0.043 -0.089 | 0.160 -0.119 0.129 | -0.069 -0.021 -0.104 | -0.588 -0.113 0.374 | 0.021 0.004 -0.014 |
| N12 | 0.111 -0.240 0.026 | -0.014 -0.087 -0.015 | -0.100 0.125 -0.050 | 0.000 0.000 0.000 | 0.000 0.000 0.000 |
| N13 | 0.056 0.001 -0.034 | -0.064 -0.046 0.143 | -0.050 -0.053 -0.077 | 0.000 -0.002 0.001 | 0.000 -0.001 0.000 |
| N14 | 0.076 -0.090 -0.101 | -0.073 -0.019 -0.040 | -0.087 -0.064 0.018 | 0.000 0.000 0.000 | 0.000 0.000 0.000 |
| N15 | -0.065 0.019 -0.066 | 0.059 -0.033 -0.059 | -0.027 0.048 -0.095 | -0.001 0.025 -0.001 | -0.023 0.705 -0.034 |
| N16 | -0.097 -0.020 -0.023 | 0.031 -0.060 0.030 | 0.101 0.052 0.059 | -0.001 0.000 0.000 | 0.000 0.000 0.000 |
| N17 | 0.105 -0.052 0.064 | -0.042 0.006 0.084 | -0.124 -0.050 -0.033 | 0.000 0.000 0.000 | 0.000 0.000 0.000 |
| N18 | -0.147 0.050 -0.053 | -0.010 0.020 -0.047 | 0.098 0.055 0.059 | 0.001 0.000 0.000 | 0.000 0.000 0.000 |
| N19 | 0.101 0.017 0.014 | -0.056 -0.079 0.031 | -0.087 -0.046 -0.052 | 0.000 0.002 -0.001 | 0.000 0.001 0.000 |
| N20 | 0.068 -0.040 0.014 | -0.107 0.038 0.009 | -0.013 -0.106 0.052 | 0.000 0.000 0.001 | 0.000 0.000 0.000 |
| F1 | -0.088 -0.005 -0.091 | 0.011 -0.013 -0.100 | 0.169 0.051 0.055 | 0.000 0.000 0.000 | 0.000 0.000 0.000 |
| F2 | -0.024 0.012 -0.062 | 0.083 -0.134 0.176 | -0.074 -0.025 -0.080 | 0.000 0.000 0.000 | 0.000 0.000 0.000 |
| F3 | 0.016 0.012 0.053 | -0.022 -0.012 -0.036 | 0.012 0.049 0.076 | 0.000 0.000 0.000 | 0.000 0.000 0.000 |
| F4 | 0.105 -0.063 0.017 | -0.131 0.059 0.062 | -0.016 -0.075 -0.048 | 0.000 0.000 0.000 | 0.000 0.000 0.000 |
| F5 | -0.013 0.024 0.042 | 0.096 -0.009 -0.009 | 0.009 0.034 -0.051 | 0.000 0.000 0.000 | 0.000 0.000 0.000 |
| F6 | -0.179 0.104 -0.293 | -0.018 0.103 -0.236 | 0.158 0.121 -0.012 | 0.000 0.000 0.000 | 0.000 0.000 0.000 |
| F7 | 0.067 -0.059 0.012 | -0.120 0.047 0.006 | -0.019 -0.166 0.058 | 0.000 0.000 0.000 | 0.000 0.000 0.000 |
| F8 | 0.060 0.009 -0.077 | -0.050 -0.057 0.166 | -0.043 -0.036 -0.082 | 0.000 0.000 0.000 | 0.000 0.000 0.000 |
| F9 | -0.109 0.087 0.006 | 0.007 0.017 -0.015 | 0.053 0.142 -0.016 | 0.000 0.000 0.000 | 0.000 0.000 0.000 |
| F10 | -0.049 0.051 0.004 | 0.055 0.006 -0.028 | 0.040 0.098 0.026 | 0.000 0.000 0.000 | 0.000 0.000 0.000 |
| F11 | 0.092 -0.067 0.019 | -0.131 0.042 0.018 | -0.003 -0.141 0.042 | 0.000 0.000 0.000 | 0.000 0.000 0.000 |
| F12 | -0.041 -0.027 0.045 | 0.084 -0.024 -0.007 | -0.069 0.031 -0.006 | 0.000 0.000 0.000 | 0.000 0.000 0.000 |
| F13 | -0.010 -0.159 0.092 | 0.053 -0.072 0.059 | 0.101 0.181 -0.074 | 0.000 0.000 0.000 | 0.000 0.000 0.000 |
| F14 | -0.041 0.046 -0.067 | 0.080 0.006 -0.078 | 0.040 0.087 -0.045 | 0.000 0.000 0.000 | 0.000 0.000 0.000 |
| F15 | 0.045 -0.001 0.023 | -0.025 0.000 -0.010 | 0.014 0.004 -0.018 | 0.000 0.000 0.000 | 0.000 0.000 0.000 |
| F16 | 0.089 -0.042 0.021 | -0.127 0.038 0.016 | -0.002 -0.137 0.043 | 0.000 0.000 0.000 | 0.000 0.000 0.000 |
| F17 | 0.025 0.315 0.070 | 0.103 0.245 0.028 | 0.007 0.066 0.006 | 0.000 0.000 0.000 | 0.000 0.000 0.000 |
| F18 | -0.056 0.031 -0.031 | 0.058 -0.006 -0.036 | 0.045 0.055 -0.066 | 0.000 0.000 0.000 | 0.000 0.000 0.000 |
| F19 | 0.017 0.004 -0.014 | 0.001 0.004 0.054 | 0.021 0.061 0.033 | 0.000 0.000 0.000 | 0.000 0.000 0.000 |
| F20 | -0.045 -0.053 0.042 | 0.125 0.010 -0.050 | -0.088 -0.059 -0.018 | 0.000 0.000 0.000 | 0.000 0.000 0.000 |
| Si1 | -0.075 0.078 -0.066 | 0.046 0.079 -0.074 | 0.134 0.129 -0.011 | 0.000 0.000 0.000 | 0.000 0.000 0.000 |
| Si2 | 0.027 -0.027 -0.024 | 0.011 -0.039 0.105 | -0.070 -0.061 -0.072 | 0.001 0.000 0.000 | 0.000 0.000 0.000 |
| Si3 | 0.047 0.006 0.024 | -0.039 0.012 0.002 | 0.010 0.025 0.046 | 0.000 0.000 0.000 | 0.000 0.000 0.000 |
| S1 | -0.065 0.051 -0.032 | 0.099 -0.019 -0.023 | 0.053 0.131 -0.087 | 0.000 0.000 0.000 | 0.000 0.000 0.000 |
| S2 | 0.096 -0.038 0.035 | -0.151 0.002 -0.020 | -0.019 -0.200 0.057 | 0.000 0.000 0.000 | 0.000 0.000 0.000 |
| Ge1 | -0.094 0.103 -0.018 | 0.127 0.002 -0.058 | 0.080 0.192 -0.028 | 0.000 0.000 0.000 | 0.000 0.000 0.000 |
| Ge2 | 0.161 -0.098 0.033 | -0.239 0.075 0.018 | -0.023 -0.274 0.099 | 0.000 0.000 0.000 | 0.000 0.000 0.000 |
| Ge3 | -0.055 0.013 0.068 | 0.166 -0.039 -0.015 | -0.004 0.075 -0.028 | 0.000 0.000 0.000 | 0.000 0.000 0.000 |
| Se1 | -0.042 0.023 0.095 | 0.186 -0.049 0.011 | 0.062 0.112 0.076 | 0.000 0.000 0.000 | 0.000 0.000 0.000 |
| Se2 | -0.093 0.035 -0.012 | 0.134 -0.027 -0.055 | 0.049 0.065 -0.055 | 0.000 0.000 0.000 | 0.000 0.000 0.000 |

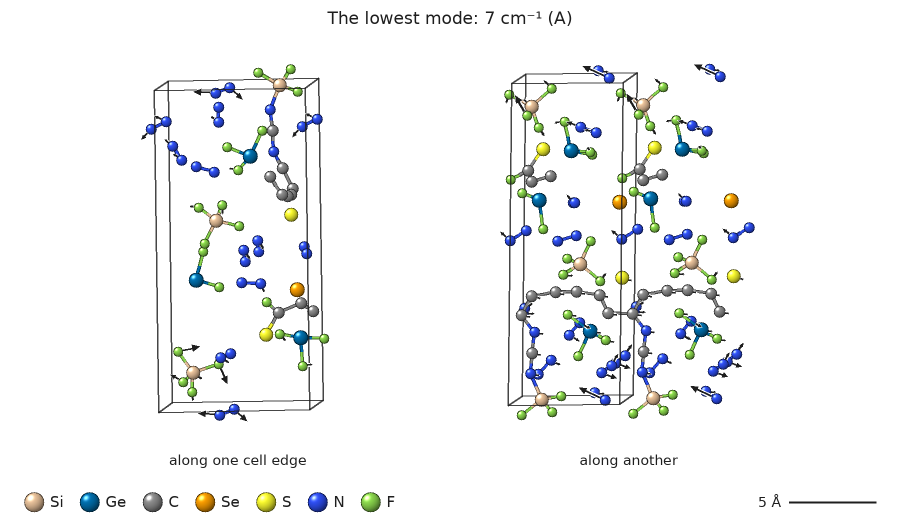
The lowest mode of polymorph S2 of Si3Ge3C10Se2S2N20F20, at 7 cm⁻¹ (A). Its kinetic energy and motion: N 43%, F 40%. The arrows give the atoms' displacements, much enlarged and seen along two edges of the cell. Those under 15% of the largest are left out.

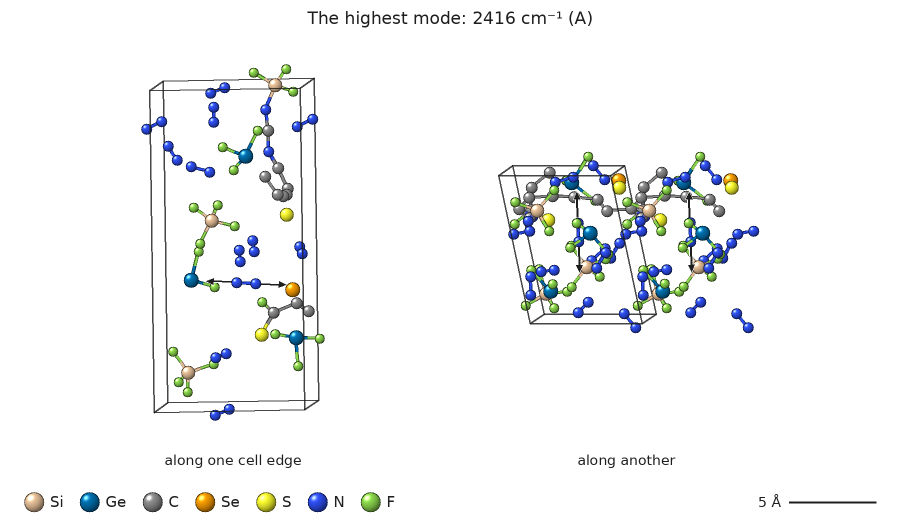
The highest mode of polymorph S2 of Si3Ge3C10Se2S2N20F20, at 2416 cm⁻¹ (A). Its kinetic energy and motion: N 100%; stretches N–N. The arrows give the atoms' displacements, much enlarged and seen along two edges of the cell. Those under 15% of the largest are left out.

### Convergence and error bars

To test the settings, a mode was frozen in, by 0.03 Å for the atom that moves most, in both senses. The table has its normal coordinate Q in Å √amu, and the returned forces projected on it, in eV/(Å √amu). The frequency is 521.47 times the root of (F₋ − F₊)/2Q.

| Mode | k-mesh | Cutoff (eV) | Q | F₊ | F₋ | cm⁻¹ |
| --- | --- | --- | --- | --- | --- | --- |
| 7 cm⁻¹ (A) | 6×4×2 | 500 | 0.28939 | -0.001350 | 0.001335 | 35.52 |
| 7 cm⁻¹ (A) | 8×6×3 | 500 | 0.28939 | -0.001353 | 0.001333 | 35.52 |
| 7 cm⁻¹ (A) | 6×4×2 | 650 | 0.28939 | -0.001592 | 0.001742 | 39.58 |
| 2416 cm⁻¹ (A) | 6×4×2 | 500 | 0.15881 | -2.759834 | 4.234212 | 2447.03 |
| 2416 cm⁻¹ (A) | 8×6×3 | 500 | 0.15881 | -2.759840 | 4.234208 | 2447.03 |
| 2416 cm⁻¹ (A) | 6×4×2 | 650 | 0.15881 | -2.765617 | 4.207875 | 2443.43 |

So the mode at 7 cm⁻¹ (A) moves by 0.00 for the finer mesh, 4.06 for the higher cutoff, 28.55 for freezing the mode in place of single atoms and 19.36 for the noise in the force constants, and it gets no error bar, because these changes, added in quadrature to those from the size of the displacement and from the noise, come to at least the size of the frequency itself.

So the mode at 2416 cm⁻¹ (A) moves by 0.00 for the finer mesh, 3.60 for the higher cutoff, 31.32 for freezing the mode in place of single atoms and 0.13 for the noise in the force constants, which add in quadrature to ±31.6 cm⁻¹.

A frozen mode moves its atoms further than the force constants' step does, so in a stiff bond the change from freezing it is largely that longer step's anharmonicity, and overstates the error.

The error bars are numerical, and rounded up. They leave out the functional's own error, which is usually the larger, and all effects of temperature.

### Against the learned potential

The search for structures calculated the same modes in its learned interatomic potential, which is neither PET-MAD nor PET-OMat, and returned the frequencies in the last column.

| Place | DFT (cm⁻¹) | Potential (cm⁻¹) |
| --- | --- | --- |
| 1 | 7 | 29i |
| 2 | 13 | 8 |
| 3 | 16 | 10 |
| 4 | 17 | 14 |
| 5 | 22 | 16 |
| 6 | 25 | 18 |
| 7 | 29 | 21 |
| 8 | 30 | 24 |
| 9 | 32 | 25 |
| 10 | 35 | 26 |
| 11 | 36 | 30 |
| 12 | 37 | 32 |
| 13 | 39 | 32 |
| 14 | 40 | 34 |
| 15 | 41 | 35 |
| 16 | 42 | 36 |
| 17 | 43 | 37 |
| 18 | 44 | 38 |
| 19 | 45 | 39 |
| 20 | 49 | 42 |
| 21 | 50 | 44 |
| 22 | 51 | 44 |
| 23 | 52 | 44 |
| 24 | 54 | 46 |
| 25 | 56 | 48 |
| 26 | 57 | 49 |
| 27 | 59 | 51 |
| 28 | 63 | 52 |
| 29 | 63 | 54 |
| 30 | 64 | 56 |
| 31 | 66 | 57 |
| 32 | 67 | 59 |
| 33 | 69 | 59 |
| 34 | 69 | 60 |
| 35 | 71 | 60 |
| 36 | 73 | 62 |
| 37 | 74 | 63 |
| 38 | 75 | 64 |
| 39 | 76 | 66 |
| 40 | 77 | 67 |
| 41 | 81 | 70 |
| 42 | 82 | 71 |
| 43 | 84 | 72 |
| 44 | 84 | 74 |
| 45 | 84 | 75 |
| 46 | 88 | 76 |
| 47 | 89 | 77 |
| 48 | 90 | 78 |
| 49 | 92 | 79 |
| 50 | 93 | 80 |
| 51 | 93 | 82 |
| 52 | 96 | 84 |
| 53 | 97 | 85 |
| 54 | 100 | 86 |
| 55 | 101 | 86 |
| 56 | 102 | 86 |
| 57 | 104 | 88 |
| 58 | 105 | 91 |
| 59 | 106 | 92 |
| 60 | 108 | 92 |
| 61 | 110 | 96 |
| 62 | 113 | 97 |
| 63 | 114 | 101 |
| 64 | 117 | 102 |
| 65 | 118 | 103 |
| 66 | 121 | 104 |
| 67 | 122 | 109 |
| 68 | 125 | 110 |
| 69 | 126 | 112 |
| 70 | 127 | 113 |
| 71 | 129 | 115 |
| 72 | 132 | 119 |
| 73 | 134 | 122 |
| 74 | 137 | 124 |
| 75 | 143 | 128 |
| 76 | 145 | 130 |
| 77 | 146 | 130 |
| 78 | 149 | 135 |
| 79 | 151 | 138 |
| 80 | 154 | 146 |
| 81 | 155 | 152 |
| 82 | 160 | 157 |
| 83 | 162 | 158 |
| 84 | 171 | 169 |
| 85 | 178 | 173 |
| 86 | 179 | 187 |
| 87 | 203 | 201 |
| 88 | 210 | 211 |
| 89 | 219 | 222 |
| 90 | 233 | 238 |
| 91 | 239 | 244 |
| 92 | 239 | 245 |
| 93 | 244 | 250 |
| 94 | 248 | 251 |
| 95 | 250 | 255 |
| 96 | 257 | 258 |
| 97 | 261 | 265 |
| 98 | 265 | 268 |
| 99 | 270 | 272 |
| 100 | 272 | 274 |
| 101 | 273 | 275 |
| 102 | 280 | 278 |
| 103 | 285 | 284 |
| 104 | 289 | 291 |
| 105 | 290 | 303 |
| 106 | 301 | 303 |
| 107 | 308 | 312 |
| 108 | 315 | 319 |
| 109 | 329 | 340 |
| 110 | 347 | 351 |
| 111 | 364 | 361 |
| 112 | 366 | 373 |
| 113 | 368 | 376 |
| 114 | 372 | 379 |
| 115 | 372 | 380 |
| 116 | 375 | 383 |
| 117 | 377 | 384 |
| 118 | 378 | 386 |
| 119 | 383 | 390 |
| 120 | 397 | 395 |
| 121 | 425 | 424 |
| 122 | 466 | 469 |
| 123 | 476 | 471 |
| 124 | 487 | 489 |
| 125 | 500 | 503 |
| 126 | 541 | 542 |
| 127 | 547 | 557 |
| 128 | 573 | 578 |
| 129 | 622 | 635 |
| 130 | 627 | 650 |
| 131 | 648 | 661 |
| 132 | 668 | 686 |
| 133 | 679 | 693 |
| 134 | 685 | 696 |
| 135 | 686 | 708 |
| 136 | 691 | 713 |
| 137 | 701 | 726 |
| 138 | 711 | 733 |
| 139 | 721 | 746 |
| 140 | 724 | 750 |
| 141 | 730 | 757 |
| 142 | 782 | 800 |
| 143 | 784 | 803 |
| 144 | 813 | 815 |
| 145 | 817 | 830 |
| 146 | 830 | 838 |
| 147 | 868 | 886 |
| 148 | 916 | 933 |
| 149 | 982 | 1003 |
| 150 | 992 | 1015 |
| 151 | 998 | 1020 |
| 152 | 1003 | 1022 |
| 153 | 1006 | 1023 |
| 154 | 1013 | 1031 |
| 155 | 1020 | 1034 |
| 156 | 1024 | 1040 |
| 157 | 1026 | 1045 |
| 158 | 1084 | 1086 |
| 159 | 1225 | 1235 |
| 160 | 1277 | 1287 |
| 161 | 1318 | 1331 |
| 162 | 1336 | 1363 |
| 163 | 1373 | 1382 |
| 164 | 1488 | 1515 |
| 165 | 1514 | 1524 |
| 166 | 1605 | 1615 |
| 167 | 2176 | 2204 |
| 168 | 2296 | 2287 |
| 169 | 2406 | 2352 |
| 170 | 2407 | 2355 |
| 171 | 2408 | 2355 |
| 172 | 2409 | 2356 |
| 173 | 2409 | 2356 |
| 174 | 2411 | 2359 |
| 175 | 2412 | 2359 |
| 176 | 2413 | 2362 |
| 177 | 2416 | 2366 |

Paired in order of frequency, the learned potential's 177 optical modes differ from DFT's by 17 cm⁻¹ in root mean square, and by 54 at most. Above 100 cm⁻¹ the potential is 0.7% higher at the median. Its lowest is 29i cm⁻¹ and its highest 2366. Each method is on its own relaxed cell.

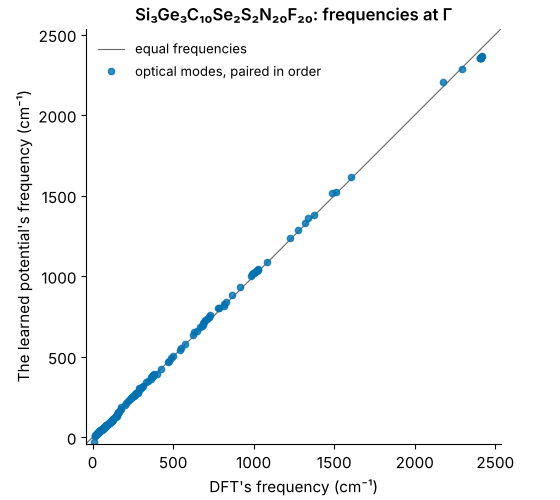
The optical frequencies at Γ of polymorph S2 of Si3Ge3C10Se2S2N20F20, in the learned potential against DFT, paired in order of frequency and not by symmetry. An imaginary frequency is drawn as negative.


```
Our DFT code, r²SCAN+rVV10, a relaxation of the cell and the atoms: 60 atoms (P1 at rest), 6×4×2 k-points, 500 eV, 27 s on one NVIDIA H100 GPU
Our DFT code, r²SCAN+rVV10, the forces and stress at rest: 60 atoms (P1 at rest), 6×4×2 k-points, 500 eV, 7 s on one NVIDIA H100 GPU
Our DFT code, r²SCAN+rVV10, the forces of a displaced cell: 60 atoms (P1 at rest), 6×4×2 k-points, 500 eV, 6 s (median of 360 runs) on one NVIDIA H100 GPU
Our DFT code, r²SCAN+rVV10, the forces of a frozen mode: 60 atoms (P1 at rest), 6×4×2 k-points, 500 eV, 6 s (median of 4 runs) on one NVIDIA H100 GPU
Our DFT code, r²SCAN+rVV10, the forces of a frozen mode: 60 atoms (P1 at rest), 8×6×3 k-points, 500 eV, 11 s (median of 4 runs) on one NVIDIA H100 GPU
Our DFT code, r²SCAN+rVV10, the forces of a frozen mode: 60 atoms (P1 at rest), 6×4×2 k-points, 650 eV, 7 s (median of 4 runs) on one NVIDIA H100 GPU
```

### Limits

Only Γ was calculated, so these modes say nothing of distortions that enlarge the cell. They are harmonic, at 0 K.

Further known sources of error: the size of the finite steps or strains.

## Raman spectrum: polymorph S2 of Si3Ge3C10Se2S2N20F20

### The Raman tensors

A vibration scatters light if it changes the polarisability. The modes are from r²SCAN+rVV10. Third-order perturbation theory in r²SCAN, in our DFT code, gives how a shift of each atom changes the cell's polarisability. It also gives an estimate of its own error.

It returned these slopes of the polarisability in Å², for a shift of each atom along each axis, and 34.7 Å² as its estimate of any one's error. They were then made to sum to zero over the atoms, and averaged over the symmetry.

| Atom | Shift | xx | yy | zz | yz | xz | xy |
| --- | --- | --- | --- | --- | --- | --- | --- |
| C1 | x | -1924.2037 | -0.6978 | -2.6861 | 0.3086 | 31.7232 | -3.2179 |
| C1 | y | 374.6852 | -0.1569 | -2.8296 | 0.7051 | 0.7629 | -7.3757 |
| C1 | z | -641.6865 | 0.6943 | 4.5610 | -1.3312 | -6.3035 | 0.8781 |
| C2 | x | 1167.6583 | -0.4319 | -5.7582 | 1.4344 | -9.6629 | 2.5061 |
| C2 | y | -308.8910 | 0.4231 | 1.0590 | -0.6041 | 4.0854 | 3.0559 |
| C2 | z | 695.1741 | -0.7380 | -0.8563 | 1.0284 | -9.9691 | 1.4538 |
| C3 | x | -2668.3952 | -1.2776 | -7.1878 | 0.6725 | 67.4179 | -10.4586 |
| C3 | y | -87.2467 | 0.8506 | 0.5406 | -0.2212 | 0.0956 | -7.8853 |
| C3 | z | 260.0033 | -0.1953 | -2.0865 | 0.7307 | -11.7329 | -1.8169 |
| C4 | x | -1343.5143 | 1.5965 | 8.6142 | -2.5030 | 21.1568 | -6.5627 |
| C4 | y | -634.3974 | -0.9839 | -5.5146 | 1.8577 | 16.0905 | -6.8220 |
| C4 | z | 992.8272 | 1.2819 | 10.5808 | -1.7043 | -27.4967 | 5.8436 |
| C5 | x | -7.4265 | -6.2390 | 0.0939 | -1.7147 | -0.1440 | -2.1049 |
| C5 | y | -4.9513 | -11.9647 | -3.8749 | -5.1251 | 0.9821 | -0.4863 |
| C5 | z | -0.2479 | -0.8019 | -1.6519 | -2.1624 | 0.3215 | 0.9973 |
| C6 | x | 9.8531 | 7.3699 | 1.5775 | 1.7198 | -1.3179 | 2.4286 |
| C6 | y | 2.0124 | 9.6518 | 2.0091 | 3.2844 | -0.7525 | 1.3667 |
| C6 | z | -5.0929 | -2.0305 | -0.1986 | 0.7080 | 0.4331 | -1.1162 |
| C7 | x | 1779.6556 | 0.6717 | 6.1380 | -0.8697 | -57.0776 | 11.7485 |
| C7 | y | 478.1100 | 0.5838 | 0.5899 | -0.6680 | -8.9472 | 8.0024 |
| C7 | z | -975.4823 | 0.1625 | -5.6013 | 0.3616 | 28.4960 | -5.9992 |
| C8 | x | -11.1582 | -1.9989 | -1.6959 | -1.0104 | 0.8788 | 0.0733 |
| C8 | y | 6.0573 | 9.1278 | 2.8606 | 5.7885 | -0.5195 | -0.0824 |
| C8 | z | 10.6192 | 8.5460 | 4.0239 | 3.1855 | -1.1133 | -0.4313 |
| C9 | x | 2702.5622 | 1.1286 | 5.3342 | -0.3625 | -54.3308 | 5.3655 |
| C9 | y | -190.3226 | 0.2970 | -0.3553 | -0.6417 | 5.8969 | 6.7640 |
| C9 | z | 287.2357 | -0.0763 | -1.1072 | -0.0464 | 0.3540 | 2.0857 |
| C10 | x | -10.4364 | -0.5358 | -0.8162 | -0.0130 | 0.9578 | -0.5955 |
| C10 | y | -34.0886 | -0.4927 | -2.9953 | 1.1692 | 4.9350 | -1.6700 |
| C10 | z | 127.2912 | 1.5451 | 2.3713 | -0.9567 | -9.5106 | 2.3966 |
| N1 | x | -9.8639 | -1.5006 | -6.7130 | 1.1251 | -1.2309 | -0.1162 |
| N1 | y | -3.3802 | -0.8048 | -2.6652 | 0.7701 | -0.2592 | -0.7579 |
| N1 | z | 1.6346 | 0.5905 | 4.8050 | -0.9220 | 0.0545 | -0.1955 |
| N2 | x | -10.6223 | -0.4891 | -0.6298 | 0.1857 | 2.4165 | -0.6541 |
| N2 | y | 13.7408 | -1.4289 | -0.9564 | 1.7450 | -1.0166 | -0.2071 |
| N2 | z | -126.5252 | -0.7288 | 6.1695 | -0.4019 | 6.7862 | -2.0652 |
| N3 | x | 0.7725 | 1.6690 | 0.9022 | 0.0990 | -0.5797 | 0.5639 |
| N3 | y | 0.5309 | 2.5740 | 0.8917 | -0.6816 | -0.0004 | 0.9616 |
| N3 | z | 1.5310 | -2.1785 | -1.8863 | 0.0992 | 0.7437 | 0.1881 |
| N4 | x | -3.4382 | -1.4642 | -1.4137 | -0.5079 | 0.4087 | 0.8771 |
| N4 | y | 1.7119 | 3.7008 | 1.6752 | 1.0996 | -0.0306 | -0.6886 |
| N4 | z | -1.9474 | 1.0915 | 1.8628 | 1.0422 | -0.5880 | -0.2559 |
| N5 | x | 9.6467 | 2.5203 | 3.9092 | 0.8471 | -2.3322 | -0.2231 |
| N5 | y | 0.8198 | 0.7821 | 0.5804 | -1.1891 | 0.1269 | 1.0653 |
| N5 | z | -4.2916 | -2.2753 | -4.1498 | 0.0286 | 2.2936 | 0.2016 |
| N6 | x | -2.9090 | -2.3126 | -1.8978 | 0.6955 | 1.0928 | -0.3002 |
| N6 | y | -1.1405 | 0.0308 | -0.4251 | 0.3673 | 0.2970 | -0.9203 |
| N6 | z | 1.5769 | 2.1466 | 3.9603 | -0.9294 | -1.3332 | 0.2263 |
| N7 | x | 10.6546 | 1.4050 | 7.1980 | -1.2297 | 0.0180 | 0.3269 |
| N7 | y | 2.0918 | 0.7466 | 2.2388 | -0.6009 | 0.0975 | 0.6285 |
| N7 | z | -4.1094 | -0.5517 | -3.9447 | 0.8279 | 0.7744 | -0.0474 |
| N8 | x | 3.3110 | 2.0864 | 1.9990 | -0.6217 | -1.1229 | 0.2925 |
| N8 | y | -0.3441 | 0.2013 | 0.2674 | -0.8550 | -0.1610 | 0.7956 |
| N8 | z | -1.0807 | -2.4492 | -3.1584 | 0.6789 | 1.1859 | -0.1822 |
| N9 | x | 0.4679 | 0.3033 | 0.1425 | 0.0200 | 0.0142 | -0.6761 |
| N9 | y | -3.1474 | -16.0168 | -1.8942 | -0.8044 | -0.1447 | -1.9948 |
| N9 | z | 0.1415 | -0.5540 | 0.4903 | -1.1783 | -0.0392 | -0.1186 |
| N10 | x | 2.2013 | 1.5454 | 1.5621 | -0.4504 | -0.2906 | 1.3647 |
| N10 | y | 1.0268 | 3.5922 | 2.5329 | -0.3223 | -0.5887 | 1.3995 |
| N10 | z | -1.6473 | 0.7523 | 1.8286 | 0.7147 | 0.5062 | 0.0822 |
| N11 | x | -9.4331 | -2.7125 | -3.9944 | -0.5154 | 2.3316 | -0.1158 |
| N11 | y | 1.3762 | -0.9101 | 0.5053 | 1.1191 | -0.3582 | -1.1387 |
| N11 | z | 5.7100 | 1.9507 | 4.4655 | 0.6001 | -2.3524 | -0.2292 |
| N12 | x | -2.0509 | -1.1825 | -1.3190 | 0.1621 | -0.1025 | -1.1880 |
| N12 | y | -1.0454 | -3.6887 | -2.2800 | 0.1561 | 0.3302 | -1.0965 |
| N12 | z | 1.1074 | -0.8825 | -1.4253 | -0.6042 | -0.5070 | -0.2982 |
| N13 | x | 0.0757 | -0.1419 | -0.0158 | 0.0477 | -0.3632 | 1.2423 |
| N13 | y | 1.4502 | 7.3498 | 1.1906 | -0.1046 | 0.2060 | -0.3919 |
| N13 | z | -1.2918 | -0.8501 | -0.6778 | 0.7352 | -0.1152 | 0.1228 |
| N14 | x | 4.1868 | 1.6868 | 1.5451 | 0.5753 | -0.6394 | -0.9206 |
| N14 | y | -0.2785 | -3.4994 | -1.9096 | -1.3873 | 0.1116 | 0.8273 |
| N14 | z | 4.3220 | -1.2248 | -1.3039 | -1.1045 | 0.3305 | 0.3034 |
| N15 | x | 0.1357 | -0.1041 | -0.1181 | -0.0244 | -0.0684 | 1.8309 |
| N15 | y | 3.5781 | 13.1845 | 1.8507 | -0.1362 | -0.0106 | 1.8278 |
| N15 | z | 0.0914 | -1.2552 | -0.0896 | 1.2492 | -0.1500 | 0.2079 |
| N16 | x | 3.5540 | 3.4059 | 1.8427 | -0.1824 | 0.0988 | 1.6151 |
| N16 | y | 1.9597 | 4.8675 | 1.7666 | 0.3980 | 0.0039 | 1.5010 |
| N16 | z | 0.7658 | 1.2305 | 0.6953 | 0.7596 | 0.8343 | 0.2662 |
| N17 | x | 2.9316 | -1.8033 | -0.9252 | -0.2097 | 0.6286 | -0.2893 |
| N17 | y | 2.5961 | -2.4123 | -0.8080 | 0.5189 | 0.1337 | -0.9081 |
| N17 | z | 3.1578 | 1.9777 | 1.9602 | -0.1631 | -0.7682 | -0.2468 |
| N18 | x | -3.3375 | -3.3736 | -1.8801 | 0.0609 | -0.0454 | -1.0898 |
| N18 | y | -1.7780 | -4.7123 | -1.6613 | 0.3292 | 0.0285 | -1.8313 |
| N18 | z | -0.6452 | 0.2358 | -1.1781 | -1.0542 | -0.7984 | 0.1597 |
| N19 | x | -1.7233 | 0.2497 | 0.0375 | 0.0896 | 0.3519 | -0.7995 |
| N19 | y | -1.4774 | -7.5682 | -1.1297 | -0.0456 | -0.1388 | 0.7012 |
| N19 | z | 1.0281 | 0.2205 | 0.6063 | -0.7096 | 0.0830 | -0.1674 |
| N20 | x | 41.1254 | 0.1493 | -6.3052 | 1.3091 | 5.3958 | -1.3493 |
| N20 | y | 61.7457 | 0.1908 | 7.4823 | -2.3747 | -8.6438 | 2.1350 |
| N20 | z | -162.1969 | -2.3777 | -14.5110 | 2.0578 | 12.9167 | -3.0800 |
| F1 | x | 3.6616 | 0.8890 | 1.4649 | -0.0714 | -0.7853 | 0.1837 |
| F1 | y | -0.3986 | -0.0096 | 0.2212 | -0.4354 | 0.0176 | 0.4073 |
| F1 | z | -7.7015 | -0.7517 | -2.4061 | 0.3148 | 1.2318 | -0.1259 |
| F2 | x | -0.9709 | 0.8480 | 0.6367 | 0.2359 | -0.4026 | -0.1139 |
| F2 | y | 0.7302 | -1.2696 | -0.5726 | -0.7975 | 0.0494 | 0.2190 |
| F2 | z | 2.2730 | -1.6346 | -1.5590 | -0.7932 | 0.0408 | -0.1481 |
| F3 | x | -7.4136 | 0.4387 | 1.2771 | -0.0362 | 0.9217 | -0.5898 |
| F3 | y | 2.6595 | -1.2564 | -2.1790 | 0.3908 | -0.4362 | 0.3850 |
| F3 | z | -18.2627 | 0.0701 | 2.5603 | -0.2942 | 1.6553 | -0.4235 |
| F4 | x | 4.9280 | -0.9468 | -0.9162 | 0.1120 | 0.2903 | -0.6870 |
| F4 | y | 3.5049 | -2.0590 | -1.1150 | 0.3923 | 0.0957 | -0.6231 |
| F4 | z | 4.9282 | 0.5187 | 1.5265 | -0.3938 | -0.5965 | 0.1558 |
| F5 | x | -2.9873 | -2.6083 | -0.9367 | -0.3135 | 0.8019 | 2.3340 |
| F5 | y | 1.2576 | 4.4581 | 0.4922 | 0.4673 | -0.3939 | -2.4272 |
| F5 | z | -4.0652 | -1.5244 | -0.6489 | 0.2373 | -0.5163 | 0.4484 |
| F6 | x | -0.3636 | -0.3920 | -0.3416 | 0.0069 | 0.2448 | 0.5169 |
| F6 | y | 0.2524 | 2.4746 | 1.2341 | 0.4426 | -0.0741 | -0.2579 |
| F6 | z | -5.1586 | 0.5585 | 0.2354 | 0.7019 | 0.2302 | -0.0569 |
| F7 | x | -15.3844 | -0.4969 | -1.0387 | 0.2905 | 2.1865 | -0.1630 |
| F7 | y | 4.5860 | 0.8341 | 0.5456 | 0.5201 | -0.1411 | -0.3644 |
| F7 | z | 15.3723 | 0.9980 | 2.3535 | -0.1530 | -2.6438 | 0.5771 |
| F8 | x | 1.9567 | 1.0187 | 1.1651 | 0.1873 | 0.4710 | 0.3309 |
| F8 | y | 4.5186 | 0.8311 | 0.5921 | 0.4834 | 0.0887 | 0.4315 |
| F8 | z | 8.8295 | 0.8211 | 1.9354 | 0.5338 | 0.2523 | 0.1250 |
| F9 | x | -0.9304 | -0.0345 | -0.8739 | 0.0982 | -0.8432 | 0.1758 |
| F9 | y | 0.4048 | 0.6623 | -0.0572 | -0.6096 | 0.0052 | 0.2233 |
| F9 | z | -16.5366 | -0.8736 | -7.8844 | 0.4865 | 2.2605 | -0.6943 |
| F10 | x | 4.9697 | 0.2234 | 1.3106 | -0.4050 | -1.2454 | 1.0130 |
| F10 | y | 3.4438 | 1.9092 | 1.8480 | -0.3062 | -1.3354 | 0.9258 |
| F10 | z | -7.5475 | 0.3193 | -0.3753 | 0.6729 | 0.8725 | -0.1322 |
| F11 | x | -5.5085 | -1.7896 | -0.9989 | 0.1481 | 1.2074 | -1.4371 |
| F11 | y | 10.2537 | -1.9793 | -0.3459 | -0.2704 | 0.3850 | -1.4176 |
| F11 | z | 6.8746 | -1.2926 | -0.7355 | -0.6459 | -0.8832 | -0.2500 |
| F12 | x | 1.3374 | 0.7721 | 0.2214 | 0.3411 | 1.0280 | 0.2195 |
| F12 | y | -0.6767 | 0.8861 | 1.1985 | 1.5432 | 0.0170 | -0.0485 |
| F12 | z | -8.6504 | 1.7341 | 5.9619 | 2.6054 | -0.5389 | -0.5280 |
| F13 | x | -2.6082 | -0.8467 | -1.5099 | -0.0086 | -0.0260 | -0.4413 |
| F13 | y | -2.1046 | -0.9137 | -0.8948 | -0.2745 | 0.1561 | -0.4581 |
| F13 | z | -6.2457 | -0.4560 | -1.6894 | -0.1914 | 0.0377 | -0.1394 |
| F14 | x | 7.5591 | 1.1140 | 1.1743 | -0.0254 | -0.4792 | -0.0484 |
| F14 | y | -3.4554 | -0.4617 | -0.5723 | 0.1557 | 0.2975 | 0.8686 |
| F14 | z | -4.5702 | 0.2222 | -0.0953 | -0.3611 | 1.2516 | 0.0147 |
| F15 | x | -11.2408 | 0.6083 | 1.9883 | 0.6380 | 0.8938 | 0.3033 |
| F15 | y | -9.6016 | 1.2572 | 1.9847 | 0.4545 | 1.0442 | 0.3285 |
| F15 | z | -12.9334 | -0.4317 | 0.0869 | 0.5296 | 1.3026 | -0.3220 |
| F16 | x | 6.6822 | 1.3971 | 0.8730 | -0.3913 | -0.1857 | -0.6877 |
| F16 | y | -8.1189 | -2.5544 | -0.8605 | 0.8893 | 0.5846 | 0.6952 |
| F16 | z | 23.5891 | 0.6844 | 0.9527 | -0.8917 | -0.7983 | -0.0155 |
| F17 | x | -1.4490 | 0.5592 | 0.6514 | -0.3191 | 0.8409 | -0.3835 |
| F17 | y | 1.5117 | -1.1345 | -1.1011 | 0.7608 | -0.4318 | 0.3530 |
| F17 | z | -8.3664 | 1.4106 | 2.0983 | -0.8340 | 1.3094 | -0.3682 |
| F18 | x | 2.0344 | -4.0504 | -1.3933 | -1.5605 | 0.7681 | -1.4414 |
| F18 | y | -0.5392 | -5.1397 | -1.3478 | -0.7273 | 0.8769 | -1.3025 |
| F18 | z | -3.2999 | 2.2821 | 0.8875 | -0.0118 | -0.6817 | 0.1964 |
| F19 | x | 4.1489 | -0.7396 | -2.2122 | -0.5525 | 0.4489 | 0.4802 |
| F19 | y | -5.4859 | 0.5389 | 0.5481 | 0.5594 | 0.2789 | -0.5812 |
| F19 | z | -20.2690 | 0.1501 | 2.4831 | 0.7554 | 0.6384 | -0.6204 |
| F20 | x | -5.5600 | -0.8861 | -0.7169 | -0.0801 | -0.1647 | 0.5080 |
| F20 | y | 2.2345 | 1.8789 | 0.9919 | 0.0419 | 0.0354 | -0.5497 |
| F20 | z | 3.2294 | -0.3153 | -0.0131 | 0.4357 | -0.5092 | -0.0109 |
| Si1 | x | -1.0692 | 0.0997 | -0.3240 | 0.4654 | 0.4861 | 0.0036 |
| Si1 | y | 1.2399 | 0.6197 | 0.6126 | -0.6534 | 0.3525 | 0.1817 |
| Si1 | z | 27.3130 | -0.6445 | 0.9163 | -0.2998 | -2.5937 | 0.6992 |
| Si2 | x | -0.6944 | 0.1196 | -0.4244 | -0.7546 | -0.3900 | -0.0980 |
| Si2 | y | -2.0573 | 0.4562 | -0.0575 | 0.3608 | -0.4527 | 0.5569 |
| Si2 | z | -19.5586 | 0.6086 | -2.4146 | 0.2388 | 0.6527 | -0.3348 |
| Si3 | x | 31.3720 | -0.0153 | 0.1284 | -0.1190 | -2.3141 | 0.2814 |
| Si3 | y | 21.4567 | 0.0176 | 0.8224 | 0.1538 | -1.5547 | -0.0488 |
| Si3 | z | 93.7505 | 1.7024 | 3.8970 | -0.5738 | -7.1602 | 2.2500 |
| S1 | x | 5.3304 | 5.2703 | 1.3785 | 1.9792 | -2.0128 | -3.2145 |
| S1 | y | -4.3879 | -11.3420 | -2.0118 | -3.2062 | 0.3425 | 1.0126 |
| S1 | z | -4.8901 | -5.2072 | -7.8271 | -5.5541 | 0.7208 | -0.1575 |
| S2 | x | 190.7890 | 0.2645 | 2.5264 | -0.3863 | -8.1460 | 3.3875 |
| S2 | y | 305.5340 | 3.5105 | 3.2706 | -3.2714 | -10.8977 | 3.6762 |
| S2 | z | -519.8630 | -0.8411 | -11.8196 | 1.8696 | 19.0627 | -0.2780 |
| Ge1 | x | -5.3451 | 0.3854 | -0.3246 | 1.2085 | 1.5466 | -1.1832 |
| Ge1 | y | -0.4939 | -1.8936 | -0.4532 | -0.8196 | 0.3941 | -0.6224 |
| Ge1 | z | 28.8961 | -1.3874 | 2.6784 | -1.2105 | -2.3549 | 1.0377 |
| Ge2 | x | 69.8728 | -0.1584 | 0.3027 | 0.4100 | -2.9719 | 1.0991 |
| Ge2 | y | -7.0937 | -0.3963 | -0.5203 | 0.1639 | -2.2343 | 0.7726 |
| Ge2 | z | -33.5434 | 0.2568 | -0.4482 | 0.3485 | 5.4923 | -0.3175 |
| Ge3 | x | -4.1216 | -2.7591 | -0.1628 | -1.4810 | 0.0349 | 0.1247 |
| Ge3 | y | 5.0320 | 5.4355 | 1.1155 | -0.3157 | -1.2691 | 2.0092 |
| Ge3 | z | 16.7417 | 3.2256 | 1.3140 | 0.9641 | -0.3216 | 0.9130 |
| Se1 | x | 9.1150 | 3.1989 | 1.9868 | 0.7245 | -0.6468 | 2.7140 |
| Se1 | y | 1.2425 | 6.9715 | 0.5399 | -1.7088 | -0.1814 | 2.5071 |
| Se1 | z | 0.1001 | -4.0009 | -1.5585 | 1.9505 | 2.6683 | -0.4343 |
| Se2 | x | -8.3901 | -1.0055 | -2.4515 | 0.5215 | 2.8597 | -2.7604 |
| Se2 | y | -6.4527 | -5.8463 | -2.6702 | 2.0697 | 1.7697 | -3.6270 |
| Se2 | z | 1.5923 | 0.5426 | 5.0337 | -1.9761 | -3.4175 | -0.2233 |

Summing over the atoms with a mode's eigenvector, over the roots of the masses, gives its Raman tensor, in Å²/√amu. A degenerate mode has one for each partner.

| cm⁻¹ | Symmetry | xx | yy | zz | yz | xz | xy |
| --- | --- | --- | --- | --- | --- | --- | --- |
| 17.2 | A | -0.068 | 0.345 | -0.224 | -0.132 | -0.019 | -0.043 |
| 22.1 | A | 0.020 | 0.015 | -0.081 | 0.010 | 0.023 | -0.026 |
| 25.0 | A | -0.528 | -0.042 | 0.099 | 0.140 | 0.057 | 0.048 |
| 29.2 | A | -0.486 | 0.286 | 0.055 | 0.037 | -0.075 | -0.088 |
| 30.4 | A | 0.392 | -0.112 | -0.051 | 0.213 | 0.089 | -0.063 |
| 31.9 | A | 0.247 | -0.174 | -0.016 | -0.061 | 0.008 | 0.111 |
| 35.2 | A | -0.091 | -0.192 | -0.017 | -0.035 | 0.229 | 0.042 |
| 36.5 | A | -0.082 | -0.046 | 0.139 | 0.010 | -0.097 | 0.026 |
| 37.0 | A | 0.973 | -0.192 | -0.105 | -0.087 | -0.026 | 0.115 |
| 39.4 | A | 0.290 | 0.040 | -0.101 | 0.081 | 0.075 | -0.020 |
| 40.3 | A | -1.452 | 0.033 | 0.014 | -0.165 | -0.069 | -0.027 |
| 41.1 | A | -0.354 | -0.070 | -0.123 | -0.123 | 0.106 | 0.057 |
| 41.9 | A | -0.046 | -0.054 | 0.132 | 0.029 | 0.042 | -0.026 |
| 42.6 | A | -0.964 | -0.222 | 0.325 | 0.102 | 0.039 | 0.145 |
| 43.6 | A | -0.325 | -0.119 | 0.151 | -0.137 | 0.157 | 0.091 |
| 44.9 | A | -0.035 | 0.085 | 0.097 | -0.088 | -0.121 | -0.124 |
| 49.1 | A | -0.767 | 0.016 | 0.013 | 0.065 | -0.033 | 0.103 |
| 50.1 | A | 0.758 | 0.212 | -0.139 | -0.255 | 0.055 | 0.008 |
| 50.8 | A | 0.736 | -0.029 | 0.042 | 0.094 | -0.065 | 0.072 |
| 51.5 | A | -0.316 | 0.030 | 0.038 | -0.068 | 0.044 | 0.024 |
| 53.6 | A | -0.663 | 0.032 | -0.318 | -0.029 | 0.272 | -0.062 |
| 55.6 | A | -0.101 | 0.353 | -0.023 | -0.140 | -0.071 | 0.036 |
| 56.6 | A | 0.333 | 0.215 | -0.284 | 0.078 | 0.094 | 0.053 |
| 59.2 | A | 0.961 | -0.235 | 0.593 | -0.139 | -0.159 | -0.057 |
| 62.6 | A | -1.058 | 0.019 | 0.140 | 0.143 | 0.000 | -0.159 |
| 63.0 | A | 0.498 | 0.056 | -0.278 | 0.022 | 0.076 | 0.025 |
| 64.4 | A | -0.372 | -0.151 | 0.384 | 0.190 | 0.084 | -0.041 |
| 66.0 | A | -1.364 | -0.103 | 0.201 | 0.075 | -0.090 | 0.216 |
| 66.6 | A | 0.357 | 0.208 | -0.206 | -0.100 | 0.052 | -0.065 |
| 68.5 | A | -3.667 | -0.133 | 0.006 | 0.112 | -0.166 | -0.004 |
| 69.2 | A | -0.066 | 0.159 | -0.440 | -0.071 | 0.122 | -0.296 |
| 71.4 | A | -2.686 | 0.266 | 0.290 | 0.013 | -0.135 | 0.222 |
| 72.8 | A | -0.897 | 0.143 | -0.019 | -0.109 | -0.272 | -0.157 |
| 74.4 | A | -1.644 | 0.182 | -0.154 | -0.233 | -0.036 | -0.053 |
| 75.0 | A | 0.367 | -0.316 | -0.215 | 0.124 | 0.140 | 0.120 |
| 75.8 | A | -0.103 | 0.170 | -0.013 | -0.033 | -0.118 | 0.135 |
| 76.5 | A | -1.439 | -0.201 | 0.293 | 0.246 | -0.154 | -0.002 |
| 80.8 | A | -0.188 | -0.115 | 0.070 | 0.059 | 0.001 | 0.122 |
| 82.5 | A | -0.186 | 0.265 | -0.207 | -0.120 | -0.038 | 0.031 |
| 83.6 | A | -0.363 | -0.445 | 0.191 | 0.118 | -0.012 | -0.215 |
| 84.1 | A | 0.146 | 0.244 | -0.129 | -0.088 | 0.037 | 0.218 |
| 84.3 | A | -0.277 | 0.119 | -0.154 | 0.043 | 0.014 | 0.019 |
| 87.9 | A | 0.450 | -0.230 | -0.075 | 0.302 | 0.030 | 0.072 |
| 88.6 | A | 1.120 | -0.233 | 0.291 | 0.003 | -0.052 | -0.102 |
| 90.3 | A | -0.751 | -0.137 | 0.463 | -0.146 | -0.217 | -0.095 |
| 91.8 | A | -0.758 | -0.029 | -0.045 | 0.366 | 0.082 | -0.116 |
| 93.1 | A | -0.142 | 0.261 | 0.291 | -0.040 | -0.092 | -0.017 |
| 93.4 | A | -1.408 | 0.298 | 0.061 | -0.141 | -0.134 | 0.172 |
| 95.6 | A | 0.217 | -0.059 | 0.278 | -0.084 | -0.069 | -0.093 |
| 96.6 | A | 1.859 | -0.020 | 0.213 | 0.069 | -0.153 | -0.242 |
| 100.3 | A | -0.717 | -0.044 | -0.207 | -0.190 | 0.044 | -0.086 |
| 101.4 | A | -0.189 | -0.453 | 0.074 | -0.080 | -0.142 | 0.099 |
| 102.3 | A | 0.075 | -0.340 | 0.074 | 0.009 | 0.224 | 0.049 |
| 103.5 | A | -1.179 | -0.114 | -0.176 | -0.107 | -0.071 | -0.094 |
| 105.4 | A | -0.991 | 0.212 | -0.110 | 0.148 | 0.149 | 0.106 |
| 106.1 | A | -1.749 | -0.196 | 0.044 | -0.019 | -0.151 | 0.127 |
| 108.1 | A | 0.442 | 0.133 | -0.261 | 0.066 | -0.030 | -0.141 |
| 110.0 | A | -1.005 | 0.083 | 0.040 | 0.158 | -0.005 | 0.021 |
| 112.8 | A | -1.240 | 0.103 | 0.100 | 0.206 | -0.198 | 0.004 |
| 113.6 | A | -0.044 | -0.234 | 0.034 | 0.049 | 0.019 | -0.029 |
| 116.9 | A | 0.595 | 0.529 | 0.005 | -0.190 | -0.093 | 0.051 |
| 118.4 | A | 1.719 | 0.167 | 0.191 | -0.001 | -0.068 | -0.138 |
| 121.0 | A | -2.439 | 0.154 | -0.714 | -0.047 | 0.140 | 0.023 |
| 122.2 | A | 0.930 | -0.190 | 0.133 | -0.087 | -0.216 | 0.086 |
| 124.7 | A | -0.140 | 0.155 | -0.218 | -0.062 | 0.218 | 0.195 |
| 125.6 | A | -0.340 | 0.299 | -0.268 | 0.031 | 0.360 | -0.107 |
| 126.8 | A | 1.107 | -0.188 | -0.038 | 0.300 | 0.099 | -0.121 |
| 128.7 | A | -1.444 | 0.107 | -0.517 | -0.005 | -0.215 | 0.225 |
| 131.9 | A | -0.235 | -0.072 | 0.135 | 0.124 | -0.294 | -0.167 |
| 134.5 | A | 0.175 | 0.075 | 0.176 | 0.093 | -0.329 | -0.133 |
| 137.5 | A | 0.019 | 0.422 | 0.106 | 0.505 | -0.052 | -0.365 |
| 142.9 | A | -0.031 | 0.336 | -0.337 | -0.197 | 0.102 | 0.118 |
| 144.9 | A | 0.618 | 0.086 | -0.332 | -0.081 | 0.217 | 0.338 |
| 146.1 | A | 2.079 | -0.116 | -0.391 | 0.255 | 0.082 | -0.206 |
| 148.9 | A | -1.480 | 0.013 | -0.152 | -0.201 | -0.033 | -0.193 |
| 151.1 | A | 1.487 | 0.222 | 0.357 | 0.126 | -0.182 | 0.142 |
| 153.8 | A | 0.220 | -0.210 | -0.505 | -0.128 | 0.316 | 0.216 |
| 154.9 | A | -1.020 | 0.172 | -0.179 | -0.246 | -0.069 | 0.383 |
| 160.4 | A | 1.502 | -0.070 | -0.109 | -0.215 | 0.040 | -0.232 |
| 161.7 | A | 4.137 | 0.065 | 0.391 | -0.230 | -0.018 | -0.164 |
| 170.8 | A | 0.343 | -0.375 | -0.034 | -0.206 | -0.171 | 0.173 |
| 178.3 | A | 0.832 | -0.306 | 0.149 | 0.053 | 0.063 | 0.193 |
| 179.5 | A | 1.074 | 0.002 | -0.036 | -0.081 | -0.008 | 0.201 |
| 202.5 | A | -6.656 | 0.116 | 0.096 | -0.261 | -0.453 | 0.118 |
| 210.5 | A | 1.303 | -0.556 | 0.355 | -0.245 | -0.324 | 0.051 |
| 219.1 | A | -10.814 | -0.086 | -0.651 | 0.369 | 0.429 | -0.326 |
| 232.6 | A | 5.979 | 0.080 | 0.347 | -0.025 | -0.223 | 0.062 |
| 238.7 | A | -12.886 | 0.126 | -0.030 | 0.028 | 0.384 | 0.108 |
| 239.1 | A | -0.635 | -0.538 | -0.129 | -0.146 | -0.071 | -0.161 |
| 243.6 | A | 0.268 | 0.394 | 0.218 | -0.158 | -0.489 | 0.279 |
| 247.5 | A | 2.264 | 0.022 | 0.322 | -0.169 | -0.274 | 0.141 |
| 249.5 | A | -3.119 | 0.200 | -0.149 | 0.044 | -0.206 | 0.264 |
| 257.3 | A | 2.300 | 0.144 | 0.297 | 0.090 | 0.030 | 0.152 |
| 261.0 | A | 0.419 | 0.047 | -0.034 | -0.243 | -0.083 | 0.007 |
| 265.1 | A | -0.957 | 0.051 | -0.097 | 0.074 | -0.022 | -0.027 |
| 269.9 | A | 0.169 | 0.310 | 0.196 | 0.009 | -0.023 | 0.070 |
| 271.6 | A | -1.117 | 0.228 | 0.170 | -0.036 | -0.013 | 0.013 |
| 273.1 | A | -0.409 | 0.195 | 0.022 | 0.205 | -0.169 | 0.068 |
| 279.7 | A | -0.166 | 1.455 | 0.438 | 0.091 | -0.060 | 0.155 |
| 285.0 | A | -11.621 | 0.189 | -0.287 | 0.158 | 0.791 | -0.488 |
| 289.1 | A | -3.483 | -0.785 | -0.385 | -0.080 | 0.211 | -0.107 |
| 290.5 | A | -1.097 | -1.021 | -0.684 | -0.074 | 0.166 | -0.385 |
| 301.1 | A | -14.839 | -0.268 | -0.900 | 0.326 | 0.783 | -0.487 |
| 308.0 | A | -3.920 | 0.077 | 0.294 | 0.158 | 0.332 | -0.255 |
| 315.0 | A | 8.960 | -0.124 | -0.379 | 0.231 | -0.380 | 0.141 |
| 328.9 | A | -0.588 | 0.012 | -0.023 | -0.337 | -0.021 | 0.272 |
| 346.8 | A | -11.863 | 0.093 | 0.255 | 0.144 | 0.467 | -0.169 |
| 363.6 | A | -0.388 | -0.377 | 0.111 | 0.239 | 0.000 | -0.334 |
| 365.8 | A | 2.476 | 0.058 | 0.289 | -0.118 | -0.180 | 0.084 |
| 368.5 | A | 3.006 | 0.142 | -0.185 | 0.041 | 0.097 | 0.046 |
| 372.2 | A | -3.131 | -0.026 | 0.170 | 0.021 | 0.034 | 0.036 |
| 372.5 | A | 0.056 | -0.155 | 0.113 | -0.014 | -0.185 | -0.127 |
| 375.0 | A | -7.165 | 0.090 | -0.107 | -0.227 | 0.204 | 0.050 |
| 376.9 | A | -4.956 | 0.159 | 0.021 | 0.168 | 0.038 | -0.183 |
| 377.9 | A | 2.604 | 0.104 | -0.058 | 0.124 | -0.012 | -0.210 |
| 383.0 | A | -11.658 | 0.117 | 0.012 | 0.047 | 0.314 | 0.113 |
| 397.2 | A | 57.598 | -0.305 | -0.791 | 0.194 | -1.393 | 0.224 |
| 424.9 | A | -91.761 | -0.324 | -1.245 | 0.267 | 1.995 | -0.633 |
| 465.9 | A | 14.125 | -0.086 | -0.551 | -0.007 | 2.177 | 2.739 |
| 475.5 | A | -0.039 | 0.279 | 0.133 | -0.080 | -0.023 | -0.110 |
| 487.4 | A | 56.510 | 0.380 | 1.027 | -0.273 | -2.192 | -0.632 |
| 500.2 | A | 0.575 | 0.606 | 0.783 | 0.258 | -0.300 | -0.147 |
| 540.7 | A | -12.199 | 0.028 | 0.494 | -0.034 | -1.353 | 0.764 |
| 546.8 | A | 26.336 | 0.096 | 0.990 | -0.204 | -0.815 | 0.320 |
| 572.6 | A | 8.845 | -0.021 | 0.301 | 0.038 | -0.400 | 1.000 |
| 622.4 | A | 0.685 | -0.479 | -0.417 | -0.012 | 0.628 | -0.253 |
| 627.0 | A | 15.610 | 0.552 | -0.090 | 0.014 | 1.026 | 0.668 |
| 647.9 | A | -0.103 | 0.194 | 0.163 | 0.157 | 0.055 | 0.078 |
| 667.8 | A | 3.974 | -0.378 | -0.965 | 0.028 | 0.233 | 0.126 |
| 678.8 | A | 27.538 | -0.233 | 0.007 | -0.113 | -0.206 | 0.605 |
| 685.2 | A | 8.075 | 0.035 | -1.257 | -0.111 | -0.032 | -1.576 |
| 685.9 | A | 9.245 | 0.110 | -0.210 | -0.594 | -0.183 | 1.541 |
| 691.4 | A | -4.064 | 0.732 | 0.716 | 0.297 | -0.013 | -0.857 |
| 700.6 | A | -1.501 | 0.755 | 0.435 | -0.109 | -0.141 | 0.679 |
| 711.2 | A | 4.809 | -0.102 | 0.552 | 0.104 | -0.032 | -0.043 |
| 721.3 | A | -8.639 | 0.499 | 0.131 | -0.186 | 0.455 | -0.152 |
| 724.1 | A | 8.864 | 0.212 | 1.393 | -0.123 | -0.819 | 0.383 |
| 730.4 | A | 7.805 | -0.031 | 0.523 | -0.299 | -0.617 | -0.068 |
| 781.7 | A | 0.976 | 0.905 | 0.776 | 0.118 | -0.002 | 0.051 |
| 784.0 | A | -0.101 | -0.799 | -0.991 | 0.067 | -0.037 | 0.032 |
| 813.2 | A | 77.780 | 0.257 | 1.913 | -0.311 | -5.187 | 1.356 |
| 817.5 | A | -0.488 | 2.028 | 0.600 | 0.873 | -0.210 | 0.090 |
| 830.2 | A | -49.052 | -0.279 | -1.072 | 0.074 | 1.972 | 0.271 |
| 867.7 | A | 48.595 | 0.064 | 0.160 | -0.218 | -2.872 | 0.675 |
| 915.7 | A | -3.020 | -0.476 | -0.223 | 0.139 | 0.090 | -0.247 |
| 982.1 | A | 1.079 | -0.041 | -0.226 | 0.258 | -0.320 | -0.018 |
| 991.9 | A | -2.892 | 0.073 | -0.179 | 0.223 | -0.160 | 0.014 |
| 998.4 | A | 8.776 | -0.220 | 0.117 | -0.067 | -0.548 | 0.079 |
| 1003.3 | A | 0.313 | -0.166 | 0.171 | 0.196 | 0.111 | 0.046 |
| 1005.6 | A | 1.478 | 0.224 | -0.123 | 0.159 | 0.112 | 0.180 |
| 1013.5 | A | -8.713 | 0.030 | -0.367 | 0.112 | 0.640 | -0.200 |
| 1020.1 | A | -1.783 | -0.033 | 0.019 | 0.031 | -0.023 | 0.242 |
| 1024.3 | A | -2.233 | -0.281 | -1.013 | 0.314 | 0.757 | -0.141 |
| 1026.3 | A | -6.831 | 0.246 | 0.210 | -0.202 | 0.049 | -0.346 |
| 1084.0 | A | 173.405 | 0.248 | 1.222 | -0.317 | -6.992 | 1.159 |
| 1225.0 | A | -7.052 | 0.198 | -0.298 | 0.255 | 0.230 | 0.153 |
| 1277.2 | A | 14.116 | 4.435 | 2.078 | 2.441 | -0.756 | -0.245 |
| 1317.6 | A | 324.561 | -0.134 | 0.048 | 0.265 | -7.116 | 0.632 |
| 1335.6 | A | -631.170 | -0.166 | -1.636 | 0.385 | 12.919 | -2.846 |
| 1373.5 | A | -720.459 | 0.209 | 1.197 | -0.590 | 11.464 | -2.643 |
| 1487.8 | A | 3.458 | 4.671 | 0.825 | 1.396 | -0.537 | 1.067 |
| 1514.2 | A | -39.323 | -0.019 | -1.233 | 0.373 | 9.047 | -3.501 |
| 1605.2 | A | -42.120 | -0.608 | -6.251 | 1.068 | 5.030 | -1.180 |
| 2175.9 | A | -1135.638 | -0.567 | -2.779 | 0.270 | 26.312 | -3.305 |
| 2295.6 | A | 54.396 | -0.612 | -1.061 | 0.393 | 1.702 | -0.732 |
| 2405.9 | A | -1.845 | -0.792 | -3.211 | 0.560 | -0.212 | -0.142 |
| 2406.9 | A | -1.193 | 1.744 | 1.016 | -0.122 | -0.348 | 0.191 |
| 2407.7 | A | -1.149 | -1.715 | -0.679 | -0.088 | -0.130 | -0.587 |
| 2408.8 | A | 1.302 | 2.000 | 1.508 | -0.073 | -0.123 | 0.824 |
| 2409.2 | A | 1.461 | 2.741 | 0.500 | -0.031 | 0.087 | -0.288 |
| 2410.9 | A | -0.466 | -1.170 | -0.884 | -0.633 | 0.156 | 0.422 |
| 2411.8 | A | 0.941 | 1.003 | 1.366 | -0.347 | -0.591 | 0.045 |
| 2413.1 | A | 3.267 | 1.454 | 2.021 | 0.224 | -1.169 | 0.023 |
| 2415.7 | A | 1.049 | 5.459 | 0.587 | 0.110 | 0.061 | 0.701 |

### The lines of a powder

A powder sees only a tensor's mean a and its anisotropy γ, summed in squares over any partners. The activity, here for each primitive cell, is 45a² + 7γ², and the depolarisation ratio is 3γ²/(45a² + 4γ²), which is 0.75 unless the mode keeps the whole symmetry. For the strongest line, at 2176 cm⁻¹ (A), a² = 144142.9218 and γ² = 1287990.8730 Å⁴/amu, so 45a² + 7γ² = 15502367.59. A line's area is the activity times (ν₀ − ν)⁴ (n + 1)/ν, where ν₀ is the laser's 18,797 cm⁻¹ and n is the mode's occupation, here 0.000 at 300 K. These modes include polar ones. Light that is sent straight back makes a wave along its own path, whose field mixes those modes and moves some of their scattering to other frequencies. So the waves were found for 300 directions, and each one's scattering was shared among the modes that it is made of, with a weight of 1/(1 + (Δ/15 cm⁻¹)⁴) for its distance Δ from each. That usually lowers a polar line's activity, and mixing can raise it. The depolarisation ratios are those of the plain tensors. For this line the activity that is seen becomes 15494642.57. As the share of the light that is sent straight back, this line's is 311018 × 10⁻⁹ per cm and steradian.

| cm⁻¹ | Symmetry | a² | γ² | Activity (Å⁴/amu) | Activity seen | Depolarisation | Area (strongest = 100) | Kinetic energy and motion |
| --- | --- | --- | --- | --- | --- | --- | --- | --- |
| 17.2 | A | 0.0003 | 0.319 | 2.24 | 2.37 | 0.74 | 0.0 | N 33%, F 30% |
| 22.1 | A | 0.0002 | 0.0136 | 0.106 | 0.259 | 0.63 | 0.0 | F 39%, N 36% |
| 25.0 | A | 0.0246 | 0.400 | 3.91 | 3.73 | 0.44 | 0.0 | N 46%, F 32% |
| 29.2 | A | 0.0024 | 0.515 | 3.71 | 3.60 | 0.71 | 0.0 | F 39%, N 32% |
| 30.4 | A | 0.0058 | 0.399 | 3.06 | 2.83 | 0.64 | 0.0 | F 39%, N 32% |
| 31.9 | A | 0.0004 | 0.185 | 1.31 | 1.23 | 0.73 | 0.0 | N 47%, F 33% |
| 35.2 | A | 0.0100 | 0.190 | 1.78 | 1.88 | 0.47 | 0.0 | N 45%, F 37% |
| 36.5 | A | 0 | 0.0727 | 0.510 | 0.799 | 0.75 | 0.0 | F 52%, N 36% |
| 37.0 | A | 0.0507 | 1.33 | 11.6 | 11.3 | 0.52 | 0.0 | N 59%, F 29% |
| 39.4 | A | 0.0058 | 0.155 | 1.35 | 1.15 | 0.53 | 0.0 | N 38%, F 29% |
| 40.3 | A | 0.219 | 2.28 | 25.8 | 25.9 | 0.36 | 0.1 | N 40%, F 31% |
| 41.1 | A | 0.0333 | 0.157 | 2.60 | 2.29 | 0.22 | 0.0 | F 42%, N 30% |
| 41.9 | A | 0.0001 | 0.0433 | 0.308 | 0.357 | 0.73 | 0.0 | N 53%, F 28% |
| 42.6 | A | 0.0826 | 1.35 | 13.2 | 12.3 | 0.44 | 0.0 | N 54%, F 28% |
| 43.6 | A | 0.0095 | 0.325 | 2.71 | 2.67 | 0.56 | 0.0 | N 46%, F 35% |
| 44.9 | A | 0.0024 | 0.129 | 1.01 | 0.974 | 0.62 | 0.0 | F 43%, N 30% |
| 49.1 | A | 0.0604 | 0.658 | 7.32 | 7.38 | 0.37 | 0.0 | N 88% |
| 50.1 | A | 0.0768 | 0.818 | 9.18 | 9.19 | 0.36 | 0.0 | N 71%, F 15% |
| 50.8 | A | 0.0623 | 0.589 | 6.93 | 6.90 | 0.34 | 0.0 | F 37%, N 37% |
| 51.5 | A | 0.0068 | 0.144 | 1.31 | 1.46 | 0.49 | 0.0 | N 41%, F 29% |
| 53.6 | A | 0.1000 | 0.598 | 8.68 | 8.75 | 0.26 | 0.0 | N 41%, F 40% |
| 55.6 | A | 0.0058 | 0.254 | 2.04 | 2.19 | 0.60 | 0.0 | N 50%, F 31% |
| 56.6 | A | 0.0077 | 0.375 | 2.97 | 3.10 | 0.61 | 0.0 | N 56%, F 32% |
| 59.2 | A | 0.193 | 1.27 | 17.6 | 18.3 | 0.28 | 0.0 | N 43%, F 24%, Se 21% |
| 62.6 | A | 0.0899 | 1.44 | 14.1 | 15.6 | 0.44 | 0.0 | N 62%, F 30% |
| 63.0 | A | 0.0085 | 0.475 | 3.71 | 2.57 | 0.62 | 0.0 | N 71%, F 21% |
| 64.4 | A | 0.0022 | 0.588 | 4.21 | 4.90 | 0.72 | 0.0 | N 54%, F 29% |
| 66.0 | A | 0.178 | 2.25 | 23.7 | 22.2 | 0.40 | 0.0 | N 75%, F 15% |
| 66.6 | A | 0.0143 | 0.306 | 2.79 | 2.39 | 0.49 | 0.0 | N 59%, F 26% |
| 68.5 | A | 1.60 | 13.1 | 164 | 160 | 0.32 | 0.2 | N 47%, F 32% |
| 69.2 | A | 0.0134 | 0.597 | 4.78 | 4.69 | 0.60 | 0.0 | N 69%, F 17% |
| 71.4 | A | 0.505 | 8.99 | 85.6 | 84.6 | 0.46 | 0.1 | N 54%, F 24% |
| 72.8 | A | 0.0664 | 1.27 | 11.9 | 12.2 | 0.47 | 0.0 | N 61%, F 25% |
| 74.4 | A | 0.290 | 3.01 | 34.1 | 33.9 | 0.36 | 0.0 | N 64%, F 23% |
| 75.0 | A | 0.0030 | 0.555 | 4.02 | 4.05 | 0.71 | 0.0 | N 68%, F 21% |
| 75.8 | A | 0.0003 | 0.158 | 1.12 | 1.58 | 0.73 | 0.0 | N 51%, F 39% |
| 76.5 | A | 0.202 | 2.64 | 27.6 | 28.4 | 0.40 | 0.0 | N 60%, F 26% |
| 80.8 | A | 0.0060 | 0.108 | 1.03 | 0.993 | 0.46 | 0.0 | F 52%, N 34% |
| 82.5 | A | 0.0018 | 0.263 | 1.93 | 2.14 | 0.70 | 0.0 | N 46%, F 40% |
| 83.6 | A | 0.0422 | 0.539 | 5.67 | 5.04 | 0.40 | 0.0 | N 79% |
| 84.1 | A | 0.0076 | 0.282 | 2.31 | 2.38 | 0.58 | 0.0 | N 77% |
| 84.3 | A | 0.0109 | 0.130 | 1.40 | 1.34 | 0.39 | 0.0 | N 61%, F 29% |
| 87.9 | A | 0.0024 | 0.672 | 4.81 | 4.66 | 0.72 | 0.0 | N 68% |
| 88.6 | A | 0.154 | 1.44 | 17.0 | 17.1 | 0.34 | 0.0 | N 70%, F 20% |
| 90.3 | A | 0.0199 | 1.34 | 10.3 | 10.5 | 0.64 | 0.0 | N 63%, F 24% |
| 91.8 | A | 0.0769 | 0.982 | 10.3 | 10.2 | 0.40 | 0.0 | N 65%, F 29% |
| 93.1 | A | 0.0187 | 0.207 | 2.29 | 2.49 | 0.37 | 0.0 | N 76%, F 16% |
| 93.4 | A | 0.122 | 2.76 | 24.8 | 25.8 | 0.50 | 0.0 | N 68%, F 26% |
| 95.6 | A | 0.0211 | 0.158 | 2.06 | 2.35 | 0.30 | 0.0 | N 67%, F 27% |
| 96.6 | A | 0.468 | 3.41 | 44.9 | 44.3 | 0.29 | 0.0 | N 73%, F 16% |
| 100.3 | A | 0.104 | 0.506 | 8.23 | 8.53 | 0.23 | 0.0 | N 70%, F 24% |
| 101.4 | A | 0.0359 | 0.317 | 3.83 | 4.75 | 0.33 | 0.0 | N 76%, F 18% |
| 102.3 | A | 0.0041 | 0.330 | 2.49 | 2.79 | 0.66 | 0.0 | N 54%, F 38% |
| 103.5 | A | 0.240 | 1.15 | 18.8 | 17.1 | 0.22 | 0.0 | N 77%, F 17% |
| 105.4 | A | 0.0877 | 1.33 | 13.3 | 13.0 | 0.43 | 0.0 | N 81%, F 15% |
| 106.1 | A | 0.401 | 2.96 | 38.8 | 40.2 | 0.30 | 0.0 | N 57%, F 38% |
| 108.1 | A | 0.0109 | 0.448 | 3.63 | 3.55 | 0.59 | 0.0 | N 75%, F 15% |
| 110.0 | A | 0.0864 | 1.21 | 12.4 | 11.0 | 0.42 | 0.0 | N 66%, F 29% |
| 112.8 | A | 0.119 | 2.05 | 19.7 | 20.8 | 0.45 | 0.0 | N 84% |
| 113.6 | A | 0.0066 | 0.0677 | 0.770 | 0.743 | 0.36 | 0.0 | N 78%, F 16% |
| 116.9 | A | 0.142 | 0.456 | 9.57 | 10.1 | 0.17 | 0.0 | N 74%, F 20% |
| 118.4 | A | 0.479 | 2.44 | 38.7 | 38.2 | 0.23 | 0.0 | N 65%, F 25% |
| 121.0 | A | 0.999 | 5.29 | 82.0 | 78.4 | 0.24 | 0.0 | N 76% |
| 122.2 | A | 0.0845 | 1.18 | 12.1 | 12.4 | 0.42 | 0.0 | N 87% |
| 124.7 | A | 0.0046 | 0.385 | 2.90 | 3.66 | 0.66 | 0.0 | N 47%, F 44% |
| 125.6 | A | 0.0106 | 0.793 | 6.03 | 5.78 | 0.65 | 0.0 | N 52%, F 38% |
| 126.8 | A | 0.0862 | 1.85 | 16.8 | 16.2 | 0.49 | 0.0 | F 73%, N 17% |
| 128.7 | A | 0.382 | 2.12 | 32.0 | 33.9 | 0.25 | 0.0 | N 58%, F 35% |
| 131.9 | A | 0.0033 | 0.492 | 3.59 | 4.02 | 0.70 | 0.0 | N 85% |
| 134.5 | A | 0.0202 | 0.413 | 3.80 | 4.55 | 0.48 | 0.0 | N 71%, F 24% |
| 137.5 | A | 0.0333 | 1.31 | 10.7 | 12.2 | 0.58 | 0.0 | F 40%, N 30%, Ge 18% |
| 142.9 | A | 0.0001 | 0.531 | 3.72 | 4.18 | 0.75 | 0.0 | N 62%, F 28% |
| 144.9 | A | 0.0153 | 1.18 | 8.98 | 9.46 | 0.65 | 0.0 | N 73%, F 20% |
| 146.1 | A | 0.274 | 5.84 | 53.2 | 59.0 | 0.49 | 0.0 | N 62%, F 29% |
| 148.9 | A | 0.291 | 2.25 | 28.8 | 25.5 | 0.31 | 0.0 | F 47%, Ge 30% |
| 151.1 | A | 0.474 | 1.66 | 32.9 | 34.2 | 0.18 | 0.0 | N 59%, F 30% |
| 153.8 | A | 0.0272 | 0.887 | 7.43 | 7.90 | 0.56 | 0.0 | F 47%, N 30% |
| 154.9 | A | 0.117 | 1.76 | 17.6 | 12.3 | 0.43 | 0.0 | F 55%, N 16% |
| 160.4 | A | 0.195 | 2.84 | 28.6 | 25.2 | 0.42 | 0.0 | F 51%, S 18%, Ge 16% |
| 161.7 | A | 2.35 | 15.6 | 215 | 234 | 0.28 | 0.1 | F 45%, N 24% |
| 170.8 | A | 0.0005 | 0.692 | 4.86 | 4.96 | 0.74 | 0.0 | F 51%, Se 17%, Ge 16% |
| 178.3 | A | 0.0507 | 1.12 | 10.1 | 10.4 | 0.50 | 0.0 | F 41%, S 24%, Ge 17% |
| 179.5 | A | 0.120 | 1.33 | 14.7 | 11.2 | 0.37 | 0.0 | F 53%, Se 28% |
| 202.5 | A | 4.61 | 46.6 | 534 | 533 | 0.35 | 0.1 | F 33%, N 32%, C 20% |
| 210.5 | A | 0.135 | 3.09 | 27.7 | 29.2 | 0.50 | 0.0 | Se 45%, F 33% |
| 219.1 | A | 14.8 | 111 | 1442 | 1478 | 0.30 | 0.2 | F 47%, C 30% |
| 232.6 | A | 4.56 | 33.5 | 439 | 445 | 0.30 | 0.1 | F 59%, C 23% |
| 238.7 | A | 18.2 | 168 | 1992 | 1789 | 0.34 | 0.2 | F 49%, C 22% |
| 239.1 | A | 0.188 | 0.373 | 11.1 | 368 | 0.11 | 0.0 | F 62%, Ge 18% |
| 243.6 | A | 0.0861 | 1.05 | 11.2 | 19.3 | 0.39 | 0.0 | F 50%, Se 40% |
| 247.5 | A | 0.756 | 4.81 | 67.7 | 106 | 0.27 | 0.0 | F 70%, C 15% |
| 249.5 | A | 1.05 | 10.3 | 119 | 109 | 0.35 | 0.0 | F 47%, C 34% |
| 257.3 | A | 0.834 | 4.44 | 68.6 | 87.7 | 0.24 | 0.0 | F 53%, C 36% |
| 261.0 | A | 0.0207 | 0.372 | 3.54 | 9.31 | 0.46 | 0.0 | F 90% |
| 265.1 | A | 0.112 | 0.910 | 11.4 | 9.34 | 0.31 | 0.0 | F 98% |
| 269.9 | A | 0.0505 | 0.0330 | 2.51 | 6.80 | 0.04 | 0.0 | F 86% |
| 271.6 | A | 0.0575 | 1.74 | 14.8 | 18.4 | 0.55 | 0.0 | F 88% |
| 273.1 | A | 0.0041 | 0.516 | 3.80 | 5.55 | 0.69 | 0.0 | F 75% |
| 279.7 | A | 0.331 | 2.12 | 29.8 | 36.7 | 0.27 | 0.0 | F 32%, Se 29%, S 27% |
| 285.0 | A | 15.3 | 137 | 1644 | 1889 | 0.33 | 0.2 | C 47%, F 35%, Ge 15% |
| 289.1 | A | 2.41 | 8.71 | 169 | 142 | 0.18 | 0.0 | F 40%, Ge 29%, Se 24% |
| 290.5 | A | 0.872 | 0.689 | 44.1 | 60.5 | 0.05 | 0.0 | F 56%, Ge 17%, C 15% |
| 301.1 | A | 28.5 | 206 | 2726 | 2417 | 0.29 | 0.2 | C 46%, Ge 19%, F 17% |
| 308.0 | A | 1.40 | 17.5 | 185 | 169 | 0.39 | 0.0 | F 67%, Ge 23% |
| 315.0 | A | 7.95 | 85.5 | 956 | 939 | 0.37 | 0.1 | F 51%, C 26% |
| 328.9 | A | 0.0399 | 0.904 | 8.12 | 10.0 | 0.50 | 0.0 | Ge 48%, Se 37% |
| 346.8 | A | 14.7 | 146 | 1683 | 1710 | 0.35 | 0.1 | C 48%, F 22% |
| 363.6 | A | 0.0476 | 0.750 | 7.39 | 8.41 | 0.44 | 0.0 | F 45%, S 20% |
| 365.8 | A | 0.886 | 5.50 | 78.4 | 93.1 | 0.27 | 0.0 | F 56%, Si 20%, N 17% |
| 368.5 | A | 0.975 | 9.28 | 109 | 280 | 0.34 | 0.0 | F 71%, Si 21% |
| 372.2 | A | 0.991 | 10.3 | 117 | 178 | 0.36 | 0.0 | F 69%, Si 20% |
| 372.5 | A | 0 | 0.211 | 1.48 | 129 | 0.75 | 0.0 | F 76%, Si 18% |
| 375.0 | A | 5.73 | 51.5 | 619 | 428 | 0.33 | 0.0 | F 66%, Si 20% |
| 376.9 | A | 2.53 | 25.7 | 294 | 310 | 0.36 | 0.0 | F 72%, Si 20% |
| 377.9 | A | 0.780 | 6.86 | 83.1 | 541 | 0.33 | 0.0 | F 77%, Si 21% |
| 383.0 | A | 14.8 | 138 | 1629 | 2107 | 0.34 | 0.1 | F 72%, Si 20% |
| 397.2 | A | 355 | 3387 | 39673 | 39868 | 0.34 | 2.5 | C 59%, F 17% |
| 424.9 | A | 968 | 8291 | 101588 | 97694 | 0.32 | 5.5 | C 48%, S 35% |
| 465.9 | A | 20.2 | 246 | 2628 | 2583 | 0.39 | 0.1 | C 95% |
| 475.5 | A | 0.0155 | 0.133 | 1.63 | 8.64 | 0.33 | 0.0 | C 94% |
| 487.4 | A | 373 | 3131 | 38686 | 38191 | 0.32 | 1.8 | C 49%, N 28% |
| 500.2 | A | 0.429 | 0.573 | 23.3 | 25.0 | 0.08 | 0.0 | F 41%, S 32%, C 24% |
| 540.7 | A | 15.2 | 163 | 1820 | 2445 | 0.37 | 0.1 | C 74% |
| 546.8 | A | 83.5 | 668 | 8438 | 8237 | 0.31 | 0.3 | C 64%, S 21% |
| 572.6 | A | 9.25 | 79.3 | 972 | 1045 | 0.32 | 0.0 | C 96% |
| 622.4 | A | 0.0050 | 2.66 | 18.8 | 114 | 0.73 | 0.0 | F 78%, Ge 18% |
| 627.0 | A | 28.7 | 241 | 2981 | 2710 | 0.32 | 0.1 | C 59%, N 33% |
| 647.9 | A | 0.0072 | 0.182 | 1.59 | 4.04 | 0.52 | 0.0 | C 90% |
| 667.8 | A | 0.769 | 22.1 | 189 | 236 | 0.54 | 0.0 | F 71%, C 18% |
| 678.8 | A | 82.9 | 766 | 9091 | 9406 | 0.34 | 0.3 | F 31%, C 26%, N 25% |
| 685.2 | A | 5.22 | 84.2 | 824 | 574 | 0.44 | 0.0 | F 43%, C 36% |
| 685.9 | A | 9.29 | 94.8 | 1081 | 868 | 0.36 | 0.0 | C 46%, F 39% |
| 691.4 | A | 0.760 | 25.4 | 212 | 191 | 0.56 | 0.0 | F 80%, Ge 19% |
| 700.6 | A | 0.0108 | 5.95 | 42.1 | 36.4 | 0.74 | 0.0 | F 83% |
| 711.2 | A | 3.07 | 21.4 | 288 | 284 | 0.29 | 0.0 | F 47%, C 35%, Ge 16% |
| 721.3 | A | 7.13 | 81.1 | 888 | 969 | 0.38 | 0.0 | F 75%, Ge 22% |
| 724.1 | A | 12.2 | 68.5 | 1028 | 1165 | 0.25 | 0.0 | F 43%, C 39%, Ge 15% |
| 730.4 | A | 7.65 | 58.8 | 756 | 797 | 0.30 | 0.0 | F 73%, Ge 24% |
| 781.7 | A | 0.784 | 0.0803 | 35.8 | 33.9 | 0.01 | 0.0 | F 100% |
| 784.0 | A | 0.397 | 0.679 | 22.6 | 24.1 | 0.10 | 0.0 | F 100% |
| 813.2 | A | 710 | 5971 | 73756 | 72958 | 0.32 | 1.8 | C 78% |
| 817.5 | A | 0.509 | 7.22 | 73.4 | 178 | 0.42 | 0.0 | C 66%, F 20% |
| 830.2 | A | 282 | 2353 | 29172 | 29550 | 0.32 | 0.7 | C 77% |
| 867.7 | A | 265 | 2377 | 28555 | 25932 | 0.33 | 0.6 | F 47%, Si 32% |
| 915.7 | A | 1.54 | 7.45 | 121 | 94.0 | 0.23 | 0.0 | C 89% |
| 982.1 | A | 0.0734 | 2.00 | 17.3 | 142 | 0.53 | 0.0 | F 51%, Si 49% |
| 991.9 | A | 0.999 | 8.33 | 103 | 589 | 0.32 | 0.0 | Si 50%, F 50% |
| 998.4 | A | 8.36 | 78.9 | 929 | 954 | 0.34 | 0.0 | Si 51%, F 49% |
| 1003.3 | A | 0.0112 | 0.340 | 2.89 | 104 | 0.55 | 0.0 | F 50%, Si 50% |
| 1005.6 | A | 0.277 | 2.34 | 28.9 | 224 | 0.32 | 0.0 | Si 50%, F 49% |
| 1013.5 | A | 9.10 | 74.5 | 931 | 646 | 0.32 | 0.0 | Si 50%, F 49% |
| 1020.1 | A | 0.358 | 3.34 | 39.5 | 356 | 0.34 | 0.0 | Si 49%, F 47% |
| 1024.3 | A | 1.38 | 4.99 | 97.1 | 602 | 0.18 | 0.0 | C 50%, Si 18%, F 16% |
| 1026.3 | A | 4.52 | 50.3 | 555 | 992 | 0.37 | 0.0 | Si 38%, F 37%, C 19% |
| 1084.0 | A | 3398 | 29967 | 362673 | 353492 | 0.33 | 5.9 | C 97% |
| 1225.0 | A | 5.68 | 49.6 | 603 | 721 | 0.33 | 0.0 | C 76%, F 22% |
| 1277.2 | A | 47.3 | 142 | 3121 | 6156 | 0.16 | 0.1 | C 95% |
| 1317.6 | A | 11698 | 105521 | 1265069 | 1216912 | 0.33 | 15.9 | C 99% |
| 1335.6 | A | 44517 | 397766 | 4787629 | 4787406 | 0.33 | 61.4 | C 85% |
| 1373.5 | A | 57449 | 520491 | 6228625 | 6218198 | 0.33 | 76.9 | C 90% |
| 1487.8 | A | 8.91 | 21.7 | 553 | 863 | 0.13 | 0.0 | C 100% |
| 1514.2 | A | 183 | 1781 | 20701 | 19918 | 0.35 | 0.2 | C 97% |
| 1605.2 | A | 267 | 1604 | 23225 | 23250 | 0.26 | 0.2 | N 72%, C 27% |
| 2175.9 | A | 144143 | 1287991 | 15502368 | 15494643 | 0.33 | 100.0 | C 100% |
| 2295.6 | A | 309 | 3062 | 35329 | 26104 | 0.35 | 0.2 | C 69%, N 31% |
| 2405.9 | A | 3.80 | 5.55 | 210 | 207 | 0.09 | 0.0 | N 100%; stretches N–N |
| 2406.9 | A | 0.273 | 7.54 | 65.0 | 66.6 | 0.53 | 0.0 | N 100%; stretches N–N |
| 2407.7 | A | 1.39 | 1.91 | 76.1 | 73.1 | 0.08 | 0.0 | N 100%; stretches N–N |
| 2408.8 | A | 2.57 | 2.48 | 133 | 131 | 0.06 | 0.0 | N 100%; stretches N–N |
| 2409.2 | A | 2.46 | 4.06 | 139 | 135 | 0.10 | 0.0 | N 100%; stretches N–N |
| 2410.9 | A | 0.705 | 2.19 | 47.1 | 49.5 | 0.16 | 0.0 | N 100%; stretches N–N |
| 2411.8 | A | 1.22 | 1.57 | 65.8 | 66.5 | 0.08 | 0.0 | N 100%; stretches N–N |
| 2413.1 | A | 5.05 | 6.83 | 275 | 277 | 0.08 | 0.0 | N 100%; stretches N–N |
| 2415.7 | A | 5.59 | 23.2 | 414 | 413 | 0.20 | 0.0 | N 100%; stretches N–N |

The modes at 7 cm⁻¹ (A), 13 cm⁻¹ (A) and 16 cm⁻¹ (A) can't be told from zero, as the noise in the force constants is worth up to 26 cm⁻¹ there.

The Raman tensors are static ones, which hold for a laser well below the crystal's electronic transitions. On its k-mesh, r²SCAN+rVV10 gives 0.58 eV for both the gap and the smallest direct gap. The r²SCAN run for the field gives a gap of 0.59 eV on its own mesh. The laser's 2.33 eV is above every gap calculated here, so the crystal is likely to absorb the light and scatter it resonantly.

These gaps are only a guide to where absorption starts, since semilocal functionals tend to make gaps too small, a k-mesh can miss the band edges, and excitons are left out. The modes' frequencies and symmetries don't depend on the laser, but the strengths are those of scattering far from resonance, and a spectrum measured with this laser may have different ones.

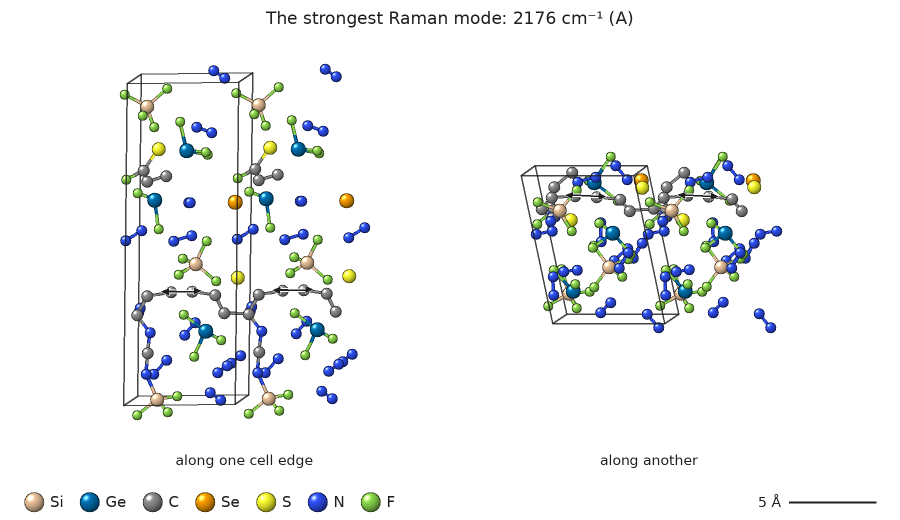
The strongest Raman mode of polymorph S2 of Si3Ge3C10Se2S2N20F20, at 2176 cm⁻¹ (A). Its kinetic energy and motion: C 100%. The arrows give the atoms' displacements, much enlarged and seen along two edges of the cell. Those under 15% of the largest are left out.

With each line a Lorentzian of 6 cm⁻¹, an assumed width, the spectrum's peaks are as follows, in % of the tallest.

| cm⁻¹ | Height |
| --- | --- |
| 40 | 0.2 |
| 69 | 0.3 |
| 202 | 0.1 |
| 219 | 0.2 |
| 239 | 0.3 |
| 285 | 0.2 |
| 301 | 0.3 |
| 315 | 0.1 |
| 347 | 0.2 |
| 384 | 0.3 |
| 397 | 2.6 |
| 425 | 5.6 |
| 466 | 0.2 |
| 488 | 1.8 |
| 547 | 0.4 |
| 627 | 0.1 |
| 679 | 0.3 |
| 813 | 1.8 |
| 830 | 0.8 |
| 868 | 0.6 |
| 1084 | 6.0 |
| 1226 | 0.1 |
| 1278 | 0.4 |
| 1318 | 17.8 |
| 1336 | 62.4 |
| 1374 | 77.4 |
| 1514 | 0.3 |
| 1605 | 0.3 |
| 2176 | 100.0 |
| 2296 | 0.2 |

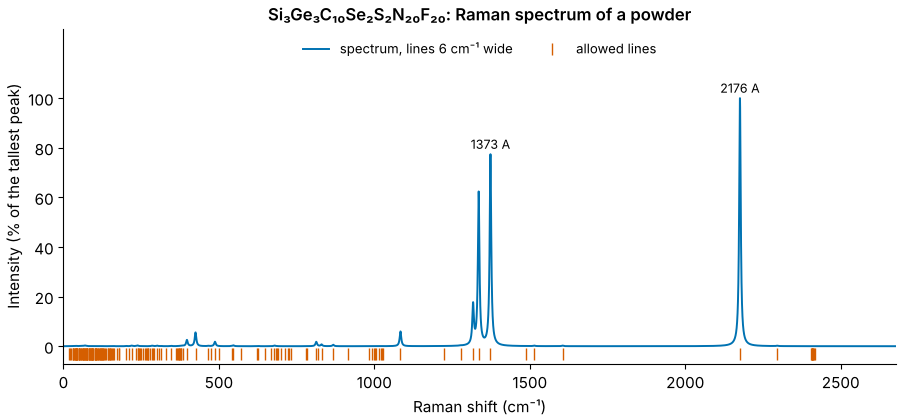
The Stokes Raman spectrum of a powder of polymorph S2 of Si3Ge3C10Se2S2N20F20, for a laser at 532 nm and 300 K, with resonance left out, with an assumed width of 6 cm⁻¹. The ticks mark every real line that symmetry allows.

### Error bars

The program's estimate of 34.7 Å² is 1.3% of the largest slope, 2.7e+03 Å². An area goes as a slope's square, so the strongest lines' areas are within about 3%, and weak lines' less well.

The error bars are numerical, and rounded up. They leave out the functional's own error, which is usually the larger, and all effects of temperature.


```
Our DFT code, r²SCAN, the Raman tensors by third-order perturbation theory: 60 atoms (P1 at rest), 11×5×3 k-points as a start, which the program refines itself where it can, 627 eV, 20.8 min on one NVIDIA H100 GPU
```

### Limits

The polarisability is the static one. Widths are assumed, and overtones and longitudinal lines are left out.

## Raman spectra of a single crystal: polymorph S2 of Si3Ge3C10Se2S2N20F20

The modes are from r²SCAN+rVV10, and the response to a field from r²SCAN, in our DFT code. The modes at 7 cm⁻¹ (A), 13 cm⁻¹ (A) and 16 cm⁻¹ (A) can't be told from zero, as the noise in the force constants is worth up to 26 cm⁻¹ there. Such modes are left out below.

A single crystal shows a mode's Raman tensor entry by entry. With the laser polarised along i and the analyser along j, a line's area goes as the square of the entry ij, summed over a degenerate mode's partners, times (ν₀ − ν)⁴ (n + 1)/ν, as in a powder. The tensors are those calculated for the Raman spectrum, in the Cartesian axes of the relaxed cell, and are printed in its log.

The largest area is that of the mode at 2176 cm⁻¹ (A) in the geometry xx, where the squared entry is 1289674.6955 Å⁴/amu. With that as 100, at 532 nm and 300 K, the areas are:

| cm⁻¹ | Symmetry | xx | yy | zz | yz | xz | xy |
| --- | --- | --- | --- | --- | --- | --- | --- |
| 17.2 | A | 0.0 | 0.0 | 0.0 | 0.0 | 0.0 | 0.0 |
| 22.1 | A | 0.0 | 0.0 | 0.0 | 0.0 | 0.0 | 0.0 |
| 25.0 | A | 0.0 | 0.0 | 0.0 | 0.0 | 0.0 | 0.0 |
| 29.2 | A | 0.0 | 0.0 | 0.0 | 0.0 | 0.0 | 0.0 |
| 30.4 | A | 0.0 | 0.0 | 0.0 | 0.0 | 0.0 | 0.0 |
| 31.9 | A | 0.0 | 0.0 | 0.0 | 0.0 | 0.0 | 0.0 |
| 35.2 | A | 0.0 | 0.0 | 0.0 | 0.0 | 0.0 | 0.0 |
| 36.5 | A | 0.0 | 0.0 | 0.0 | 0.0 | 0.0 | 0.0 |
| 37.0 | A | 0.0 | 0.0 | 0.0 | 0.0 | 0.0 | 0.0 |
| 39.4 | A | 0.0 | 0.0 | 0.0 | 0.0 | 0.0 | 0.0 |
| 40.3 | A | 0.1 | 0.0 | 0.0 | 0.0 | 0.0 | 0.0 |
| 41.1 | A | 0.0 | 0.0 | 0.0 | 0.0 | 0.0 | 0.0 |
| 41.9 | A | 0.0 | 0.0 | 0.0 | 0.0 | 0.0 | 0.0 |
| 42.6 | A | 0.0 | 0.0 | 0.0 | 0.0 | 0.0 | 0.0 |
| 43.6 | A | 0.0 | 0.0 | 0.0 | 0.0 | 0.0 | 0.0 |
| 44.9 | A | 0.0 | 0.0 | 0.0 | 0.0 | 0.0 | 0.0 |
| 49.1 | A | 0.0 | 0.0 | 0.0 | 0.0 | 0.0 | 0.0 |
| 50.1 | A | 0.0 | 0.0 | 0.0 | 0.0 | 0.0 | 0.0 |
| 50.8 | A | 0.0 | 0.0 | 0.0 | 0.0 | 0.0 | 0.0 |
| 51.5 | A | 0.0 | 0.0 | 0.0 | 0.0 | 0.0 | 0.0 |
| 53.6 | A | 0.0 | 0.0 | 0.0 | 0.0 | 0.0 | 0.0 |
| 55.6 | A | 0.0 | 0.0 | 0.0 | 0.0 | 0.0 | 0.0 |
| 56.6 | A | 0.0 | 0.0 | 0.0 | 0.0 | 0.0 | 0.0 |
| 59.2 | A | 0.0 | 0.0 | 0.0 | 0.0 | 0.0 | 0.0 |
| 62.6 | A | 0.0 | 0.0 | 0.0 | 0.0 | 0.0 | 0.0 |
| 63.0 | A | 0.0 | 0.0 | 0.0 | 0.0 | 0.0 | 0.0 |
| 64.4 | A | 0.0 | 0.0 | 0.0 | 0.0 | 0.0 | 0.0 |
| 66.0 | A | 0.0 | 0.0 | 0.0 | 0.0 | 0.0 | 0.0 |
| 66.6 | A | 0.0 | 0.0 | 0.0 | 0.0 | 0.0 | 0.0 |
| 68.5 | A | 0.2 | 0.0 | 0.0 | 0.0 | 0.0 | 0.0 |
| 69.2 | A | 0.0 | 0.0 | 0.0 | 0.0 | 0.0 | 0.0 |
| 71.4 | A | 0.1 | 0.0 | 0.0 | 0.0 | 0.0 | 0.0 |
| 72.8 | A | 0.0 | 0.0 | 0.0 | 0.0 | 0.0 | 0.0 |
| 74.4 | A | 0.0 | 0.0 | 0.0 | 0.0 | 0.0 | 0.0 |
| 75.0 | A | 0.0 | 0.0 | 0.0 | 0.0 | 0.0 | 0.0 |
| 75.8 | A | 0.0 | 0.0 | 0.0 | 0.0 | 0.0 | 0.0 |
| 76.5 | A | 0.0 | 0.0 | 0.0 | 0.0 | 0.0 | 0.0 |
| 80.8 | A | 0.0 | 0.0 | 0.0 | 0.0 | 0.0 | 0.0 |
| 82.5 | A | 0.0 | 0.0 | 0.0 | 0.0 | 0.0 | 0.0 |
| 83.6 | A | 0.0 | 0.0 | 0.0 | 0.0 | 0.0 | 0.0 |
| 84.1 | A | 0.0 | 0.0 | 0.0 | 0.0 | 0.0 | 0.0 |
| 84.3 | A | 0.0 | 0.0 | 0.0 | 0.0 | 0.0 | 0.0 |
| 87.9 | A | 0.0 | 0.0 | 0.0 | 0.0 | 0.0 | 0.0 |
| 88.6 | A | 0.0 | 0.0 | 0.0 | 0.0 | 0.0 | 0.0 |
| 90.3 | A | 0.0 | 0.0 | 0.0 | 0.0 | 0.0 | 0.0 |
| 91.8 | A | 0.0 | 0.0 | 0.0 | 0.0 | 0.0 | 0.0 |
| 93.1 | A | 0.0 | 0.0 | 0.0 | 0.0 | 0.0 | 0.0 |
| 93.4 | A | 0.0 | 0.0 | 0.0 | 0.0 | 0.0 | 0.0 |
| 95.6 | A | 0.0 | 0.0 | 0.0 | 0.0 | 0.0 | 0.0 |
| 96.6 | A | 0.0 | 0.0 | 0.0 | 0.0 | 0.0 | 0.0 |
| 100.3 | A | 0.0 | 0.0 | 0.0 | 0.0 | 0.0 | 0.0 |
| 101.4 | A | 0.0 | 0.0 | 0.0 | 0.0 | 0.0 | 0.0 |
| 102.3 | A | 0.0 | 0.0 | 0.0 | 0.0 | 0.0 | 0.0 |
| 103.5 | A | 0.0 | 0.0 | 0.0 | 0.0 | 0.0 | 0.0 |
| 105.4 | A | 0.0 | 0.0 | 0.0 | 0.0 | 0.0 | 0.0 |
| 106.1 | A | 0.0 | 0.0 | 0.0 | 0.0 | 0.0 | 0.0 |
| 108.1 | A | 0.0 | 0.0 | 0.0 | 0.0 | 0.0 | 0.0 |
| 110.0 | A | 0.0 | 0.0 | 0.0 | 0.0 | 0.0 | 0.0 |
| 112.8 | A | 0.0 | 0.0 | 0.0 | 0.0 | 0.0 | 0.0 |
| 113.6 | A | 0.0 | 0.0 | 0.0 | 0.0 | 0.0 | 0.0 |
| 116.9 | A | 0.0 | 0.0 | 0.0 | 0.0 | 0.0 | 0.0 |
| 118.4 | A | 0.0 | 0.0 | 0.0 | 0.0 | 0.0 | 0.0 |
| 121.0 | A | 0.0 | 0.0 | 0.0 | 0.0 | 0.0 | 0.0 |
| 122.2 | A | 0.0 | 0.0 | 0.0 | 0.0 | 0.0 | 0.0 |
| 124.7 | A | 0.0 | 0.0 | 0.0 | 0.0 | 0.0 | 0.0 |
| 125.6 | A | 0.0 | 0.0 | 0.0 | 0.0 | 0.0 | 0.0 |
| 126.8 | A | 0.0 | 0.0 | 0.0 | 0.0 | 0.0 | 0.0 |
| 128.7 | A | 0.0 | 0.0 | 0.0 | 0.0 | 0.0 | 0.0 |
| 131.9 | A | 0.0 | 0.0 | 0.0 | 0.0 | 0.0 | 0.0 |
| 134.5 | A | 0.0 | 0.0 | 0.0 | 0.0 | 0.0 | 0.0 |
| 137.5 | A | 0.0 | 0.0 | 0.0 | 0.0 | 0.0 | 0.0 |
| 142.9 | A | 0.0 | 0.0 | 0.0 | 0.0 | 0.0 | 0.0 |
| 144.9 | A | 0.0 | 0.0 | 0.0 | 0.0 | 0.0 | 0.0 |
| 146.1 | A | 0.0 | 0.0 | 0.0 | 0.0 | 0.0 | 0.0 |
| 148.9 | A | 0.0 | 0.0 | 0.0 | 0.0 | 0.0 | 0.0 |
| 151.1 | A | 0.0 | 0.0 | 0.0 | 0.0 | 0.0 | 0.0 |
| 153.8 | A | 0.0 | 0.0 | 0.0 | 0.0 | 0.0 | 0.0 |
| 154.9 | A | 0.0 | 0.0 | 0.0 | 0.0 | 0.0 | 0.0 |
| 160.4 | A | 0.0 | 0.0 | 0.0 | 0.0 | 0.0 | 0.0 |
| 161.7 | A | 0.1 | 0.0 | 0.0 | 0.0 | 0.0 | 0.0 |
| 170.8 | A | 0.0 | 0.0 | 0.0 | 0.0 | 0.0 | 0.0 |
| 178.3 | A | 0.0 | 0.0 | 0.0 | 0.0 | 0.0 | 0.0 |
| 179.5 | A | 0.0 | 0.0 | 0.0 | 0.0 | 0.0 | 0.0 |
| 202.5 | A | 0.1 | 0.0 | 0.0 | 0.0 | 0.0 | 0.0 |
| 210.5 | A | 0.0 | 0.0 | 0.0 | 0.0 | 0.0 | 0.0 |
| 219.1 | A | 0.2 | 0.0 | 0.0 | 0.0 | 0.0 | 0.0 |
| 232.6 | A | 0.1 | 0.0 | 0.0 | 0.0 | 0.0 | 0.0 |
| 238.7 | A | 0.3 | 0.0 | 0.0 | 0.0 | 0.0 | 0.0 |
| 239.1 | A | 0.0 | 0.0 | 0.0 | 0.0 | 0.0 | 0.0 |
| 243.6 | A | 0.0 | 0.0 | 0.0 | 0.0 | 0.0 | 0.0 |
| 247.5 | A | 0.0 | 0.0 | 0.0 | 0.0 | 0.0 | 0.0 |
| 249.5 | A | 0.0 | 0.0 | 0.0 | 0.0 | 0.0 | 0.0 |
| 257.3 | A | 0.0 | 0.0 | 0.0 | 0.0 | 0.0 | 0.0 |
| 261.0 | A | 0.0 | 0.0 | 0.0 | 0.0 | 0.0 | 0.0 |
| 265.1 | A | 0.0 | 0.0 | 0.0 | 0.0 | 0.0 | 0.0 |
| 269.9 | A | 0.0 | 0.0 | 0.0 | 0.0 | 0.0 | 0.0 |
| 271.6 | A | 0.0 | 0.0 | 0.0 | 0.0 | 0.0 | 0.0 |
| 273.1 | A | 0.0 | 0.0 | 0.0 | 0.0 | 0.0 | 0.0 |
| 279.7 | A | 0.0 | 0.0 | 0.0 | 0.0 | 0.0 | 0.0 |
| 285.0 | A | 0.2 | 0.0 | 0.0 | 0.0 | 0.0 | 0.0 |
| 289.1 | A | 0.0 | 0.0 | 0.0 | 0.0 | 0.0 | 0.0 |
| 290.5 | A | 0.0 | 0.0 | 0.0 | 0.0 | 0.0 | 0.0 |
| 301.1 | A | 0.2 | 0.0 | 0.0 | 0.0 | 0.0 | 0.0 |
| 308.0 | A | 0.0 | 0.0 | 0.0 | 0.0 | 0.0 | 0.0 |
| 315.0 | A | 0.1 | 0.0 | 0.0 | 0.0 | 0.0 | 0.0 |
| 328.9 | A | 0.0 | 0.0 | 0.0 | 0.0 | 0.0 | 0.0 |
| 346.8 | A | 0.1 | 0.0 | 0.0 | 0.0 | 0.0 | 0.0 |
| 363.6 | A | 0.0 | 0.0 | 0.0 | 0.0 | 0.0 | 0.0 |
| 365.8 | A | 0.0 | 0.0 | 0.0 | 0.0 | 0.0 | 0.0 |
| 368.5 | A | 0.0 | 0.0 | 0.0 | 0.0 | 0.0 | 0.0 |
| 372.2 | A | 0.0 | 0.0 | 0.0 | 0.0 | 0.0 | 0.0 |
| 372.5 | A | 0.0 | 0.0 | 0.0 | 0.0 | 0.0 | 0.0 |
| 375.0 | A | 0.0 | 0.0 | 0.0 | 0.0 | 0.0 | 0.0 |
| 376.9 | A | 0.0 | 0.0 | 0.0 | 0.0 | 0.0 | 0.0 |
| 377.9 | A | 0.0 | 0.0 | 0.0 | 0.0 | 0.0 | 0.0 |
| 383.0 | A | 0.1 | 0.0 | 0.0 | 0.0 | 0.0 | 0.0 |
| 397.2 | A | 2.5 | 0.0 | 0.0 | 0.0 | 0.0 | 0.0 |
| 424.9 | A | 5.7 | 0.0 | 0.0 | 0.0 | 0.0 | 0.0 |
| 465.9 | A | 0.1 | 0.0 | 0.0 | 0.0 | 0.0 | 0.0 |
| 475.5 | A | 0.0 | 0.0 | 0.0 | 0.0 | 0.0 | 0.0 |
| 487.4 | A | 1.8 | 0.0 | 0.0 | 0.0 | 0.0 | 0.0 |
| 500.2 | A | 0.0 | 0.0 | 0.0 | 0.0 | 0.0 | 0.0 |
| 540.7 | A | 0.1 | 0.0 | 0.0 | 0.0 | 0.0 | 0.0 |
| 546.8 | A | 0.3 | 0.0 | 0.0 | 0.0 | 0.0 | 0.0 |
| 572.6 | A | 0.0 | 0.0 | 0.0 | 0.0 | 0.0 | 0.0 |
| 622.4 | A | 0.0 | 0.0 | 0.0 | 0.0 | 0.0 | 0.0 |
| 627.0 | A | 0.1 | 0.0 | 0.0 | 0.0 | 0.0 | 0.0 |
| 647.9 | A | 0.0 | 0.0 | 0.0 | 0.0 | 0.0 | 0.0 |
| 667.8 | A | 0.0 | 0.0 | 0.0 | 0.0 | 0.0 | 0.0 |
| 678.8 | A | 0.3 | 0.0 | 0.0 | 0.0 | 0.0 | 0.0 |
| 685.2 | A | 0.0 | 0.0 | 0.0 | 0.0 | 0.0 | 0.0 |
| 685.9 | A | 0.0 | 0.0 | 0.0 | 0.0 | 0.0 | 0.0 |
| 691.4 | A | 0.0 | 0.0 | 0.0 | 0.0 | 0.0 | 0.0 |
| 700.6 | A | 0.0 | 0.0 | 0.0 | 0.0 | 0.0 | 0.0 |
| 711.2 | A | 0.0 | 0.0 | 0.0 | 0.0 | 0.0 | 0.0 |
| 721.3 | A | 0.0 | 0.0 | 0.0 | 0.0 | 0.0 | 0.0 |
| 724.1 | A | 0.0 | 0.0 | 0.0 | 0.0 | 0.0 | 0.0 |
| 730.4 | A | 0.0 | 0.0 | 0.0 | 0.0 | 0.0 | 0.0 |
| 781.7 | A | 0.0 | 0.0 | 0.0 | 0.0 | 0.0 | 0.0 |
| 784.0 | A | 0.0 | 0.0 | 0.0 | 0.0 | 0.0 | 0.0 |
| 813.2 | A | 1.8 | 0.0 | 0.0 | 0.0 | 0.0 | 0.0 |
| 817.5 | A | 0.0 | 0.0 | 0.0 | 0.0 | 0.0 | 0.0 |
| 830.2 | A | 0.7 | 0.0 | 0.0 | 0.0 | 0.0 | 0.0 |
| 867.7 | A | 0.6 | 0.0 | 0.0 | 0.0 | 0.0 | 0.0 |
| 915.7 | A | 0.0 | 0.0 | 0.0 | 0.0 | 0.0 | 0.0 |
| 982.1 | A | 0.0 | 0.0 | 0.0 | 0.0 | 0.0 | 0.0 |
| 991.9 | A | 0.0 | 0.0 | 0.0 | 0.0 | 0.0 | 0.0 |
| 998.4 | A | 0.0 | 0.0 | 0.0 | 0.0 | 0.0 | 0.0 |
| 1003.3 | A | 0.0 | 0.0 | 0.0 | 0.0 | 0.0 | 0.0 |
| 1005.6 | A | 0.0 | 0.0 | 0.0 | 0.0 | 0.0 | 0.0 |
| 1013.5 | A | 0.0 | 0.0 | 0.0 | 0.0 | 0.0 | 0.0 |
| 1020.1 | A | 0.0 | 0.0 | 0.0 | 0.0 | 0.0 | 0.0 |
| 1024.3 | A | 0.0 | 0.0 | 0.0 | 0.0 | 0.0 | 0.0 |
| 1026.3 | A | 0.0 | 0.0 | 0.0 | 0.0 | 0.0 | 0.0 |
| 1084.0 | A | 6.1 | 0.0 | 0.0 | 0.0 | 0.0 | 0.0 |
| 1225.0 | A | 0.0 | 0.0 | 0.0 | 0.0 | 0.0 | 0.0 |
| 1277.2 | A | 0.0 | 0.0 | 0.0 | 0.0 | 0.0 | 0.0 |
| 1317.6 | A | 16.5 | 0.0 | 0.0 | 0.0 | 0.0 | 0.0 |
| 1335.6 | A | 61.4 | 0.0 | 0.0 | 0.0 | 0.0 | 0.0 |
| 1373.5 | A | 77.1 | 0.0 | 0.0 | 0.0 | 0.0 | 0.0 |
| 1487.8 | A | 0.0 | 0.0 | 0.0 | 0.0 | 0.0 | 0.0 |
| 1514.2 | A | 0.2 | 0.0 | 0.0 | 0.0 | 0.0 | 0.0 |
| 1605.2 | A | 0.2 | 0.0 | 0.0 | 0.0 | 0.0 | 0.0 |
| 2175.9 | A | 100.0 | 0.0 | 0.0 | 0.0 | 0.1 | 0.0 |
| 2295.6 | A | 0.2 | 0.0 | 0.0 | 0.0 | 0.0 | 0.0 |
| 2405.9 | A | 0.0 | 0.0 | 0.0 | 0.0 | 0.0 | 0.0 |
| 2406.9 | A | 0.0 | 0.0 | 0.0 | 0.0 | 0.0 | 0.0 |
| 2407.7 | A | 0.0 | 0.0 | 0.0 | 0.0 | 0.0 | 0.0 |
| 2408.8 | A | 0.0 | 0.0 | 0.0 | 0.0 | 0.0 | 0.0 |
| 2409.2 | A | 0.0 | 0.0 | 0.0 | 0.0 | 0.0 | 0.0 |
| 2410.9 | A | 0.0 | 0.0 | 0.0 | 0.0 | 0.0 | 0.0 |
| 2411.8 | A | 0.0 | 0.0 | 0.0 | 0.0 | 0.0 | 0.0 |
| 2413.1 | A | 0.0 | 0.0 | 0.0 | 0.0 | 0.0 | 0.0 |
| 2415.7 | A | 0.0 | 0.0 | 0.0 | 0.0 | 0.0 | 0.0 |

The polar modes' values are for transverse waves, and a geometry that makes a longitudinal or an oblique wave would shift them.

The Raman tensors are static ones, which hold for a laser well below the crystal's electronic transitions. On its k-mesh, r²SCAN+rVV10 gives 0.58 eV for both the gap and the smallest direct gap. The r²SCAN run for the field gives a gap of 0.59 eV on its own mesh. The laser's 2.33 eV is above every gap calculated here, so the crystal is likely to absorb the light and scatter it resonantly.

These gaps are only a guide to where absorption starts, since semilocal functionals tend to make gaps too small, a k-mesh can miss the band edges, and excitons are left out. The modes' frequencies and symmetries don't depend on the laser, but the strengths are those of scattering far from resonance, and a spectrum measured with this laser may have different ones.

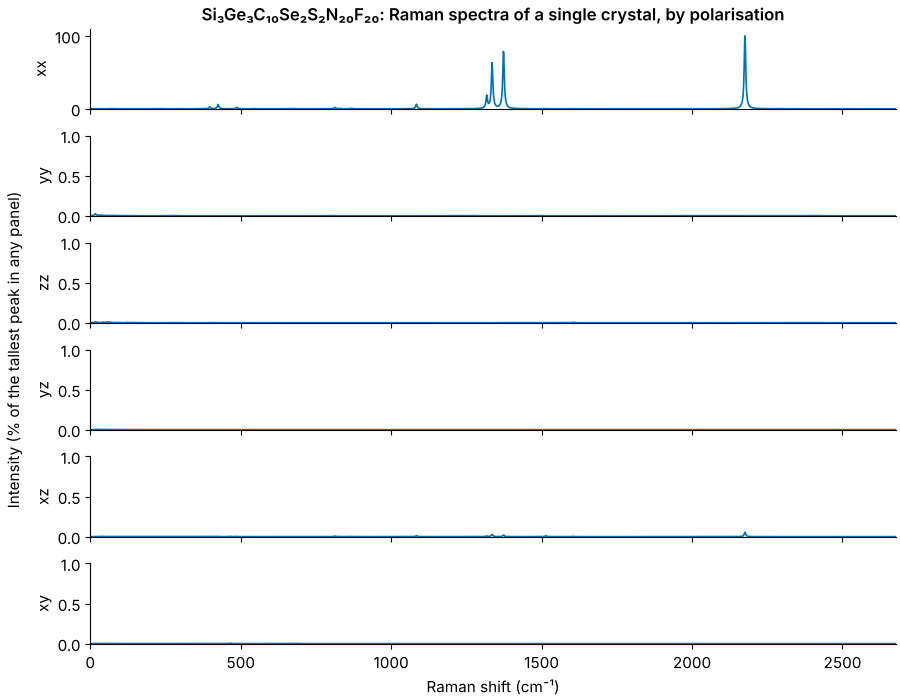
The Raman spectra of a single crystal of polymorph S2 of Si3Ge3C10Se2S2N20F20 at 532 nm and 300 K, with resonance left out. Each panel's two letters are the Cartesian axes along which the incoming and the scattered light are polarised, and each has its own scale. Lines are drawn 6 cm⁻¹ wide.

## Optical properties of Si3Ge3C10Se2S2N20F20 in polymorph S2

It is one ordered structure, in space group P1.

#### Set-up

The cell has 60 atoms, and these vectors in Å, which fix the axes x, y and z and all fractional coordinates: a₁ = (6.4525, -0.0028, -0.0012); a₂ = (-1.7824, 8.5068, -0.0050); a₃ = (-0.3087, -0.1314, 18.5371). The ground state is that of r²SCAN+rVV10 in VASP, at 600 eV on a 3×2×1 mesh, with 358 valence electrons.

```
       N       E                     dE             d eps       ncg     rms          rms(c)
DAV:   1    -0.512794931440E+03   -0.51279E+03   -0.96508E+00  2864   0.208E+01    0.443E+00
DAV:   2    -0.512747731048E+03    0.47200E-01   -0.79133E-01  2944   0.535E+00    0.364E+00
DAV:   3    -0.512737493303E+03    0.10238E-01   -0.17992E-01  3064   0.256E+00    0.153E+00
DAV:   4    -0.512736866391E+03    0.62691E-03   -0.33885E-02  2944   0.150E+00    0.419E-01
DAV:   5    -0.512736553447E+03    0.31294E-03   -0.48611E-03  3056   0.419E-01    0.110E-01
DAV:   6    -0.512736318288E+03    0.23516E-03   -0.12066E-03  3144   0.246E-01    0.770E-02
DAV:   7    -0.512736231551E+03    0.86737E-04   -0.39802E-04  3072   0.110E-01    0.581E-02
DAV:   8    -0.512736140522E+03    0.91029E-04   -0.86321E-05  2432   0.100E-01    0.217E-02
DAV:   9    -0.512736113607E+03    0.26915E-04   -0.13658E-04  2584   0.730E-02    0.166E-02
DAV:  10    -0.512736108609E+03    0.49980E-05   -0.68131E-05  2104   0.483E-02
   1 F= -.51273611E+03 E0= -.51273611E+03  d E =-.145269E-25
```

Its density was then held while many empty bands were found on other meshes. ε₂ is the sum of the squared dipoles of all the vertical transitions at each energy, broadened by Gaussians of 0.1 eV, since tetrahedra need too much memory in so large a cell. This treats electrons and holes as independent, so it has no excitons, no local fields and no transitions that need a phonon. These are the optical run's main settings.

```
ENCUT = 600
NBANDS = 464
ISMEAR = 0
SIGMA = 0.1
METAGGA = R2SCAN
LUSE_VDW = True
BPARAM = 11.95
CPARAM = 0.0093
ICHARG = 11
LOPTICS = True
OMEGAMAX = 120
NEDOS = 12001
CSHIFT = 1e-06
```

#### Convergence

Both meshes are moved off Γ by half a step, along each axis that has more than one point. A point that lies right on a light band's edge gives that edge too much weight. Here the edge isn't at Γ, so the mesh whose least direct gap is nearer the true one may overshoot, and the other fall short.

On the 4×2×1 mesh VASP's real part begins with the static tensor:

```
  frequency dependent      REAL DIELECTRIC FUNCTION (independent particle, no local field effects) density-density
     E(ev)        X           Y           Z
    0.000000    3.127173    2.720625    2.607867
```

On the 5×3×2 mesh VASP's real part begins with the static tensor:

```
  frequency dependent      REAL DIELECTRIC FUNCTION (independent particle, no local field effects) density-density
     E(ev)        X           Y           Z
    0.000000    7.248118    2.727894    2.616107
```

| Mesh | Distinct points | Bands | Complete to (eV) | Least direct gap (eV) | ε₁(0) along x | Along y | Along z | Mean |
| --- | --- | --- | --- | --- | --- | --- | --- | --- |
| 4×2×1 | 4 | 464 | 24.62 | 1.058 | 3.124 | 2.720 | 2.607 | 2.817 |
| 5×3×2 | 15 | 464 | 24.06 | 0.617 | 7.254 | 2.728 | 2.616 | 4.199 |

A run is complete up to its top band's lowest level, measured from the valence top. VASP rounds the number of bands up to suit its processors, so two meshes can have unlike numbers. The finer mesh is the one used from here on. As a check, the static limit was also summed directly from the dipoles at the mesh's points, as ε = 1 + (8π e²/V) Σ w r²/ΔE, where r² is the squared dipole as a mean over x, y and z, with e² = 14.400 eV Å, V = 1017.41 Å³ and w each point's weight with its spins. That gives 4.190, against 4.197 from VASP. Up to 22 eV, where both runs are complete, this sum is 2.724 on the coarser mesh and 4.096 on the finer. The table shows how this sum and the oscillator strengths build up with the transitions' energy.

| Up to (eV) | ε₁(0) so far | Electrons' worth of strength |
| --- | --- | --- |
| 1 | 1.006 | 0.00 |
| 2 | 2.530 | 1.33 |
| 3 | 2.687 | 1.98 |
| 4 | 2.774 | 2.74 |
| 5 | 2.853 | 3.92 |
| 6 | 3.018 | 7.62 |
| 7 | 3.137 | 11.31 |
| 8 | 3.228 | 14.98 |
| 10 | 3.436 | 27.81 |
| 12 | 3.671 | 48.02 |
| 14 | 3.828 | 67.11 |
| 16 | 3.923 | 82.84 |
| 18 | 3.996 | 98.41 |
| 20 | 4.052 | 113.18 |
| 22 | 4.096 | 127.40 |
| 24 | 4.128 | 140.00 |
| 26 | 4.153 | 151.26 |
| 28 | 4.171 | 160.82 |
| 30 | 4.181 | 167.48 |
| all | 4.190 | 175.86 |

A complete set of bands would give about the cell's 358 electrons, so 182 are missing, all in transitions above 24.06 eV. One electron's strength at the energy ΔE adds (4π e² ħ²/mV)/ΔE² = 1.36 eV²/ΔE² to the static permittivity. So the permittivity here is too low, by at most 182 × 1.36/24.06² = 0.43, and by less as far as those transitions lie higher.

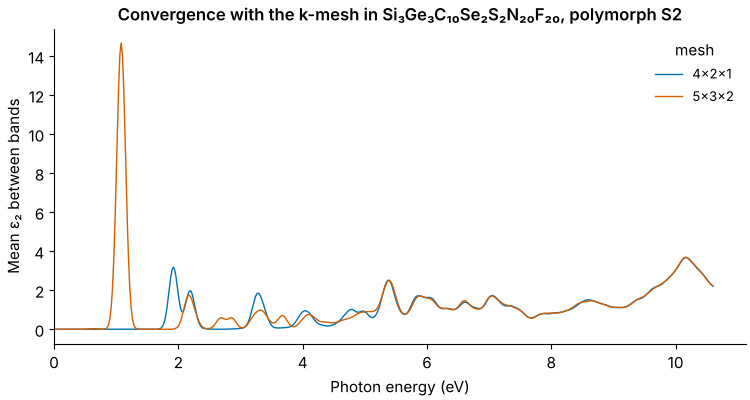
The mean ε₂ of transitions between bands on each k-mesh, as calculated, with no shift and no further smoothing.

#### The gap

The band edges were sought on the finer mesh and in a further run at the held density, at Γ and at the band edges' own points. These are VASP's levels in eV round the gap, where the edges and the least direct gap lie.

```
 k-point     2 :       0.5000    0.3333    0.0000
  band No.  band energies     occupation
    178      -0.8411      2.00000
    179       0.7562      2.00000
    180       1.4109      0.00000
    181       1.8418      0.00000
 k-point     3 :       0.0000    0.0000    0.0000
  band No.  band energies     occupation
    178      -0.7519      2.00000
    179      -0.7177      2.00000
    180       1.3540      0.00000
    181       2.7236      0.00000
 k-point     1 :       0.5000    0.1667    0.2500
  band No.  band energies     occupation
    178      -0.8148      2.00000
    179       0.7561      2.00000
    180       1.3729      0.00000
    181       1.8429      0.00000
```

So r²SCAN+rVV10 has the valence top at (0.5, 0.333, 0) and the conduction bottom at Γ, and its gap is 1.3540 − 0.7562 = 0.598 eV. The least direct gap is 0.617 eV, at (0.5, 0.167, 0.25).

A semilocal functional tends to make gaps too narrow, so the levels were calculated again in the hybrid HSE06. A gap needs fewer k-points than a spectrum does. It was run at 500 eV on a 3×3×1 mesh, with the band edges' own points added at no weight where the mesh lacks them. r²SCAN was run first with the same settings and no rVV10, to give the starting orbitals and a gap to compare with.

```
 k-point     6 :       0.5000    0.3333    0.0000
  band No.  band energies     occupation
    178      -0.8264      2.00000
    179       0.7644      0.00000
    180       1.4264      0.00000
    181       1.8520      0.00000
 k-point     1 :       0.0000    0.0000    0.0000
  band No.  band energies     occupation
    178      -0.7412      2.00000
    179      -0.7082      2.00000
    180       1.3703      0.00000
    181       2.7399      0.00000
```

Filled bands are counted from the number of electrons, so the lower half of each point's levels is filled. VASP prints other occupations for some, since it smears them, and points of no weight don't set its Fermi level.

Its gap is 1.3703 − 0.7644 = 0.606 eV, and its least direct gap among these few points 0.662 eV. The hybrid then took these settings and cycles.

```
ENCUT = 500
NBANDS = 192
GGA = PE
LHFCALC = True
HFSCREEN = 0.20787
PRECFOCK = Fast
```

```
       N       E                     dE             d eps       ncg     rms          rms(c)
DAV:   1    -0.496418590153E+03   -0.49642E+03   -0.39503E+00  3552   0.199E+01    0.336E+00
DAV:   2    -0.496516326297E+03   -0.97736E-01   -0.81946E-01  3376   0.397E+00    0.203E+00
DAV:   3    -0.496521473456E+03   -0.51472E-02   -0.52220E-02  3648   0.958E-01    0.159E+00
DAV:   4    -0.496519714382E+03    0.17591E-02   -0.40520E-03  2144   0.348E-01    0.122E+00
DAV:   5    -0.496518567988E+03    0.11464E-02   -0.20775E-03  1704   0.205E-01    0.928E-01
DAV:   6    -0.496518011731E+03    0.55626E-03   -0.10035E-03  1440   0.168E-01    0.701E-01
DAV:   7    -0.496517741779E+03    0.26995E-03   -0.79741E-04  1440   0.158E-01
   1 F= -.49651774E+03 E0= -.49651774E+03  d E =-.792265E-23
```

These are its levels at every point that was run.

```
 k-point     1 :       0.0000    0.0000    0.0000
  band No.  band energies     occupation
    178      -1.1601      2.00000
    179      -1.0562      2.00000
    180       1.6971      0.00000
    181       3.1839      0.00000
 k-point     2 :       0.3333    0.0000    0.0000
  band No.  band energies     occupation
    178      -1.1129      2.00000
    179      -0.1268      2.00000
    180       1.6974      0.00000
    181       2.6849      0.00000
 k-point     3 :       0.0000    0.3333    0.0000
  band No.  band energies     occupation
    178      -1.1656      2.00000
    179      -1.0995      2.00000
    180       1.7492      0.00000
    181       3.2449      0.00000
 k-point     4 :       0.3333    0.3333    0.0000
  band No.  band energies     occupation
    178      -1.1542      2.00000
    179      -0.1267      2.00000
    180       1.7548      0.00000
    181       2.6817      0.00000
 k-point     5 :      -0.3333    0.3333    0.0000
  band No.  band energies     occupation
    178      -1.1556      2.00000
    179      -0.1276      2.00000
    180       1.7569      0.00000
    181       2.6844      0.00000
 k-point     6 :       0.5000    0.3333    0.0000
  band No.  band energies     occupation
    178      -1.1734      2.00000
    179       0.5693      0.00000
    180       1.7557      0.00000
    181       2.0216      0.00000
```

The valence top lies at (0.5, 0.333, 0) and the conduction bottom at Γ, so the gap is 1.6971 − 0.5693 = 1.128 eV. Among these points the least direct gap is 1.186 eV, at (0.5, 0.333, 0). At the same settings the hybrid thus changes the gap by +0.522 eV. Those settings, with no rVV10, a lower cutoff and fewer points, take the gap from r²SCAN+rVV10's 0.598 to 0.606 eV, which no error bar here covers. Against the gap of the spectrum's own bands, HSE06's lies 1.1278 − 0.5978 = 0.5300 eV higher. Moving all their empty levels up by that puts their least direct gap at 0.617 + 0.530 = 1.15 eV.

For an error bar both were run again on a 2×2×1 mesh. First r²SCAN, then HSE06:

```
 k-point     4 :       0.5000    0.5000    0.0000
  band No.  band energies     occupation
    178      -0.8497      2.00000
    179       0.7815      2.00000
    180       1.4377      0.00000
    181       1.8193      0.00000
 k-point     1 :       0.0000    0.0000    0.0000
  band No.  band energies     occupation
    178      -0.7429      2.00000
    179      -0.6976      2.00000
    180       1.3630      0.00000
    181       2.7263      0.00000
```

```
 k-point     4 :       0.5000    0.5000    0.0000
  band No.  band energies     occupation
    178      -1.1979      2.00000
    179       0.4792      2.00000
    180       1.7691      0.00000
    181       2.0951      0.00000
 k-point     2 :       0.5000    0.0000    0.0000
  band No.  band energies     occupation
    178      -1.1449      2.00000
    179       0.4790      2.00000
    180       1.6890      0.00000
    181       2.0970      0.00000
```

Here the gaps are 1.3630 − 0.7815 = 0.582 eV and 1.6890 − 0.4792 = 1.210 eV, so the hybrid's change is +0.628 eV. HSE06's gaps on the two meshes differ by |1.1278 − 1.2098| = 0.0820 eV.

Heavy atoms' orbitals make up part of the band edges, so r²SCAN was also run with spinors and spin–orbit coupling, self-consistently on a 2×2×1 mesh with the band edges' own points added. Without the coupling it gave edges that are already printed above. These are the edges with it, where each level holds one electron.

```
 k-point     4 :       0.5000    0.5000    0.0000
  band No.  band energies     occupation
    355      -0.8496      1.00000
    356      -0.8495      1.00000
    357       0.7800      1.00000
    358       0.7801      1.00000
    359       1.4361      0.00000
    360       1.4362      0.00000
    361       1.8179      0.00000
    362       1.8180      0.00000
 k-point     1 :       0.0000    0.0000    0.0000
  band No.  band energies     occupation
    355      -0.7429      1.00000
    356      -0.7429      1.00000
    357      -0.6985      1.00000
    358      -0.6984      1.00000
    359       1.3615      0.00000
    360       1.3615      0.00000
    361       2.7261      0.00000
    362       2.7261      0.00000
```

The gap goes from 1.3630 − 0.7815 = 0.582 eV to 1.3615 − 0.7801 = 0.581 eV, a change of 0.000 eV. Added to HSE06's gap, that gives 1.13 eV. The spectrum below leaves the coupling out.

#### Which transitions are allowed

A transition's oscillator strength along an axis is f = ΔE |r|² / (ħ²/2m), with r the dipole between its two states, read from VASP's file WAVEDER. It is added up over degenerate levels, for one spin. ħ²/2m is 3.810 eV Å². Here and below, physical constants are CODATA's. V1 is the highest filled band and C1 the lowest empty one. Here a transition counts as allowed if f reaches 0.05 along some axis, as forbidden if it stays under 0.001, and as weak in between. These are the lowest at the points of the further run, among those from at most the 11 highest filled bands to at most the 7 lowest empty ones, with r²SCAN+rVV10's own energies.

At (0.5, 0.167, 0.25):

| ΔE (eV) | From | To | r² along x, y, z (Å²) | f along x | f along y | f along z | Kind |
| --- | --- | --- | --- | --- | --- | --- | --- |
| 0.617 | V1 (C p 81%) | C1 (C p 59%, F p 11%, Se p 11% and S p 10%) | 0.0756, 0.0004, 0.0058 | 0.0122 | 0.0001 | 0.0009 | weak |
| 1.087 | V1 (C p 81%) | C2 (C p 76% and S p 12%) | 34.7959, 0.0105, 0.0740 | 9.9255 | 0.0030 | 0.0211 | allowed |
| 2.071 | V1 (C p 81%) | C3 (Se p 38%, Ge s 29% and F p 13%) | 0.0015, 0.0001, 0.0001 | 0.0008 | 0.0000 | 0.0000 | forbidden |
| 2.188 | V2 (Se p 52% and C p 27%) | C1 (C p 59%, F p 11%, Se p 11% and S p 10%) | 0.1431, 0.9340, 0.0338 | 0.0821 | 0.5363 | 0.0194 | allowed |
| 2.391 | V3 (C p 38%, N p 35% and S p 16%) | C1 (C p 59%, F p 11%, Se p 11% and S p 10%) | 0.0018, 0.0088, 0.0069 | 0.0012 | 0.0055 | 0.0043 | weak |
| 2.506 | V1 (C p 81%) | C4 (N p 64% and C p 20%) | 0.0020, 0.0006, 0.0122 | 0.0013 | 0.0004 | 0.0080 | weak |
| 2.586 | V1 (C p 81%) | C5 (N p 79%) | 0.0022, 0.0001, 0.0018 | 0.0015 | 0.0001 | 0.0012 | weak |
| 2.658 | V2 (Se p 52% and C p 27%) | C2 (C p 76% and S p 12%) | 0.0079, 0.0007, 0.0233 | 0.0055 | 0.0005 | 0.0162 | weak |
| 2.730 | V1 (C p 81%) | C6 (N p 79%) | 0.0012, 0.0005, 0.0002 | 0.0009 | 0.0004 | 0.0002 | forbidden |
| 2.861 | V3 (C p 38%, N p 35% and S p 16%) | C2 (C p 76% and S p 12%) | 0.4709, 0.1772, 0.6762 | 0.3537 | 0.1331 | 0.5079 | allowed |
| 2.885 | V1 (C p 81%) | C7 (N p 59%) | 0.0010, 0.0005, 0.0037 | 0.0007 | 0.0004 | 0.0028 | weak |
| 3.010 | V4 (C p 45% and N p 42%) | C1 (C p 59%, F p 11%, Se p 11% and S p 10%) | 0.0007, 0.0023, 0.0012 | 0.0006 | 0.0018 | 0.0009 | weak |

At (0.5, 0.333, 0):

| ΔE (eV) | From | To | r² along x, y, z (Å²) | f along x | f along y | f along z | Kind |
| --- | --- | --- | --- | --- | --- | --- | --- |
| 0.655 | V1 (C p 82%) | C1 (C p 59%, F p 11%, S p 11% and Se p 11%) | 0.0835, 0.0001, 0.0079 | 0.0144 | 0.0000 | 0.0014 | weak |
| 1.086 | V1 (C p 82%) | C2 (C p 76% and S p 12%) | 34.8474, 0.0085, 0.0726 | 9.9293 | 0.0024 | 0.0207 | allowed |
| 2.006 | V1 (C p 82%) | C3 (Se p 36%, Ge s 28%, F p 13% and N p 12%) | 0.0043, 0.0001, 0.0002 | 0.0023 | 0.0000 | 0.0001 | weak |
| 2.252 | V2 (Se p 53% and C p 27%) | C1 (C p 59%, F p 11%, S p 11% and Se p 11%) | 0.1689, 0.7054, 0.0328 | 0.0998 | 0.4169 | 0.0194 | allowed |
| 2.433 | V3 (C p 38%, N p 35% and S p 16%) | C1 (C p 59%, F p 11%, S p 11% and Se p 11%) | 0.0029, 0.0086, 0.0098 | 0.0019 | 0.0055 | 0.0063 | weak |
| 2.502 | V1 (C p 82%) | C4 (N p 64% and C p 20%) | 0.0027, 0.0007, 0.0136 | 0.0018 | 0.0004 | 0.0089 | weak |
| 2.619 | V1 (C p 82%) | C5 (N p 79%) | 0.0022, 0.0001, 0.0011 | 0.0015 | 0.0001 | 0.0008 | weak |
| 2.683 | V2 (Se p 53% and C p 27%) | C2 (C p 76% and S p 12%) | 0.0088, 0.0010, 0.0261 | 0.0062 | 0.0007 | 0.0184 | weak |
| 2.784 | V1 (C p 82%) | C6 (N p 77%) | 0.0001, 0.0006, 0.0003 | 0.0001 | 0.0004 | 0.0002 | forbidden |
| 2.864 | V3 (C p 38%, N p 35% and S p 16%) | C2 (C p 76% and S p 12%) | 0.4665, 0.1752, 0.6724 | 0.3506 | 0.1317 | 0.5054 | allowed |
| 2.871 | V1 (C p 82%) | C7 (N p 51% and C p 14%) | 0.0009, 0.0005, 0.0034 | 0.0007 | 0.0003 | 0.0025 | weak |
| 3.048 | V4 (C p 45% and N p 42%) | C1 (C p 59%, F p 11%, S p 11% and Se p 11%) | 0.0008, 0.0023, 0.0022 | 0.0007 | 0.0018 | 0.0017 | weak |

At Γ:

| ΔE (eV) | From | To | r² along x, y, z (Å²) | f along x | f along y | f along z | Kind |
| --- | --- | --- | --- | --- | --- | --- | --- |
| 2.072 | V1 (C p 31%, N p 29% and Se p 21%) | C1 (C p 60%, F p 11%, S p 11% and Se p 11%) | 0.0230, 0.4425, 0.0034 | 0.0125 | 0.2406 | 0.0019 | allowed |
| 2.106 | V2 (Se p 32%, C p 29% and N p 20%) | C1 (C p 60%, F p 11%, S p 11% and Se p 11%) | 0.0393, 0.7170, 0.0324 | 0.0217 | 0.3963 | 0.0179 | allowed |
| 3.087 | V3 (N p 53% and C p 31%) | C1 (C p 60%, F p 11%, S p 11% and Se p 11%) | 0.0000, 0.0009, 0.0023 | 0.0000 | 0.0007 | 0.0019 | weak |
| 3.182 | V4 (S p 34%, F p 22%, C p 17% and Se p 13%) | C1 (C p 60%, F p 11%, S p 11% and Se p 11%) | 0.0002, 0.0405, 0.0257 | 0.0002 | 0.0338 | 0.0215 | weak |
| 3.201 | V5 (C p 47% and S p 29%) | C1 (C p 60%, F p 11%, S p 11% and Se p 11%) | 0.0004, 0.0000, 0.0000 | 0.0003 | 0.0000 | 0.0000 | forbidden |
| 3.358 | V6 (Se p 56% and C p 17%) | C1 (C p 60%, F p 11%, S p 11% and Se p 11%) | 0.0279, 0.3509, 0.1870 | 0.0246 | 0.3093 | 0.1648 | allowed |
| 3.398 | V7 (C p 59% and N p 20%) | C1 (C p 60%, F p 11%, S p 11% and Se p 11%) | 0.0035, 0.0426, 0.0198 | 0.0031 | 0.0380 | 0.0176 | weak |
| 3.441 | V1 (C p 31%, N p 29% and Se p 21%) | C2 (Se p 35%, Ge s 28%, N p 13% and F p 13%) | 0.0116, 0.0000, 0.0054 | 0.0105 | 0.0000 | 0.0049 | weak |
| 3.475 | V2 (Se p 32%, C p 29% and N p 20%) | C2 (Se p 35%, Ge s 28%, N p 13% and F p 13%) | 0.0139, 0.0010, 0.0032 | 0.0127 | 0.0009 | 0.0029 | weak |
| 3.645 | V8 (C p 82%) | C1 (C p 60%, F p 11%, S p 11% and Se p 11%) | 0.0000, 0.0001, 0.0000 | 0.0000 | 0.0001 | 0.0000 | forbidden |
| 3.936 | V9 (Se p 53% and F p 25%) | C1 (C p 60%, F p 11%, S p 11% and Se p 11%) | 0.0274, 0.0000, 0.0279 | 0.0283 | 0.0000 | 0.0288 | weak |
| 4.017 | V10 (Se p 29%, F p 25%, C p 22% and S p 20%) | C1 (C p 60%, F p 11%, S p 11% and Se p 11%) | 0.1541, 0.0246, 0.0629 | 0.1625 | 0.0259 | 0.0663 | allowed |

The lowest transition, at (0.5, 0.167, 0.25), goes from C p 81% to C p 59%, F p 11%, Se p 11% and S p 10%. It is weak, with f = 0.012 along x. The lowest allowed one at the points listed lies 0.469 eV higher, at (0.5, 0.333, 0).

#### The spectrum

These are rows of VASP's imaginary part, every 0.1 eV and then every 0.5, on the 5×3×2 mesh, from just under the gap, before any shift.

```
  frequency dependent IMAGINARY DIELECTRIC FUNCTION (independent particle, no local field effects) density-density
     E(ev)      X         Y         Z
    0.400000    0.000597    0.000003    0.000042
    0.500000    0.017776    0.000075    0.001231
    0.600000    0.080392    0.000305    0.005400
    0.700000    0.062266    0.000191    0.003955
    0.800000    0.021278    0.000024    0.000559
    0.900000    1.379825    0.000375    0.002924
    1.000000   20.908353    0.005698    0.044134
    1.100000   43.040085    0.011761    0.090868
    1.200000   12.034143    0.003300    0.025424
    1.300000    0.457185    0.000246    0.001470
    1.400000    0.003354    0.000709    0.003060
    1.500000    0.001034    0.000657    0.002984
    1.600000    0.000195    0.000108    0.000523
    1.700000    0.000008    0.000004    0.000018
    1.800000    0.000119    0.000143    0.000008
    1.900000    0.002721    0.015724    0.000391
    2.000000    0.045286    0.456499    0.014666
    2.100000    0.329225    3.048523    0.110787
    2.200000    0.581206    4.231276    0.171606
    2.300000    0.315636    1.624974    0.082709
    2.400000    0.051241    0.216338    0.031836
    2.500000    0.053168    0.027048    0.048910
    2.600000    0.612206    0.036392    0.267637
    2.700000    1.149020    0.075920    0.524057
    2.800000    0.681611    0.168461    0.695043
    2.900000    0.529034    0.201615    0.755260
    3.000000    0.094212    0.061114    0.146329
    3.100000    0.044554    0.377456    0.175402
    3.200000    0.150045    1.309452    0.619844
    3.300000    0.218095    1.734167    0.930123
    3.400000    0.163790    1.281693    0.870367
    3.500000    0.121385    0.377611    0.573752
    3.600000    0.427167    0.213954    0.846161
    3.700000    0.658395    0.281276    1.048998
    3.800000    0.181579    0.088500    0.348496
    3.900000    0.201106    0.048823    0.314895
    4.000000    0.731317    0.160715    0.719162
    4.100000    1.024261    0.277286    0.946504
    4.200000    0.585134    0.230768    0.889585
    4.300000    0.275475    0.195004    0.696439
    4.400000    0.256228    0.186092    0.631651
    4.500000    0.229990    0.290024    0.476490
    4.600000    0.228180    0.595586    0.428101
    4.700000    0.260212    0.636426    0.647775
    4.800000    0.427634    0.426211    1.064499
    4.900000    0.791476    0.388274    1.240703
    5.000000    0.902333    0.528302    1.266495
    5.100000    0.986746    0.483792    1.294805
    5.200000    1.533151    0.564711    1.177471
    5.300000    3.169917    1.224274    1.510887
    5.400000    4.107849    1.584018    1.740083
    5.500000    2.755714    0.996561    1.113002
    5.600000    1.554971    0.468834    0.571458
    5.700000    1.343462    0.607042    0.698774
    5.800000    1.510029    1.659794    1.193430
    5.900000    1.739912    1.979665    1.373757
    6.000000    2.186490    1.354888    1.284271
    6.100000    2.336485    0.793034    1.248201
    6.200000    1.849487    0.514426    1.034150
    6.300000    1.690267    0.434769    1.093788
    6.400000    1.389930    0.433523    1.203154
    6.500000    1.275393    0.807402    1.336598
    6.600000    1.638718    1.119703    1.625474
    6.700000    1.321750    0.727153    1.581471
    6.800000    1.008963    0.521932    1.589577
    6.900000    1.247516    0.604028    1.640591
    7.000000    1.936955    0.947447    2.063874
    7.100000    1.727627    1.438990    1.731156
    7.200000    1.202878    1.355515    1.517914
    7.300000    1.058875    0.981414    1.647896
    7.400000    0.957920    0.905596    1.516543
    7.500000    0.810467    0.933518    1.155256
    7.600000    0.545092    0.680254    0.802951
    7.700000    0.555424    0.520082    0.635096
    7.800000    0.835392    0.580694    0.783863
    7.900000    0.958975    0.595933    0.897126
    8.000000    0.954034    0.649734    0.885227
    8.100000    0.946518    0.705070    0.856609
    8.200000    0.935413    0.880192    0.921442
    8.300000    0.897806    1.195893    0.987398
    8.400000    0.923302    1.609537    1.208486
    8.500000    0.988113    1.965173    1.236088
    8.600000    1.131095    1.964555    1.231583
    8.700000    1.171522    1.904312    1.218431
    8.800000    1.040185    1.901637    1.024060
    8.900000    0.988009    1.775802    0.898191
    9.000000    0.973752    1.504887    0.876454
    9.100000    1.045027    1.370159    0.930081
    9.200000    1.146939    1.233240    1.064130
    9.300000    1.350522    1.345532    1.291141
    9.400000    1.631309    1.596330    1.442290
    9.500000    1.842215    1.687314    1.608658
    9.600000    2.101813    1.902841    1.886639
    9.700000    2.301372    2.166282    2.086436
    9.800000    2.421677    2.548850    2.135537
    9.900000    2.758807    3.019952    2.164473
   10.000000    3.316976    3.515228    2.266738
   10.100000    4.044073    4.033468    2.591224
   10.200000    4.059392    4.182757    2.691425
   10.300000    3.486268    3.941281    2.508647
   10.400000    2.896583    3.567911    2.431671
   10.500000    2.417229    2.916699    2.305145
   10.600000    2.200740    2.401042    2.065730
   11.000000    1.523195    1.437885    1.465231
   11.500000    1.124661    1.349125    1.399023
   12.000000    1.528241    1.576160    1.905744
   12.500000    1.855604    1.735262    2.653253
   13.000000    1.447112    1.672512    1.499414
   13.500000    0.959481    1.210678    1.092994
   14.000000    0.991376    1.249002    1.234681
   14.500000    1.105424    1.128807    1.076184
   15.000000    1.285592    1.140234    1.074767
   15.500000    1.108352    1.001204    0.984685
   16.000000    1.050720    1.041001    0.980717
   16.500000    1.036231    1.093959    1.046574
   17.000000    0.980483    0.943083    1.009516
   17.500000    0.927172    1.002596    0.956935
   18.000000    0.823896    0.884280    0.837451
   18.500000    0.814259    0.840692    0.899513
   19.000000    0.828855    0.807582    0.877236
   19.500000    0.824907    0.765778    0.808851
   20.000000    0.813930    0.781418    0.799132
   20.500000    0.781496    0.754902    0.762821
   21.000000    0.761887    0.698242    0.677389
   21.500000    0.711014    0.688102    0.638403
   22.000000    0.659478    0.638707    0.627533
   22.500000    0.620767    0.605348    0.604668
   23.000000    0.574756    0.565875    0.564656
   23.500000    0.561488    0.573908    0.550685
   24.000000    0.540508    0.531724    0.532926
```

Every transition under 30 eV was moved up by the 0.530 eV that brings the gap to HSE06's, with its dipole kept, and ε₁ was found again. That takes the mean static permittivity from 4.20 to 3.58, with principal values from 2.47 to 5.67.

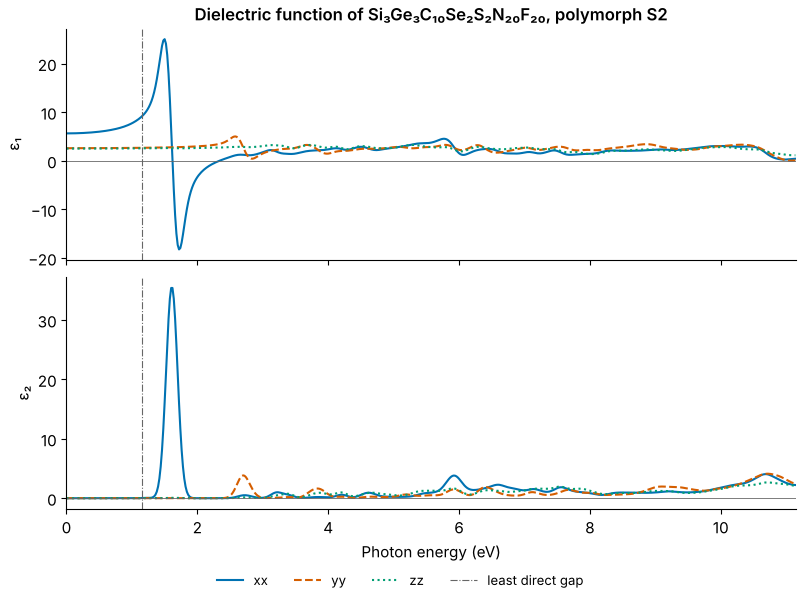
The real (top) and imaginary (bottom) diagonal parts of the dielectric tensor from independent transitions in r²SCAN+rVV10, moved up by 0.53 eV to HSE06's gap, smoothed by 0.05 eV.

The table gives the tensor that results, in the axes above, each value as a mean over 0.02 eV. The complex index is n + ik = √ε, the absorption coefficient is α = 4πk/λ, and the reflectance face on is |(√ε − 1)/(√ε + 1)|². In the table n, k and α are those of the mean of the tensor's diagonal, and R is the mean over its three principal polarisations.

| Energy (eV) | ε₁ xx | ε₁ yy | ε₁ zz | ε₁ xy | ε₁ xz | ε₁ yz | ε₂ xx | ε₂ yy | ε₂ zz | ε₂ xy | ε₂ xz | ε₂ yz | n | k | α (1/µm) | R (%) |
| --- | --- | --- | --- | --- | --- | --- | --- | --- | --- | --- | --- | --- | --- | --- | --- | --- |
| 0.0 | 5.63 | 2.59 | 2.51 | 0.18 | -0.30 | 0.02 | 0.00 | 0.00 | 0.00 | 0.00 | 0.00 | 0.00 | 1.891 | 0.000 | 0.00 | 9.0 |
| 0.2 | 5.68 | 2.59 | 2.51 | 0.18 | -0.30 | 0.02 | 0.00 | 0.00 | 0.00 | 0.00 | 0.00 | 0.00 | 1.896 | 0.000 | 0.00 | 9.1 |
| 0.3 | 5.75 | 2.59 | 2.51 | 0.19 | -0.30 | 0.02 | 0.00 | 0.00 | 0.00 | 0.00 | 0.00 | 0.00 | 1.902 | 0.000 | 0.00 | 9.2 |
| 0.4 | 5.84 | 2.60 | 2.51 | 0.19 | -0.31 | 0.02 | 0.00 | 0.00 | 0.00 | 0.00 | 0.00 | 0.00 | 1.911 | 0.000 | 0.00 | 9.3 |
| 0.5 | 5.98 | 2.60 | 2.52 | 0.19 | -0.31 | 0.02 | 0.00 | 0.00 | 0.00 | 0.00 | 0.00 | 0.00 | 1.923 | 0.000 | 0.00 | 9.4 |
| 0.6 | 6.15 | 2.61 | 2.52 | 0.20 | -0.32 | 0.02 | 0.00 | 0.00 | 0.00 | 0.00 | 0.00 | 0.00 | 1.939 | 0.000 | 0.00 | 9.6 |
| 0.7 | 6.38 | 2.62 | 2.52 | 0.20 | -0.33 | 0.02 | 0.00 | 0.00 | 0.00 | 0.00 | 0.00 | 0.00 | 1.960 | 0.000 | 0.00 | 9.8 |
| 0.8 | 6.69 | 2.62 | 2.53 | 0.21 | -0.35 | 0.02 | 0.00 | 0.00 | 0.00 | 0.00 | 0.00 | 0.00 | 1.987 | 0.000 | 0.00 | 10.1 |
| 0.9 | 7.11 | 2.63 | 2.54 | 0.22 | -0.37 | 0.02 | 0.00 | 0.00 | 0.00 | 0.00 | 0.00 | 0.00 | 2.023 | 0.000 | 0.00 | 10.5 |
| 1.0 | 7.69 | 2.65 | 2.54 | 0.23 | -0.40 | 0.02 | 0.00 | 0.00 | 0.00 | 0.00 | 0.00 | 0.00 | 2.072 | 0.000 | 0.00 | 11.0 |
| 1.1 | 8.51 | 2.66 | 2.55 | 0.25 | -0.44 | 0.02 | 0.00 | 0.00 | 0.00 | 0.00 | 0.00 | 0.00 | 2.139 | 0.000 | 0.00 | 11.6 |
| 1.2 | 9.70 | 2.68 | 2.56 | 0.27 | -0.48 | 0.02 | 0.08 | 0.00 | 0.01 | 0.00 | -0.02 | 0.00 | 2.231 | 0.006 | 0.08 | 12.5 |
| 1.3 | 11.93 | 2.70 | 2.57 | 0.31 | -0.58 | 0.02 | 0.02 | 0.00 | 0.00 | 0.00 | -0.01 | 0.00 | 2.394 | 0.002 | 0.02 | 13.8 |
| 1.4 | 17.46 | 2.72 | 2.59 | 0.40 | -0.83 | 0.02 | 0.58 | 0.00 | 0.00 | 0.01 | -0.03 | 0.00 | 2.755 | 0.035 | 0.50 | 16.3 |
| 1.5 | 29.18 | 2.75 | 2.63 | 0.60 | -1.37 | 0.02 | 13.28 | 0.00 | 0.03 | 0.22 | -0.61 | -0.01 | 3.454 | 0.642 | 9.76 | 20.4 |
| 1.6 | 8.15 | 2.77 | 2.60 | 0.26 | -0.41 | 0.04 | 43.05 | 0.01 | 0.09 | 0.71 | -1.98 | -0.03 | 3.129 | 2.299 | 37.28 | 24.8 |
| 1.7 | -22.93 | 2.80 | 2.54 | -0.24 | 1.02 | 0.06 | 19.65 | 0.01 | 0.04 | 0.32 | -0.90 | -0.01 | 1.213 | 2.708 | 46.66 | 30.0 |
| 1.8 | -12.71 | 2.84 | 2.58 | -0.06 | 0.55 | 0.06 | 1.26 | 0.00 | 0.00 | 0.02 | -0.06 | 0.00 | 0.135 | 1.565 | 28.55 | 35.7 |
| 1.9 | -5.84 | 2.90 | 2.61 | 0.07 | 0.24 | 0.06 | 0.01 | 0.00 | 0.00 | 0.00 | 0.00 | 0.00 | 0.006 | 0.333 | 6.42 | 37.4 |
| 2.0 | -3.21 | 2.96 | 2.63 | 0.13 | 0.12 | 0.07 | 0.00 | 0.00 | 0.00 | 0.00 | 0.00 | 0.00 | 0.892 | 0.001 | 0.02 | 37.5 |
| 2.1 | -1.78 | 3.05 | 2.66 | 0.18 | 0.06 | 0.09 | 0.00 | 0.00 | 0.00 | 0.00 | 0.00 | 0.00 | 1.144 | 0.000 | 0.01 | 37.7 |
| 2.2 | -0.85 | 3.17 | 2.68 | 0.23 | 0.02 | 0.11 | 0.00 | 0.00 | 0.00 | 0.00 | 0.00 | 0.00 | 1.291 | 0.000 | 0.00 | 37.9 |
| 2.3 | -0.19 | 3.35 | 2.71 | 0.29 | 0.00 | 0.14 | 0.00 | 0.00 | 0.00 | 0.00 | 0.00 | 0.00 | 1.399 | 0.000 | 0.00 | 38.2 |
| 2.4 | 0.33 | 3.67 | 2.75 | 0.40 | 0.00 | 0.19 | 0.00 | 0.00 | 0.00 | 0.00 | 0.00 | 0.00 | 1.500 | 0.001 | 0.02 | 8.6 |
| 2.5 | 0.79 | 4.46 | 2.81 | 0.66 | 0.03 | 0.33 | 0.02 | 0.20 | 0.01 | 0.06 | 0.01 | 0.03 | 1.639 | 0.023 | 0.57 | 6.8 |
| 2.6 | 1.23 | 5.43 | 2.89 | 1.02 | 0.08 | 0.54 | 0.22 | 2.09 | 0.07 | 0.66 | 0.12 | 0.38 | 1.798 | 0.221 | 5.83 | 8.5 |
| 2.7 | 1.25 | 2.76 | 2.84 | 0.21 | -0.08 | 0.05 | 0.56 | 4.46 | 0.17 | 1.54 | 0.30 | 0.87 | 1.605 | 0.540 | 14.78 | 10.5 |
| 2.8 | 1.09 | 0.17 | 2.79 | -0.80 | -0.31 | -0.50 | 0.42 | 2.38 | 0.11 | 0.97 | 0.21 | 0.51 | 1.226 | 0.395 | 11.20 | 11.6 |
| 2.9 | 1.31 | 0.71 | 2.87 | -0.73 | -0.34 | -0.45 | 0.10 | 0.44 | 0.04 | 0.20 | 0.05 | 0.11 | 1.278 | 0.075 | 2.20 | 8.1 |
| 3.0 | 1.75 | 1.56 | 3.01 | -0.40 | -0.34 | -0.32 | 0.03 | 0.04 | 0.04 | 0.02 | 0.01 | 0.02 | 1.452 | 0.012 | 0.38 | 3.7 |
| 3.1 | 2.29 | 1.99 | 3.23 | -0.23 | -0.44 | -0.30 | 0.35 | 0.03 | 0.16 | 0.07 | -0.17 | -0.05 | 1.583 | 0.057 | 1.80 | 5.1 |
| 3.2 | 1.98 | 2.24 | 3.19 | -0.33 | -0.05 | -0.23 | 1.15 | 0.07 | 0.50 | 0.21 | -0.56 | -0.18 | 1.582 | 0.181 | 5.86 | 6.1 |
| 3.3 | 1.44 | 2.43 | 3.13 | -0.55 | 0.53 | -0.16 | 0.79 | 0.13 | 0.60 | -0.06 | 0.05 | -0.27 | 1.537 | 0.165 | 5.51 | 5.6 |
| 3.4 | 1.41 | 2.47 | 2.72 | -0.23 | -0.12 | 0.18 | 0.62 | 0.23 | 0.86 | -0.35 | 0.68 | -0.43 | 1.496 | 0.190 | 6.55 | 5.2 |
| 3.5 | 1.43 | 2.62 | 2.51 | -0.05 | -0.58 | 0.46 | 0.18 | 0.08 | 0.27 | -0.11 | 0.21 | -0.12 | 1.480 | 0.060 | 2.13 | 4.2 |
| 3.6 | 1.81 | 3.12 | 3.01 | -0.22 | -0.49 | 0.57 | 0.03 | 0.20 | 0.10 | -0.07 | -0.03 | 0.12 | 1.627 | 0.034 | 1.26 | 5.7 |
| 3.7 | 2.05 | 3.35 | 3.30 | -0.27 | -0.44 | 0.60 | 0.11 | 1.01 | 0.47 | -0.29 | -0.18 | 0.65 | 1.710 | 0.155 | 5.80 | 7.2 |
| 3.8 | 2.14 | 2.69 | 3.17 | -0.08 | -0.28 | 0.08 | 0.21 | 1.67 | 0.86 | -0.49 | -0.31 | 1.11 | 1.656 | 0.276 | 10.61 | 8.1 |
| 3.9 | 2.17 | 1.68 | 2.77 | 0.25 | -0.02 | -0.75 | 0.19 | 1.55 | 0.96 | -0.44 | -0.29 | 1.02 | 1.515 | 0.297 | 11.75 | 8.4 |
| 4.0 | 2.33 | 1.38 | 2.67 | 0.32 | 0.12 | -1.09 | 0.12 | 0.60 | 0.63 | -0.14 | -0.09 | 0.25 | 1.466 | 0.152 | 6.18 | 6.1 |
| 4.1 | 2.63 | 1.86 | 2.98 | 0.13 | 0.21 | -0.85 | 0.28 | 0.19 | 0.68 | -0.09 | 0.19 | -0.24 | 1.583 | 0.121 | 5.03 | 5.4 |
| 4.2 | 2.45 | 2.04 | 2.66 | 0.21 | -0.18 | -0.44 | 0.69 | 0.29 | 1.12 | -0.28 | 0.66 | -0.52 | 1.560 | 0.225 | 9.56 | 6.2 |
| 4.3 | 2.18 | 2.04 | 2.25 | 0.40 | -0.73 | -0.07 | 0.32 | 0.15 | 0.55 | -0.13 | 0.31 | -0.25 | 1.473 | 0.115 | 5.02 | 4.6 |
| 4.4 | 2.63 | 2.26 | 2.77 | 0.36 | -0.71 | -0.19 | 0.13 | 0.04 | 0.25 | -0.01 | -0.04 | -0.05 | 1.598 | 0.044 | 1.95 | 5.3 |
| 4.5 | 2.96 | 2.46 | 3.07 | 0.40 | -0.59 | -0.32 | 0.54 | 0.11 | 0.60 | 0.09 | -0.34 | -0.12 | 1.688 | 0.123 | 5.63 | 6.7 |
| 4.6 | 2.62 | 2.50 | 2.93 | 0.22 | -0.20 | -0.27 | 1.02 | 0.26 | 0.90 | 0.28 | -0.41 | -0.29 | 1.654 | 0.220 | 10.25 | 6.9 |
| 4.7 | 2.15 | 2.46 | 2.65 | 0.00 | -0.05 | -0.10 | 0.75 | 0.25 | 0.95 | 0.12 | -0.12 | -0.31 | 1.569 | 0.208 | 9.90 | 5.7 |
| 4.8 | 2.27 | 2.52 | 2.55 | 0.09 | -0.18 | -0.03 | 0.33 | 0.20 | 0.73 | -0.02 | 0.02 | -0.22 | 1.569 | 0.134 | 6.54 | 5.3 |
| 4.9 | 2.52 | 2.63 | 2.60 | 0.12 | -0.26 | 0.01 | 0.26 | 0.19 | 0.66 | 0.00 | 0.02 | -0.20 | 1.611 | 0.114 | 5.66 | 5.7 |
| 5.0 | 2.68 | 2.81 | 2.64 | 0.11 | -0.31 | 0.10 | 0.24 | 0.23 | 0.52 | -0.06 | -0.01 | -0.08 | 1.650 | 0.100 | 5.04 | 6.2 |
| 5.1 | 2.88 | 2.91 | 2.87 | 0.17 | -0.28 | 0.01 | 0.22 | 0.51 | 0.42 | -0.13 | -0.06 | 0.14 | 1.703 | 0.113 | 5.85 | 7.0 |
| 5.2 | 3.10 | 2.66 | 3.17 | 0.28 | -0.17 | -0.32 | 0.25 | 0.68 | 0.55 | -0.14 | 0.01 | 0.15 | 1.731 | 0.142 | 7.49 | 7.5 |
| 5.3 | 3.40 | 2.53 | 3.31 | 0.36 | -0.20 | -0.46 | 0.34 | 0.49 | 0.93 | -0.12 | 0.24 | -0.17 | 1.762 | 0.166 | 8.92 | 8.0 |
| 5.4 | 3.62 | 2.72 | 3.09 | 0.48 | -0.47 | -0.31 | 0.70 | 0.37 | 1.24 | -0.09 | 0.39 | -0.41 | 1.786 | 0.215 | 11.76 | 8.9 |
| 5.5 | 3.59 | 2.82 | 2.89 | 0.55 | -0.74 | -0.08 | 0.88 | 0.50 | 1.26 | 0.04 | 0.30 | -0.45 | 1.778 | 0.248 | 13.80 | 9.0 |
| 5.6 | 3.78 | 2.83 | 2.77 | 0.58 | -1.01 | 0.06 | 0.95 | 0.49 | 1.28 | 0.06 | 0.21 | -0.36 | 1.787 | 0.253 | 14.38 | 9.2 |
| 5.7 | 4.33 | 3.07 | 2.74 | 0.79 | -1.33 | 0.06 | 1.25 | 0.49 | 1.19 | 0.10 | -0.16 | -0.21 | 1.857 | 0.263 | 15.21 | 9.8 |
| 5.8 | 4.69 | 3.38 | 2.87 | 1.18 | -1.36 | -0.15 | 2.57 | 0.95 | 1.37 | 0.58 | -0.83 | -0.24 | 1.954 | 0.417 | 24.49 | 11.4 |
| 5.9 | 3.33 | 2.86 | 2.50 | 0.64 | -0.71 | -0.01 | 4.04 | 1.60 | 1.75 | 1.51 | -1.48 | -0.60 | 1.830 | 0.673 | 40.23 | 12.5 |
| 6.0 | 1.29 | 2.15 | 1.86 | -0.41 | 0.27 | 0.42 | 3.39 | 1.25 | 1.38 | 1.31 | -1.17 | -0.49 | 1.489 | 0.673 | 40.93 | 11.8 |
| 6.1 | 1.19 | 2.25 | 2.06 | -0.59 | 0.35 | 0.46 | 1.79 | 0.59 | 0.66 | 0.58 | -0.38 | -0.16 | 1.401 | 0.362 | 22.40 | 8.1 |
| 6.2 | 1.87 | 2.95 | 2.66 | -0.29 | 0.02 | 0.34 | 1.33 | 0.46 | 0.59 | 0.27 | -0.05 | -0.04 | 1.598 | 0.249 | 15.65 | 6.9 |
| 6.3 | 2.30 | 3.37 | 2.94 | -0.12 | -0.26 | 0.34 | 1.46 | 1.33 | 1.05 | 0.46 | -0.01 | -0.02 | 1.734 | 0.368 | 23.51 | 9.0 |
| 6.4 | 2.44 | 2.49 | 2.69 | -0.42 | -0.51 | 0.30 | 1.68 | 2.03 | 1.38 | 0.49 | -0.02 | 0.13 | 1.673 | 0.507 | 32.92 | 10.1 |
| 6.5 | 2.45 | 1.72 | 2.46 | -0.44 | -0.81 | 0.14 | 2.04 | 1.54 | 1.31 | 0.16 | -0.28 | 0.18 | 1.575 | 0.519 | 34.16 | 9.1 |
| 6.6 | 1.95 | 1.64 | 2.40 | -0.27 | -0.68 | 0.01 | 2.37 | 0.94 | 1.27 | 0.06 | -0.75 | 0.12 | 1.501 | 0.509 | 34.03 | 7.7 |
| 6.7 | 1.49 | 1.88 | 2.34 | -0.17 | -0.33 | -0.02 | 1.97 | 0.57 | 1.09 | 0.10 | -0.78 | -0.02 | 1.442 | 0.419 | 28.43 | 6.4 |
| 6.8 | 1.52 | 2.16 | 2.57 | -0.18 | -0.19 | 0.07 | 1.73 | 0.45 | 1.05 | 0.13 | -0.67 | -0.10 | 1.488 | 0.362 | 24.95 | 6.4 |
| 6.9 | 1.45 | 2.43 | 2.62 | -0.20 | -0.15 | 0.16 | 1.48 | 0.41 | 1.18 | 0.09 | -0.50 | -0.07 | 1.511 | 0.339 | 23.69 | 6.4 |
| 7.0 | 1.71 | 2.75 | 2.73 | -0.13 | -0.34 | 0.22 | 1.26 | 0.66 | 1.27 | 0.08 | -0.41 | 0.03 | 1.585 | 0.334 | 23.73 | 6.9 |
| 7.1 | 1.86 | 2.54 | 2.68 | -0.16 | -0.43 | 0.12 | 1.56 | 1.11 | 1.58 | 0.16 | -0.66 | 0.13 | 1.599 | 0.443 | 31.86 | 8.0 |
| 7.2 | 1.46 | 2.15 | 2.43 | -0.28 | -0.24 | 0.05 | 1.48 | 0.86 | 1.61 | 0.08 | -0.66 | 0.04 | 1.486 | 0.443 | 32.29 | 7.0 |
| 7.3 | 1.62 | 2.35 | 2.38 | -0.22 | -0.33 | 0.13 | 1.06 | 0.54 | 1.59 | -0.07 | -0.62 | 0.01 | 1.497 | 0.356 | 26.32 | 6.1 |
| 7.4 | 2.10 | 2.67 | 2.41 | -0.13 | -0.50 | 0.18 | 1.10 | 0.55 | 1.57 | -0.08 | -0.76 | 0.08 | 1.583 | 0.339 | 25.43 | 6.9 |
| 7.5 | 2.14 | 2.92 | 2.35 | -0.02 | -0.38 | 0.11 | 1.78 | 0.81 | 1.97 | -0.14 | -1.28 | 0.24 | 1.639 | 0.464 | 35.26 | 9.1 |
| 7.6 | 1.39 | 2.88 | 1.75 | 0.13 | 0.28 | -0.06 | 1.87 | 1.29 | 1.88 | 0.08 | -1.28 | 0.15 | 1.520 | 0.552 | 42.55 | 10.1 |
| 7.7 | 1.18 | 2.33 | 1.78 | -0.21 | 0.41 | 0.03 | 1.33 | 1.47 | 1.53 | 0.17 | -0.88 | 0.10 | 1.420 | 0.507 | 39.58 | 8.4 |
| 7.8 | 1.35 | 2.09 | 1.83 | -0.16 | 0.33 | -0.07 | 1.08 | 1.08 | 1.59 | -0.22 | -0.80 | 0.22 | 1.398 | 0.447 | 35.32 | 6.8 |
| 7.9 | 1.40 | 2.23 | 1.53 | 0.21 | 0.48 | -0.25 | 0.99 | 0.90 | 1.60 | -0.11 | -0.80 | 0.05 | 1.378 | 0.422 | 33.83 | 7.3 |
| 8.0 | 1.43 | 2.25 | 1.36 | 0.13 | 0.60 | -0.13 | 0.86 | 0.94 | 1.26 | 0.20 | -0.60 | -0.15 | 1.351 | 0.377 | 30.57 | 6.5 |
| 8.1 | 1.53 | 2.14 | 1.41 | -0.09 | 0.58 | 0.01 | 0.63 | 0.78 | 0.92 | 0.16 | -0.36 | -0.13 | 1.332 | 0.291 | 23.89 | 4.9 |
| 8.2 | 1.90 | 2.32 | 1.69 | -0.10 | 0.38 | 0.05 | 0.51 | 0.54 | 0.66 | 0.05 | -0.22 | -0.08 | 1.418 | 0.201 | 16.68 | 4.1 |
| 8.3 | 2.15 | 2.55 | 2.01 | -0.08 | 0.24 | 0.06 | 0.75 | 0.56 | 0.72 | 0.02 | -0.31 | -0.06 | 1.513 | 0.224 | 18.85 | 5.2 |
| 8.4 | 2.10 | 2.67 | 2.07 | -0.03 | 0.30 | 0.05 | 0.95 | 0.59 | 0.88 | -0.01 | -0.39 | -0.07 | 1.533 | 0.263 | 22.43 | 6.0 |
| 8.5 | 2.04 | 2.83 | 2.06 | -0.04 | 0.37 | 0.13 | 0.96 | 0.63 | 0.89 | 0.06 | -0.31 | -0.14 | 1.543 | 0.268 | 23.11 | 6.2 |
| 8.6 | 2.05 | 2.98 | 2.13 | -0.12 | 0.32 | 0.24 | 0.94 | 0.68 | 0.85 | 0.00 | -0.23 | -0.05 | 1.567 | 0.263 | 22.95 | 6.2 |
| 8.7 | 2.07 | 3.21 | 2.24 | -0.05 | 0.27 | 0.23 | 0.95 | 0.81 | 0.90 | -0.09 | -0.21 | 0.02 | 1.607 | 0.275 | 24.27 | 6.7 |
| 8.8 | 2.11 | 3.39 | 2.32 | 0.01 | 0.20 | 0.31 | 0.91 | 1.10 | 0.96 | -0.05 | -0.19 | 0.04 | 1.642 | 0.301 | 26.86 | 7.2 |
| 8.9 | 2.20 | 3.43 | 2.38 | -0.03 | 0.15 | 0.37 | 0.91 | 1.49 | 1.15 | -0.06 | -0.26 | 0.20 | 1.672 | 0.353 | 31.88 | 8.0 |
| 9.0 | 2.29 | 3.20 | 2.22 | 0.00 | 0.23 | 0.31 | 0.96 | 1.89 | 1.25 | -0.14 | -0.29 | 0.40 | 1.656 | 0.412 | 37.61 | 8.3 |
| 9.1 | 2.36 | 2.82 | 2.18 | 0.11 | 0.22 | 0.10 | 1.08 | 1.98 | 1.22 | -0.21 | -0.21 | 0.54 | 1.627 | 0.439 | 40.49 | 8.3 |
| 9.2 | 2.25 | 2.61 | 2.08 | 0.29 | 0.19 | -0.13 | 1.19 | 1.92 | 1.25 | -0.13 | -0.24 | 0.46 | 1.588 | 0.457 | 42.65 | 8.2 |
| 9.3 | 2.19 | 2.50 | 1.99 | 0.28 | 0.23 | -0.16 | 1.07 | 1.87 | 1.08 | 0.07 | -0.21 | 0.35 | 1.553 | 0.431 | 40.64 | 7.5 |
| 9.4 | 2.29 | 2.31 | 2.11 | 0.17 | 0.18 | -0.20 | 1.00 | 1.84 | 0.92 | 0.11 | -0.16 | 0.33 | 1.549 | 0.405 | 38.59 | 7.2 |
| 9.5 | 2.43 | 2.21 | 2.29 | 0.14 | 0.12 | -0.27 | 0.97 | 1.58 | 0.87 | 0.03 | -0.17 | 0.30 | 1.563 | 0.364 | 35.07 | 7.1 |
| 9.6 | 2.60 | 2.31 | 2.47 | 0.25 | 0.09 | -0.36 | 1.02 | 1.43 | 0.91 | 0.04 | -0.18 | 0.23 | 1.606 | 0.349 | 33.95 | 7.4 |
| 9.7 | 2.76 | 2.46 | 2.65 | 0.28 | 0.04 | -0.38 | 1.11 | 1.26 | 1.01 | 0.14 | -0.19 | 0.10 | 1.655 | 0.340 | 33.46 | 7.8 |
| 9.8 | 2.94 | 2.79 | 2.77 | 0.28 | -0.02 | -0.38 | 1.27 | 1.28 | 1.23 | 0.24 | -0.25 | 0.00 | 1.723 | 0.365 | 36.28 | 8.7 |
| 9.9 | 3.03 | 2.96 | 2.77 | 0.14 | -0.01 | -0.31 | 1.55 | 1.54 | 1.41 | 0.41 | -0.34 | -0.14 | 1.761 | 0.426 | 42.71 | 9.8 |
| 10.0 | 3.04 | 3.00 | 2.81 | -0.14 | 0.00 | -0.13 | 1.77 | 1.65 | 1.54 | 0.28 | -0.37 | -0.17 | 1.779 | 0.465 | 47.10 | 10.5 |
| 10.1 | 3.03 | 3.15 | 2.84 | -0.12 | -0.01 | -0.05 | 2.03 | 1.83 | 1.80 | -0.03 | -0.45 | -0.04 | 1.811 | 0.521 | 53.32 | 11.4 |
| 10.2 | 2.93 | 3.24 | 2.68 | 0.18 | 0.06 | -0.11 | 2.26 | 2.09 | 2.05 | -0.17 | -0.57 | 0.02 | 1.815 | 0.588 | 60.75 | 12.4 |
| 10.3 | 2.86 | 3.33 | 2.48 | 0.43 | 0.22 | -0.10 | 2.38 | 2.43 | 2.14 | -0.01 | -0.61 | 0.04 | 1.816 | 0.637 | 66.50 | 13.1 |
| 10.4 | 2.96 | 3.27 | 2.37 | 0.50 | 0.33 | -0.23 | 2.63 | 2.89 | 2.16 | 0.24 | -0.53 | 0.07 | 1.831 | 0.699 | 73.73 | 14.1 |
| 10.5 | 2.91 | 3.07 | 2.36 | 0.43 | 0.28 | -0.24 | 3.14 | 3.36 | 2.21 | 0.40 | -0.48 | -0.09 | 1.844 | 0.787 | 83.77 | 15.3 |
| 10.6 | 2.52 | 2.66 | 2.32 | 0.47 | 0.38 | -0.13 | 3.83 | 3.88 | 2.48 | 0.55 | -0.64 | -0.13 | 1.832 | 0.927 | 99.59 | 17.4 |
| 10.7 | 1.46 | 1.86 | 1.93 | 0.29 | 0.63 | -0.03 | 4.15 | 4.19 | 2.71 | 0.90 | -0.46 | -0.07 | 1.707 | 1.079 | 116.98 | 19.6 |
| 10.8 | 0.64 | 1.12 | 1.56 | -0.12 | 0.51 | -0.06 | 3.66 | 4.01 | 2.57 | 0.93 | -0.24 | 0.08 | 1.532 | 1.114 | 121.89 | 19.8 |
| 10.9 | 0.29 | 0.51 | 1.44 | -0.34 | 0.38 | -0.21 | 3.08 | 3.72 | 2.44 | 0.80 | -0.27 | 0.12 | 1.398 | 1.100 | 121.49 | 19.7 |
| 11.0 | 0.24 | 0.05 | 1.22 | -0.57 | 0.37 | -0.37 | 2.54 | 3.12 | 2.37 | 0.63 | -0.39 | 0.00 | 1.271 | 1.054 | 117.49 | 19.3 |
| 11.1 | 0.39 | 0.04 | 1.12 | -0.62 | 0.53 | -0.35 | 2.23 | 2.52 | 2.12 | 0.32 | -0.49 | -0.19 | 1.197 | 0.956 | 107.60 | 17.9 |
| 11.5 | 0.31 | 0.50 | 1.02 | -0.25 | 0.60 | 0.01 | 1.59 | 1.48 | 1.50 | 0.23 | -0.03 | -0.27 | 1.060 | 0.717 | 83.60 | 12.4 |
| 12.0 | 1.03 | 1.06 | 1.48 | -0.32 | 0.40 | 0.09 | 1.12 | 1.35 | 1.39 | 0.00 | 0.06 | -0.06 | 1.213 | 0.530 | 64.48 | 7.2 |
| 12.5 | 1.33 | 1.49 | 1.72 | -0.27 | 0.57 | -0.06 | 1.48 | 1.51 | 1.88 | 0.05 | 0.14 | -0.11 | 1.367 | 0.594 | 75.27 | 8.7 |
| 13.0 | 1.33 | 1.27 | 1.34 | -0.53 | 0.19 | 0.02 | 1.77 | 1.68 | 2.64 | -0.17 | 0.36 | -0.11 | 1.365 | 0.743 | 97.94 | 11.5 |
| 13.5 | 0.50 | 0.50 | 0.14 | 0.14 | 0.14 | 0.01 | 1.44 | 1.71 | 1.55 | -0.06 | 0.15 | -0.15 | 1.000 | 0.784 | 107.31 | 13.7 |
| 14.0 | 0.44 | 0.59 | 0.43 | -0.04 | -0.10 | 0.16 | 0.99 | 1.22 | 1.09 | 0.04 | 0.08 | 0.00 | 0.918 | 0.598 | 84.84 | 9.2 |
| 14.5 | 0.96 | 0.79 | 0.76 | -0.10 | 0.05 | 0.06 | 0.96 | 1.23 | 1.21 | -0.11 | -0.02 | 0.16 | 1.059 | 0.535 | 78.55 | 6.5 |
| 15.0 | 1.01 | 0.73 | 0.67 | 0.06 | 0.08 | -0.02 | 1.09 | 1.16 | 1.08 | -0.04 | 0.12 | 0.00 | 1.042 | 0.532 | 80.88 | 6.5 |
| 15.5 | 0.64 | 0.77 | 0.76 | -0.01 | 0.01 | 0.00 | 1.30 | 1.13 | 1.07 | -0.01 | 0.09 | 0.03 | 1.022 | 0.570 | 89.47 | 7.4 |
| 16.0 | 0.72 | 0.71 | 0.73 | -0.03 | 0.02 | 0.04 | 1.10 | 1.01 | 0.99 | 0.05 | 0.07 | -0.05 | 0.994 | 0.520 | 84.36 | 6.4 |
| 16.5 | 0.63 | 0.76 | 0.73 | -0.09 | 0.02 | 0.01 | 1.06 | 1.04 | 0.99 | 0.01 | 0.04 | 0.00 | 0.988 | 0.521 | 87.10 | 6.5 |
| 17.0 | 0.66 | 0.71 | 0.76 | -0.04 | 0.03 | 0.01 | 1.04 | 1.09 | 1.05 | -0.07 | 0.08 | -0.02 | 0.996 | 0.532 | 91.62 | 6.7 |
| 17.5 | 0.64 | 0.70 | 0.69 | 0.01 | 0.00 | 0.00 | 0.98 | 0.94 | 1.01 | -0.05 | 0.04 | -0.03 | 0.966 | 0.506 | 89.75 | 6.2 |
| 18.0 | 0.58 | 0.61 | 0.62 | 0.02 | 0.00 | 0.03 | 0.93 | 1.01 | 0.96 | 0.00 | 0.03 | 0.00 | 0.934 | 0.517 | 94.38 | 6.8 |
| 18.5 | 0.60 | 0.60 | 0.66 | 0.00 | 0.03 | 0.00 | 0.83 | 0.89 | 0.84 | -0.01 | 0.04 | 0.00 | 0.916 | 0.465 | 87.28 | 5.8 |
| 19.0 | 0.64 | 0.62 | 0.68 | -0.02 | 0.04 | 0.00 | 0.82 | 0.84 | 0.90 | 0.00 | 0.05 | -0.02 | 0.927 | 0.461 | 88.73 | 5.6 |
| 19.5 | 0.64 | 0.58 | 0.60 | -0.01 | -0.01 | 0.03 | 0.83 | 0.82 | 0.89 | 0.01 | 0.07 | -0.02 | 0.907 | 0.466 | 92.12 | 5.9 |
| 20.0 | 0.62 | 0.63 | 0.56 | -0.03 | 0.00 | 0.01 | 0.83 | 0.76 | 0.81 | -0.01 | 0.05 | 0.01 | 0.894 | 0.447 | 90.60 | 5.6 |
| 20.5 | 0.60 | 0.62 | 0.57 | -0.01 | -0.01 | 0.02 | 0.81 | 0.78 | 0.80 | -0.05 | 0.06 | -0.01 | 0.892 | 0.447 | 92.86 | 5.6 |
| 21.0 | 0.58 | 0.56 | 0.54 | 0.01 | -0.03 | 0.02 | 0.78 | 0.76 | 0.77 | -0.02 | 0.05 | 0.01 | 0.869 | 0.442 | 94.16 | 5.8 |
| 21.5 | 0.54 | 0.55 | 0.52 | 0.01 | -0.04 | 0.01 | 0.76 | 0.70 | 0.68 | -0.02 | 0.03 | 0.01 | 0.845 | 0.423 | 92.23 | 5.7 |
| 22.0 | 0.50 | 0.54 | 0.52 | 0.02 | -0.04 | 0.02 | 0.71 | 0.69 | 0.64 | -0.01 | 0.00 | 0.00 | 0.831 | 0.411 | 91.56 | 5.6 |
| 22.5 | 0.48 | 0.53 | 0.53 | 0.02 | -0.02 | -0.01 | 0.67 | 0.64 | 0.63 | 0.00 | -0.01 | 0.00 | 0.818 | 0.395 | 90.05 | 5.5 |
| 23.0 | 0.49 | 0.53 | 0.54 | 0.01 | 0.00 | 0.00 | 0.63 | 0.61 | 0.61 | -0.01 | 0.00 | 0.00 | 0.812 | 0.377 | 87.96 | 5.2 |
| 23.5 | 0.48 | 0.52 | 0.53 | 0.01 | 0.00 | 0.01 | 0.58 | 0.57 | 0.56 | 0.00 | 0.02 | 0.00 | 0.799 | 0.357 | 85.06 | 5.0 |
| 24.0 | 0.51 | 0.52 | 0.53 | 0.01 | -0.02 | 0.00 | 0.56 | 0.57 | 0.55 | 0.01 | 0.00 | 0.00 | 0.802 | 0.349 | 84.86 | 4.8 |
| 24.5 | 0.48 | 0.50 | 0.51 | 0.00 | -0.02 | 0.01 | 0.54 | 0.53 | 0.53 | 0.01 | -0.01 | 0.00 | 0.784 | 0.343 | 85.11 | 5.0 |

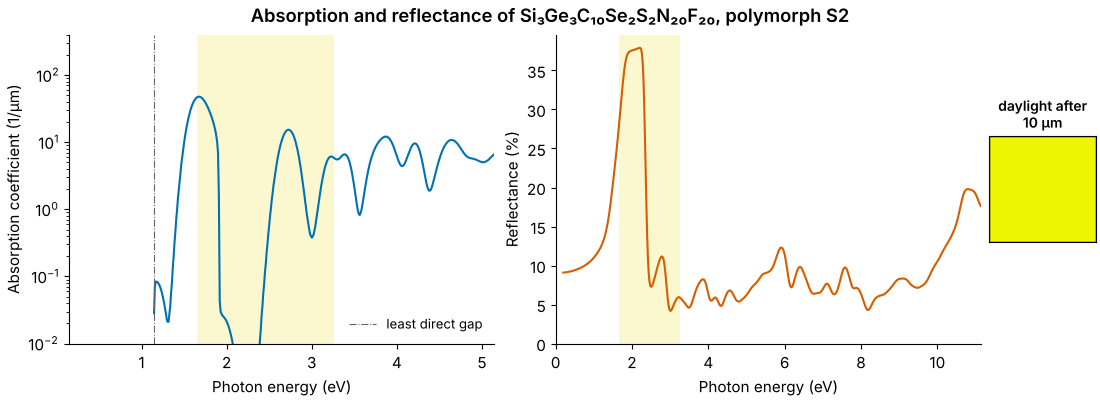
The absorption coefficient of the mean permittivity (left), and the reflectance face on as a mean over polarisations, smoothed by 0.05 eV (middle), moved up by 0.53 eV to HSE06's gap. Yellow marks the visible range. The square is the colour of daylight after 10 µm of the crystal, with no loss to reflection.

Daylight that has passed 10 µm of the crystal has the CIELAB coordinates L* 93, a* -26, b* 130, which is yellow. With no shift it has L* 15, a* 47, b* 24, which is dark red. Daylight and the eye are the CIE's standards, D65 and the observer of 1931.

These are the most prominent peaks of the mean ε₂ between bands below 11 eV, after smoothing by 0.1 eV. The shares are those of the transitions within 0.25 eV of each, by the shells on which they start and end.

| Energy (eV) | ε₂ | Largest shares |
| --- | --- | --- |
| 1.60 | 8.42 | C p → C p 48%, C p → S p 9% and C p → Se p 9% |
| 2.70 | 1.13 | C p → C p 42% and Se p → C p 12% |
| 3.84 | 0.77 | Se p → C p 20%, C p → C p 15% and N p → C p 10% |
| 5.92 | 1.98 | Se p → N p 10% and C p → N p 10% |
| 6.48 | 1.58 | C p → N p 15% and N p → N p 10% |
| 10.70 | 3.46 | N p → N p 25% and F p → N p 23% |

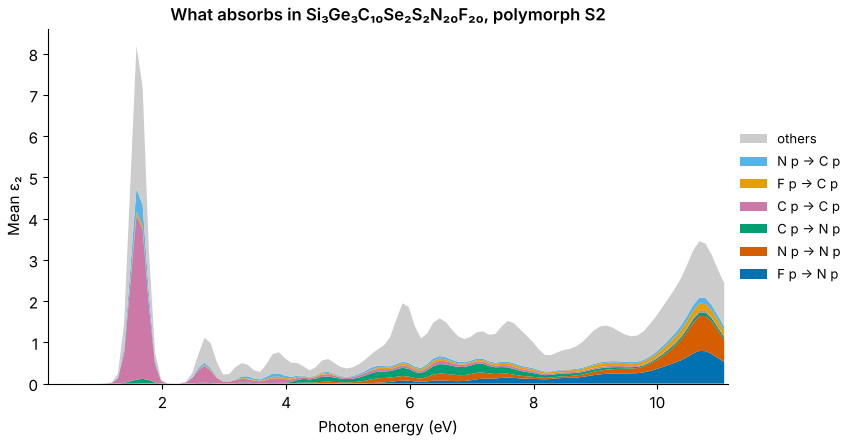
The mean ε₂, moved up by 0.53 eV to HSE06's gap, smoothed by 0.1 eV and split by the shells on which its transitions start and end. The shares are those at the coarser mesh's points, by the states' weights in the atoms' spheres.

#### Energy loss and films

A fast electron loses energy in proportion to −Im(1/ε), which peaks at a plasmon, where ε₁ passes through zero. A peak at which ε₁ stays far from zero comes from transitions between bands, and the main plasmon can lie above the range shown. Local fields, which are left out, move such peaks, and transitions above 30 eV count here only by their static part. The curve is highest near the end of its range, and isn't reliable there, since local fields can damp such a rise strongly and the calculated bands are running out.

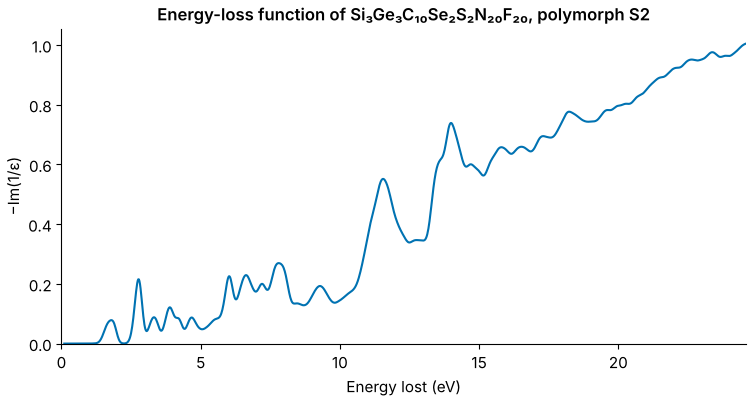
The loss function of the mean permittivity, as fast electrons would see it at small angles, moved up by 0.53 eV to HSE06's gap, smoothed by 0.1 eV.

| Peak (eV) | −Im(1/ε) | ε₁ there | ε₂ there |
| --- | --- | --- | --- |
| 2.76 | 0.22 | 1.55 | 1.39 |
| 7.80 | 0.27 | 1.75 | 1.25 |
| 11.56 | 0.55 | 0.69 | 1.45 |
| 14.00 | 0.74 | 0.49 | 1.10 |

A free-standing film of thickness d passes the share |(1 − r²) e^(iδ) / (1 − r² e^(2iδ))|² of the light, with r = (√ε − 1)/(√ε + 1) and δ = 2π √ε d/λ. The table gives it in %, for the mean permittivity.

| Wavelength (nm) | 50 nm | 200 nm | 1000 nm |
| --- | --- | --- | --- |
| 193 | 17.3 | 0.1 | 0.0 |
| 248 | 66.6 | 31.7 | 0.6 |
| 355 | 77.0 | 55.6 | 7.7 |
| 405 | 82.0 | 72.0 | 39.0 |
| 486 | 69.7 | 49.9 | 8.7 |
| 589 | 99.3 | 99.1 | 99.3 |
| 656 | 91.2 | 33.4 | 0.0 |
| 1064 | 77.9 | 81.5 | 81.4 |
| 1550 | 92.2 | 64.5 | 65.4 |
| 2500 | 97.3 | 75.0 | 67.4 |

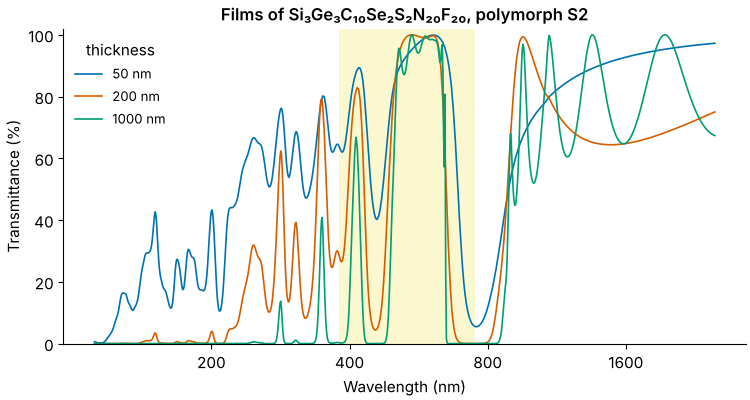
The transmittance of free-standing films of fine grains, with their interference fringes, moved up by 0.53 eV to HSE06's gap. Yellow marks the visible range.

#### Refractive index

Under the gap the principal indices are the roots of the tensor's eigenvalues, and the birefringence is the greatest less the least. The lattice's part, which lowers the index in the infrared, is left out.

| Wavelength (nm) | Least | Middle | Greatest | Mean | Birefringence |
| --- | --- | --- | --- | --- | --- |
| 1550 | 1.578 | 1.620 | 2.594 | 1.931 | 1.016 |
| 2500 | 1.574 | 1.613 | 2.451 | 1.879 | 0.877 |
| 5000 | 1.572 | 1.610 | 2.398 | 1.860 | 0.826 |

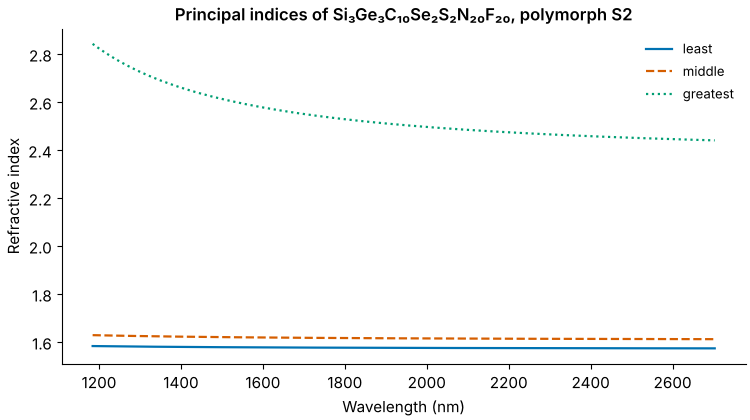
The three principal refractive indices where the crystal doesn't absorb by direct transitions, moved up by 0.53 eV to HSE06's gap. The lattice's part is left out.

Up to 0.86 eV the mean permittivity fits Sellmeier's form n² = 2.4252 + 1.1516 λ²/(λ² − 0.58594), with λ in µm, and misses by 8.3e-05 as a root mean square. From it come the group index, n − λ dn/dλ, and the dispersion of the group velocity, λ³/(2πc²) d²n/dλ². The lattice's part, which turns the dispersion negative in the infrared, is left out.

| Wavelength (nm) | Index | Group index | Dispersion (fs²/mm) |
| --- | --- | --- | --- |
| 1550 | 1.987 | 2.234 | 2827 |
| 2500 | 1.922 | 1.991 | 1023 |

#### As a solar absorber

A film of thickness d with a mirror behind it absorbs the share 1 − exp(−2αd) of each energy in the standard spectrum AM1.5G (ASTM G173, 1000 W/m²), which gives its short-circuit current J. Its dark current is taken as the emission of a perfect absorber with its gap of 1.1278 eV, without spin–orbit coupling, at 300 K: J₀ = 2πq (kT)³ (x² + 2x + 2) exp(−x)/(h³c²) = 6.17e-14 mA/cm², with q the electron's charge and x the gap over kT. So a weak edge lowers the current, and isn't allowed to raise the open-circuit voltage, V = kT ln(J/J₀ + 1)/q. The efficiency is the greatest power on the diode's curve, J × V × the fill factor, over the sunlight's. All the sunlight above the gap would give 43.5 mA/cm² and 33.4%, which is Shockley and Queisser's limit. Defects, reflection and transport are left out.

| Thickness (nm) | J (mA/cm²) | Share of the light above the gap (%) | V (V) | Fill factor | Efficiency (%) |
| --- | --- | --- | --- | --- | --- |
| 50 | 14.70 | 34 | 0.856 | 0.867 | 10.9 |
| 100 | 17.46 | 40 | 0.860 | 0.868 | 13.0 |
| 200 | 19.63 | 45 | 0.863 | 0.868 | 14.7 |
| 500 | 22.02 | 51 | 0.866 | 0.869 | 16.6 |
| 1000 | 23.79 | 55 | 0.868 | 0.869 | 17.9 |
| 2000 | 25.74 | 59 | 0.870 | 0.869 | 19.5 |
| 5000 | 28.95 | 67 | 0.873 | 0.869 | 22.0 |

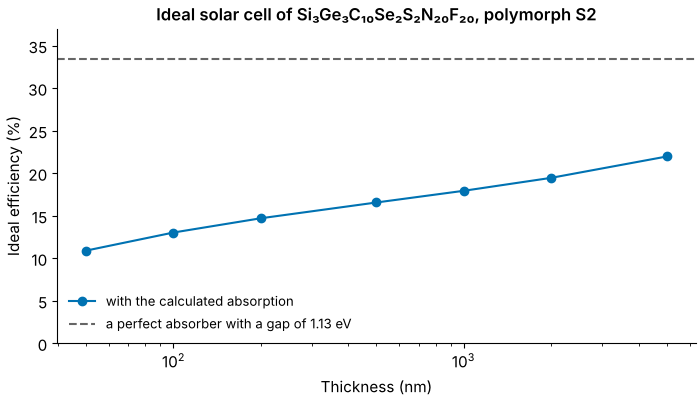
An ideal solar cell's efficiency against the film's thickness, with two passes of the light and a perfect absorber's dark current.

#### Error bars

Each value was found again from the coarser mesh's spectrum, and with the gap raised by its own error bar. Its error bar is the root of the sum of the two changes' squares. That covers the sampling of the Brillouin zone alone. The last column has each value with r²SCAN+rVV10's own gap, and so shows how much it hangs on the functional. Neither covers excitons, local fields or the lattice's motion.

|  | Finer mesh | Coarser mesh | Gap raised by its error bar | ± | With no shift |
| --- | --- | --- | --- | --- | --- |
| Mean electronic permittivity after the shift | 3.577 | 2.665 | 3.510 | 0.914 | 4.199 |
| Least principal permittivity | 2.470 | 2.376 | 2.456 | 0.095 | 2.573 |
| Greatest principal permittivity | 5.672 | 3.042 | 5.506 | 2.635 | 7.296 |
| Mean index at 1550 nm | 1.9307 | 1.6424 | 1.9047 | 0.2895 | – |
| Birefringence at 1550 nm without local fields | 1.0160 | 0.2166 | 0.9543 | 0.8018 | – |
| Energy at which absorption first reaches 1 per µm (eV) | 1.418 | 2.279 | 1.499 | 0.864 | 0.903 |
| Absorption 0.5 eV above the least direct gap (1/µm) | 46.10 | 0.02 | 48.42 | 46.14 | 31.30 |
| Absorption 1 eV above the least direct gap (1/µm) | 0.00 | 0.00 | 0.00 | 0.00 | 0.00 |
| Ideal solar efficiency of a 500 nm film (%) | 16.56 | 5.74 | 16.53 | 10.83 | 9.01 |
| Ideal solar efficiency of a 2 µm film (%) | 19.46 | 6.94 | 19.35 | 12.52 | 10.18 |
| Solar limit of a perfect absorber with the same gap (%) | 33.43 | 33.43 | 33.30 | 0.13 | 18.90 |
| Reflectance at 589 nm (%) | 37.71 | 8.48 | 37.55 | 29.23 | 9.53 |

The error bar of HSE06's gaps is the 0.0820 eV between its two meshes, and covers the mesh alone.

#### Limits

The shift rests on HSE06. Another hybrid can give another gap, which the error bars don't cover.

Local fields differ between the axes, so they can change the birefringence by far more than its error bar here. A self-consistent response to a field includes them, and this spectrum doesn't.

Gaussians at a few k-points give the absorption just above the edge as separate bumps, and what they spill under the least direct gap is cut from ε₂ but kept in ε₁. So the onset and any thin film's efficiency are rough.



Further known sources of error: the limited number of empty bands.

## The gap against temperature of Si3Ge3C10Se2S2N20F20 in polymorph S2

Structure: S2 (P1), 60 atoms

Atoms move even at 0 K, and that moves the band edges. The shift is found here by freezing the motion. In a supercell every phonon is given its root mean square amplitude at a temperature, with a random sign, and DFT gives the levels of that one arrangement. Each pattern of signs is calculated forward and reversed, which cancels every term that is odd in the displacements, and several patterns show how much is left of the cross terms between modes. The same signs serve at every temperature. Freezing the atoms is sound between levels that lie far more than a phonon's energy apart, and is rough for closer ones.

The levels are from VASP with r²SCAN+rVV10 at a cutoff of 500 eV. The density is summed at the one wave vector (¼, ¼, ¼) of the supercell, which can split degenerate levels a little, and the wave vectors of the band edges are added with no weight. The weighted point alone sets the Fermi level, so the occupations that VASP prints at the others mean nothing, and the edges are found by counting bands. Only differences from the same supercell at rest are used. A single edge's shift is measured from the cell's mean electrostatic potential, and only the gap's is free of that reference.

### The supercells and their phonons

A displaced supercell samples only the phonons whose waves fit it, so it should be wide in every direction. Among the multiples of the cell of its size, the roundest was taken, and a smaller one to show how much the size matters.

| Supercell | Atoms | Rows, in the cell's vectors | Lengths (Å) | Volume (Å³) |
| --- | --- | --- | --- | --- |
| Main | 120 | −1 −1 0; −1 1 0; 0 0 −1 | 9.70, 11.84, 18.54 | 2035 |
| Small | 60 | 1 0 0; 0 1 0; 0 0 1 | 6.45, 8.69, 18.54 | 1017 |

The phonons come from PET-MAD, a potential learned from r²SCAN, which is the one meant here unless another is named, by displacements of 0.02 Å at DFT's lattice. Its atoms were first relaxed, and moved by at most 0.394 Å. The modes are then laid on DFT's own positions. The main supercell has 357 modes besides the translations, of which 5 lie under 0.25 THz or are imaginary and are given no amplitude. Their frequencies in THz are:

```
1.34i 1.17i 1.12i 1.08i 0.07i 0.26 0.37 0.43 0.51 0.52 0.59 0.61 0.69 0.70 0.72 0.76
0.82 0.84 0.87 0.91 0.93 0.94 1.03 1.04 1.07 1.08 1.09 1.10 1.16 1.17 1.19 1.21
1.23 1.27 1.29 1.30 1.31 1.35 1.39 1.45 1.48 1.48 1.49 1.52 1.55 1.56 1.60 1.60
1.60 1.62 1.63 1.66 1.67 1.70 1.74 1.75 1.76 1.78 1.78 1.84 1.85 1.88 1.90 1.90
1.93 1.98 1.99 2.02 2.05 2.06 2.10 2.10 2.12 2.12 2.16 2.17 2.19 2.19 2.24 2.28
2.29 2.30 2.31 2.33 2.34 2.36 2.39 2.40 2.45 2.46 2.47 2.49 2.51 2.54 2.56 2.59
2.60 2.63 2.65 2.69 2.71 2.72 2.72 2.74 2.77 2.80 2.81 2.85 2.87 2.89 2.91 2.91
2.93 2.96 2.99 2.99 3.02 3.06 3.09 3.11 3.13 3.15 3.17 3.18 3.22 3.28 3.30 3.33
3.34 3.36 3.39 3.41 3.44 3.47 3.53 3.56 3.62 3.64 3.66 3.66 3.68 3.77 3.81 3.82
3.92 3.92 3.93 3.97 4.00 4.07 4.07 4.13 4.23 4.23 4.31 4.31 4.32 4.43 4.45 4.47
4.51 4.51 4.55 4.55 4.58 4.67 4.80 4.83 4.84 4.99 5.00 5.15 5.18 5.30 5.35 5.52
5.81 6.16 6.22 6.25 6.35 6.66 6.84 6.93 6.98 7.04 7.08 7.09 7.16 7.21 7.25 7.34
7.36 7.38 7.42 7.42 7.48 7.59 7.67 7.67 7.77 7.78 7.84 7.86 8.07 8.15 8.25 8.25
8.28 8.32 8.38 8.39 8.55 8.65 9.05 9.09 9.11 9.21 9.64 9.67 9.77 10.05 10.39 10.54
10.60 10.69 10.72 10.74 10.74 10.79 10.81 10.84 10.86 10.88 10.89 10.98 11.03 11.08 11.10 11.11
11.12 11.45 11.50 12.13 12.75 13.03 13.44 13.73 13.75 13.80 13.85 14.96 14.97 15.26 15.33 15.35
16.25 17.00 17.41 17.80 18.37 18.65 18.67 18.83 18.84 19.77 19.86 19.89 19.99 20.23 20.24 20.41
20.48 20.62 20.72 21.08 21.14 21.16 21.21 21.40 21.44 21.46 21.68 21.73 21.90 21.91 23.11 23.12
23.19 23.20 23.57 24.20 24.20 24.52 24.70 25.37 25.58 27.44 27.46 28.93 29.31 29.35 29.38 29.43
29.51 29.52 29.57 29.71 29.84 29.93 30.06 30.09 30.20 30.23 30.38 30.44 30.57 31.40 33.39 36.48
36.55 36.64 38.23 38.32 38.46 38.82 40.63 40.73 41.86 44.31 44.36 45.25 45.27 47.50 47.52 61.25
62.12 67.09 67.41 72.65 72.68 72.70 72.71 72.78 72.80 72.88 72.88 72.89 72.89 72.90 72.92 73.01
73.03 73.03 73.04 73.11 73.11
```

A mode of angular frequency ω has the mean square amplitude σ² = (ħ/2ω) coth(ħω/2kT), in coordinates weighted by the square root of the mass. Summed over the modes, that gives each element's root mean square displacement along one axis, in pm:

| T (K) | C | N | F | Si | S | Ge | Se |
| --- | --- | --- | --- | --- | --- | --- | --- |
| 0 | 6.4 | 11.7 | 8.9 | 6.5 | 6.7 | 5.1 | 5.3 |
| 75 | 9.4 | 19.3 | 15.4 | 11.4 | 11.8 | 10.1 | 10.0 |
| 150 | 12.3 | 26.5 | 21.2 | 15.7 | 16.1 | 14.0 | 13.8 |
| 300 | 16.9 | 37.1 | 29.6 | 22.0 | 22.6 | 19.7 | 19.4 |
| 600 | 23.6 | 52.4 | 41.8 | 31.0 | 31.8 | 27.8 | 27.4 |

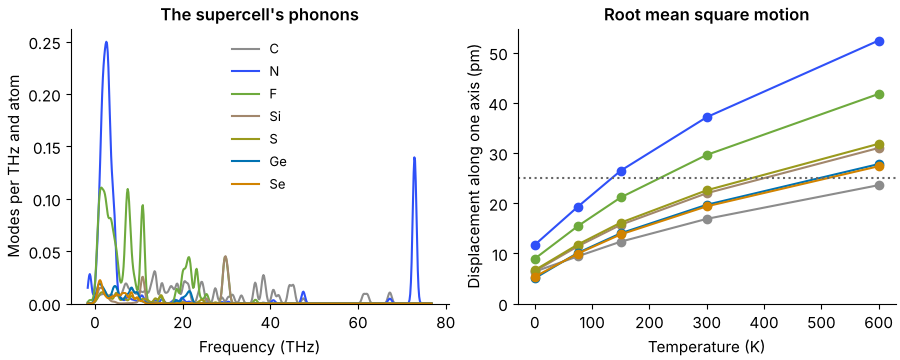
The phonons from which the supercell of 120 atoms is displaced, divided among the elements by their shares of each mode's kinetic energy (left), and each element's harmonic motion (right). Temperatures at which any element passes the dotted line aren't used.

Harmonic motion is taken as a guide only up to 25 pm, and the supercells are displaced as at 0 K.

### The main supercell, of 120 atoms

At rest its 716 electrons fill 358 bands. VASP's settings, its cycles and its levels round the gap were:

```
ENCUT = 500
EDIFF = 3.6e-05
NBANDS = 466
ISMEAR = 0
SIGMA = 0.02
METAGGA = R2SCAN
LUSE_VDW = True
BPARAM = 11.95
CPARAM = 0.0093
ISYM = -1
```

```
       N       E                     dE             d eps       ncg     rms          rms(c)
DAV:   1    -0.102558622525E+04   -0.10256E+04   -0.18030E+01  3990   0.182E+01    0.611E+00
DAV:   2    -0.102547007614E+04    0.11615E+00   -0.14755E+00  4500   0.473E+00    0.477E+00
DAV:   3    -0.102546281273E+04    0.72634E-02   -0.39284E-01  4395   0.227E+00    0.164E+00
DAV:   4    -0.102545811419E+04    0.46985E-02   -0.64851E-02  4515   0.121E+00    0.446E-01
DAV:   5    -0.102545792106E+04    0.19314E-03   -0.10863E-02  4785   0.312E-01    0.187E-01
DAV:   6    -0.102545770217E+04    0.21889E-03   -0.14378E-03  4800   0.184E-01    0.110E-01
DAV:   7    -0.102545763050E+04    0.71672E-04   -0.52174E-04  4260   0.102E-01    0.495E-02
DAV:   8    -0.102545759489E+04    0.35611E-04   -0.31350E-04  4185   0.698E-02    0.294E-02
DAV:   9    -0.102545757012E+04    0.24765E-04   -0.51689E-05  2370   0.325E-02    0.178E-02
DAV:  10    -0.102545759590E+04   -0.25781E-04   -0.18607E-05  2385   0.365E-02    0.766E-03
DAV:  11    -0.102545760986E+04   -0.13955E-04   -0.63163E-05  2175   0.216E-02    0.562E-03
DAV:  12    -0.102545762415E+04   -0.14287E-04   -0.13529E-05  1845   0.156E-02
   1 F= -.10254576E+04 E0= -.10254576E+04  d E =-.440971E-31
```

```
 k-point     3 :       0.0000    0.0000    0.0000
  band No.  band energies     occupation
    353      -1.6391      2.00000
    354      -1.0240      2.00000
    355      -0.8501      2.00000
    356      -0.7516      2.00000
    357      -0.7180      2.00000
    358       0.7549      0.00000
    359       1.3575      0.00000
    360       1.4340      0.00000
    361       1.8507      0.00000
    362       2.7293      0.00000
    363       2.7392      0.00000
    364       3.2616      0.00000
```

In the supercell's zone the valence edge lies at Γ, and the conduction edge at Γ. The gap at rest is 1.3575 − 0.7549 = 0.6026 eV, the energy is −1025.4576 eV, and the root mean square force 0.148 eV/Å.

Vibrations mix levels that are closer than a phonon's energy, which here reaches 302 meV. So each edge is followed as the mean of a group of levels, cut off at the widest spacing that starts within 100 meV of the edge and ends beyond 35 meV. That is one level for the valence edge, at 0.7549 eV, and the mean of 2 levels within 0.077 eV for the conduction edge, at 1.3958 eV. Their separation at rest is 0.6409 eV, and its change is taken as the gap's shift.

#### Main supercell at 0 K

Pattern 1, forward: 12 cycles, energy −1017.5699 eV, root mean square force 2.575 eV/Å.

```
 k-point     3 :       0.0000    0.0000    0.0000
  band No.  band energies     occupation
    353      -1.5255      2.00000
    354      -0.9998      2.00000
    355      -0.9454      2.00000
    356      -0.8084      2.00000
    357      -0.6093      2.00000
    358       0.6201      0.00000
    359       1.3215      0.00000
    360       1.5708      0.00000
    361       1.9715      0.00000
    362       2.0804      0.00000
    363       2.0859      0.00000
    364       2.2555      0.00000
```

Pattern 1, reversed: 12 cycles, energy −1017.3719 eV, root mean square force 3.112 eV/Å.

```
 k-point     3 :       0.0000    0.0000    0.0000
  band No.  band energies     occupation
    353      -1.3200      2.00000
    354      -0.9724      2.00000
    355      -0.9261      2.00000
    356      -0.6246      2.00000
    357      -0.5922      2.00000
    358       0.8106      0.00000
    359       1.1900      0.00000
    360       1.4059      0.00000
    361       1.6791      0.00000
    362       2.3130      0.00000
    363       2.5411      0.00000
    364       2.6837      0.00000
```

Pattern 2, forward: 12 cycles, energy −1016.9618 eV, root mean square force 3.457 eV/Å.

```
 k-point     3 :       0.0000    0.0000    0.0000
  band No.  band energies     occupation
    353      -1.4789      2.00000
    354      -1.1631      2.00000
    355      -0.9524      2.00000
    356      -0.6923      2.00000
    357      -0.3968      2.00000
    358       0.7826      0.00000
    359       1.3517      0.00000
    360       1.5732      0.00000
    361       1.9045      0.00000
    362       2.4017      0.00000
    363       2.5723      0.00000
    364       2.8141      0.00000
```

Pattern 2, reversed: 12 cycles, energy −1015.4085 eV, root mean square force 2.818 eV/Å.

```
 k-point     3 :       0.0000    0.0000    0.0000
  band No.  band energies     occupation
    353      -1.3238      2.00000
    354      -1.1688      2.00000
    355      -0.8747      2.00000
    356      -0.8492      2.00000
    357      -0.4925      2.00000
    358       0.7020      0.00000
    359       0.8271      0.00000
    360       1.3447      0.00000
    361       2.0658      0.00000
    362       2.2696      0.00000
    363       2.3325      0.00000
    364       2.6332      0.00000
```

Pattern 3, forward: 12 cycles, energy −1016.5696 eV, root mean square force 2.494 eV/Å.

```
 k-point     3 :       0.0000    0.0000    0.0000
  band No.  band energies     occupation
    353      -1.4510      2.00000
    354      -0.9160      2.00000
    355      -0.8766      2.00000
    356      -0.6934      2.00000
    357      -0.6724      2.00000
    358       0.3857      0.00000
    359       1.0485      0.00000
    360       1.4679      0.00000
    361       1.9978      0.00000
    362       2.2424      0.00000
    363       2.4344      0.00000
    364       2.5317      0.00000
```

Pattern 3, reversed: 12 cycles, energy −1018.1442 eV, root mean square force 2.465 eV/Å.

```
 k-point     3 :       0.0000    0.0000    0.0000
  band No.  band energies     occupation
    353      -1.5186      2.00000
    354      -1.0496      2.00000
    355      -0.8611      2.00000
    356      -0.7280      2.00000
    357      -0.6771      2.00000
    358       1.0209      0.00000
    359       1.1729      0.00000
    360       1.6362      0.00000
    361       1.6862      0.00000
    362       2.4555      0.00000
    363       2.7402      0.00000
    364       2.7848      0.00000
```

| Pattern | Separation, forward (eV) | Reversed (eV) | Their mean (eV) | Less that at rest (meV) | Valence edge's shift (meV) | Conduction edge's shift (meV) |
| --- | --- | --- | --- | --- | --- | --- |
| 1 | 0.8260 | 0.4873 | 0.6567 | +15.8 | −39.6 | −23.7 |
| 2 | 0.6799 | 0.3839 | 0.5319 | −109.0 | −12.6 | −121.6 |
| 3 | 0.8725 | 0.3837 | 0.6281 | −12.8 | −51.6 | −64.4 |

The mean shift of the gap is −35.3 meV, with a standard error of 37.8 meV over the 3 patterns.

### The small supercell, of 60 atoms

At rest its 358 electrons fill 179 bands. VASP's settings, its cycles and its levels round the gap were:

```
ENCUT = 500
EDIFF = 1.8e-05
NBANDS = 233
ISMEAR = 0
SIGMA = 0.02
METAGGA = R2SCAN
LUSE_VDW = True
BPARAM = 11.95
CPARAM = 0.0093
ISYM = -1
```

```
       N       E                     dE             d eps       ncg     rms          rms(c)
DAV:   1    -0.512795726345E+03   -0.51280E+03   -0.91458E+00  2025   0.179E+01    0.430E+00
DAV:   2    -0.512741112899E+03    0.54613E-01   -0.68033E-01  2280   0.447E+00    0.340E+00
DAV:   3    -0.512735715044E+03    0.53979E-02   -0.16794E-01  2250   0.226E+00    0.108E+00
DAV:   4    -0.512733595017E+03    0.21200E-02   -0.29365E-02  2295   0.116E+00    0.310E-01
DAV:   5    -0.512733215676E+03    0.37934E-03   -0.43145E-03  2295   0.302E-01    0.908E-02
DAV:   6    -0.512733078071E+03    0.13761E-03   -0.66742E-04  2385   0.185E-01    0.634E-02
DAV:   7    -0.512733152151E+03   -0.74081E-04   -0.19483E-04  2175   0.857E-02    0.350E-02
DAV:   8    -0.512733165174E+03   -0.13023E-04   -0.12678E-04  2130   0.939E-02    0.129E-02
DAV:   9    -0.512733158236E+03    0.69378E-05   -0.88533E-05  1920   0.467E-02    0.126E-02
DAV:  10    -0.512733141174E+03    0.17062E-04   -0.17763E-05  1020   0.303E-02    0.552E-03
DAV:  11    -0.512733145800E+03   -0.46252E-05   -0.11445E-05  1095   0.278E-02    0.253E-03
DAV:  12    -0.512733144682E+03    0.11181E-05   -0.15625E-05  1020   0.184E-02
   1 F= -.51273314E+03 E0= -.51273314E+03  d E =-.106196E-25
```

```
 k-point     2 :      -0.5000    0.3333    0.0000
  band No.  band energies     occupation
    174      -1.8691      2.00000
    175      -1.8100      2.00000
    176      -1.6387      2.00000
    177      -1.0221      2.00000
    178      -0.8335      2.00000
    179       0.7550      0.00000
    180       1.4177      0.00000
    181       1.8514      0.00000
    182       2.7697      0.00000
    183       3.2668      0.00000
    184       3.3802      0.00000
    185       3.5470      0.00000
 k-point     3 :       0.0000    0.0000    0.0000
  band No.  band energies     occupation
    174      -1.9974      2.00000
    175      -1.8375      2.00000
    176      -1.8213      2.00000
    177      -1.7405      2.00000
    178      -0.7498      2.00000
    179      -0.7160      2.00000
    180       1.3607      0.00000
    181       2.7312      0.00000
    182       3.3145      0.00000
    183       3.4493      0.00000
    184       3.5000      0.00000
    185       3.6163      0.00000
```

In the supercell's zone the valence edge lies at (−0.5, 0.333, 0), and the conduction edge at Γ. The gap at rest is 1.3607 − 0.7550 = 0.6057 eV, the energy is −512.7331 eV, and the root mean square force 0.148 eV/Å.

Vibrations mix levels that are closer than a phonon's energy, which here reaches 302 meV. So each edge is followed as the mean of a group of levels, cut off at the widest spacing that starts within 100 meV of the edge and ends beyond 35 meV. That is one level for the valence edge, at 0.7550 eV, and one level for the conduction edge, at 1.3607 eV. Their separation at rest is 0.6057 eV, and its change is taken as the gap's shift.

#### Small supercell at 0 K

Pattern 1, forward: 12 cycles, energy −508.6612 eV, root mean square force 2.719 eV/Å.

```
 k-point     2 :      -0.5000    0.3333    0.0000
  band No.  band energies     occupation
    174      -1.6432      2.00000
    175      -1.6167      2.00000
    176      -1.5417      2.00000
    177      -0.8879      2.00000
    178      -0.7975      2.00000
    179       0.9619      0.00000
    180       1.3963      0.00000
    181       2.0763      0.00000
    182       2.5904      0.00000
    183       2.8886      0.00000
    184       3.1018      0.00000
    185       3.1834      0.00000
 k-point     3 :       0.0000    0.0000    0.0000
  band No.  band energies     occupation
    174      -1.7971      2.00000
    175      -1.7641      2.00000
    176      -1.6058      2.00000
    177      -1.5498      2.00000
    178      -0.6660      2.00000
    179      -0.3876      2.00000
    180       1.3246      0.00000
    181       2.6075      0.00000
    182       2.9074      0.00000
    183       3.0487      0.00000
    184       3.1382      0.00000
    185       3.3686      0.00000
```

Pattern 1, reversed: 12 cycles, energy −507.5154 eV, root mean square force 2.757 eV/Å.

```
 k-point     2 :      -0.5000    0.3333    0.0000
  band No.  band energies     occupation
    174      -1.9313      2.00000
    175      -1.8844      2.00000
    176      -1.6029      2.00000
    177      -1.1698      2.00000
    178      -0.7298      2.00000
    179       0.5501      0.00000
    180       1.4307      0.00000
    181       1.5073      0.00000
    182       2.4236      0.00000
    183       2.4873      0.00000
    184       2.5271      0.00000
    185       2.9029      0.00000
 k-point     3 :       0.0000    0.0000    0.0000
  band No.  band energies     occupation
    174      -2.0299      2.00000
    175      -1.9874      2.00000
    176      -1.9182      2.00000
    177      -1.6174      2.00000
    178      -1.0104      2.00000
    179      -0.6627      2.00000
    180       1.3970      0.00000
    181       2.3941      0.00000
    182       2.4874      0.00000
    183       2.5363      0.00000
    184       2.8840      0.00000
    185       2.9119      0.00000
```

Pattern 2, forward: 12 cycles, energy −508.5342 eV, root mean square force 2.811 eV/Å.

```
 k-point     2 :      -0.5000    0.3333    0.0000
  band No.  band energies     occupation
    174      -1.8145      2.00000
    175      -1.7260      2.00000
    176      -1.5620      2.00000
    177      -0.7235      2.00000
    178      -0.6594      2.00000
    179       0.9623      0.00000
    180       1.5097      0.00000
    181       2.1791      0.00000
    182       2.3901      0.00000
    183       2.9087      0.00000
    184       3.1085      0.00000
    185       3.1308      0.00000
 k-point     3 :       0.0000    0.0000    0.0000
  band No.  band energies     occupation
    174      -1.9642      2.00000
    175      -1.8623      2.00000
    176      -1.5946      2.00000
    177      -1.3638      2.00000
    178      -0.5483      2.00000
    179      -0.4711      2.00000
    180       1.4128      0.00000
    181       2.3340      0.00000
    182       3.0113      0.00000
    183       3.1589      0.00000
    184       3.1917      0.00000
    185       3.2083      0.00000
```

Pattern 2, reversed: 12 cycles, energy −508.7863 eV, root mean square force 2.702 eV/Å.

```
 k-point     2 :      -0.5000    0.3333    0.0000
  band No.  band energies     occupation
    174      -1.8623      2.00000
    175      -1.6902      2.00000
    176      -1.6305      2.00000
    177      -1.2327      2.00000
    178      -0.9665      2.00000
    179       0.5519      0.00000
    180       1.2794      0.00000
    181       1.4511      0.00000
    182       2.9093      0.00000
    183       2.9387      0.00000
    184       3.0465      0.00000
    185       3.1740      0.00000
 k-point     3 :       0.0000    0.0000    0.0000
  band No.  band energies     occupation
    174      -2.0247      2.00000
    175      -1.9819      2.00000
    176      -1.8036      2.00000
    177      -1.6692      2.00000
    178      -0.9435      2.00000
    179      -0.8796      2.00000
    180       1.2580      0.00000
    181       2.9046      0.00000
    182       3.0265      0.00000
    183       3.0377      0.00000
    184       3.1566      0.00000
    185       3.2386      0.00000
```

| Pattern | Separation, forward (eV) | Reversed (eV) | Their mean (eV) | Less that at rest (meV) | Valence edge's shift (meV) | Conduction edge's shift (meV) |
| --- | --- | --- | --- | --- | --- | --- |
| 1 | 0.3627 | 0.8469 | 0.6048 | −0.9 | +1.0 | +0.1 |
| 2 | 0.4505 | 0.7061 | 0.5783 | −27.4 | +2.1 | −25.3 |

The mean shift of the gap is −14.1 meV, with a standard error of 13.2 meV over the 2 patterns.

### Wider groups of levels

Displacements also make the edge's levels repel those a little further out. That narrows the gap in the real crystal too, but a supercell holds only a few of those levels, and one that happens to lie close can push far too hard. In a flat band the outermost level is also just that of the site which the displacements favour most. The mean of a wider group, cut off at the widest spacing between 0.15 and 0.35 eV from the edge, has none of these effects among its own levels, real or not, though it keeps those with deeper ones, and may take in other bands that move differently. Its difference from the edge's own shift is counted as an error. In the main supercell the wide groups have 1 and 2 of the valence and conduction levels, whose means lie 0.6409 eV apart at rest. In the small supercell the wide groups have 1 and 1 of the valence and conduction levels, whose means lie 0.6057 eV apart at rest.

| Supercell | T (K) | Pattern | Separation, forward (eV) | Reversed (eV) | Their mean less that at rest (meV) |
| --- | --- | --- | --- | --- | --- |
| Main | 0 | 1 | 0.8260 | 0.4873 | +15.8 |
| Main | 0 | 2 | 0.6799 | 0.3839 | −109.0 |
| Main | 0 | 3 | 0.8725 | 0.3837 | −12.8 |
| Small | 0 | 1 | 0.3627 | 0.8469 | −0.9 |
| Small | 0 | 2 | 0.4505 | 0.7061 | −27.4 |

### The amplitudes against DFT's forces

The displaced supercells also test the amplitudes. DFT's forces F do the work W = −F·u against the displacements u, which for harmonic motion is twice the energy E above rest. So 2E − W/2 is the quadratic part of DFT's energy, which should equal the potential's harmonic energy, and W/2 − E is the quartic part.

| T (K) | Pattern | Potential's harmonic energy (eV) | E, mean of the pair (eV) | W, mean of the pair (eV) | Quadratic part (eV) | Quartic part (eV) |
| --- | --- | --- | --- | --- | --- | --- |
| 0 | 1 | 5.132 | 7.987 | 16.435 | 7.756 | 0.231 |
| 0 | 2 | 5.132 | 9.272 | 20.179 | 8.455 | 0.817 |
| 0 | 3 | 5.132 | 8.101 | 17.889 | 7.257 | 0.844 |

The mean work over twice the potential's mean harmonic energy is r = 1.770 at 0 K. A ratio above 1, from either part, means that DFT's own amplitudes would be smaller. Their squares, and with them the shift, go as 1/√r at 0 K and nearer to 1/r when warm.

### Along molecular dynamics at 300 K

Harmonic displacements can strain bonds that real motion would keep, both because they run in straight lines and because the potential's modes are laid on DFT's positions, which aren't quite its own. As a check, the main supercell was also run by classical Langevin dynamics in PET-MAD at the static lattice, in steps of 3 fs. Every atom was given a mass of 30 u, which leaves classical averages over positions unchanged. This has the potential's full anharmonicity, and no zero-point motion. The shifts are measured from the potential's own structure at rest, which cancels part of its error in the structure. In DFT that structure lies +0.241 eV from the one used above, with a root mean square force of 0.356 eV/Å, and its levels were:

```
 k-point     2 :       0.1667   -0.1667    0.0000
  band No.  band energies     occupation
    353      -1.5542      2.00000
    354      -0.9707      2.00000
    355      -0.9135      2.00000
    356      -0.8121      2.00000
    357      -0.6505      2.00000
    358       0.8541      0.00000
    359       1.3402      0.00000
    360       1.3858      0.00000
    361       1.8925      0.00000
    362       2.7526      0.00000
    363       2.7548      0.00000
    364       3.1286      0.00000
 k-point     3 :       0.0000    0.0000    0.0000
  band No.  band energies     occupation
    353      -1.5541      2.00000
    354      -0.9735      2.00000
    355      -0.9248      2.00000
    356      -0.7987      2.00000
    357      -0.6499      2.00000
    358       0.8540      0.00000
    359       1.3252      0.00000
    360       1.4052      0.00000
    361       1.8917      0.00000
    362       2.7477      0.00000
    363       2.7521      0.00000
    364       3.1187      0.00000
```

Its gap is 0.4711 eV, −131.5 meV from that of DFT's structure. As above, the valence edge is the mean of 1 and the conduction edge of 2 of its levels, and their separation is 1.3652 − 0.8541 = 0.5111 eV.

Snapshot 1, at 3 ps:

```
 k-point     2 :       0.1667   -0.1667    0.0000
  band No.  band energies     occupation
    353      -1.2022      2.00000
    354      -0.8760      2.00000
    355      -0.8373      2.00000
    356      -0.7717      2.00000
    357      -0.4420      2.00000
    358       0.8661      0.00000
    359       1.2449      0.00000
    360       1.3424      0.00000
    361       1.9955      0.00000
    362       2.4556      0.00000
    363       2.6843      0.00000
    364       3.0592      0.00000
 k-point     3 :       0.0000    0.0000    0.0000
  band No.  band energies     occupation
    353      -1.2020      2.00000
    354      -0.8782      2.00000
    355      -0.8382      2.00000
    356      -0.7686      2.00000
    357      -0.4421      2.00000
    358       0.8662      0.00000
    359       1.2387      0.00000
    360       1.3475      0.00000
    361       1.9943      0.00000
    362       2.4535      0.00000
    363       2.6720      0.00000
    364       3.1044      0.00000
```

Snapshot 2, at 4.2 ps:

```
 k-point     2 :       0.1667   -0.1667    0.0000
  band No.  band energies     occupation
    353      -1.4554      2.00000
    354      -1.0616      2.00000
    355      -0.8328      2.00000
    356      -0.7595      2.00000
    357      -0.5610      2.00000
    358       0.7528      0.00000
    359       1.3602      0.00000
    360       1.4945      0.00000
    361       1.7955      0.00000
    362       2.6370      0.00000
    363       2.8257      0.00000
    364       3.1991      0.00000
 k-point     3 :       0.0000    0.0000    0.0000
  band No.  band energies     occupation
    353      -1.4556      2.00000
    354      -1.0624      2.00000
    355      -0.8338      2.00000
    356      -0.7593      2.00000
    357      -0.5586      2.00000
    358       0.7528      0.00000
    359       1.3618      0.00000
    360       1.4936      0.00000
    361       1.7945      0.00000
    362       2.6411      0.00000
    363       2.8200      0.00000
    364       3.2009      0.00000
```

Snapshot 3, at 5.4 ps:

```
 k-point     2 :       0.1667   -0.1667    0.0000
  band No.  band energies     occupation
    353      -1.4470      2.00000
    354      -1.0748      2.00000
    355      -0.7534      2.00000
    356      -0.7125      2.00000
    357      -0.6302      2.00000
    358       0.7102      0.00000
    359       1.4825      0.00000
    360       1.5439      0.00000
    361       1.7934      0.00000
    362       2.3009      0.00000
    363       2.7635      0.00000
    364       3.0948      0.00000
 k-point     3 :       0.0000    0.0000    0.0000
  band No.  band energies     occupation
    353      -1.4471      2.00000
    354      -1.0748      2.00000
    355      -0.7593      2.00000
    356      -0.7151      2.00000
    357      -0.6207      2.00000
    358       0.7103      0.00000
    359       1.4694      0.00000
    360       1.5592      0.00000
    361       1.7930      0.00000
    362       2.3022      0.00000
    363       2.7668      0.00000
    364       3.1045      0.00000
```

Snapshot 4, at 6.6 ps:

```
 k-point     2 :       0.1667   -0.1667    0.0000
  band No.  band energies     occupation
    353      -1.3199      2.00000
    354      -0.9639      2.00000
    355      -0.9191      2.00000
    356      -0.7302      2.00000
    357      -0.5574      2.00000
    358       0.7168      0.00000
    359       1.2425      0.00000
    360       1.4874      0.00000
    361       1.8949      0.00000
    362       2.5526      0.00000
    363       2.7090      0.00000
    364       3.0136      0.00000
 k-point     3 :       0.0000    0.0000    0.0000
  band No.  band energies     occupation
    353      -1.3200      2.00000
    354      -0.9636      2.00000
    355      -0.9224      2.00000
    356      -0.7268      2.00000
    357      -0.5575      2.00000
    358       0.7162      0.00000
    359       1.2434      0.00000
    360       1.4902      0.00000
    361       1.8957      0.00000
    362       2.5373      0.00000
    363       2.7316      0.00000
    364       3.0201      0.00000
```

Snapshot 5, at 7.8 ps:

```
 k-point     2 :       0.1667   -0.1667    0.0000
  band No.  band energies     occupation
    353      -1.1247      2.00000
    354      -1.0341      2.00000
    355      -1.0015      2.00000
    356      -0.6710      2.00000
    357      -0.5867      2.00000
    358       0.6926      0.00000
    359       1.1491      0.00000
    360       1.5616      0.00000
    361       1.7820      0.00000
    362       2.7763      0.00000
    363       2.8971      0.00000
    364       2.9381      0.00000
 k-point     3 :       0.0000    0.0000    0.0000
  band No.  band energies     occupation
    353      -1.1249      2.00000
    354      -1.0337      2.00000
    355      -0.9988      2.00000
    356      -0.6720      2.00000
    357      -0.5865      2.00000
    358       0.6925      0.00000
    359       1.1491      0.00000
    360       1.5621      0.00000
    361       1.7824      0.00000
    362       2.7607      0.00000
    363       2.8782      0.00000
    364       2.9372      0.00000
```

Snapshot 6, at 9 ps:

```
 k-point     2 :       0.1667   -0.1667    0.0000
  band No.  band energies     occupation
    353      -1.1497      2.00000
    354      -0.9307      2.00000
    355      -0.8914      2.00000
    356      -0.7042      2.00000
    357      -0.6932      2.00000
    358       0.7668      0.00000
    359       1.0987      0.00000
    360       1.4309      0.00000
    361       1.9636      0.00000
    362       2.6506      0.00000
    363       2.7947      0.00000
    364       3.0566      0.00000
 k-point     3 :       0.0000    0.0000    0.0000
  band No.  band energies     occupation
    353      -1.1497      2.00000
    354      -0.9329      2.00000
    355      -0.8916      2.00000
    356      -0.6998      2.00000
    357      -0.6940      2.00000
    358       0.7678      0.00000
    359       1.0933      0.00000
    360       1.4351      0.00000
    361       1.9641      0.00000
    362       2.6574      0.00000
    363       2.7935      0.00000
    364       3.0924      0.00000
```

Snapshot 7, at 10.2 ps:

```
 k-point     2 :       0.1667   -0.1667    0.0000
  band No.  band energies     occupation
    353      -1.1888      2.00000
    354      -0.9788      2.00000
    355      -0.9390      2.00000
    356      -0.7112      2.00000
    357      -0.3512      2.00000
    358       0.4871      0.00000
    359       1.2567      0.00000
    360       1.5646      0.00000
    361       2.1544      0.00000
    362       2.4294      0.00000
    363       2.7139      0.00000
    364       2.9015      0.00000
 k-point     3 :       0.0000    0.0000    0.0000
  band No.  band energies     occupation
    353      -1.1894      2.00000
    354      -0.9771      2.00000
    355      -0.9408      2.00000
    356      -0.7096      2.00000
    357      -0.3515      2.00000
    358       0.4872      0.00000
    359       1.2562      0.00000
    360       1.5670      0.00000
    361       2.1537      0.00000
    362       2.4185      0.00000
    363       2.7055      0.00000
    364       2.9136      0.00000
```

Snapshot 8, at 11.4 ps:

```
 k-point     2 :       0.1667   -0.1667    0.0000
  band No.  band energies     occupation
    353      -1.3092      2.00000
    354      -0.9534      2.00000
    355      -0.9404      2.00000
    356      -0.6976      2.00000
    357      -0.6431      2.00000
    358       0.5919      0.00000
    359       1.3305      0.00000
    360       1.4235      0.00000
    361       1.9564      0.00000
    362       2.5153      0.00000
    363       2.9430      0.00000
    364       3.2546      0.00000
 k-point     3 :       0.0000    0.0000    0.0000
  band No.  band energies     occupation
    353      -1.3090      2.00000
    354      -0.9562      2.00000
    355      -0.9394      2.00000
    356      -0.6962      2.00000
    357      -0.6429      2.00000
    358       0.5923      0.00000
    359       1.3264      0.00000
    360       1.4310      0.00000
    361       1.9561      0.00000
    362       2.5099      0.00000
    363       2.9383      0.00000
    364       3.2541      0.00000
```

| Snapshot | Potential's energy above rest (eV) | DFT's (eV) | Valence edge (eV) | Conduction edge (eV) | Shift of their separation (meV) | The same by the wide groups (meV) |
| --- | --- | --- | --- | --- | --- | --- |
| 1 | 4.139 | 4.555 | 0.8661 | 1.2931 | −84.1 | −84.1 |
| 2 | 5.018 | 5.153 | 0.7528 | 1.4277 | +163.8 | +163.8 |
| 3 | 4.727 | 4.720 | 0.7102 | 1.5143 | +293.0 | +293.0 |
| 4 | 4.214 | 4.507 | 0.7168 | 1.3668 | +138.9 | +138.9 |
| 5 | 4.771 | 5.202 | 0.6926 | 1.3556 | +151.9 | +151.9 |
| 6 | 4.249 | 4.420 | 0.7668 | 1.2642 | −13.7 | −13.7 |
| 7 | 4.266 | 4.737 | 0.4871 | 1.4116 | +413.4 | +413.4 |
| 8 | 3.930 | 4.124 | 0.5919 | 1.3787 | +275.7 | +275.7 |

The mean shift is +167.4 meV, with a standard error of 57.5 meV over the 8 snapshots. The wide groups, of 1 and 2 levels, give +167.4 meV, and that difference, the standard error and the difference between the two gaps at rest make an error bar of 143.5 meV in quadrature. DFT's mean energy above rest is 1.06 times the potential's. In the snapshots the root mean square displacements along one axis are 28.5 pm for C, 80.5 pm for N, 70.7 pm for F, 46.7 pm for Si, 27.0 pm for S, 37.3 pm for Ge and 29.7 pm for Se, and the farthest that any atom lies from its site is 3.91 Å.

### Polar waves longer than the supercell

A periodic supercell holds no wave longer than itself, and so misses the long-range field of those longitudinal optical phonons, which binds a free electron and a free hole. That part is added by Fröhlich's model, to lowest order, over a sphere of wave vectors with the volume of the supercell's zone. Its radius is q = (6π²/2035)^(1/3) = 0.3076 Å⁻¹. A phonon of energy ħω and strength s moves an edge of mass m into the gap by s (e²k/π) [(n + 1) arctan(q/k) + (n/2) ln|(q − k)/(q + k)|], where k = √(2mω/ħ), n is its Bose occupation and e² = 14.400 eV Å. The second term, for absorption, works against the first, so this part need not grow on warming. Its singularity at q = k is rounded off over a tenth of k.

The phonons and strengths are the poles of the inverse of the direction-averaged permittivity, from this structure's Born charges, modes at Γ and electronic permittivity, ε∞ = 3.062. Those three are taken from the calculation of the permittivity and Born charges, by perturbation theory and finite displacements. The strengths add up to 0.0566, which is 1/ε∞ less the inverse of the permittivity summed over the safely real modes alone. The bands' curvatures are second differences of VASP's r²SCAN levels in the relaxed structure, at each edge and 0.05 Å⁻¹ to either side of it:

| Inverse mass (1/mₑ) | Along x | Along y | Along z |
| --- | --- | --- | --- |
| Holes | 9.927 | 0.000 | 0.000 |
| Electrons | 0.031 | 0.325 | 0.010 |

The masses are the inverses of these, and are capped at 50 electron masses. An inverse mass under 0.1 means that the level moves by under 1 meV over that step, or the wrong way, so it shows little more than that the band is flat there. The formula is averaged over 400 directions d, along each of which the inverse mass is the sum of d²/m over x, y and z.

| Phonon (meV) | Strength s | Hole at 0 K (meV) | Electron at 0 K (meV) | Hole at 300 K (meV) | Electron at 300 K (meV) |
| --- | --- | --- | --- | --- | --- |
| 2.13 | 0.0009 | 0.2 | 0.4 | 1.7 | 4.2 |
| 2.74 | 0.0011 | 0.2 | 0.6 | 1.8 | 4.2 |
| 3.11 | 0.0005 | 0.1 | 0.3 | 0.8 | 1.8 |
| 3.63 | 0.0002 | 0.0 | 0.1 | 0.2 | 0.5 |
| 3.78 | 0.0009 | 0.2 | 0.5 | 1.1 | 2.6 |
| 4.36 | 0.0003 | 0.1 | 0.2 | 0.4 | 0.8 |
| 4.53 | 0.0005 | 0.1 | 0.3 | 0.6 | 1.2 |
| 4.59 | 0.0005 | 0.1 | 0.3 | 0.6 | 1.3 |
| 4.89 | 0.0002 | 0.1 | 0.1 | 0.2 | 0.5 |
| 4.99 | 0.0004 | 0.1 | 0.3 | 0.5 | 0.9 |
| 5.10 | 0.0001 | 0.0 | 0.1 | 0.1 | 0.2 |
| 5.20 | 0.0003 | 0.1 | 0.2 | 0.3 | 0.7 |
| 5.28 | 0.0003 | 0.1 | 0.2 | 0.3 | 0.5 |
| 6.08 | 0.0002 | 0.1 | 0.2 | 0.2 | 0.4 |
| 6.40 | 0.0004 | 0.1 | 0.3 | 0.3 | 0.6 |
| 6.90 | 0.0006 | 0.2 | 0.4 | 0.5 | 0.9 |
| 7.02 | 0.0006 | 0.2 | 0.4 | 0.5 | 0.8 |
| 7.77 | 0.0002 | 0.1 | 0.2 | 0.2 | 0.3 |
| 7.81 | 0.0003 | 0.1 | 0.2 | 0.2 | 0.4 |
| 7.99 | 0.0003 | 0.1 | 0.2 | 0.2 | 0.3 |
| 8.18 | 0.0001 | 0.0 | 0.1 | 0.1 | 0.2 |
| 8.26 | 0.0004 | 0.1 | 0.3 | 0.3 | 0.5 |
| 8.86 | 0.0004 | 0.1 | 0.4 | 0.3 | 0.5 |
| 9.30 | 0.0003 | 0.1 | 0.2 | 0.2 | 0.3 |
| 9.41 | 0.0003 | 0.1 | 0.2 | 0.2 | 0.3 |
| 10.02 | 0.0002 | 0.1 | 0.2 | 0.1 | 0.2 |
| 10.23 | 0.0004 | 0.1 | 0.3 | 0.2 | 0.3 |
| 10.36 | 0.0002 | 0.1 | 0.2 | 0.1 | 0.2 |
| 10.99 | 0.0003 | 0.1 | 0.2 | 0.2 | 0.2 |
| 12.57 | 0.0001 | 0.0 | 0.1 | 0.1 | 0.1 |
| 13.64 | 0.0001 | 0.0 | 0.1 | 0.1 | 0.1 |
| 15.58 | 0.0002 | 0.1 | 0.2 | 0.1 | 0.1 |
| 16.68 | 0.0002 | 0.1 | 0.2 | 0.1 | 0.2 |
| 17.05 | 0.0003 | 0.1 | 0.3 | 0.2 | 0.3 |
| 17.72 | 0.0001 | 0.1 | 0.1 | 0.1 | 0.1 |
| 18.12 | 0.0002 | 0.1 | 0.2 | 0.1 | 0.2 |
| 18.48 | 0.0004 | 0.2 | 0.4 | 0.2 | 0.3 |
| 19.08 | 0.0005 | 0.2 | 0.5 | 0.3 | 0.4 |
| 19.23 | 0.0006 | 0.3 | 0.6 | 0.4 | 0.5 |
| 19.90 | 0.0003 | 0.1 | 0.3 | 0.2 | 0.2 |
| 20.06 | 0.0005 | 0.2 | 0.5 | 0.3 | 0.4 |
| 22.12 | 0.0002 | 0.1 | 0.2 | 0.1 | 0.1 |
| 22.34 | 0.0022 | 1.0 | 2.2 | 1.3 | 1.9 |
| 26.10 | 0.0002 | 0.1 | 0.2 | 0.1 | 0.2 |
| 27.17 | 0.0002 | 0.1 | 0.2 | 0.1 | 0.2 |
| 28.85 | 0.0003 | 0.1 | 0.3 | 0.2 | 0.3 |
| 29.72 | 0.0016 | 0.8 | 1.7 | 0.9 | 1.5 |
| 30.72 | 0.0006 | 0.3 | 0.6 | 0.3 | 0.5 |
| 30.95 | 0.0004 | 0.2 | 0.4 | 0.2 | 0.3 |
| 31.91 | 0.0001 | 0.1 | 0.1 | 0.1 | 0.1 |
| 32.37 | 0.0001 | 0.1 | 0.1 | 0.1 | 0.1 |
| 33.47 | 0.0001 | 0.1 | 0.2 | 0.1 | 0.1 |
| 34.69 | 0.0002 | 0.1 | 0.2 | 0.1 | 0.2 |
| 35.36 | 0.0004 | 0.2 | 0.4 | 0.2 | 0.4 |
| 35.87 | 0.0002 | 0.1 | 0.3 | 0.1 | 0.2 |
| 36.07 | 0.0010 | 0.5 | 1.2 | 0.6 | 1.1 |
| 37.37 | 0.0006 | 0.3 | 0.6 | 0.3 | 0.6 |
| 38.35 | 0.0024 | 1.2 | 2.6 | 1.4 | 2.4 |
| 39.09 | 0.0005 | 0.3 | 0.6 | 0.3 | 0.5 |
| 40.81 | 0.0005 | 0.3 | 0.6 | 0.3 | 0.5 |
| 43.05 | 0.0006 | 0.3 | 0.7 | 0.4 | 0.7 |
| 45.40 | 0.0003 | 0.2 | 0.3 | 0.2 | 0.3 |
| 45.84 | 0.0013 | 0.7 | 1.4 | 0.8 | 1.3 |
| 46.31 | 0.0019 | 1.1 | 2.2 | 1.1 | 2.0 |
| 46.51 | 0.0005 | 0.3 | 0.5 | 0.3 | 0.5 |
| 46.74 | 0.0001 | 0.1 | 0.1 | 0.1 | 0.1 |
| 46.97 | 0.0020 | 1.1 | 2.3 | 1.2 | 2.1 |
| 47.55 | 0.0013 | 0.7 | 1.5 | 0.8 | 1.4 |
| 49.36 | 0.0018 | 1.0 | 2.0 | 1.1 | 1.9 |
| 52.72 | 0.0005 | 0.3 | 0.6 | 0.3 | 0.6 |
| 60.45 | 0.0002 | 0.1 | 0.3 | 0.1 | 0.3 |
| 67.15 | 0.0009 | 0.6 | 1.1 | 0.6 | 1.1 |
| 67.84 | 0.0005 | 0.3 | 0.6 | 0.3 | 0.6 |
| 77.23 | 0.0004 | 0.2 | 0.5 | 0.3 | 0.5 |
| 77.80 | 0.0005 | 0.3 | 0.6 | 0.3 | 0.6 |
| 82.87 | 0.0004 | 0.3 | 0.6 | 0.3 | 0.5 |
| 84.27 | 0.0007 | 0.5 | 0.9 | 0.5 | 0.9 |
| 85.07 | 0.0003 | 0.2 | 0.3 | 0.2 | 0.3 |
| 85.86 | 0.0011 | 0.7 | 1.3 | 0.7 | 1.3 |
| 86.93 | 0.0005 | 0.3 | 0.6 | 0.3 | 0.6 |
| 88.23 | 0.0004 | 0.3 | 0.5 | 0.3 | 0.5 |
| 89.49 | 0.0004 | 0.2 | 0.5 | 0.3 | 0.5 |
| 89.84 | 0.0006 | 0.4 | 0.7 | 0.4 | 0.7 |
| 90.61 | 0.0004 | 0.3 | 0.5 | 0.3 | 0.5 |
| 100.84 | 0.0001 | 0.1 | 0.1 | 0.1 | 0.1 |
| 101.38 | 0.0002 | 0.1 | 0.2 | 0.1 | 0.2 |
| 107.83 | 0.0014 | 1.0 | 1.8 | 1.0 | 1.8 |
| 113.58 | 0.0002 | 0.2 | 0.3 | 0.2 | 0.3 |
| 121.90 | 0.0005 | 0.4 | 0.7 | 0.4 | 0.7 |
| 123.16 | 0.0008 | 0.6 | 1.0 | 0.6 | 1.0 |
| 123.83 | 0.0002 | 0.1 | 0.2 | 0.1 | 0.2 |
| 124.46 | 0.0003 | 0.2 | 0.4 | 0.2 | 0.3 |
| 124.75 | 0.0004 | 0.3 | 0.5 | 0.3 | 0.5 |
| 125.86 | 0.0010 | 0.7 | 1.3 | 0.7 | 1.2 |
| 126.58 | 0.0006 | 0.4 | 0.7 | 0.4 | 0.7 |
| 127.10 | 0.0005 | 0.4 | 0.6 | 0.4 | 0.6 |
| 127.36 | 0.0013 | 0.9 | 1.6 | 0.9 | 1.6 |
| 134.46 | 0.0003 | 0.2 | 0.4 | 0.2 | 0.4 |
| 152.00 | 0.0005 | 0.4 | 0.7 | 0.4 | 0.7 |
| 158.51 | 0.0006 | 0.5 | 0.8 | 0.5 | 0.8 |
| 163.49 | 0.0005 | 0.4 | 0.7 | 0.4 | 0.7 |
| 165.68 | 0.0004 | 0.3 | 0.5 | 0.3 | 0.5 |
| 170.41 | 0.0005 | 0.4 | 0.7 | 0.4 | 0.7 |
| 184.53 | 0.0003 | 0.2 | 0.3 | 0.2 | 0.3 |
| 187.77 | 0.0001 | 0.1 | 0.2 | 0.1 | 0.2 |
| 270.19 | 0.0010 | 0.9 | 1.3 | 0.9 | 1.3 |
| 285.11 | 0.0012 | 1.1 | 1.6 | 1.1 | 1.6 |
| Sum | 0.0566 | 30.5 | 60.6 | 42.2 | 76.3 |

Both edges move into the gap, so its shift is minus their sum. A band isn't parabolic over the whole sphere, so the sum is repeated with every mass halved and doubled, and the larger change is its error bar.

| T (K) | Shift of the gap (meV) | With the masses halved | Doubled | Error bar |
| --- | --- | --- | --- | --- |
| 0 | −91.0 | −78.1 | −103.5 | 12.9 |
| 300 | −118.5 | −107.8 | −121.5 | 10.7 |

Fröhlich's coupling constant, the sum of s e²k/2ħω averaged over directions, is 1.59 for holes and 4.72 for electrons with these masses. Thermally averaged masses and one effective phonon would give other constants.

### Thermal expansion

The gap's change with volume hasn't been calculated, so the shifts are at a fixed lattice.

### Error bars and the sum

The sampling error is the standard error over the patterns. The error from the choice of levels is the difference from the wide groups' mean shifts, of −35.3 meV at 0 K. The error from the size is the difference between the two supercells' wide groups at 0 K, |−35.3 − (−14.1)| = 21.2 meV, or that difference's standard error of 40.0 meV if it is more. It includes the smaller supercell's sampling noise and its coarser sum over the electrons' wave vectors, and tests no direction in which the two are equally long. At another temperature it is multiplied by the ratio of the wide groups' shifts, capped at 2. The error from the amplitudes is the shift times |1/√r − 1| at 0 K, and times |1/r − 1| above.

| T (K) | Sampling (meV) | Choice of levels (meV) | Supercell's size, by the wider groups (meV) | Amplitudes (meV) | In quadrature (meV) | DFT's restoring work over the harmonic one |
| --- | --- | --- | --- | --- | --- | --- |
| 0 | 37.8 | 0.0 | 40.0 | 8.8 | 55.7 | 1.77 |

The parts add up as follows, and their bars in quadrature.

| T (K) | In the supercell (meV) | By longer polar waves (meV) | In all (meV) |
| --- | --- | --- | --- |
| 0, with strained bonds | −35 ± 56 | −91 ± 13 | −126 ± 57 |
| 300, by classical dynamics | +167 ± 144 | −119 ± 11 | +48 ± 144 |

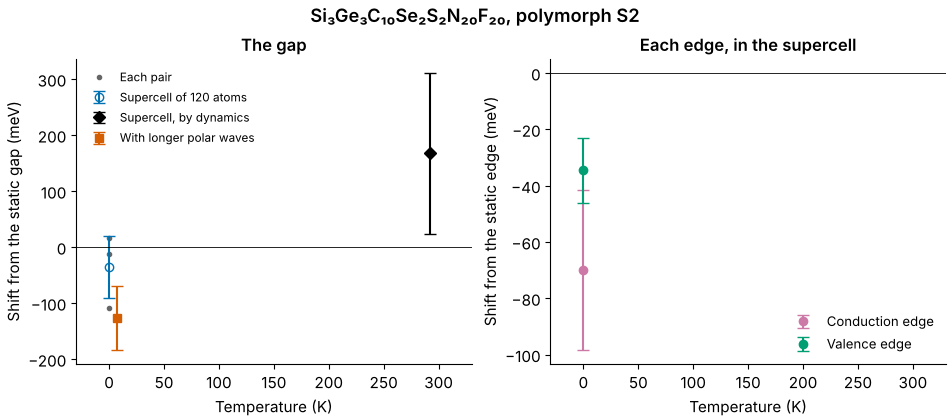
The gap's shift from its value with the atoms at rest, with its error bars (left), and each edge's shift in the main supercell, with its standard error (right). Points of one temperature are set a little apart. The diamond is measured from the potential's own structure at rest. The harmonic points at 0 K have strained bonds.

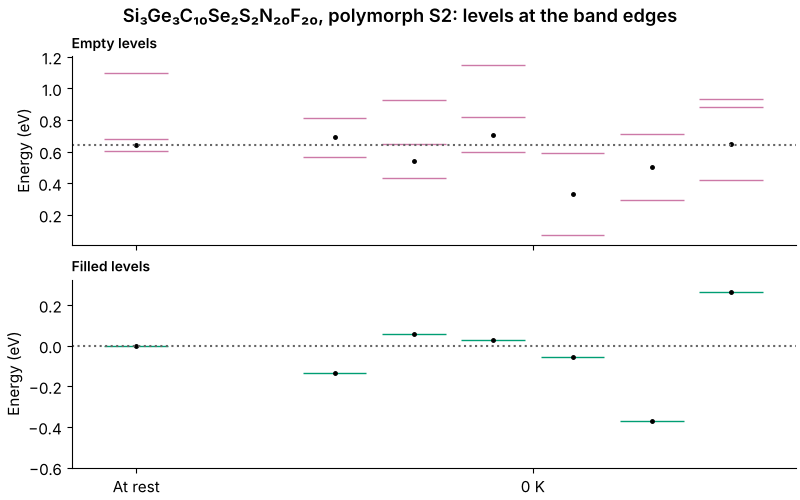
The levels at each band edge's wave vector in the main supercell, at rest and in each displaced arrangement that is used, measured from the highest filled level at rest. Black dots are the means that stand for the edges, and the dotted lines are those at rest.

### Limits

No bar covers the functional's error in the coupling. Self-trapping and spin–orbit coupling are left out. Each edge is followed at one wave vector, and another may pass it.

5 of the supercell's 357 modes are imaginary or under 0.25 THz in the potential. They are given no amplitude, so their part of the harmonic shift is missing and no bar covers it.

The highest filled and the lowest empty level come within 0.15 eV of each other in 1 of 6 arrangements at 0 K. The least gap among them is 0.12 eV. So that row is beyond what frozen displacements can describe well.

The phonons are those of the potential's own structure, whose atoms lie up to 0.39 Å from DFT's.

At 0 K DFT's restoring work is over 1.25 times the harmonic one. The amplitudes' error is then one-sided, towards a smaller shift. Rows where it is over 1.5 times are marked as strained. At 0 K the most shortened contact, N–N, closes from 3.37 to 2.92 Å.

The row by dynamics has 8 snapshots of the potential's anharmonic motion, in which DFT's energy above rest is 1.06 times the potential's and atoms lie up to 3.91 Å from their sites. It is measured from the potential's own structure, whose gap is 0.471 eV and on which DFT's root mean square force is 0.36 eV/Å, so its edges need not be the same states. Its bar covers that gap's difference from DFT's structure's, sampling and the choice of levels. It lacks the supercell's zero-point motion, so it can't be set against the row at 0 K.

Fröhlich's coupling constant is 4.7 for electrons, from the masses at the very edges and summed over all polar phonons (thermally averaged masses and one effective phonon, as used for mobility, give other values). The longer polar waves are taken only to lowest order, which no bar covers.

The longer polar waves' part is for a free electron and a free hole, and would be smaller for a bound pair. Its bar is from halving and doubling the masses.

DFT's modes at Γ that aren't safely real are left out of the longer polar waves' part, which no bar covers.

Thermal expansion is left out.

Harmonic motion would pass 25 pm at 75 K, so no harmonic displacements were made above 0 K.

### Wall time and hardware

Phonons by finite displacements in PET-MAD, supercells of 120 and 60 atoms: 279 s of wall time on 16 virtual x86-64 CPUs (AMD EPYC), loading included
Molecular dynamics in PET-MAD, 120 atoms, 3800 steps: 972 s of wall time on 16 virtual x86-64 CPUs (AMD EPYC), loading included

